# Simulated properties of Al3Co2Cu9B2P2Cl36, polymorph F2 (part 1 of 4)

The nominal charges in Al3Co2Cu9B2P2Cl36 are Al +3, Co +3, Cu +1, B +3, P +3 and Cl -1. A structure search gave the polymorphs and their orderings their names. “The learned potential” is the interatomic potential of that search. PET-MAD and PET-OMat are open learned potentials, and are named wherever they're used. Our DFT code, like VASP, is a plane-wave DFT code. These logs supplement a report on the compound, whose other calculations supply the inputs that aren't derived here.

F2-1, one ordering of polymorph F2, as relaxed in r²SCAN+rVV10 with no U, in fractional coordinates:
P1; a 11.376, b 11.557, c 11.813, α 65.3, β 67.1, γ 67.6
Al 0.288 0.595 0.942
Al 0.395 0.043 0.708
Al 0.838 0.840 0.814
Co 0.727 0.391 0.054
Co 0.817 0.335 0.345
Cu 0.109 0.939 0.783
Cu 0.078 0.382 0.023
Cu 0.675 0.173 0.631
Cu 0.198 0.394 0.565
Cu 0.578 0.693 0.889
Cu 0.748 0.370 0.784
Cu 0.942 0.477 0.703
Cu 0.970 0.276 0.638
Cu 0.119 0.460 0.290
B 0.492 0.487 0.507
B 0.076 0.731 0.376
P 0.186 0.182 0.091
P 0.620 0.932 0.269
Cl 0.971 0.447 0.206
Cl 0.178 0.105 0.283
Cl 0.386 0.148 0.010
Cl 0.136 0.045 0.068
Cl 0.158 0.777 0.974
Cl 0.316 0.452 0.125
Cl 0.475 0.621 0.804
Cl 0.201 0.523 0.859
Cl 0.265 0.225 0.744
Cl 0.431 0.906 0.889
Cl 0.579 0.076 0.564
Cl 0.315 0.961 0.630
Cl 0.390 0.643 0.531
Cl 0.527 0.365 0.664
Cl 0.657 0.518 0.384
Cl 0.426 0.417 0.437
Cl 0.496 0.098 0.291
Cl 0.653 0.814 0.435
Cl 0.785 0.966 0.143
Cl 0.544 0.851 0.210
Cl 0.585 0.575 0.091
Cl 0.772 0.237 0.242
Cl 0.930 0.417 0.913
Cl 0.645 0.291 0.981
Cl 0.700 0.026 0.834
Cl 0.851 0.720 0.002
Cl 0.763 0.753 0.731
Cl 0.028 0.862 0.683
Cl 0.815 0.490 0.589
Cl 0.973 0.122 0.827
Cl 0.162 0.287 0.464
Cl 0.882 0.189 0.519
Cl 0.968 0.883 0.402
Cl 0.091 0.603 0.561
Cl 0.243 0.731 0.280
Cl 0.997 0.659 0.319
Al has 4 Cl at 2.10–2.19 Å; Co has 4 Cl at 2.22–2.30 Å; Cu has 2 to 4 Cl at 2.13–2.49 Å; B has 4 Cl at 1.79–2.09 Å; P has 3 or 4 Cl at 1.94–2.04 Å; Cu–P contacts of 2.14 Å.
By those neighbours, no two Al share an anion; the Co polyhedra share corners with one another and form isolated groups; the Cu polyhedra share corners with one another and form isolated groups and chains; no two B share an anion; no two P share an anion. All the bonds between cations and anions together form isolated groups and a three-dimensional network.

A calculation below may use another cell or other axes, or relax the structure again.

## Magnetism of Al3Co2Cu9B2P2Cl36, polymorph F2

The report has this polymorph's magnetic study, which fixed its Hubbard U as follows.

Our DFT code, linear response in r²SCAN+U, polymorph F2, in a first state, with U in = Co 4.0 eV, cell repeated 1×1×1
Crystal: 54 atoms, lattice volume = 1254.964 Å³
Co (atom 43 and its equivalents): n₀ = 7.2710, χ₀ = -0.1009 eV⁻¹, χ = -0.0699 eV⁻¹, U = 4.395 eV
Co (atom 44 and its equivalents): n₀ = 7.2801, χ₀ = -0.1108 eV⁻¹, χ = -0.0738 eV⁻¹, U = 4.526 eV

Our DFT code, linear response in r²SCAN+U, polymorph F2, in the lowest state of that study, with U in = Co 4.46 eV, cell repeated 1×1×1
Crystal: 54 atoms, lattice volume = 1254.964 Å³
Co (atom 43 and its equivalents): n₀ = 7.2569, χ₀ = -0.0927 eV⁻¹, χ = -0.0661 eV⁻¹, U = 4.352 eV
Co (atom 44 and its equivalents): n₀ = 7.2652, χ₀ = -0.1013 eV⁻¹, χ = -0.0697 eV⁻¹, U = 4.481 eV

U by element, polymorph F2. The U used comes from the state before the last search, as the mean over that element's sites, and the last column is how far it moves when recalculated in that search's lowest state
element  U used (eV)  from             change (eV)
Co       4.46         linear response  -0.04

## The Hubbard U of Al3Co2Cu9B2P2Cl36, polymorph F2

Semilocal functionals spread the electrons of a partly filled d or f shell too far, because each electron partly repels itself. DFT+U adds a penalty on fractional occupations of that shell, and its strength U has to come from somewhere. Here it is calculated in two ways, in VASP 6.6.1 with r²SCAN.

The structure is state F2-1 of polymorph F2. These are its lattice vectors in Å, and its atoms with their fractional coordinates:

```
  11.3758   -0.0035   -0.0093
   4.3992   10.6871   -0.0012
   4.6129    3.4336   10.3183
1 B 0.4916 0.4872 0.5070
2 B 0.0764 0.7307 0.3761
3 Al 0.2875 0.5955 0.9419
4 Al 0.3950 0.0432 0.7078
5 Al 0.8377 0.8398 0.8139
6 P 0.1865 0.1816 0.0907
7 P 0.6204 0.9322 0.2694
8 Cl 0.9707 0.4469 0.2062
9 Cl 0.1778 0.1054 0.2825
10 Cl 0.3862 0.1482 0.0097
11 Cl 0.1359 0.0450 0.0675
12 Cl 0.1580 0.7772 0.9736
13 Cl 0.3156 0.4521 0.1248
14 Cl 0.4751 0.6209 0.8040
15 Cl 0.2014 0.5233 0.8589
16 Cl 0.2649 0.2247 0.7440
17 Cl 0.4314 0.9061 0.8885
18 Cl 0.5786 0.0758 0.5643
19 Cl 0.3146 0.9606 0.6302
20 Cl 0.3905 0.6429 0.5307
21 Cl 0.5271 0.3649 0.6636
22 Cl 0.6568 0.5183 0.3840
23 Cl 0.4257 0.4174 0.4366
24 Cl 0.4960 0.0980 0.2913
25 Cl 0.6534 0.8138 0.4351
26 Cl 0.7850 0.9657 0.1430
27 Cl 0.5436 0.8514 0.2096
28 Cl 0.5847 0.5753 0.0907
29 Cl 0.7721 0.2369 0.2420
30 Cl 0.9295 0.4167 0.9134
31 Cl 0.6453 0.2913 0.9812
32 Cl 0.7000 0.0259 0.8340
33 Cl 0.8509 0.7199 0.0020
34 Cl 0.7632 0.7528 0.7313
35 Cl 0.0281 0.8617 0.6831
36 Cl 0.8145 0.4898 0.5887
37 Cl 0.9730 0.1221 0.8271
38 Cl 0.1616 0.2871 0.4640
39 Cl 0.8817 0.1886 0.5187
40 Cl 0.9677 0.8831 0.4017
41 Cl 0.0912 0.6028 0.5610
42 Cl 0.2428 0.7308 0.2802
43 Cl 0.9973 0.6594 0.3187
44 Co 0.7267 0.3915 0.0538
45 Co 0.8172 0.3350 0.3450
46 Cu 0.1086 0.9389 0.7834
47 Cu 0.0781 0.3823 0.0235
48 Cu 0.6753 0.1728 0.6312
49 Cu 0.1979 0.3941 0.5650
50 Cu 0.5783 0.6935 0.8891
51 Cu 0.7480 0.3700 0.7836
52 Cu 0.9418 0.4774 0.7027
53 Cu 0.9703 0.2761 0.6376
54 Cu 0.1194 0.4595 0.2903
```

### The U that matches a hybrid functional

A hybrid functional removes part of the same self-interaction error as a U does, with no parameter for each element. So one way to fix U is to ask at which value r²SCAN+U leaves the same moment on the open shell as HSE06 does. That moment measures how far the shell's electrons are shared with its neighbours. All these runs have the cell of 54 atoms, a 1×1×1 k-mesh and a cutoff of 500 eV, so that they can be compared directly. The U has Dudarev's form, in which it stands for U − J. Every run starts from the orbitals at U = 4 eV, directly or through its neighbours in U, and is restarted if it doesn't settle, sometimes from free atoms. The inputs shown are excerpts, and the cycles shown are the last start's last. HSE06 has PRECFOCK = Fast. In the tables of moments, ion 44 is Co, ion 45 is Co.

#### r²SCAN+U at U = 0 eV

```
DAV:  11    -0.450542328507E+03    0.26196E-03   -0.13100E-03  1545   0.203E-01    0.274E-02
DAV:  12    -0.450542347045E+03   -0.18538E-04   -0.12165E-04   915   0.625E-02
   1 F= -.45054235E+03 E0= -.45054235E+03  d E =-.229263E-12  mag=     6.0000

 magnetization (x)
# of ion       s       p       d       f       tot
   44        0.011   0.024   2.454  -0.000   2.488
   45        0.010   0.025   2.424  -0.000   2.459
```

| Spin | Highest filled level (eV) | Lowest empty level (eV) |
| --- | --- | --- |
| 1 | 2.6375 | 3.5292 |
| 2 | 2.6403 | 3.4673 |

The gap is 3.4673 − (2.6403) = 0.8270 eV.

#### r²SCAN+U at U = 2 eV

```
DAV:  12    -0.448858977045E+03   -0.40577E-06   -0.85396E-04  1275   0.135E-01    0.285E-02
DAV:  13    -0.448858988955E+03   -0.11911E-04   -0.80656E-05   750   0.590E-02
   1 F= -.44885899E+03 E0= -.44885899E+03  d E =-.304871E-81  mag=     6.0000

 magnetization (x)
# of ion       s       p       d       f       tot
   44        0.012   0.024   2.552  -0.000   2.587
   45        0.011   0.025   2.534  -0.000   2.569
```

| Spin | Highest filled level (eV) | Lowest empty level (eV) |
| --- | --- | --- |
| 1 | 2.6618 | 3.5326 |
| 2 | 2.6627 | 3.5293 |

The gap is 3.5293 − (2.6627) = 0.8666 eV.

#### r²SCAN+U at U = 4 eV

```
ENCUT = 500
LASPH = True
LMAXMIX = 6
EDIFF = 5.4e-05
ISMEAR = 0
SIGMA = 0.03
ISPIN = 2
LDAU = True
LDAUTYPE = 2
LDAUL = -1 -1 -1 -1 2 -1
LDAUU = 0 0 0 0 4 0
LDAUJ = 0 0 0 0 0 0
METAGGA = R2SCAN
ISTART = 0
ICHARG = 2
```

```
DAV:  28    -0.447389577735E+03   -0.54809E-04   -0.12175E-04   855   0.137E-01    0.174E-02
DAV:  29    -0.447389617588E+03   -0.39854E-04   -0.54069E-05   810   0.124E-01
   1 F= -.44738962E+03 E0= -.44738962E+03  d E =-.354336E-75  mag=     5.9996

 magnetization (x)
# of ion       s       p       d       f       tot
   44        0.013   0.023   2.628  -0.000   2.664
   45        0.012   0.024   2.616  -0.000   2.652
```

| Spin | Highest filled level (eV) | Lowest empty level (eV) |
| --- | --- | --- |
| 1 | 2.6759 | 3.5365 |
| 2 | 2.6760 | 3.5349 |

The gap is 3.5349 − (2.6760) = 0.8589 eV.

#### r²SCAN+U at U = 6 eV

```
DAV:  12    -0.446087843204E+03    0.11314E-03   -0.50262E-03  2025   0.265E-01    0.522E-02
DAV:  13    -0.446087864610E+03   -0.21407E-04   -0.22549E-04  1080   0.523E-02
   1 F= -.44608786E+03 E0= -.44608786E+03  d E =-.627660E-68  mag=     6.0000

 magnetization (x)
# of ion       s       p       d       f       tot
   44        0.013   0.023   2.684  -0.000   2.720
   45        0.013   0.024   2.676  -0.000   2.713
```

| Spin | Highest filled level (eV) | Lowest empty level (eV) |
| --- | --- | --- |
| 1 | 2.6851 | 3.5385 |
| 2 | 2.6849 | 3.5376 |

The gap is 3.5376 − (2.6851) = 0.8525 eV.

#### r²SCAN+U at U = 8 eV

```
DAV:  22    -0.444915883063E+03   -0.78928E-05   -0.89092E-06   765   0.302E-02    0.417E-02
DAV:  23    -0.444915882679E+03    0.38375E-06   -0.23332E-06   630   0.277E-02
   1 F= -.44491588E+03 E0= -.44491588E+03  d E =-.463579E-67  mag=     6.0000

 magnetization (x)
# of ion       s       p       d       f       tot
   44        0.014   0.023   2.726  -0.000   2.762
   45        0.014   0.024   2.720   0.000   2.757
```

| Spin | Highest filled level (eV) | Lowest empty level (eV) |
| --- | --- | --- |
| 1 | 2.6926 | 3.5404 |
| 2 | 2.6923 | 3.5398 |

The gap is 3.5398 − (2.6926) = 0.8472 eV.

#### r²SCAN+U at U = 10 eV

```
DAV:  19    -0.443845962847E+03    0.25384E-04   -0.11481E-04  1395   0.541E-02    0.310E-02
DAV:  20    -0.443845959600E+03    0.32468E-05   -0.19827E-05  1005   0.295E-02
   1 F= -.44384596E+03 E0= -.44384596E+03  d E =-.158090E-76  mag=     6.0000

 magnetization (x)
# of ion       s       p       d       f       tot
   44        0.014   0.022   2.757   0.000   2.794
   45        0.014   0.023   2.753   0.000   2.790
```

| Spin | Highest filled level (eV) | Lowest empty level (eV) |
| --- | --- | --- |
| 1 | 2.6919 | 3.5417 |
| 2 | 2.6915 | 3.5414 |

The gap is 3.5414 − (2.6919) = 0.8495 eV.

#### HSE06

```
ENCUT = 500
LASPH = True
LMAXMIX = 6
EDIFF = 0.000216
ISMEAR = 0
SIGMA = 0.03
ISPIN = 2
GGA = PE
LHFCALC = True
HFSCREEN = 0.20787
PRECFOCK = Fast
ISTART = 1
ICHARG = 0
```

```
DAV:   4    -0.238405055326E+03    0.47465E-04   -0.54749E-05   672   0.824E-02    0.523E-02
DAV:   5    -0.238405030509E+03    0.24817E-04   -0.58594E-05   672   0.670E-02
   1 F= -.23840503E+03 E0= -.23840503E+03  d E =-.255488E-14  mag=     6.0000

 magnetization (x)
# of ion       s       p       d       f       tot
   44        0.010   0.023   2.575  -0.000   2.608
   45        0.010   0.024   2.564  -0.000   2.598
```

| Spin | Highest filled level (eV) | Lowest empty level (eV) |
| --- | --- | --- |
| 1 | 1.5823 | 3.9298 |
| 2 | 1.5806 | 3.9260 |

The gap is 3.9260 − (1.5823) = 2.3437 eV.

#### Matching

HSE06's gap is 2.3437 eV, and the scan's gaps run from 0.8270 to 0.8666 eV. No two neighbouring runs with a gap and HSE06's spin state lie on either side of it, so the gap fixes no U.

Co's mean moment is 2.5695 μB in HSE06, and 2.5430 and 2.6220 at U = 2 and 4 eV. So U = 2 + 2 × (2.5695 − 2.5430) / (2.6220 − 2.5430) = 2.67 eV. Atom by atom the same working gives 2.61, 2.73, and those that match have a standard deviation of 0.06 eV. The moment changes by 0.0395 μB per eV there, so its last printed digit is worth 0.03 eV. In quadrature these give ± 0.07 eV, which is numerical only.

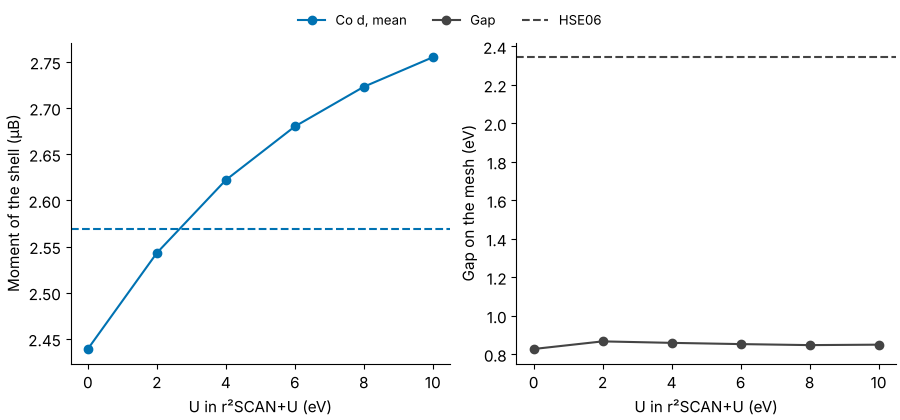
The open shell's moment (left) and the gap (right) in r²SCAN+U against U. The dashed lines are HSE06's values on the same cell and k-mesh.

### Linear response

The exact energy is straight between whole numbers of electrons, and a semilocal functional's is curved. DFT+U assumes that the same should hold for one shell. Linear response measures that curvature. The levels of one atom's shell are lowered by a small amount α, and the shell's electrons N are counted. With the density held the answer is χ₀ = dN/dα, which comes from the orbitals mixing anew, and in a metal also from their refilling. Once the density is self-consistent it is χ, which the electrons' repulsion has made smaller. Then U = 1/χ − 1/χ₀. In VASP the shift is LDAUTYPE = 3, whose LDAUU and LDAUJ lower the two spins' levels. It can't be joined with a U, so the state that answers is plain r²SCAN's. A meta-GGA's potential depends on the kinetic-energy density too, so that is held along with the density. The occupation matrices are held with them, which is why the bare count is read from the table of charges. Only the shifted atom's own answer is inverted, and not the matrix over all sites.

#### Co (atom 44), in a cell of 54 atoms

The cell is the primitive one, which puts the shifted atom's nearest image 11.38 Å away, and the k-mesh is 2×2×2. The shifted atom is made a species of its own, so these outputs number the ions anew, with it as ion 1. Of the other Co, ion 54 lies 3.7 Å from it.

The main lines of the ground state's input and its cycles, both from its last start if it needed several, the shell's occupation matrix for each spin, and the charges and moments:

```
ENCUT = 500
LASPH = True
LMAXMIX = 6
EDIFF = 1.08e-06
ISMEAR = 0
SIGMA = 0.03
ISPIN = 2
METAGGA = R2SCAN
LDAU = True
LDAUTYPE = 3
LDAUL = 2 -1 -1 -1 -1 -1 2
LDAUU = 0 0 0 0 0 0 0
LDAUJ = 0 0 0 0 0 0 0
ISTART = 0
ICHARG = 2
```

```
       N       E                     dE             d eps       ncg     rms          rms(c)
DAV:   1     0.363106272014E+04    0.36311E+04   -0.18016E+05 12615   0.149E+03
DAV:   2     0.414076734024E+02   -0.35897E+04   -0.33387E+04 13800   0.494E+02
DAV:   3    -0.539059906605E+03   -0.58047E+03   -0.56915E+03 16485   0.217E+02
DAV:   4    -0.573910174278E+03   -0.34850E+02   -0.34047E+02 14775   0.584E+01
DAV:   5    -0.577404080085E+03   -0.34939E+01   -0.34483E+01 15495   0.179E+01
DAV:   6    -0.577667654182E+03   -0.26357E+00   -0.25815E+00 12075   0.438E+00    0.478E+01
DAV:   7    -0.460574487007E+03    0.11709E+03   -0.21939E+02 16245   0.129E+02    0.640E+01
DAV:   8    -0.451187966539E+03    0.93865E+01   -0.85668E+01 16080   0.139E+02    0.302E+01
DAV:   9    -0.451002902085E+03    0.18506E+00   -0.91842E+00 15750   0.225E+01    0.243E+01
DAV:  10    -0.450868244226E+03    0.13466E+00   -0.82685E+00 16350   0.387E+01    0.231E+01
DAV:  11    -0.450749809897E+03    0.11843E+00   -0.21195E+01 15990   0.373E+01    0.137E+01
DAV:  12    -0.450580663699E+03    0.16915E+00   -0.70480E+00 15405   0.163E+01    0.690E+00
DAV:  13    -0.450501968369E+03    0.78695E-01   -0.10150E+00 16605   0.665E+00    0.431E+00
DAV:  14    -0.450608795820E+03   -0.10683E+00   -0.59714E-01 16110   0.548E+00    0.235E+00
DAV:  15    -0.450601041087E+03    0.77547E-02   -0.16829E-01 15540   0.451E+00    0.144E+00
DAV:  16    -0.450587943654E+03    0.13097E-01   -0.41241E-02 16755   0.222E+00    0.971E-01
DAV:  17    -0.450584058943E+03    0.38847E-02   -0.17928E-02 16605   0.169E+00    0.653E-01
DAV:  18    -0.450581072439E+03    0.29865E-02   -0.13209E-02 16080   0.220E+00    0.302E-01
DAV:  19    -0.450580256792E+03    0.81565E-03   -0.96458E-03 16320   0.849E-01    0.211E-01
DAV:  20    -0.450580262697E+03   -0.59040E-05   -0.23779E-03 16590   0.370E-01    0.131E-01
DAV:  21    -0.450580115266E+03    0.14743E-03   -0.88872E-04 15930   0.343E-01    0.957E-02
DAV:  22    -0.450580176440E+03   -0.61174E-04   -0.83689E-04 15570   0.250E-01    0.651E-02
DAV:  23    -0.450580211003E+03   -0.34563E-04   -0.16527E-04 16470   0.885E-02    0.549E-02
DAV:  24    -0.450580219829E+03   -0.88260E-05   -0.29481E-05 15420   0.716E-02    0.473E-02
DAV:  25    -0.450580246260E+03   -0.26431E-04   -0.68587E-05 16395   0.128E-01    0.253E-02
DAV:  26    -0.450580257190E+03   -0.10930E-04   -0.30550E-05 16635   0.508E-02    0.202E-02
DAV:  27    -0.450580261218E+03   -0.40282E-05   -0.26734E-06  9270   0.272E-02    0.164E-02
DAV:  28    -0.450580271715E+03   -0.10498E-04   -0.10506E-05 11475   0.691E-02    0.120E-02
DAV:  29    -0.450580277508E+03   -0.57924E-05   -0.96543E-06 11445   0.403E-02    0.101E-02
DAV:  30    -0.450580280704E+03   -0.31963E-05   -0.44483E-06  9300   0.377E-02    0.770E-03
DAV:  31    -0.450580282072E+03   -0.13682E-05   -0.26653E-06  7620   0.209E-02    0.508E-03
DAV:  32    -0.450580282399E+03   -0.32639E-06   -0.18743E-06  6585   0.149E-02
   1 F= -.45058028E+03 E0= -.45058028E+03  d E =-.651188E-28  mag=     6.0000
```

```
spin component  1
  0.9209  0.0027 -0.0017  0.0036  0.0031
  0.0027  0.9163 -0.0051 -0.0034 -0.0007
 -0.0017 -0.0051  0.9139  0.0000  0.0043
  0.0036 -0.0034  0.0000  0.9222 -0.0040
  0.0031 -0.0007  0.0043 -0.0040  0.9186
spin component  2
  0.3810 -0.1439  0.0971 -0.1729 -0.2696
 -0.1439  0.5869  0.3138  0.1313  0.0401
  0.0971  0.3138  0.5043 -0.0209 -0.1887
 -0.1729  0.1313 -0.0209  0.2255  0.1755
 -0.2696  0.0401 -0.1887  0.1755  0.4346
```

```
 total charge
# of ion       s       p       d       f       tot
    1        2.143   6.222   6.697   0.006  15.069
   54        2.145   6.228   6.707   0.007  15.087

 magnetization (x)
# of ion       s       p       d       f       tot
    1        0.011   0.024   2.454  -0.000   2.489
   54        0.010   0.025   2.427  -0.000   2.462
```

The two traces add to 4.5919 + 2.1323 = 6.7242 d electrons. The table of charges is a slightly different projection, and has 6.697. A run with the density held has this input, and a self-consistent one ICHARG = 1 in place of 11:

```
ENCUT = 500
LASPH = True
LMAXMIX = 6
EDIFF = 1.08e-06
ISMEAR = 0
SIGMA = 0.03
ISPIN = 2
METAGGA = R2SCAN
LDAU = True
LDAUTYPE = 3
LDAUL = 2 -1 -1 -1 -1 -1 2
LDAUU = 0.2 0.0 0.0 0.0 0.0 0.0 0.0
LDAUJ = 0.2 0.0 0.0 0.0 0.0 0.0 0.0
ISTART = 1
ICHARG = 11
```

With the density held, and LDAUU = 0 and LDAUJ = 0, which should give back the ground state:

```
DAV:   5    -0.450580282739E+03   -0.20111E-07   -0.19718E-07  4920   0.453E-03
DAV:   6    -0.450580282755E+03   -0.15920E-07   -0.16021E-07  4920   0.431E-03
   1 F= -.45058028E+03 E0= -.45058028E+03  d E =-.726819E-21  mag=     6.0000

 total charge
# of ion       s       p       d       f       tot
    1        2.143   6.222   6.697   0.006  15.069
   54        2.145   6.228   6.707   0.007  15.087

 magnetization (x)
# of ion       s       p       d       f       tot
    1        0.011   0.024   2.454  -0.000   2.489
   54        0.010   0.025   2.427  -0.000   2.462
```

With the density held, and LDAUU = 0.2 and LDAUJ = 0.2:

```
DAV:   5    -0.451929431657E+03   -0.10130E-06   -0.10073E-06  5175   0.799E-03
DAV:   6    -0.451929431725E+03   -0.67288E-07   -0.67504E-07  5025   0.756E-03
   1 F= -.45192943E+03 E0= -.45192943E+03  d E =-.539469E-23  mag=     6.0000

 total charge
# of ion       s       p       d       f       tot
    1        2.143   6.221   6.741   0.006  15.111
   54        2.145   6.228   6.706   0.007  15.086

 magnetization (x)
# of ion       s       p       d       f       tot
    1        0.011   0.024   2.426  -0.000   2.461
   54        0.010   0.025   2.429  -0.000   2.463
```

With the density held, and LDAUU = -0.2 and LDAUJ = -0.2:

```
DAV:   5    -0.449239460481E+03   -0.10636E-06   -0.10649E-06  5190   0.835E-03
DAV:   6    -0.449239460553E+03   -0.72461E-07   -0.72499E-07  5040   0.759E-03
   1 F= -.44923946E+03 E0= -.44923946E+03  d E =-.293487E-23  mag=     6.0000

 total charge
# of ion       s       p       d       f       tot
    1        2.143   6.222   6.658   0.006  15.029
   54        2.145   6.228   6.708   0.007  15.088

 magnetization (x)
# of ion       s       p       d       f       tot
    1        0.011   0.024   2.479  -0.000   2.513
   54        0.010   0.025   2.426  -0.000   2.461
```

Self-consistent, with LDAUU = 0.2 and LDAUJ = 0.2:

```
DAV:  10    -0.451926493042E+03   -0.12046E-05   -0.32017E-07  5415   0.746E-03    0.158E-03
DAV:  11    -0.451926493082E+03   -0.40345E-07   -0.32614E-07  5460   0.538E-03
   1 F= -.45192649E+03 E0= -.45192649E+03  d E =-.626820E-20  mag=     6.0000

spin component  1
  0.9212  0.0027 -0.0016  0.0036  0.0031
  0.0027  0.9167 -0.0051 -0.0034 -0.0007
 -0.0016 -0.0051  0.9142  0.0000  0.0043
  0.0036 -0.0034  0.0000  0.9225 -0.0040
  0.0031 -0.0007  0.0043 -0.0040  0.9190
spin component  2
  0.3841 -0.1437  0.0969 -0.1731 -0.2682
 -0.1437  0.5882  0.3126  0.1312  0.0394
  0.0969  0.3126  0.5070 -0.0205 -0.1877
 -0.1731  0.1312 -0.0205  0.2287  0.1751
 -0.2682  0.0394 -0.1877  0.1751  0.4364
```

The traces are 4.5936 + 2.1444 = 6.7380.

Self-consistent, with LDAUU = -0.2 and LDAUJ = -0.2:

```
DAV:   9    -0.449236777715E+03    0.70120E-06   -0.30675E-07  5865   0.612E-03    0.209E-03
DAV:  10    -0.449236776868E+03    0.84701E-06   -0.31731E-07  5490   0.549E-03
   1 F= -.44923678E+03 E0= -.44923678E+03  d E =-.128755E-18  mag=     6.0000

spin component  1
  0.9206  0.0027 -0.0017  0.0036  0.0031
  0.0027  0.9160 -0.0051 -0.0034 -0.0007
 -0.0017 -0.0051  0.9135  0.0000  0.0043
  0.0036 -0.0034  0.0000  0.9219 -0.0040
  0.0031 -0.0007  0.0043 -0.0040  0.9183
spin component  2
  0.3785 -0.1441  0.0974 -0.1731 -0.2709
 -0.1441  0.5855  0.3150  0.1316  0.0405
  0.0974  0.3150  0.5016 -0.0212 -0.1895
 -0.1731  0.1316 -0.0212  0.2227  0.1758
 -0.2709  0.0405 -0.1895  0.1758  0.4323
```

The traces are 4.5903 + 2.1206 = 6.7109.

With the density held, and LDAUU = 0.1 and LDAUJ = 0.1:

```
DAV:   5    -0.451253772009E+03   -0.75721E-07   -0.75849E-07  5055   0.753E-03
DAV:   6    -0.451253772062E+03   -0.53144E-07   -0.53238E-07  5025   0.687E-03
   1 F= -.45125377E+03 E0= -.45125377E+03  d E =-.634554E-23  mag=     6.0000

 total charge
# of ion       s       p       d       f       tot
    1        2.143   6.222   6.719   0.006  15.090
   54        2.145   6.228   6.706   0.007  15.086

 magnetization (x)
# of ion       s       p       d       f       tot
    1        0.011   0.024   2.441  -0.000   2.475
   54        0.010   0.025   2.428  -0.000   2.463
```

With the density held, and LDAUU = -0.1 and LDAUJ = -0.1:

```
DAV:   5    -0.449908871641E+03   -0.84518E-07   -0.84365E-07  5085   0.795E-03
DAV:   6    -0.449908871701E+03   -0.60259E-07   -0.60271E-07  4995   0.682E-03
   1 F= -.44990887E+03 E0= -.44990887E+03  d E =-.494308E-23  mag=     6.0000

 total charge
# of ion       s       p       d       f       tot
    1        2.143   6.222   6.677   0.006  15.049
   54        2.145   6.228   6.708   0.007  15.088

 magnetization (x)
# of ion       s       p       d       f       tot
    1        0.011   0.024   2.467  -0.000   2.501
   54        0.010   0.025   2.427  -0.000   2.462
```

Self-consistent, with LDAUU = 0.1 and LDAUJ = 0.1:

```
DAV:   9    -0.451253047476E+03   -0.40636E-06   -0.49637E-07  5775   0.623E-03    0.102E-03
DAV:  10    -0.451253047706E+03   -0.22961E-06   -0.32918E-07  5340   0.554E-03
   1 F= -.45125305E+03 E0= -.45125305E+03  d E =-.216746E-20  mag=     6.0000

spin component  1
  0.9211  0.0027 -0.0016  0.0036  0.0031
  0.0027  0.9165 -0.0051 -0.0034 -0.0007
 -0.0016 -0.0051  0.9140  0.0000  0.0043
  0.0036 -0.0034  0.0000  0.9224 -0.0040
  0.0031 -0.0007  0.0043 -0.0040  0.9188
spin component  2
  0.3827 -0.1438  0.0970 -0.1731 -0.2689
 -0.1438  0.5875  0.3132  0.1313  0.0397
  0.0970  0.3132  0.5056 -0.0207 -0.1882
 -0.1731  0.1313 -0.0207  0.2272  0.1753
 -0.2689  0.0397 -0.1882  0.1753  0.4354
```

The traces are 4.5928 + 2.1384 = 6.7312.

Self-consistent, with LDAUU = -0.1 and LDAUJ = -0.1:

```
DAV:   9    -0.449908193153E+03    0.41043E-06   -0.43491E-07  5790   0.581E-03    0.674E-04
DAV:  10    -0.449908192986E+03    0.16627E-06   -0.27546E-07  5130   0.493E-03
   1 F= -.44990819E+03 E0= -.44990819E+03  d E =-.110424E-19  mag=     6.0000

spin component  1
  0.9208  0.0027 -0.0016  0.0036  0.0031
  0.0027  0.9162 -0.0051 -0.0034 -0.0007
 -0.0016 -0.0051  0.9137  0.0000  0.0043
  0.0036 -0.0034  0.0000  0.9221 -0.0040
  0.0031 -0.0007  0.0043 -0.0040  0.9185
spin component  2
  0.3799 -0.1440  0.0973 -0.1731 -0.2702
 -0.1440  0.5862  0.3144  0.1315  0.0402
  0.0973  0.3144  0.5029 -0.0210 -0.1891
 -0.1731  0.1315 -0.0210  0.2242  0.1756
 -0.2702  0.0402 -0.1891  0.1756  0.4333
```

The traces are 4.5913 + 2.1265 = 6.7178.

With the density held, and LDAUU = 0.2 and LDAUJ = -0.2:

```
DAV:   5    -0.451076242347E+03   -0.99717E-07   -0.99487E-07  5220   0.815E-03
DAV:   6    -0.451076242413E+03   -0.66379E-07   -0.66610E-07  5040   0.743E-03
   1 F= -.45107624E+03 E0= -.45107624E+03  d E =-.289953E-23  mag=     6.0000

 total charge
# of ion       s       p       d       f       tot
    1        2.143   6.222   6.673   0.006  15.044
   54        2.145   6.228   6.708   0.007  15.088

 magnetization (x)
# of ion       s       p       d       f       tot
    1        0.011   0.023   2.494  -0.000   2.528
   54        0.010   0.025   2.426  -0.000   2.461
```

With the density held, and LDAUU = -0.2 and LDAUJ = 0.2:

```
DAV:   5    -0.450092649792E+03   -0.10765E-06   -0.10774E-06  5145   0.820E-03
DAV:   6    -0.450092649865E+03   -0.73240E-07   -0.73391E-07  5025   0.772E-03
   1 F= -.45009265E+03 E0= -.45009265E+03  d E =-.547858E-23  mag=     6.0000

 total charge
# of ion       s       p       d       f       tot
    1        2.143   6.222   6.725   0.006  15.097
   54        2.145   6.228   6.706   0.007  15.086

 magnetization (x)
# of ion       s       p       d       f       tot
    1        0.011   0.025   2.411  -0.000   2.446
   54        0.010   0.025   2.429  -0.000   2.464
```

Self-consistent, with LDAUU = 0.2 and LDAUJ = -0.2:

```
DAV:  10    -0.451075635261E+03    0.18916E-05   -0.53891E-07  5805   0.820E-03    0.118E-03
DAV:  11    -0.451075635422E+03   -0.16078E-06   -0.48955E-07  5805   0.696E-03
   1 F= -.45107564E+03 E0= -.45107564E+03  d E =-.429261E-18  mag=     6.0000

spin component  1
  0.9233  0.0027 -0.0016  0.0035  0.0031
  0.0027  0.9188 -0.0050 -0.0033 -0.0007
 -0.0016 -0.0050  0.9166  0.0001  0.0042
  0.0035 -0.0033  0.0001  0.9246 -0.0039
  0.0031 -0.0007  0.0042 -0.0039  0.9210
spin component  2
  0.3762 -0.1440  0.0976 -0.1730 -0.2716
 -0.1440  0.5841  0.3157  0.1316  0.0408
  0.0976  0.3157  0.4990 -0.0215 -0.1900
 -0.1730  0.1316 -0.0215  0.2202  0.1760
 -0.2716  0.0408 -0.1900  0.1760  0.4303
```

The traces are 4.6043 + 2.1098 = 6.7141.

Self-consistent, with LDAUU = -0.2 and LDAUJ = 0.2:

```
DAV:  10    -0.450092137664E+03   -0.13119E-05   -0.55124E-07  5760   0.770E-03    0.161E-03
DAV:  11    -0.450092137622E+03    0.42848E-07   -0.48125E-07  5910   0.716E-03
   1 F= -.45009214E+03 E0= -.45009214E+03  d E =-.230230E-19  mag=     6.0000

spin component  1
  0.9184  0.0028 -0.0017  0.0037  0.0030
  0.0028  0.9137 -0.0051 -0.0035 -0.0007
 -0.0017 -0.0051  0.9109 -0.0001  0.0044
  0.0037 -0.0035 -0.0001  0.9197 -0.0041
  0.0030 -0.0007  0.0044 -0.0041  0.9160
spin component  2
  0.3866 -0.1436  0.0967 -0.1732 -0.2672
 -0.1436  0.5896  0.3116  0.1312  0.0390
  0.0967  0.3116  0.5098 -0.0201 -0.1871
 -0.1732  0.1312 -0.0201  0.2315  0.1749
 -0.2672  0.0390 -0.1871  0.1749  0.4387
```

The traces are 4.5787 + 2.1562 = 6.7349.

For shifts of ±0.2 eV, χ₀ = (6.741 − 6.658) / 0.4 = 0.20750 and χ = (6.7380 − 6.7109) / 0.4 = 0.06775 electrons per eV. So U = 1/χ − 1/χ₀ = 14.76 − 4.82 = 9.94 eV, which the rounding of the printed numbers leaves uncertain by 0.07.

The energy falls by Nα + χα²/2, so the last cycles' energies give the same quantities by another road: χ₀ = (2 × (-450.5802828) − (-451.9294317) − (-449.2394606)) / 0.2² = 0.20817, and χ = (2 × (-450.5802824) − (-451.9264931) − (-449.2367769)) / 0.2² = 0.06763. From these U = 9.98 eV.

For shifts of ±0.1 eV, χ₀ = (6.719 − 6.677) / 0.2 = 0.21000 and χ = (6.7312 − 6.7178) / 0.2 = 0.06700 electrons per eV. So U = 1/χ − 1/χ₀ = 14.93 − 4.76 = 10.16 eV, which the rounding of the printed numbers leaves uncertain by 0.15.

The energy falls by Nα + χα²/2, so the last cycles' energies give the same quantities by another road: χ₀ = (2 × (-450.5802828) − (-451.2537721) − (-449.9088717)) / 0.1² = 0.20783, and χ = (2 × (-450.5802824) − (-451.2530477) − (-449.9081930)) / 0.1² = 0.06759. From these U = 9.98 eV.

For Hund's J the two spins are counted apart. With the density held they are half the sum and half the difference of the charge and the moment.

| Run | Lowering of ↑ (eV) | Of ↓ (eV) | ↑ electrons | ↓ electrons |
| --- | --- | --- | --- | --- |
| bare | 0.2 | 0.2 | 4.5835 | 2.1575 |
| bare | -0.2 | -0.2 | 4.5685 | 2.0895 |
| bare | 0.2 | -0.2 | 4.5835 | 2.0895 |
| bare | -0.2 | 0.2 | 4.5680 | 2.1570 |
| screened | 0.2 | 0.2 | 4.5936 | 2.1444 |
| screened | -0.2 | -0.2 | 4.5903 | 2.1206 |
| screened | 0.2 | -0.2 | 4.6043 | 2.1098 |
| screened | -0.2 | 0.2 | 4.5787 | 2.1562 |

Half the sum of the two kinds of shift's slopes is the answer to ↑ alone, and half their difference that to ↓ alone. With a row for each spin that answers and a column for each that is shifted, χ₀ = [[0.0381, -0.0006], [0.0006, 0.1694]] and χ = [[0.0361, -0.0279], [-0.0283, 0.0878]]. Then f = χ⁻¹ − χ₀⁻¹ = [[10.60, 11.60], [11.95, 9.26]] eV, and J = (f↑↓ + f↓↑ − f↑↑ − f↓↓) / 4 = 0.92 eV. With no numerical error f↑↓ and f↓↑ would be equal. That formula weighs the two spins equally. Under opposite shifts they really change by a = 0.0640 and b = -0.1160 per eV, and with those weights J = −((f↑↑ − f↓↑)a + (f↑↓ − f↓↓)b) / (2(a − b)) = 1.00 eV. The latter is the one quoted, and moving the printed numbers at random by their rounding moves it by 0.070 eV.

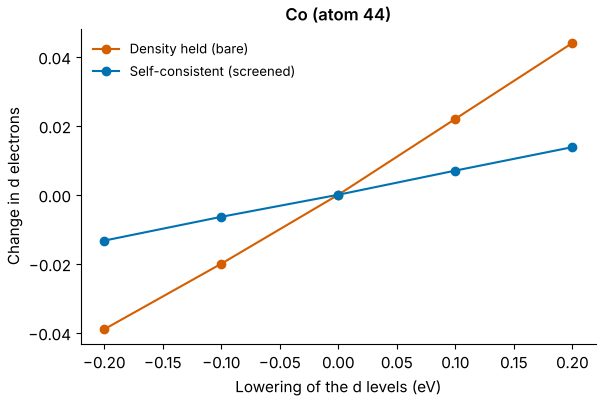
The electrons that one atom's shell gains as its levels are lowered, in the cell of 54 atoms. U is the inverse slope of the screened line less that of the bare one.

#### Results of the linear response

Co (atom 44) has U = 9.94 eV in the cell of 54 atoms, from the counts. Its errors are 0.07 eV from the printed digits, 0.04 eV from the difference between counts and energies, 0.00 eV from halving the shift (by the energies), or 0.09 eV in quadrature. Its J is 1.00 ± 0.10 eV, with 0.07 from the printed digits, 0.07 from the weighting of the spins.

### The U that is adopted

All of this crystal's polymorphs share one U for each element, so that their results can be compared. It was fixed on polymorph F2, and is rounded to 0.1 eV. Co takes the U that matches HSE06's moment, since a d shell's sharing of electrons with its neighbours sets bond lengths and magnetic couplings.

| Element | U (eV) | Fixed by |
| --- | --- | --- |
| Co | 2.7 | HSE06's moment |

```
```

### Limits

The open shells' moments start parallel. That need not be the lowest spin order, so gaps in another order or on another k-mesh will differ. There is no spin–orbit coupling, and the atoms are held where r²SCAN+rVV10 put them. The runs leave out rVV10. A U belongs to the projectors on which it acts, here those of VASP's Co_sv_GW, and doesn't carry over to another code or another PAW file. Only the atoms named were shifted. Any other kind of site may answer differently, which the errors leave out. A matched U is a fit to HSE06, and the linear response's is a curvature of r²SCAN's energy, so the two need not agree, and neither's error covers their difference. The response is from one cell only, whose size is untested, for Co (atom 44).

## Charges and bonding of Al3Co2Cu9B2P2Cl36 in polymorph F2

Values are for ordering F2-1 (P1) alone. It stands for 100% of this polymorph's weight at 300 K, which includes any orderings that have no DFT of their own.

Bader's analysis divides space at the surfaces across which the electron density has no gradient, so that each nucleus has a basin. The basins were found in the density of all electrons, rebuilt from the projector-augmented waves, with the weights of Yu and Trinkle in critic2. The smooth valence density was then added up in them, since a grid can't resolve the cusps at the nuclei.

The cell has 54 atoms, and these vectors in Å, which fix the axes x, y and z and all fractional coordinates: a₁ = (11.3758, -0.0035, -0.0093); a₂ = (4.3992, 10.6871, -0.0012); a₃ = (4.6129, 3.4336, 10.3183). The density is that of r²SCAN+rVV10 in VASP at 600 eV, on a 2×2×2 mesh of k-points, and is tabulated on a grid of 192×200×200 points. A Hubbard U − J of 2.7 eV on the d shell of Co is added, as calculated in VASP for this composition, chosen within the range tried to match HSE06's moment, and the structure is kept as it was relaxed, without a U and with the relaxation's own spins. The spins are in the lowest collinear order that was found for a cell of 54 atoms, with opposed sublattices.

```
       N       E                     dE             d eps       ncg     rms          rms(c)
DAV:   1     0.537145919241E+04    0.53715E+04   -0.18574E+05 10320   0.186E+03
DAV:   2     0.707601617425E+03   -0.46639E+04   -0.44431E+04 12968   0.628E+02
DAV:   3    -0.361212434992E+03   -0.10688E+04   -0.10050E+04 15840   0.317E+02
DAV:   4    -0.530249651643E+03   -0.16904E+03   -0.16393E+03 16384   0.156E+02
DAV:   5    -0.551615159754E+03   -0.21366E+02   -0.20742E+02 15216   0.547E+01
DAV:   6    -0.555802215086E+03   -0.41871E+01   -0.40711E+01 16368   0.261E+01    0.483E+01
DAV:   7    -0.438978513138E+03    0.11682E+03   -0.18797E+02 15600   0.165E+02    0.601E+01
DAV:   8    -0.433399868878E+03    0.55786E+01   -0.59725E+01 15512   0.153E+02    0.311E+01
DAV:   9    -0.434505801025E+03   -0.11059E+01   -0.92778E+00 14392   0.234E+01    0.232E+01
DAV:  10    -0.434888128050E+03   -0.38233E+00   -0.47655E+00 14584   0.358E+01    0.127E+01
DAV:  11    -0.435421673038E+03   -0.53354E+00   -0.86846E+00 15520   0.357E+01    0.644E+00
DAV:  12    -0.435407099426E+03    0.14574E-01   -0.25628E+00 14664   0.107E+01    0.447E+00
DAV:  13    -0.435510973433E+03   -0.10387E+00   -0.10237E+00 16056   0.929E+00    0.282E+00
DAV:  14    -0.435547546706E+03   -0.36573E-01   -0.19642E-01 14144   0.574E+00    0.145E+00
DAV:  15    -0.435536342489E+03    0.11204E-01   -0.15022E-01 15720   0.447E+00    0.619E-01
DAV:  16    -0.435538172129E+03   -0.18296E-02   -0.37247E-02 15912   0.126E+00    0.523E-01
DAV:  17    -0.435538939345E+03   -0.76722E-03   -0.58021E-03 15984   0.810E-01    0.415E-01
DAV:  18    -0.435538338383E+03    0.60096E-03   -0.64383E-03 14320   0.106E+00    0.298E-01
DAV:  19    -0.435537313582E+03    0.10248E-02   -0.57643E-03 15240   0.746E-01    0.187E-01
DAV:  20    -0.435537200931E+03    0.11265E-03   -0.35601E-03 15248   0.410E-01    0.100E-01
DAV:  21    -0.435537226406E+03   -0.25475E-04   -0.10746E-03 15192   0.294E-01    0.733E-02
DAV:  22    -0.435537293509E+03   -0.67103E-04   -0.60549E-04 15752   0.182E-01    0.433E-02
DAV:  23    -0.435537326289E+03   -0.32779E-04   -0.82486E-05  9616   0.124E-01    0.322E-02
DAV:  24    -0.435537355658E+03   -0.29369E-04   -0.27894E-05  7304   0.110E-01    0.242E-02
DAV:  25    -0.435537375038E+03   -0.19380E-04   -0.26162E-05  7088   0.793E-02    0.173E-02
DAV:  26    -0.435537392470E+03   -0.17432E-04   -0.24996E-05  6880   0.101E-01    0.133E-02
DAV:  27    -0.435537404161E+03   -0.11691E-04   -0.33883E-05  6784   0.689E-02
   1 F= -.43553740E+03 E0= -.43553740E+03  d E =-.200335E-19  mag=    -0.0000
```

This is critic2's table, with the atoms in order of atomic number. Volumes are in bohr³, each of 0.14818 Å³. The last column has the valence electrons in each basin, and the columns cp, ncp and mult, which label the sites, aren't used. Nor are Pop and Lap, the sums of the whole density and its Laplacian, which the cusps spoil.

```
* Integrated atomic properties
# Integrable properties 1 to 4
# Id   cp   ncp   Name  Z   mult     Volume            Pop             Lap          electrons
  1    1    1      B    5   --   1.77471927E+01  2.98481495E+00 -5.58267168E-02  9.89682718E-01
  2    2    2      B    5   --   1.87929065E+01  3.01178257E+00  4.13502107E-02  1.01214769E+00
  3    3    3      Al   13  --   3.20883469E+01  1.05124840E+01  3.44077114E-01  6.09588349E-01
  4    4    4      Al   13  --   3.20172407E+01  1.05021850E+01  1.80837766E-01  6.10809683E-01
  5    5    5      Al   13  --   3.17682146E+01  1.06163211E+01  1.57286045E-02  6.09392857E-01
  6    6    6      P    15  --   8.09281038E+01  1.33960147E+01 -3.70981268E-02  3.33428496E+00
  7    7    7      P    15  --   4.31739879E+01  1.21182067E+01 -7.73979490E-02  2.17068503E+00
  8    8    8      Cl   17  --   1.72654495E+02  1.73912779E+01  8.95235803E+00  7.62241485E+00
  9    9    9      Cl   17  --   2.19722872E+02  1.74591070E+01  1.14037960E-01  7.53639749E+00
  10   10   10     Cl   17  --   2.01777013E+02  1.76333094E+01 -2.06413604E+00  7.53717759E+00
  11   11   11     Cl   17  --   2.02127835E+02  1.74612943E+01 -1.46102428E+00  7.53708848E+00
  12   12   12     Cl   17  --   2.08578420E+02  1.75337121E+01  2.25984546E+00  7.76823944E+00
  13   13   13     Cl   17  --   2.14825626E+02  1.76345832E+01  8.54057405E-04  7.76521676E+00
  14   14   14     Cl   17  --   2.04372898E+02  1.80512203E+01  1.46035069E+00  7.76872995E+00
  15   15   15     Cl   17  --   2.06673418E+02  1.75333040E+01  1.66292529E+00  7.74401438E+00
  16   16   16     Cl   17  --   1.92451055E+02  1.79576417E+01 -2.81034358E-01  7.76319251E+00
  17   17   17     Cl   17  --   2.01785963E+02  1.78669052E+01  5.85754742E-01  7.77234293E+00
  18   18   18     Cl   17  --   2.06476237E+02  1.85494711E+01  4.55795972E-01  7.76819371E+00
  19   19   19     Cl   17  --   2.20734376E+02  1.76834460E+01 -2.20428760E-01  7.77309137E+00
  20   20   20     Cl   17  --   2.17057206E+02  1.77250886E+01 -2.64056489E+00  7.70037764E+00
  21   21   21     Cl   17  --   1.81345171E+02  1.79804222E+01 -9.76287221E-01  7.66750156E+00
  22   22   22     Cl   17  --   1.79572819E+02  1.75944261E+01  4.93576185E-01  7.64352130E+00
  23   23   23     Cl   17  --   1.93077271E+02  1.74596375E+01  5.42373393E+00  7.69090203E+00
  24   24   24     Cl   17  --   2.04366201E+02  1.74258839E+01 -1.21792617E+00  7.49273317E+00
  25   25   25     Cl   17  --   2.01753751E+02  1.74239083E+01 -3.22084981E+00  7.49019981E+00
  26   26   26     Cl   17  --   2.03107954E+02  1.73139736E+01  1.86124917E+00  7.48205026E+00
  27   27   27     Cl   17  --   2.08504221E+02  1.73351643E+01 -3.15916050E-01  7.49092729E+00
  28   28   28     Cl   17  --   2.05492707E+02  1.76411728E+01  5.68250373E-01  7.60837968E+00
  29   29   29     Cl   17  --   2.15022047E+02  1.74149862E+01 -1.60079990E+00  7.63529257E+00
  30   30   30     Cl   17  --   1.75823102E+02  1.73440485E+01 -6.83444895E-01  7.61634079E+00
  31   31   31     Cl   17  --   1.96297334E+02  1.76464194E+01  4.25550330E-02  7.59105806E+00
  32   32   32     Cl   17  --   2.02315377E+02  1.76685101E+01  6.91932745E-01  7.76847086E+00
  33   33   33     Cl   17  --   2.22749736E+02  1.76121106E+01 -8.06739785E-01  7.80306951E+00
  34   34   34     Cl   17  --   1.99802317E+02  1.75108077E+01  5.93595024E-01  7.76739998E+00
  35   35   35     Cl   17  --   2.14974194E+02  1.75140047E+01 -1.24826978E+00  7.75855455E+00
  36   36   36     Cl   17  --   1.73162250E+02  1.75470535E+01 -1.68394503E-01  7.53464706E+00
  37   37   37     Cl   17  --   1.89961000E+02  1.73820000E+01  1.11307029E+00  7.60394383E+00
  38   38   38     Cl   17  --   1.80578090E+02  1.76251080E+01 -4.03093396E+00  7.60637798E+00
  39   39   39     Cl   17  --   1.81829507E+02  1.75506050E+01  8.18696040E-01  7.60842555E+00
  40   40   40     Cl   17  --   2.18501966E+02  1.75894001E+01  1.45754879E+00  7.70784105E+00
  41   41   41     Cl   17  --   1.63864547E+02  1.73320726E+01  1.25179080E+00  7.57047916E+00
  42   42   42     Cl   17  --   2.19687167E+02  1.77882168E+01 -7.59169492E-01  7.70830287E+00
  43   43   43     Cl   17  --   1.83766392E+02  1.75524244E+01  8.99878507E-01  7.68246474E+00
  44   44   44     Co   27  --   8.40846771E+01  2.50230958E+01 -3.60996961E-01  1.57901202E+01
  45   45   45     Co   27  --   8.23608955E+01  3.30754068E+01 -5.34755470E+00  1.57978780E+01
  46   46   46     Cu   29  --   9.90371060E+01  2.76092496E+01 -2.26559986E-02  1.03622630E+01
  47   47   47     Cu   29  --   9.36688391E+01  2.80430310E+01 -4.45875287E-01  1.04112960E+01
  48   48   48     Cu   29  --   9.60252116E+01  2.74278985E+01 -4.39190390E-01  1.03571042E+01
  49   49   49     Cu   29  --   9.22633805E+01  3.20837138E+01  3.58172664E+00  1.03689644E+01
  50   50   50     Cu   29  --   9.82884302E+01  2.82045001E+01 -1.21430477E-01  1.03590229E+01
  51   51   51     Cu   29  --   1.05038239E+02  2.76697398E+01 -4.59679460E-01  1.04489977E+01
  52   52   52     Cu   29  --   9.20282689E+01  2.76243138E+01  1.88384395E-01  1.04313950E+01
  53   53   53     Cu   29  --   8.91976776E+01  2.77364086E+01 -1.74169759E-01  1.04055050E+01
  54   54   54     Cu   29  --   9.56132065E+01  3.51272343E+01 -5.82210810E+00  1.03454995E+01
------------------------------------------------------------------------------------------------
  Sum                            8.46891446E+03  1.01649912E+03 -1.14157572E-11  4.09999998E+02
```

critic2 took 33.5 s, reading the grids included, with 16 threads (AMD EPYC).

The basins hold 410.000 of the cell's 410 valence electrons, and fill 1254.96 of its 1254.96 Å³. An atom's charge is the valence count that the calculation gives it, less the electrons N in its basin. Its radius is that of a sphere of the basin's volume.

The moments are sums of VASP's spin density in soft-edged spheres round the atoms, as large as can be without overlapping (radii Co 1.01 Å). They miss the spin between the spheres, so they can lie below VASP's projected moments.

| Site | Atoms | Fractional position | Valence | N | Charge (e) | Volume (Å³) | Radius (Å) | Moment in a sphere (μB) |
| --- | --- | --- | --- | --- | --- | --- | --- | --- |
| Al1 | 1 | 0.288 0.595 0.942 | 3 | 0.610 | +2.390 | 4.75 | 1.04 | 0.00 |
| Al2 | 1 | 0.395 0.043 0.708 | 3 | 0.611 | +2.389 | 4.74 | 1.04 | 0.00 |
| Al3 | 1 | 0.838 0.840 0.814 | 3 | 0.609 | +2.391 | 4.71 | 1.04 | 0.00 |
| Co1 | 1 | 0.727 0.391 0.054 | 17 | 15.790 | +1.210 | 12.46 | 1.44 | +2.57 |
| Co2 | 1 | 0.817 0.335 0.345 | 17 | 15.798 | +1.202 | 12.20 | 1.43 | -2.56 |
| Cu1 | 1 | 0.109 0.939 0.783 | 11 | 10.362 | +0.638 | 14.68 | 1.52 | 0.00 |
| Cu2 | 1 | 0.078 0.382 0.023 | 11 | 10.411 | +0.589 | 13.88 | 1.49 | 0.00 |
| Cu3 | 1 | 0.675 0.173 0.631 | 11 | 10.357 | +0.643 | 14.23 | 1.50 | -0.03 |
| Cu4 | 1 | 0.198 0.394 0.565 | 11 | 10.369 | +0.631 | 13.67 | 1.48 | 0.00 |
| Cu5 | 1 | 0.578 0.693 0.889 | 11 | 10.359 | +0.641 | 14.56 | 1.51 | +0.03 |
| Cu6 | 1 | 0.748 0.370 0.784 | 11 | 10.449 | +0.551 | 15.57 | 1.55 | +0.01 |
| Cu7 | 1 | 0.942 0.477 0.703 | 11 | 10.431 | +0.569 | 13.64 | 1.48 | +0.01 |
| Cu8 | 1 | 0.970 0.276 0.638 | 11 | 10.405 | +0.595 | 13.22 | 1.47 | 0.00 |
| Cu9 | 1 | 0.119 0.460 0.290 | 11 | 10.345 | +0.655 | 14.17 | 1.50 | -0.01 |
| B1 | 1 | 0.492 0.487 0.507 | 3 | 0.990 | +2.010 | 2.63 | 0.86 | 0.00 |
| B2 | 1 | 0.076 0.731 0.376 | 3 | 1.012 | +1.988 | 2.78 | 0.87 | 0.00 |
| P1 | 1 | 0.186 0.182 0.091 | 5 | 3.334 | +1.666 | 11.99 | 1.42 | 0.00 |
| P2 | 1 | 0.620 0.932 0.269 | 5 | 2.171 | +2.829 | 6.40 | 1.15 | 0.00 |
| Cl1 | 1 | 0.971 0.447 0.206 | 7 | 7.622 | -0.622 | 25.58 | 1.83 | -0.03 |
| Cl2 | 1 | 0.178 0.105 0.283 | 7 | 7.536 | -0.536 | 32.56 | 1.98 | 0.00 |
| Cl3 | 1 | 0.386 0.148 0.010 | 7 | 7.537 | -0.537 | 29.90 | 1.93 | 0.00 |
| Cl4 | 1 | 0.136 0.045 0.068 | 7 | 7.537 | -0.537 | 29.95 | 1.93 | 0.00 |
| Cl5 | 1 | 0.158 0.777 0.974 | 7 | 7.768 | -0.768 | 30.91 | 1.95 | 0.00 |
| Cl6 | 1 | 0.316 0.452 0.125 | 7 | 7.765 | -0.765 | 31.83 | 1.97 | 0.00 |
| Cl7 | 1 | 0.475 0.621 0.804 | 7 | 7.769 | -0.769 | 30.28 | 1.93 | 0.00 |
| Cl8 | 1 | 0.201 0.523 0.859 | 7 | 7.744 | -0.744 | 30.63 | 1.94 | 0.00 |
| Cl9 | 1 | 0.265 0.225 0.744 | 7 | 7.763 | -0.763 | 28.52 | 1.90 | 0.00 |
| Cl10 | 1 | 0.431 0.906 0.889 | 7 | 7.772 | -0.772 | 29.90 | 1.93 | 0.00 |
| Cl11 | 1 | 0.579 0.076 0.564 | 7 | 7.768 | -0.768 | 30.60 | 1.94 | 0.00 |
| Cl12 | 1 | 0.315 0.961 0.630 | 7 | 7.773 | -0.773 | 32.71 | 1.98 | 0.00 |
| Cl13 | 1 | 0.390 0.643 0.531 | 7 | 7.700 | -0.700 | 32.16 | 1.97 | 0.00 |
| Cl14 | 1 | 0.527 0.365 0.664 | 7 | 7.668 | -0.668 | 26.87 | 1.86 | 0.00 |
| Cl15 | 1 | 0.657 0.518 0.384 | 7 | 7.644 | -0.644 | 26.61 | 1.85 | -0.03 |
| Cl16 | 1 | 0.426 0.417 0.437 | 7 | 7.691 | -0.691 | 28.61 | 1.90 | 0.00 |
| Cl17 | 1 | 0.496 0.098 0.291 | 7 | 7.493 | -0.493 | 30.28 | 1.93 | 0.00 |
| Cl18 | 1 | 0.653 0.814 0.435 | 7 | 7.490 | -0.490 | 29.90 | 1.93 | 0.00 |
| Cl19 | 1 | 0.785 0.966 0.143 | 7 | 7.482 | -0.482 | 30.10 | 1.93 | 0.00 |
| Cl20 | 1 | 0.544 0.851 0.210 | 7 | 7.491 | -0.491 | 30.90 | 1.95 | 0.00 |
| Cl21 | 1 | 0.585 0.575 0.091 | 7 | 7.608 | -0.608 | 30.45 | 1.94 | +0.03 |
| Cl22 | 1 | 0.772 0.237 0.242 | 7 | 7.635 | -0.635 | 31.86 | 1.97 | 0.00 |
| Cl23 | 1 | 0.930 0.417 0.913 | 7 | 7.616 | -0.616 | 26.05 | 1.84 | +0.03 |
| Cl24 | 1 | 0.645 0.291 0.981 | 7 | 7.591 | -0.591 | 29.09 | 1.91 | +0.03 |
| Cl25 | 1 | 0.700 0.026 0.834 | 7 | 7.769 | -0.769 | 29.98 | 1.93 | 0.00 |
| Cl26 | 1 | 0.851 0.720 0.002 | 7 | 7.803 | -0.803 | 33.01 | 1.99 | 0.00 |
| Cl27 | 1 | 0.763 0.753 0.731 | 7 | 7.767 | -0.767 | 29.61 | 1.92 | 0.00 |
| Cl28 | 1 | 0.028 0.862 0.683 | 7 | 7.759 | -0.759 | 31.86 | 1.97 | 0.00 |
| Cl29 | 1 | 0.815 0.490 0.589 | 7 | 7.535 | -0.535 | 25.66 | 1.83 | 0.00 |
| Cl30 | 1 | 0.973 0.122 0.827 | 7 | 7.604 | -0.604 | 28.15 | 1.89 | 0.00 |
| Cl31 | 1 | 0.162 0.287 0.464 | 7 | 7.606 | -0.606 | 26.76 | 1.86 | 0.00 |
| Cl32 | 1 | 0.882 0.189 0.519 | 7 | 7.608 | -0.608 | 26.94 | 1.86 | -0.03 |
| Cl33 | 1 | 0.968 0.883 0.402 | 7 | 7.708 | -0.708 | 32.38 | 1.98 | 0.00 |
| Cl34 | 1 | 0.091 0.603 0.561 | 7 | 7.571 | -0.571 | 24.28 | 1.80 | 0.00 |
| Cl35 | 1 | 0.243 0.731 0.280 | 7 | 7.708 | -0.708 | 32.55 | 1.98 | 0.00 |
| Cl36 | 1 | 0.997 0.659 0.319 | 7 | 7.683 | -0.683 | 27.23 | 1.87 | 0.00 |

For an error bar the charges were found again in r²SCAN+U with lighter settings: 500 eV, a 1×1×1 mesh, a grid of 160×160×180 points and no rVV10.

```
* Integrated atomic properties
# Integrable properties 1 to 4
# Id   cp   ncp   Name  Z   mult     Volume            Pop             Lap          electrons
  1    1    1      B    5   --   1.79221468E+01  2.99846589E+00  3.18349946E-01  9.97704343E-01
  2    2    2      B    5   --   1.89292807E+01  3.02041137E+00 -5.61390304E-02  1.01784694E+00
  3    3    3      Al   13  --   3.22949944E+01  1.05744548E+01 -4.17379384E-01  6.13646749E-01
  4    4    4      Al   13  --   3.22020706E+01  1.05414043E+01  6.64689023E-01  6.14661149E-01
  5    5    5      Al   13  --   3.20105748E+01  1.04984309E+01 -4.24136130E-01  6.14034673E-01
  6    6    6      P    15  --   8.05582337E+01  1.36106373E+01  6.31974175E-01  3.32818538E+00
  7    7    7      P    15  --   4.32650991E+01  1.20437073E+01 -6.65020494E-02  2.17412200E+00
  8    8    8      Cl   17  --   1.72855170E+02  1.73189537E+01  5.57677743E-02  7.62376480E+00
  9    9    9      Cl   17  --   2.20113521E+02  1.74440971E+01 -8.40335534E-01  7.54082267E+00
  10   10   10     Cl   17  --   2.01921951E+02  1.72233456E+01  2.53252566E+00  7.53836870E+00
  11   11   11     Cl   17  --   2.02127430E+02  1.79747631E+01  1.93515534E+00  7.53595235E+00
  12   12   12     Cl   17  --   2.08454828E+02  1.73994864E+01 -1.63381058E+00  7.76713816E+00
  13   13   13     Cl   17  --   2.14891671E+02  1.73112059E+01  7.68202807E-01  7.76496143E+00
  14   14   14     Cl   17  --   2.04312923E+02  1.79588822E+01 -6.40666529E-01  7.76745733E+00
  15   15   15     Cl   17  --   2.06688763E+02  1.74883414E+01 -9.65162995E-01  7.74222528E+00
  16   16   16     Cl   17  --   1.92401632E+02  1.78713165E+01 -7.77815912E-01  7.76202195E+00
  17   17   17     Cl   17  --   2.01565621E+02  2.10045050E+01 -6.15679341E+00  7.77131206E+00
  18   18   18     Cl   17  --   2.06436529E+02  1.74528202E+01 -4.32709393E-01  7.76780328E+00
  19   19   19     Cl   17  --   2.20638456E+02  1.73901442E+01 -6.09490449E-01  7.77259070E+00
  20   20   20     Cl   17  --   2.17033507E+02  1.73855234E+01  1.79969429E+00  7.69744350E+00
  21   21   21     Cl   17  --   1.81355875E+02  1.72450807E+01 -5.81162392E-01  7.66659129E+00
  22   22   22     Cl   17  --   1.79577749E+02  1.95337592E+01 -9.75536312E+00  7.64208091E+00
  23   23   23     Cl   17  --   1.93039608E+02  1.75422192E+01 -1.61281079E-01  7.68923166E+00
  24   24   24     Cl   17  --   2.04310460E+02  1.70796121E+01  2.14591615E+00  7.48929232E+00
  25   25   25     Cl   17  --   2.01829304E+02  1.72207894E+01  5.23727761E+00  7.49015525E+00
  26   26   26     Cl   17  --   2.03205493E+02  1.70702912E+01 -1.81509688E+00  7.48078848E+00
  27   27   27     Cl   17  --   2.08376626E+02  1.81493132E+01  2.30978226E+00  7.48920628E+00
  28   28   28     Cl   17  --   2.05811680E+02  1.74473469E+01  1.03549635E+00  7.60838739E+00
  29   29   29     Cl   17  --   2.15171401E+02  1.73440713E+01  6.43067214E-01  7.63641296E+00
  30   30   30     Cl   17  --   1.76038303E+02  1.73546421E+01  1.12352745E+00  7.61709294E+00
  31   31   31     Cl   17  --   1.96072248E+02  1.71981342E+01  1.30996353E+00  7.58978302E+00
  32   32   32     Cl   17  --   2.02103289E+02  1.87551659E+01 -1.16741166E+00  7.76739150E+00
  33   33   33     Cl   17  --   2.22582909E+02  1.76245155E+01 -6.39177265E-01  7.80218403E+00
  34   34   34     Cl   17  --   1.99691709E+02  1.75445841E+01  1.10268469E+00  7.76562801E+00
  35   35   35     Cl   17  --   2.14916752E+02  1.75888802E+01  1.51224585E+00  7.75735817E+00
  36   36   36     Cl   17  --   1.73293415E+02  1.71819849E+01  1.40589607E+00  7.53664401E+00
  37   37   37     Cl   17  --   1.89685621E+02  1.72614779E+01 -4.14468461E-01  7.60467709E+00
  38   38   38     Cl   17  --   1.80826858E+02  1.75565497E+01 -2.57877045E-01  7.60806356E+00
  39   39   39     Cl   17  --   1.81908048E+02  1.74787183E+01 -2.43659472E-02  7.60844920E+00
  40   40   40     Cl   17  --   2.18270669E+02  1.75336355E+01 -1.25069664E+00  7.70538823E+00
  41   41   41     Cl   17  --   1.63832650E+02  1.72589930E+01 -6.34916280E-01  7.57187918E+00
  42   42   42     Cl   17  --   2.19587149E+02  1.78349601E+01  1.47895512E+00  7.70663398E+00
  43   43   43     Cl   17  --   1.83680658E+02  1.71842321E+01  5.36705501E-01  7.68048327E+00
  44   44   44     Co   27  --   8.39402468E+01  2.48181126E+01  7.33020434E-01  1.57883545E+01
  45   45   45     Co   27  --   8.23626279E+01  2.48758577E+01  1.11635152E-01  1.57976843E+01
  46   46   46     Cu   29  --   9.87885569E+01  2.73367294E+01 -9.49142607E-02  1.03620709E+01
  47   47   47     Cu   29  --   9.37851893E+01  2.75346497E+01 -3.19788985E-01  1.04125611E+01
  48   48   48     Cu   29  --   9.58298272E+01  2.73155139E+01 -2.88902410E-01  1.03561264E+01
  49   49   49     Cu   29  --   9.19112098E+01  2.74293824E+01 -8.25436100E-01  1.03659409E+01
  50   50   50     Cu   29  --   9.81333180E+01  2.75815949E+01  1.94838881E-01  1.03593290E+01
  51   51   51     Cu   29  --   1.05349312E+02  2.93021821E+01  3.09146982E+00  1.04515083E+01
  52   52   52     Cu   29  --   9.20835062E+01  2.71597245E+01 -2.91803273E+00  1.04314551E+01
  53   53   53     Cu   29  --   8.91785126E+01  2.91212120E+01  2.73334273E+00  1.04032850E+01
  54   54   54     Cu   29  --   9.57592802E+01  2.76141601E+01 -1.24235116E+00  1.03458226E+01
------------------------------------------------------------------------------------------------
  Sum                            8.46891446E+03  9.98588972E+02 -1.46016532E-12  4.10000004E+02
```

critic2 took 32.7 s, reading the grids included, with 16 threads (AMD EPYC).

Then they were found with those settings in the hybrid HSE06, with no U.

```
       N       E                     dE             d eps       ncg     rms          rms(c)
DAV:   1    -0.238334136301E+03   -0.23833E+03   -0.72701E+00  1536   0.229E+01    0.966E+00
DAV:   2    -0.238446067293E+03   -0.11193E+00   -0.20362E+00  1696   0.143E+01    0.983E+00
DAV:   3    -0.238427804089E+03    0.18263E-01   -0.27026E-01  1760   0.648E+00    0.843E+00
DAV:   4    -0.238427447881E+03    0.35621E-03   -0.45674E-02  1488   0.954E-01    0.649E+00
DAV:   5    -0.238422660304E+03    0.47876E-02   -0.48583E-03   976   0.119E+00    0.485E+00
DAV:   6    -0.238420132576E+03    0.25277E-02   -0.25378E-03   736   0.633E-01    0.362E+00
DAV:   7    -0.238418888339E+03    0.12442E-02   -0.19984E-03   640   0.344E-01    0.271E+00
DAV:   8    -0.238418207211E+03    0.68113E-03   -0.10662E-03   544   0.385E-01    0.203E+00
DAV:   9    -0.238417932714E+03    0.27450E-03   -0.17357E-03   640   0.338E-01    0.149E+00
DAV:  10    -0.238417797957E+03    0.13476E-03   -0.83711E-04   544   0.321E-01    0.111E+00
DAV:  11    -0.238417751829E+03    0.46128E-04   -0.75039E-04   544   0.296E-01    0.827E-01
DAV:  12    -0.238417753866E+03   -0.20372E-05   -0.64502E-04   544   0.287E-01    0.617E-01
DAV:  13    -0.238417774878E+03   -0.21012E-04   -0.52124E-04   544   0.268E-01    0.460E-01
DAV:  14    -0.238417804462E+03   -0.29584E-04   -0.44322E-04   544   0.243E-01
   1 F= -.23841780E+03 E0= -.23841780E+03  d E =-.399995E-11  mag=     0.0000
```

```
* Integrated atomic properties
# Integrable properties 1 to 4
# Id   cp   ncp   Name  Z   mult     Volume            Pop             Lap          electrons
  1    1    1      B    5   --   1.80202798E+01  3.00595257E+00  2.67668822E-01  1.00539044E+00
  2    2    2      B    5   --   1.89229326E+01  3.02251978E+00 -3.85830162E-02  1.02013374E+00
  3    3    3      Al   13  --   3.28364420E+01  1.05930943E+01 -3.96808968E-01  6.31800734E-01
  4    4    4      Al   13  --   3.27535030E+01  1.05601981E+01  5.01475834E-01  6.32906830E-01
  5    5    5      Al   13  --   3.25760135E+01  1.05178603E+01 -3.63800330E-01  6.32909255E-01
  6    6    6      P    15  --   7.94934112E+01  1.35767481E+01  5.81864537E-01  3.29483512E+00
  7    7    7      P    15  --   4.31572213E+01  1.20520031E+01 -7.29493842E-02  2.18192583E+00
  8    8    8      Cl   17  --   1.72822408E+02  1.73078356E+01 -1.92741669E-01  7.61250535E+00
  9    9    9      Cl   17  --   2.20393652E+02  1.74440432E+01 -1.25974351E+00  7.54126275E+00
  10   10   10     Cl   17  --   2.02085496E+02  1.72240692E+01  2.23042231E+00  7.53970587E+00
  11   11   11     Cl   17  --   2.02296264E+02  1.79742631E+01  2.17144320E+00  7.53626251E+00
  12   12   12     Cl   17  --   2.08540921E+02  1.73892559E+01 -1.61312125E+00  7.75747867E+00
  13   13   13     Cl   17  --   2.15099778E+02  1.73022991E+01  5.90502815E-01  7.75640479E+00
  14   14   14     Cl   17  --   2.04449429E+02  1.79490586E+01 -6.42331377E-01  7.75822788E+00
  15   15   15     Cl   17  --   2.06984055E+02  1.74818831E+01 -8.69610393E-01  7.73670483E+00
  16   16   16     Cl   17  --   1.92719353E+02  1.78628199E+01 -6.76379266E-01  7.75407802E+00
  17   17   17     Cl   17  --   2.01633443E+02  2.09955657E+01 -6.42230311E+00  7.76270939E+00
  18   18   18     Cl   17  --   2.06429299E+02  1.74439565E+01 -4.34286020E-01  7.75862404E+00
  19   19   19     Cl   17  --   2.20707711E+02  1.73804576E+01 -4.28341506E-01  7.76268142E+00
  20   20   20     Cl   17  --   2.17110840E+02  1.73830456E+01  1.72998348E+00  7.69468275E+00
  21   21   21     Cl   17  --   1.81679433E+02  1.72386071E+01 -3.07530031E-01  7.66044165E+00
  22   22   22     Cl   17  --   1.79327213E+02  1.95274045E+01 -9.63899793E+00  7.63589262E+00
  23   23   23     Cl   17  --   1.93351258E+02  1.75375049E+01  2.08063358E-02  7.68455777E+00
  24   24   24     Cl   17  --   2.04282993E+02  1.70737071E+01  2.13476464E+00  7.48321103E+00
  25   25   25     Cl   17  --   2.01794166E+02  1.72144200E+01  5.13612880E+00  7.48377655E+00
  26   26   26     Cl   17  --   2.03214061E+02  1.70643404E+01 -1.89735240E+00  7.47486766E+00
  27   27   27     Cl   17  --   2.08426895E+02  1.81439408E+01  2.65794918E+00  7.48366654E+00
  28   28   28     Cl   17  --   2.05714274E+02  1.74395165E+01  1.08716603E+00  7.60101802E+00
  29   29   29     Cl   17  --   2.14769235E+02  1.73355987E+01  7.13782593E-01  7.62818193E+00
  30   30   30     Cl   17  --   1.76306919E+02  1.73443764E+01  9.43651370E-01  7.60764037E+00
  31   31   31     Cl   17  --   1.96056352E+02  1.71923740E+01  1.64586664E+00  7.58406285E+00
  32   32   32     Cl   17  --   2.02355796E+02  1.87472163E+01 -3.07224371E+00  7.75940387E+00
  33   33   33     Cl   17  --   2.22693479E+02  1.76197617E+01 -6.41644732E-01  7.79716422E+00
  34   34   34     Cl   17  --   1.99970555E+02  1.75355643E+01  1.12196779E+00  7.75707053E+00
  35   35   35     Cl   17  --   2.14976439E+02  1.75790489E+01  1.51808436E+00  7.74806329E+00
  36   36   36     Cl   17  --   1.73738415E+02  1.71739548E+01  1.32050907E+00  7.52872186E+00
  37   37   37     Cl   17  --   1.90494209E+02  1.72618516E+01 -4.96844049E-01  7.60445189E+00
  38   38   38     Cl   17  --   1.81221937E+02  1.75480109E+01 -7.80134630E-02  7.59880868E+00
  39   39   39     Cl   17  --   1.82009946E+02  1.74683506E+01 -5.98883339E-02  7.59835844E+00
  40   40   40     Cl   17  --   2.18251875E+02  1.75315477E+01 -1.22350026E+00  7.70304995E+00
  41   41   41     Cl   17  --   1.63991690E+02  1.72519919E+01 -5.51544723E-01  7.56519495E+00
  42   42   42     Cl   17  --   2.19776024E+02  1.78326635E+01  1.84237508E+00  7.70427417E+00
  43   43   43     Cl   17  --   1.83727459E+02  1.71775292E+01  5.27121801E-01  7.67344596E+00
  44   44   44     Co   27  --   8.45479487E+01  2.48235985E+01  6.93244715E-01  1.57938321E+01
  45   45   45     Co   27  --   8.28741936E+01  2.48776181E+01  6.96316638E-02  1.57989903E+01
  46   46   46     Cu   29  --   9.78884045E+01  2.73603218E+01 -2.80031667E-02  1.03851644E+01
  47   47   47     Cu   29  --   9.34252883E+01  2.75663172E+01 -3.69966740E-01  1.04442413E+01
  48   48   48     Cu   29  --   9.51577565E+01  2.73442369E+01 -2.02511648E-01  1.03842317E+01
  49   49   49     Cu   29  --   9.14435945E+01  2.74537852E+01 -8.78407690E-01  1.03897392E+01
  50   50   50     Cu   29  --   9.73704278E+01  2.76084221E+01  1.53990397E-01  1.03859252E+01
  51   51   51     Cu   29  --   1.03972729E+02  2.93029917E+01  4.65201049E+00  1.04522807E+01
  52   52   52     Cu   29  --   9.12291758E+01  2.71647636E+01 -3.15733049E+00  1.04361246E+01
  53   53   53     Cu   29  --   8.87522495E+01  2.91383168E+01  2.64931925E+00  1.04201541E+01
  54   54   54     Cu   29  --   9.50896173E+01  2.76418261E+01 -9.46952039E-01  1.03727659E+01
------------------------------------------------------------------------------------------------
  Sum                            8.46891446E+03  9.98588409E+02  5.88085136E-12  4.10000004E+02
```

The error bar is the root of the sum of the squares of the two changes in each element's mean. It covers the settings and the choice between these two functionals, and not the choice of how to divide space.

| Element | First run (e) | Lighter settings (e) | HSE06 (e) | ± |
| --- | --- | --- | --- | --- |
| Al | +2.390 | +2.386 | +2.367 | 0.019 |
| Co | +1.206 | +1.207 | +1.204 | 0.003 |
| Cu | +0.612 | +0.612 | +0.592 | 0.020 |
| B | +1.999 | +1.992 | +1.987 | 0.008 |
| P | +2.248 | +2.249 | +2.262 | 0.013 |
| Cl | -0.655 | -0.655 | -0.648 | 0.006 |

Hirshfeld's rule divides space otherwise. It shares the density at each point among the atoms in proportion to their free, neutral densities, and usually gives smaller charges. Here it was applied to the smooth valence density of the first run.

```
* Integrated atomic properties
# Integrable properties 1 to 4
# Id   cp   ncp   Name  Z   mult     Volume            Pop             Lap          electrons
  1    1    1      B    5   --   7.95244950E+01  4.89784617E+00  2.29666700E+00  2.89915841E+00
  2    2    2      B    5   --   8.56166082E+01  4.89890298E+00  2.28966929E+00  2.89576317E+00
  3    3    3      Al   13  --   1.67710006E+02  1.26052045E+01  3.32674508E+00  2.71793653E+00
  4    4    4      Al   13  --   1.60908086E+02  1.26049621E+01  3.34366376E+00  2.72909852E+00
  5    5    5      Al   13  --   1.64185825E+02  1.27287733E+01  3.34087206E+00  2.73787848E+00
  6    6    6      P    15  --   1.37850449E+02  1.48552640E+01  2.46062672E+00  4.79862326E+00
  7    7    7      P    15  --   1.36808814E+02  1.45730765E+01  2.70316445E+00  4.63474724E+00
  8    8    8      Cl   17  --   1.40163898E+02  1.68911749E+01 -5.50091853E-01  7.12435764E+00
  9    9    9      Cl   17  --   1.97565510E+02  1.69597068E+01 -6.77318602E-01  7.03502162E+00
  10   10   10     Cl   17  --   1.80734686E+02  1.71468928E+01 -6.78693522E-01  7.04880557E+00
  11   11   11     Cl   17  --   1.82310559E+02  1.69453115E+01 -6.68393048E-01  7.01903171E+00
  12   12   12     Cl   17  --   1.66271551E+02  1.68880293E+01 -9.12726191E-01  7.11719693E+00
  13   13   13     Cl   17  --   1.71116911E+02  1.69938833E+01 -8.93401511E-01  7.11938325E+00
  14   14   14     Cl   17  --   1.62366207E+02  1.74029416E+01 -9.28395109E-01  7.11544732E+00
  15   15   15     Cl   17  --   1.65136242E+02  1.68991238E+01 -8.98150763E-01  7.10471483E+00
  16   16   16     Cl   17  --   1.53380492E+02  1.73140473E+01 -9.41135796E-01  7.11467649E+00
  17   17   17     Cl   17  --   1.61930856E+02  1.72301156E+01 -9.20567546E-01  7.13039472E+00
  18   18   18     Cl   17  --   1.66003240E+02  1.79193065E+01 -8.86168772E-01  7.13307521E+00
  19   19   19     Cl   17  --   1.77714668E+02  1.70462717E+01 -9.01913341E-01  7.13070498E+00
  20   20   20     Cl   17  --   1.91930234E+02  1.71392029E+01 -7.03318847E-01  7.11540423E+00
  21   21   21     Cl   17  --   1.55109376E+02  1.73700100E+01 -7.30508245E-01  7.05668764E+00
  22   22   22     Cl   17  --   1.54231665E+02  1.69830883E+01 -8.21076600E-01  7.03722159E+00
  23   23   23     Cl   17  --   1.66103749E+02  1.68416846E+01 -7.78893021E-01  7.07319066E+00
  24   24   24     Cl   17  --   1.88677932E+02  1.68401845E+01 -6.28086171E-01  6.90480823E+00
  25   25   25     Cl   17  --   1.85866319E+02  1.68375201E+01 -6.18658037E-01  6.90154143E+00
  26   26   26     Cl   17  --   1.87981677E+02  1.67246499E+01 -6.19128971E-01  6.89043238E+00
  27   27   27     Cl   17  --   1.92660631E+02  1.67434238E+01 -6.14354029E-01  6.89691880E+00
  28   28   28     Cl   17  --   1.70369303E+02  1.72001468E+01 -4.49145514E-01  7.17080940E+00
  29   29   29     Cl   17  --   1.74056821E+02  1.69115448E+01 -7.10298713E-01  7.14044833E+00
  30   30   30     Cl   17  --   1.41580666E+02  1.68346436E+01 -5.66694714E-01  7.10831252E+00
  31   31   31     Cl   17  --   1.65256994E+02  1.72143440E+01 -4.02777645E-01  7.16133248E+00
  32   32   32     Cl   17  --   1.62092464E+02  1.70374727E+01 -9.08274411E-01  7.13260528E+00
  33   33   33     Cl   17  --   1.79960979E+02  1.70119529E+01 -9.24333837E-01  7.19773271E+00
  34   34   34     Cl   17  --   1.58056945E+02  1.68638628E+01 -9.39622403E-01  7.11577941E+00
  35   35   35     Cl   17  --   1.73456492E+02  1.68761681E+01 -8.70932654E-01  7.11545800E+00
  36   36   36     Cl   17  --   1.49746632E+02  1.71495461E+01 -1.78363374E-01  7.13328916E+00
  37   37   37     Cl   17  --   1.59488768E+02  1.70010543E+01 -3.16107253E-01  7.21968151E+00
  38   38   38     Cl   17  --   1.50815487E+02  1.71914116E+01 -2.98038872E-01  7.16858881E+00
  39   39   39     Cl   17  --   1.49915127E+02  1.70657418E+01 -5.29974912E-01  7.12669533E+00
  40   40   40     Cl   17  --   1.92515088E+02  1.69992750E+01 -6.99896108E-01  7.11862432E+00
  41   41   41     Cl   17  --   1.41209937E+02  1.68220514E+01 -5.56871622E-01  7.05849025E+00
  42   42   42     Cl   17  --   1.92888715E+02  1.71889757E+01 -7.09124326E-01  7.10996994E+00
  43   43   43     Cl   17  --   1.58777514E+02  1.69403752E+01 -6.63836586E-01  7.06990338E+00
  44   44   44     Co   27  --   1.59789633E+02  2.60426882E+01  1.43899365E+00  1.67906334E+01
  45   45   45     Co   27  --   1.52208864E+02  3.40880205E+01  1.40745682E+00  1.67909475E+01
  46   46   46     Cu   29  --   1.38176227E+02  2.81139976E+01  3.34425642E-01  1.08722148E+01
  47   47   47     Cu   29  --   1.24963680E+02  2.84761279E+01 -1.27563393E-01  1.08493572E+01
  48   48   48     Cu   29  --   1.29442155E+02  2.79251913E+01  2.95833273E-01  1.08605123E+01
  49   49   49     Cu   29  --   1.24169352E+02  3.25739735E+01  3.53847627E-01  1.08641008E+01
  50   50   50     Cu   29  --   1.34881128E+02  2.87025180E+01  2.97122077E-01  1.08627859E+01
  51   51   51     Cu   29  --   1.33192968E+02  2.80795351E+01  2.31066154E-01  1.08632553E+01
  52   52   52     Cu   29  --   1.20380202E+02  2.80576794E+01  3.46267072E-01  1.08689320E+01
  53   53   53     Cu   29  --   1.18202496E+02  2.82008502E+01  4.05877308E-01  1.08740245E+01
  54   54   54     Cu   29  --   1.33459138E+02  3.56493711E+01  3.50538334E-01  1.08732928E+01
------------------------------------------------------------------------------------------------
  Sum                            8.46891446E+03  1.01649912E+03  9.76361714E-10  4.09999998E+02
```

critic2 took 44.1 s, reading the grids included, with 16 threads (AMD EPYC).

| Element | Valence | Mean N | Hirshfeld charge (e) | Bader charge (e) |
| --- | --- | --- | --- | --- |
| Al | 3 | 2.728 | +0.272 | +2.390 |
| Co | 17 | 16.791 | +0.209 | +1.206 |
| Cu | 11 | 10.865 | +0.135 | +0.612 |
| B | 3 | 2.897 | +0.103 | +1.999 |
| P | 5 | 4.717 | +0.283 | +2.248 |
| Cl | 7 | 7.089 | -0.089 | -0.655 |

The nominal charges are oxidation states that were assumed with the composition, and not calculated, so they need not be this structure's. Against them the mean Bader charges are Al +2.39 for +3 (80%), Co +1.21 for +3 (40%), Cu +0.61 for +1 (61%), B +2.00 for +3 (67%), P +2.25 for +3 (75%) and Cl -0.66 for -1 (66%).

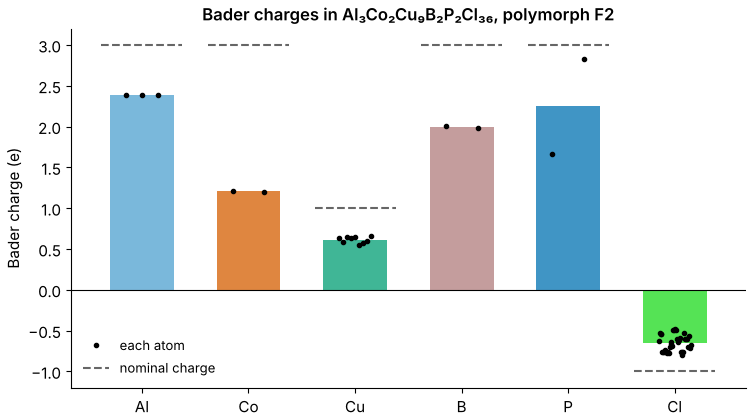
The Bader charge of each atom (dots) and each element's mean (bars), with the assumed nominal charges (dashed).

Neighbours are pairs with no third atom in the sphere that they span, and within 1.2 times either atom's nearest distance, with each distance scaled by the two covalent radii. A contact with under a fifth of the density of the densest one between the same elements is left out, as is one whose line dips twice. Along each pair's straight line the density of all electrons was interpolated, and its least value found. That lies close to the bond critical point of an unbent bond. It is low where closed shells touch, and higher where electrons are shared. Its place divides the distance into two radii.

| Pair | Distance (Å) | In the cell | Least density (e/Å³) | First radius (Å) | Second radius (Å) |
| --- | --- | --- | --- | --- | --- |
| P2–Cl19 | 1.943 | 1 | 1.115 | 0.72 | 1.22 |
| P2–Cl20 | 1.946 | 1 | 1.108 | 0.72 | 1.23 |
| P2–Cl18 | 1.947 | 1 | 1.106 | 0.72 | 1.23 |
| P2–Cl17 | 1.951 | 1 | 1.099 | 0.72 | 1.23 |
| P1–Cl4 | 2.018 | 1 | 0.958 | 0.77 | 1.25 |
| P1–Cl2 | 2.036 | 1 | 0.932 | 0.77 | 1.26 |
| P1–Cl3 | 2.044 | 1 | 0.919 | 0.78 | 1.27 |
| B2–Cl35 | 1.787 | 1 | 0.989 | 0.52 | 1.27 |
| B2–Cl33 | 1.794 | 1 | 0.974 | 0.52 | 1.27 |
| B1–Cl13 | 1.799 | 1 | 0.969 | 0.52 | 1.28 |
| B1–Cl16 | 1.846 | 1 | 0.872 | 0.54 | 1.31 |
| B2–Cl36 | 1.859 | 1 | 0.839 | 0.54 | 1.32 |
| B1–Cl14 | 1.883 | 1 | 0.804 | 0.55 | 1.34 |
| B1–Cl15 | 1.929 | 1 | 0.717 | 0.56 | 1.37 |
| B2–Cl34 | 2.095 | 1 | 0.529 | 0.69 | 1.40 |
| Cu2–P1 | 2.140 | 1 | 0.709 | 1.01 | 1.13 |
| Co1–Cl21 | 2.220 | 1 | 0.547 | 1.00 | 1.22 |
| Co2–Cl32 | 2.223 | 1 | 0.542 | 1.00 | 1.22 |
| Co2–Cl22 | 2.262 | 1 | 0.491 | 1.00 | 1.27 |
| Co2–Cl1 | 2.264 | 1 | 0.489 | 1.02 | 1.25 |
| Co1–Cl24 | 2.280 | 1 | 0.474 | 1.00 | 1.28 |
| Co2–Cl15 | 2.290 | 1 | 0.459 | 1.03 | 1.26 |
| Co1–Cl22 | 2.298 | 1 | 0.451 | 1.01 | 1.29 |
| Co1–Cl23 | 2.299 | 1 | 0.448 | 1.01 | 1.29 |
| Al3–Cl26 | 2.101 | 1 | 0.526 | 0.80 | 1.30 |
| Al1–Cl5 | 2.143 | 1 | 0.480 | 0.81 | 1.33 |
| Al2–Cl10 | 2.146 | 1 | 0.475 | 0.82 | 1.33 |
| Al3–Cl28 | 2.151 | 1 | 0.472 | 0.82 | 1.33 |
| Al2–Cl12 | 2.153 | 1 | 0.470 | 0.82 | 1.33 |
| Al1–Cl7 | 2.159 | 1 | 0.463 | 0.82 | 1.34 |
| Al1–Cl6 | 2.159 | 1 | 0.464 | 0.82 | 1.34 |
| Al2–Cl9 | 2.160 | 1 | 0.462 | 0.82 | 1.34 |
| Al1–Cl8 | 2.161 | 1 | 0.460 | 0.82 | 1.34 |
| Al2–Cl11 | 2.164 | 1 | 0.458 | 0.82 | 1.34 |
| Al3–Cl25 | 2.170 | 1 | 0.449 | 0.82 | 1.35 |
| Al3–Cl27 | 2.189 | 1 | 0.431 | 0.81 | 1.38 |
| Cu6–Cl24 | 2.133 | 1 | 0.655 | 0.96 | 1.17 |
| Cu6–Cl29 | 2.138 | 1 | 0.652 | 0.98 | 1.15 |
| Cu8–Cl30 | 2.206 | 1 | 0.559 | 1.01 | 1.19 |
| Cu5–Cl21 | 2.211 | 1 | 0.551 | 1.02 | 1.19 |
| Cu1–Cl30 | 2.222 | 1 | 0.537 | 1.02 | 1.20 |
| Cu3–Cl32 | 2.237 | 1 | 0.519 | 1.03 | 1.21 |
| Cu4–Cl34 | 2.240 | 1 | 0.515 | 1.03 | 1.21 |
| Cu9–Cl31 | 2.244 | 1 | 0.511 | 1.03 | 1.21 |
| Cu7–Cl23 | 2.248 | 1 | 0.499 | 1.03 | 1.21 |
| Cu4–Cl31 | 2.263 | 1 | 0.493 | 1.04 | 1.22 |
| Cu7–Cl29 | 2.266 | 1 | 0.492 | 1.04 | 1.22 |
| Cu9–Cl36 | 2.285 | 1 | 0.464 | 1.05 | 1.23 |
| Cu3–Cl14 | 2.297 | 1 | 0.455 | 1.06 | 1.24 |
| Cu2–Cl1 | 2.303 | 1 | 0.449 | 1.06 | 1.24 |
| Cu5–Cl27 | 2.311 | 1 | 0.438 | 1.06 | 1.25 |
| Cu2–Cl8 | 2.318 | 1 | 0.431 | 1.04 | 1.27 |
| Cu1–Cl28 | 2.321 | 1 | 0.429 | 1.07 | 1.25 |
| Cu9–Cl6 | 2.324 | 1 | 0.423 | 1.07 | 1.25 |
| Cu7–Cl34 | 2.328 | 1 | 0.423 | 1.07 | 1.26 |
| Cu3–Cl11 | 2.334 | 1 | 0.416 | 1.07 | 1.26 |
| Cu3–Cl25 | 2.338 | 1 | 0.412 | 1.08 | 1.26 |
| Cu5–Cl7 | 2.338 | 1 | 0.413 | 1.08 | 1.26 |
| Cu8–Cl31 | 2.339 | 1 | 0.415 | 1.05 | 1.29 |
| Cu2–Cl23 | 2.340 | 1 | 0.409 | 1.05 | 1.29 |
| Cu9–Cl1 | 2.343 | 1 | 0.409 | 1.08 | 1.27 |
| Cu1–Cl5 | 2.353 | 1 | 0.398 | 1.08 | 1.27 |
| Cu4–Cl9 | 2.356 | 1 | 0.394 | 1.06 | 1.30 |
| Cu1–Cl12 | 2.365 | 1 | 0.389 | 1.09 | 1.28 |
| Cu5–Cl10 | 2.388 | 1 | 0.368 | 1.10 | 1.29 |
| Cu8–Cl29 | 2.419 | 1 | 0.358 | 1.09 | 1.33 |
| Cu4–Cl16 | 2.493 | 1 | 0.299 | 1.12 | 1.37 |
| Cu8–Cl32 | 2.659 | 1 | 0.213 | 1.20 | 1.46 |
| Cu6–Cu8 | 2.573 | 1 | 0.243 | 1.29 | 1.29 |
| Cu6–Cu7 | 2.601 | 1 | 0.239 | 1.30 | 1.30 |
| Cu7–Cu8 | 2.615 | 1 | 0.226 | 1.31 | 1.31 |
| Cu4–Cu7 | 2.746 | 1 | 0.183 | 1.40 | 1.35 |

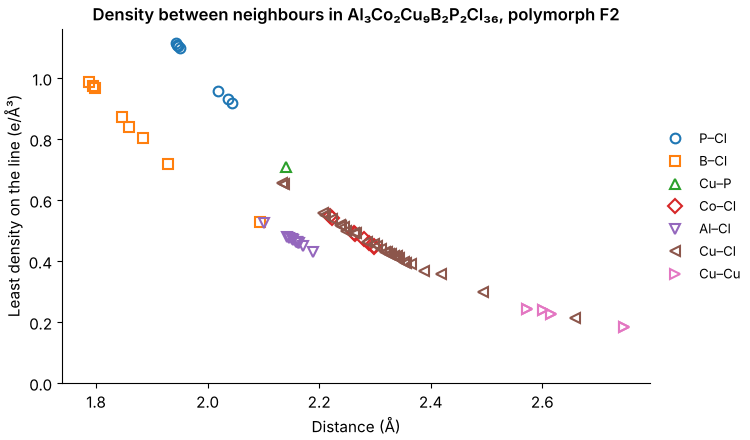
The least electron density on the straight line between each pair of neighbours, against their distance.

This is the density in e/Å³ along the densest contact of each pair of elements, against the share of the way from the first atom to the second.

| Share | P–Cl, 1.94 Å | B–Cl, 1.79 Å | Cu–P, 2.14 Å | Co–Cl, 2.22 Å | Al–Cl, 2.10 Å | Cu–Cl, 2.13 Å | Cu–Cu, 2.57 Å |
| --- | --- | --- | --- | --- | --- | --- | --- |
| 0.15 | 20.5 | 4.41 | 33.7 | 23 | 16.5 | 33 | 20.8 |
| 0.20 | 5.97 | 1.57 | 14.9 | 11 | 5.65 | 14.6 | 7.18 |
| 0.25 | 2.12 | 1.04 | 6.04 | 4.57 | 1.97 | 5.83 | 2.56 |
| 0.30 | 1.26 | 0.99 | 2.59 | 1.94 | 0.841 | 2.43 | 1.07 |
| 0.35 | 1.12 | 1.03 | 1.31 | 0.951 | 0.553 | 1.19 | 0.544 |
| 0.40 | 1.12 | 1.09 | 0.855 | 0.614 | 0.537 | 0.762 | 0.34 |
| 0.45 | 1.17 | 1.18 | 0.72 | 0.547 | 0.623 | 0.655 | 0.262 |
| 0.50 | 1.25 | 1.31 | 0.722 | 0.61 | 0.767 | 0.703 | 0.243 |
| 0.55 | 1.37 | 1.49 | 0.803 | 0.764 | 0.965 | 0.858 | 0.264 |
| 0.60 | 1.54 | 1.71 | 0.918 | 0.999 | 1.22 | 1.1 | 0.345 |
| 0.65 | 1.75 | 1.93 | 1.04 | 1.32 | 1.53 | 1.42 | 0.552 |
| 0.70 | 1.96 | 2.17 | 1.18 | 1.69 | 1.86 | 1.78 | 1.08 |
| 0.75 | 2.35 | 2.88 | 1.58 | 2.05 | 2.19 | 2.13 | 2.55 |
| 0.80 | 4.58 | 6.71 | 3.73 | 2.89 | 3.43 | 3.24 | 7.12 |
| 0.85 | 17.4 | 24.9 | 14 | 9.29 | 12.1 | 11.2 | 20.5 |

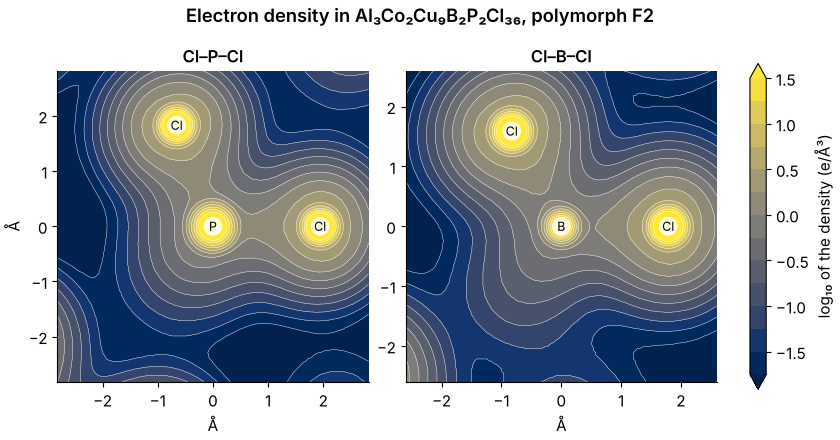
The density of all electrons in planes through Cl–P–Cl and Cl–B–Cl, with contours a quarter of a decade apart. Atoms within 0.35 Å of a plane are labelled.

The electron localisation function, ELF, is near 1 where electrons pair, 0.5 in a uniform gas, and near 0 between closed shells. It was found from the smooth valence orbitals, as the mean of the two spins', on a grid of 70×70×72 points, so it is only qualitative near a nucleus, and means nothing inside the cores. These are its values along the same lines.

| Share | P–Cl | B–Cl | Cu–P | Co–Cl | Al–Cl | Cu–Cl | Cu–Cu |
| --- | --- | --- | --- | --- | --- | --- | --- |
| 0.25 | 0.63 | 0.66 | 0.11 | 0.39 | 0.43 | 0.07 | 0.19 |
| 0.30 | 0.79 | 0.81 | 0.18 | 0.23 | 0.64 | 0.12 | 0.22 |
| 0.35 | 0.85 | 0.87 | 0.20 | 0.13 | 0.77 | 0.14 | 0.18 |
| 0.40 | 0.87 | 0.89 | 0.21 | 0.10 | 0.83 | 0.15 | 0.17 |
| 0.45 | 0.87 | 0.90 | 0.31 | 0.23 | 0.86 | 0.24 | 0.17 |
| 0.50 | 0.85 | 0.89 | 0.56 | 0.50 | 0.87 | 0.50 | 0.18 |
| 0.55 | 0.84 | 0.88 | 0.80 | 0.72 | 0.87 | 0.74 | 0.19 |
| 0.60 | 0.81 | 0.85 | 0.91 | 0.83 | 0.87 | 0.83 | 0.18 |
| 0.65 | 0.77 | 0.81 | 0.94 | 0.86 | 0.85 | 0.86 | 0.20 |
| 0.70 | 0.69 | 0.72 | 0.95 | 0.85 | 0.82 | 0.84 | 0.22 |
| 0.75 | 0.57 | 0.59 | 0.92 | 0.80 | 0.74 | 0.78 | 0.19 |

| Pair | Mean ELF where the density is least |
| --- | --- |
| P–Cl | 0.85 |
| B–Cl | 0.74 |
| Cu–P | 0.39 |
| Co–Cl | 0.19 |
| Al–Cl | 0.81 |
| Cu–Cl | 0.20 |
| Cu–Cu | 0.17 |

Only the outer shell of Al and B counts in this ELF, which raises it beside those elements even where a bond is ionic. A high value there doesn't show covalent bonding.

Its maxima above 0.6 that lie over 0.45 Å from every nucleus mark bonding pairs, lone pairs, or the closed outer shell of an anion or a cation. One this close to a heavy atom can lie inside its core. In a void with almost no density the function is unreliable. Those over 0.5 Å beyond the nearest atom's covalent radius aren't listed. This is the highest beside each site.

| Nearest site | ELF | Fractional position | Distance (Å) | Next nearest | Its distance (Å) |
| --- | --- | --- | --- | --- | --- |
| P1 | 0.95 | 0.143 0.243 0.069 | 0.70 | Cu2 | 1.45 |
| Cl34 | 0.92 | 0.129 0.629 0.583 | 0.77 | B2 | 2.43 |
| Cl36 | 0.92 | 0.929 0.657 0.361 | 0.75 | B2 | 2.24 |
| Cl15 | 0.92 | 0.686 0.557 0.403 | 0.78 | B1 | 2.34 |
| Cl14 | 0.92 | 0.457 0.357 0.708 | 0.78 | B1 | 2.19 |
| Cl18 | 0.92 | 0.700 0.843 0.444 | 0.79 | P2 | 2.26 |
| Cl19 | 0.92 | 0.814 0.000 0.167 | 0.78 | P2 | 2.32 |
| Cl20 | 0.92 | 0.471 0.857 0.250 | 0.77 | P2 | 2.29 |
| Cl16 | 0.92 | 0.414 0.471 0.375 | 0.75 | B1 | 2.16 |
| Cl17 | 0.92 | 0.486 0.143 0.222 | 0.79 | P2 | 2.30 |
| Cl33 | 0.92 | 0.014 0.929 0.389 | 0.81 | B2 | 2.17 |
| Cl4 | 0.92 | 0.171 0.971 0.097 | 0.78 | P1 | 2.47 |
| Cl35 | 0.92 | 0.271 0.671 0.250 | 0.80 | B2 | 2.17 |
| Cl3 | 0.92 | 0.400 0.200 0.944 | 0.75 | P1 | 2.40 |
| Cl2 | 0.92 | 0.100 0.114 0.319 | 0.81 | P1 | 2.37 |
| Cl13 | 0.92 | 0.357 0.686 0.472 | 0.80 | B1 | 2.19 |
| Cl32 | 0.91 | 0.929 0.129 0.500 | 0.75 | Co2 | 2.55 |
| Cl27 | 0.91 | 0.743 0.800 0.667 | 0.79 | Al3 | 2.63 |
| Cl1 | 0.91 | 0.929 0.514 0.181 | 0.75 | Co2 | 2.53 |
| Cl8 | 0.91 | 0.157 0.586 0.819 | 0.79 | Al1 | 2.50 |
| Cl28 | 0.91 | 0.029 0.900 0.611 | 0.78 | Al3 | 2.58 |
| Cl7 | 0.91 | 0.471 0.671 0.736 | 0.78 | Al1 | 2.59 |
| Cl24 | 0.91 | 0.571 0.329 0.986 | 0.78 | Cu6 | 2.45 |
| Cl6 | 0.91 | 0.371 0.457 0.139 | 0.74 | Al1 | 2.52 |
| Cl31 | 0.91 | 0.214 0.229 0.444 | 0.76 | Cu9 | 2.62 |
| Cl11 | 0.91 | 0.629 0.014 0.542 | 0.80 | Al2 | 2.61 |
| Cl30 | 0.91 | 0.986 0.143 0.875 | 0.78 | Cu8 | 2.62 |
| Cl9 | 0.91 | 0.200 0.214 0.806 | 0.82 | Al2 | 2.60 |
| Cl21 | 0.91 | 0.514 0.571 0.139 | 0.79 | Cu5 | 2.62 |
| Cl5 | 0.91 | 0.186 0.800 0.014 | 0.82 | Al1 | 2.55 |
| Cl25 | 0.91 | 0.729 0.057 0.861 | 0.78 | Al3 | 2.53 |
| Cl12 | 0.91 | 0.314 0.000 0.556 | 0.81 | Al2 | 2.59 |
| Cl10 | 0.91 | 0.371 0.900 0.944 | 0.74 | Al2 | 2.55 |
| Cl22 | 0.91 | 0.714 0.200 0.292 | 0.81 | Co2 | 2.64 |
| Cl26 | 0.90 | 0.871 0.643 0.014 | 0.79 | Al3 | 2.54 |
| Cl23 | 0.90 | 0.957 0.343 0.917 | 0.78 | Cu7 | 2.39 |
| Cl29 | 0.90 | 0.843 0.471 0.528 | 0.75 | Cu8 | 2.33 |
| B2 | 0.90 | 0.029 0.800 0.389 | 0.82 | Cl33 | 0.98 |
| B1 | 0.89 | 0.443 0.557 0.514 | 0.80 | Cl13 | 1.00 |
| P2 | 0.87 | 0.571 0.000 0.278 | 0.79 | Cl17 | 1.16 |

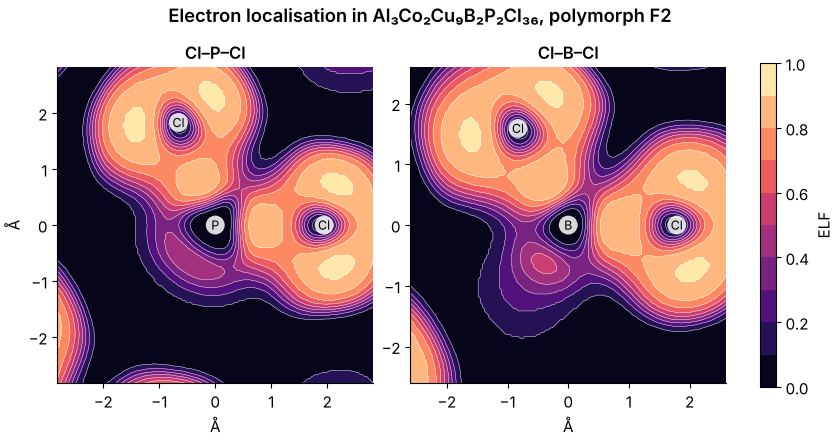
The electron localisation function of the valence electrons in planes through Cl–P–Cl and Cl–B–Cl. Atoms within 0.35 Å of a plane are labelled, and values inside their cores mean nothing. Any specks or ragged edges where the density is low are numerical noise.

VASP averages an electron's electrostatic energy in the smooth density over a small sphere round each nucleus. Between atoms of one element, a lower energy tends to bind the core electrons more tightly. It isn't a core level, which also feels exchange and correlation, and the true shape of the atom's own shells inside its sphere. So calculated core levels can split by more or less. These are VASP's values in eV, with the atoms in order of atomic number.

```
 average (electrostatic) potential at core
       1 -33.3525       2 -33.1768       3 -81.5773       4 -81.5618       5 -81.2762
       6-137.9317       7-140.7247       8-151.8003       9-152.2517      10-152.2529
      11-152.1884      12-151.5796      13-151.7262      14-151.7037      15-151.7407
      16-151.6528      17-151.4976      18-151.7493      19-151.6717      20-151.2484
      21-151.9231      22-152.1901      23-151.6500      24-153.9644      25-153.9446
      26-153.9255      27-153.9357      28-151.1652      29-151.6225      30-151.9725
      31-151.4845      32-151.5628      33-150.8146      34-151.7338      35-151.4434
      36-151.8623      37-150.7804      38-151.4801      39-151.5688      40-151.2250
      41-152.0196      42-151.1594      43-151.8768      44 -94.3018      45 -94.4500
      46 -60.2303      47 -61.6999      48 -60.7321      49 -60.8263      50 -60.5475
      51 -61.2048      52 -61.1719      53 -60.7938      54 -60.4877
```

| Site | Energy at the core (eV) | Below the element's mean (eV) | Madelung potential of the Bader charges (V) | Of the nominal charges (V) |
| --- | --- | --- | --- | --- |
| Al1 | -81.577 | +0.11 | -18.36 | -22.94 |
| Al2 | -81.562 | +0.09 | -18.45 | -24.24 |
| Al3 | -81.276 | -0.20 | -18.87 | -24.20 |
| Co1 | -94.302 | -0.07 | -9.85 | -18.32 |
| Co2 | -94.450 | +0.07 | -9.73 | -17.97 |
| Cu1 | -60.230 | -0.62 | -7.02 | -11.32 |
| Cu2 | -61.700 | +0.84 | -1.77 | +0.27 |
| Cu3 | -60.732 | -0.12 | -5.91 | -7.46 |
| Cu4 | -60.826 | -0.03 | -5.39 | -7.82 |
| Cu5 | -60.547 | -0.31 | -6.32 | -8.41 |
| Cu6 | -61.205 | +0.35 | -4.57 | -6.04 |
| Cu7 | -61.172 | +0.32 | -4.08 | -5.45 |
| Cu8 | -60.794 | -0.06 | -5.09 | -7.17 |
| Cu9 | -60.488 | -0.37 | -6.73 | -9.29 |
| B1 | -33.352 | +0.09 | -18.52 | -26.46 |
| B2 | -33.177 | -0.09 | -19.27 | -29.39 |
| P1 | -137.932 | -1.40 | -12.01 | -20.94 |
| P2 | -140.725 | +1.40 | -20.63 | -31.17 |
| Cl1 | -151.800 | -0.10 | +7.01 | +15.79 |
| Cl2 | -152.252 | +0.35 | +5.07 | +9.64 |
| Cl3 | -152.253 | +0.35 | +5.67 | +9.39 |
| Cl4 | -152.188 | +0.29 | +5.19 | +10.18 |
| Cl5 | -151.580 | -0.32 | +8.49 | +10.29 |
| Cl6 | -151.726 | -0.17 | +8.89 | +12.02 |
| Cl7 | -151.704 | -0.20 | +8.85 | +11.71 |
| Cl8 | -151.741 | -0.16 | +9.27 | +13.32 |
| Cl9 | -151.653 | -0.25 | +9.57 | +13.01 |
| Cl10 | -151.498 | -0.40 | +8.56 | +10.11 |
| Cl11 | -151.749 | -0.15 | +9.20 | +11.22 |
| Cl12 | -151.672 | -0.23 | +8.38 | +8.91 |
| Cl13 | -151.248 | -0.65 | +7.57 | +10.13 |
| Cl14 | -151.923 | +0.02 | +8.85 | +14.44 |
| Cl15 | -152.190 | +0.29 | +8.74 | +16.19 |
| Cl16 | -151.650 | -0.25 | +8.66 | +14.00 |
| Cl17 | -153.964 | +2.07 | +8.36 | +7.42 |
| Cl18 | -153.945 | +2.05 | +8.41 | +7.20 |
| Cl19 | -153.925 | +2.03 | +8.31 | +7.53 |
| Cl20 | -153.936 | +2.04 | +8.12 | +6.67 |
| Cl21 | -151.165 | -0.73 | +5.32 | +12.64 |
| Cl22 | -151.623 | -0.28 | +6.82 | +16.72 |
| Cl23 | -151.972 | +0.07 | +7.56 | +17.25 |
| Cl24 | -151.484 | -0.41 | +5.39 | +11.43 |
| Cl25 | -151.563 | -0.34 | +8.57 | +9.96 |
| Cl26 | -150.815 | -1.08 | +8.63 | +10.43 |
| Cl27 | -151.734 | -0.17 | +8.91 | +11.81 |
| Cl28 | -151.443 | -0.46 | +7.76 | +9.65 |
| Cl29 | -151.862 | -0.04 | +5.03 | +10.37 |
| Cl30 | -150.780 | -1.12 | +4.77 | +8.29 |
| Cl31 | -151.480 | -0.42 | +5.14 | +8.81 |
| Cl32 | -151.569 | -0.33 | +5.81 | +13.31 |
| Cl33 | -151.225 | -0.67 | +7.30 | +9.93 |
| Cl34 | -152.020 | +0.12 | +7.22 | +12.46 |
| Cl35 | -151.159 | -0.74 | +7.20 | +9.96 |
| Cl36 | -151.877 | -0.02 | +8.32 | +11.58 |

The Madelung potentials are Ewald sums over point charges at the other nuclei. A higher one binds electrons more tightly, but it leaves out the atom's own charge and the shapes of its neighbours, so it need not follow small shifts. Their energy, E = ½ Σ qV, is -4.82 eV per atom with the Bader charges and -10.31 with the nominal ones.

## Elastic constants of Al3Co2Cu9B2P2Cl36, polymorph F2

The elastic tensor says how hard the crystal is to deform in each way, and so whether it is mechanically stable, how stiff a polycrystal or a film of it would be, and how fast sound travels in it. It is found here by straining the cell a little, relaxing the atoms and reading the stress.

The values are for this polymorph's structure F2-1.

### The set-up

The calculations are in VASP, with the projector augmented-wave method, plane waves up to 600 eV and r²SCAN+rVV10 with a Hubbard U of 2.7 eV on Co's d shell (fitted to HSE06's moment). The cell has 54 atoms, and its k-mesh is 2×2×2, centred on Γ. There is no spin–orbit coupling. Every distorted cell keeps that mesh and the same Fourier grids, of which the finer is 240×240×240, so that the errors of the grids cancel between cells. VASP calculates one fixed geometry at a time, which is called a point, and a quasi-Newton optimiser outside it moves the atoms between points, with a first guess at the curvatures that it corrects as it goes. The U comes from a separate calculation on this compound, and is held fixed as the cell is strained. No error bar here covers its uncertainty. The spins are in the lowest collinear order that fits this cell. A larger cell may hold a lower one. The cell's moment is 0.00 μB, and the moments within the atoms' spheres are 2.59, -2.58 μB on Co.

The U and these settings move the minimum a little, so the cell was relaxed again, from where an earlier relaxation had ended, and then the atoms alone. The points' volumes were 1254.96, 1280.23, 1258.94, 1259.25, 1258.56, 1259.80, 1259.77, 1259.77, 1259.77, 1259.77, 1259.77, 1259.77 and 1259.77 Å³. The second is a deliberate change, which tests the stress against the energy. A soft crystal's stress depends strongly on where its atoms sit, so the limit on forces is 3 meV/Å, or 6 after eight points. VASP's input for the last of these points was:

```
ENCUT = 600
PREC = Normal
LASPH = True
GGA_COMPAT = False
LMAXMIX = 6
LREAL = False
ISIF = 2
ALGO = Normal
EDIFF = 2.7e-06
NELM = 100
NELMIN = 14
NBANDS = 254
ISMEAR = 0
SIGMA = 0.03
NGXF = 240
NGYF = 240
NGZF = 240
NGX = 72
NGY = 72
NGZ = 80
AMIX = 0.2
AMIX_MAG = 0.6
BMIX_MAG = 0.3
AMIN = 0.03
ISPIN = 2
MAGMOM = 0.0 0.0 0.0 0.0 0.0 0.0 0.0 0.0 0.0 0.0 0.0 0.0 0.0 0.0 0.0 0.0 0.0 0.0 0.0 0.0 0.0 0.0 0.0 0.0 0.0 0.0 0.0 0.0 0.0 0.0 0.0 0.0 0.0 0.0 0.0 0.0 0.0 0.0 0.0 0.0 0.0 0.0 0.0 2.487 -2.46 0.0 0.0 0.0 0.0 0.0 0.0 0.0 0.0 0.0
LDAU = True
LDAUTYPE = 2
LDAUL = -1 -1 -1 -1 2 -1
LDAUU = 0.0 0.0 0.0 0.0 2.7 0.0
LDAUJ = 0 0 0 0 0 0
METAGGA = R2SCAN
LUSE_VDW = True
IVDW_NL = 2
BPARAM = 11.95
CPARAM = 0.0093
```

At the first point the electrons settled in these cycles, whose columns are the step, the energy in eV, its change, the change of the band energy, the number of evaluations, and the residuals of the orbitals and of the density:

```
DAV:   1     0.406743516652E+04    0.40674E+04   -0.20020E+05 12210   0.186E+03
DAV:   2     0.197708923012E+03   -0.38697E+04   -0.36364E+04 12975   0.559E+02
DAV:   3    -0.495548967963E+03   -0.69326E+03   -0.67940E+03 15600   0.257E+02
DAV:   4    -0.551056502030E+03   -0.55508E+02   -0.54346E+02 14610   0.779E+01
DAV:   5    -0.556350652627E+03   -0.52942E+01   -0.51999E+01 14505   0.229E+01
DAV:   6    -0.556913812439E+03   -0.56316E+00   -0.54827E+00 11955   0.674E+00    0.484E+01
DAV:   7    -0.440857666996E+03    0.11606E+03   -0.21337E+02 15615   0.165E+02    0.608E+01
DAV:   8    -0.433981251148E+03    0.68764E+01   -0.92764E+01 15330   0.154E+02    0.298E+01
DAV:   9    -0.434685612354E+03   -0.70436E+00   -0.57720E+00 15615   0.204E+01    0.242E+01
DAV:  10    -0.435245022750E+03   -0.55941E+00   -0.15361E+01 13980   0.584E+01    0.103E+01
DAV:  11    -0.435611343153E+03   -0.36632E+00   -0.60954E+00 14175   0.162E+01    0.760E+00
DAV:  12    -0.435392750393E+03    0.21859E+00   -0.17760E+00 15000   0.109E+01    0.373E+00
DAV:  13    -0.435548561117E+03   -0.15581E+00   -0.88542E-01 15060   0.724E+00    0.210E+00
DAV:  14    -0.435563749360E+03   -0.15188E-01   -0.10436E-01 15480   0.457E+00    0.117E+00
DAV:  15    -0.435539238019E+03    0.24511E-01   -0.57069E-02 15705   0.318E+00    0.686E-01
DAV:  16    -0.435541358792E+03   -0.21208E-02   -0.22747E-02 15840   0.159E+00    0.475E-01
DAV:  17    -0.435541925486E+03   -0.56669E-03   -0.42113E-03 15090   0.120E+00    0.304E-01
DAV:  18    -0.435540218128E+03    0.17074E-02   -0.48686E-03 14895   0.909E-01    0.148E-01
DAV:  19    -0.435540064019E+03    0.15411E-03   -0.38440E-03 14880   0.485E-01    0.112E-01
DAV:  20    -0.435540158516E+03   -0.94497E-04   -0.12246E-03 15105   0.219E-01    0.684E-02
DAV:  21    -0.435540186763E+03   -0.28247E-04   -0.22706E-04 15045   0.217E-01    0.515E-02
DAV:  22    -0.435540263507E+03   -0.76743E-04   -0.23101E-04 15510   0.183E-01    0.297E-02
DAV:  23    -0.435540291838E+03   -0.28332E-04   -0.52902E-05 14145   0.871E-02    0.272E-02
DAV:  24    -0.435540298966E+03   -0.71280E-05   -0.38394E-06  7620   0.438E-02    0.233E-02
DAV:  25    -0.435540345882E+03   -0.46916E-04   -0.63320E-05 14190   0.152E-01    0.166E-02
DAV:  26    -0.435540352304E+03   -0.64219E-05   -0.80090E-06  8385   0.308E-02    0.150E-02
DAV:  27    -0.435540360760E+03   -0.84561E-05   -0.34631E-06  6840   0.383E-02    0.133E-02
DAV:  28    -0.435540384121E+03   -0.23361E-04   -0.26067E-05  8880   0.115E-01    0.115E-02
DAV:  29    -0.435540398354E+03   -0.14234E-04   -0.14760E-05  8130   0.905E-02    0.902E-03
DAV:  30    -0.435540408813E+03   -0.10459E-04   -0.15248E-05  8565   0.685E-02    0.714E-03
DAV:  31    -0.435540419188E+03   -0.10375E-04   -0.31891E-05  9375   0.994E-02    0.515E-03
DAV:  32    -0.435540427555E+03   -0.83666E-05   -0.47427E-05 10155   0.573E-02    0.416E-03
DAV:  33    -0.435540430539E+03   -0.29836E-05   -0.92496E-06  6780   0.288E-02    0.298E-03
DAV:  34    -0.435540431734E+03   -0.11948E-05   -0.38151E-06  6180   0.284E-02
```

For each point the next listing has VASP's last cycle, its energy in eV and its stress, and then the largest force. The stress is in kbar, in the order xx, yy, zz, xy, yz, zx, and is positive in compression. Below, stresses are multiplied by −0.1, to be in GPa and positive in tension, and are put in the order xx, yy, zz, yz, xz, xy.

```
point 1
DAV:  34    -0.435540431734E+03   -0.11948E-05   -0.38151E-06  6180   0.284E-02
   1 F= -.43554043E+03 E0= -.43554043E+03  d E =-.670444E-67  mag=    -0.0000
  in kB      -0.68166    -0.61858    -0.36913     0.00352    -0.05794     0.10476
  largest force 268.0 meV/Å
point 2
DAV:  13    -0.435526922016E+03   -0.20851E-05   -0.25834E-06  6210   0.147E-02
   1 F= -.43552692E+03 E0= -.43552692E+03  d E =-.322291E-52  mag=     0.0000
  in kB      -3.52702    -3.37893    -3.17593    -0.03900     0.06425     0.07523
  largest force 262.3 meV/Å
point 3
DAV:  22    -0.435563290523E+03   -0.20572E-05   -0.70010E-06  7185   0.404E-02
   1 F= -.43556329E+03 E0= -.43556329E+03  d E =-.731005E-51  mag=     0.0000
  in kB      -2.57270    -2.64346    -2.67877     0.01058     0.01036     0.00592
  largest force 37.2 meV/Å
point 4
DAV:  10    -0.435563699163E+03   -0.17217E-05   -0.30550E-06  7290   0.235E-02
   1 F= -.43556370E+03 E0= -.43556370E+03  d E =-.185596E-51  mag=     0.0000
  in kB      -2.61347    -2.63794    -2.52270     0.00837    -0.04172    -0.00122
  largest force 19.0 meV/Å
point 5
DAV:   7    -0.435563788283E+03   -0.26073E-05   -0.22475E-05  9870   0.328E-02
   1 F= -.43556379E+03 E0= -.43556379E+03  d E =-.196010E-52  mag=     0.0000
  in kB      -2.19967    -2.21071    -2.11058    -0.00216     0.00593    -0.00776
  largest force 10.1 meV/Å
point 6
DAV:   9    -0.435563915103E+03    0.17441E-05   -0.75750E-06  8100   0.234E-02
   1 F= -.43556392E+03 E0= -.43556392E+03  d E =-.299237E-51  mag=     0.0000
  in kB      -2.55986    -2.49005    -2.67675    -0.02374     0.05967     0.00460
  largest force 20.9 meV/Å
point 7
DAV:  10    -0.435563996727E+03   -0.82010E-06   -0.26628E-06  5925   0.139E-02
   1 F= -.43556400E+03 E0= -.43556400E+03  d E =-.120239E-49  mag=     0.0000
  in kB      -2.63263    -2.64510    -2.68321     0.00435    -0.00831    -0.00736
  largest force 7.6 meV/Å
point 8
DAV:   5    -0.435563997930E+03   -0.25918E-06   -0.17960E-06  5670   0.106E-02
   1 F= -.43556400E+03 E0= -.43556400E+03  d E =-.195296E-49  mag=     0.0000
  in kB      -2.64620    -2.65012    -2.70197     0.00197    -0.00174    -0.00575
  largest force 6.4 meV/Å
point 9
DAV:   8    -0.435564028619E+03   -0.74240E-06   -0.20924E-06  5850   0.111E-02
   1 F= -.43556403E+03 E0= -.43556403E+03  d E =-.720349E-50  mag=     0.0000
  in kB      -2.65718    -2.64459    -2.66936    -0.01065    -0.00596    -0.01028
  largest force 7.6 meV/Å
point 10
DAV:   7    -0.435564055781E+03   -0.15712E-05   -0.23898E-06  6330   0.126E-02
   1 F= -.43556406E+03 E0= -.43556406E+03  d E =-.319133E-49  mag=     0.0000
  in kB      -2.63100    -2.60775    -2.63827    -0.01770    -0.01401    -0.00999
  largest force 2.4 meV/Å
point 11
DAV:   7    -0.435564051810E+03   -0.18847E-05   -0.29294E-06  6495   0.145E-02
   1 F= -.43556405E+03 E0= -.43556405E+03  d E =-.818866E-49  mag=     0.0000
  in kB      -2.63458    -2.61658    -2.66350    -0.00530    -0.01329    -0.01165
  largest force 3.2 meV/Å
point 12
DAV:  14    -0.435564059717E+03   -0.64116E-07   -0.24631E-07  4755   0.542E-03
   1 F= -.43556406E+03 E0= -.43556406E+03  d E =-.824188E-49  mag=     0.0000
  in kB      -2.60191    -2.60507    -2.62024    -0.00024    -0.01024    -0.00336
  largest force 2.8 meV/Å
point 13
DAV:  14    -0.435564060016E+03   -0.17717E-07   -0.44318E-08  4755   0.218E-03
   1 F= -.43556406E+03 E0= -.43556406E+03  d E =-.150550E-48  mag=     0.0000
  in kB      -2.61326    -2.61676    -2.63184     0.00029    -0.01042    -0.00332
  largest force 2.6 meV/Å
```

The last point's cell, and its atoms' positions in Å and forces in eV/Å, follow. The atoms are in the order 2 B, 3 Al, 2 P, 36 Cl, 2 Co and 9 Cu.

```
  volume of cell :     1259.77
      direct lattice vectors                 reciprocal lattice vectors
    11.382577156  0.002903852  0.004856728     0.087874369 -0.036147981 -0.027140885
     4.401216575 10.698250166  0.001252236    -0.000010588  0.093481224 -0.031077464
     4.611443848  3.440677623 10.348010796    -0.000041242  0.000005653  0.096653430

 POSITION                                       TOTAL-FORCE (eV/Angst)
 -----------------------------------------------------------------------------------
     10.07452      6.96246      5.25422         0.000232      0.000034     -0.000229
      5.82676      9.12050      3.89780        -0.000022     -0.000036     -0.000182
     10.24411      9.61375      9.75018        -0.000055     -0.000164     -0.000001
      7.94564      2.90480      7.32445         0.000191      0.000021      0.000107
     16.98061     11.78258      8.43913        -0.000087      0.000124      0.000242
      3.33201      2.25495      0.93401        -0.000188      0.000281     -0.000561
     12.40142     10.89797      2.78950        -0.000014     -0.000644      0.000061
     13.98968      5.49346      2.13345         0.000427      0.000801     -0.000369
      3.77635      2.10328      2.91586         0.000185     -0.000297      0.001281
      5.08586      1.61444      0.10480         0.000080      0.000308      0.000185
      2.04773      0.71698      0.69446        -0.000294     -0.000635      0.000065
      9.70899     11.66353     10.07734         0.000156     -0.000251      0.000244
      6.16455      5.26994      1.28976         0.000078      0.000418     -0.000415
     11.85200      9.41470      8.32363        -0.000095      0.000272     -0.000218
      8.56788      8.55118      8.89295        -0.000039      0.000040      0.000165
      7.43493      4.97174      7.69373        -0.000058     -0.000285      0.000092
     12.98768     12.76223      9.19159         0.000368      0.000105      0.000114
      9.51854      2.75587      5.84530         0.000006     -0.000007      0.000218
     10.71039     12.45317      6.52829        -0.000277      0.000417     -0.000674
      9.72030      8.70746      5.50341         0.000150     -0.000268     -0.000074
     10.67259      6.19230      6.86442         0.000072      0.000181     -0.000072
     11.52155      6.88078      3.97173        -0.000018     -0.000077     -0.000228
      8.69553      5.97531      4.52917         0.000181     -0.000031     -0.000131
      7.41151      2.04607      3.01748         0.000242     -0.000526     -0.000470
     13.02269     10.20186      4.49839         0.000192     -0.000219      0.000455
     13.83853     10.82487      1.48384        -0.000175     -0.000048     -0.000299
     10.89875      9.82785      2.17246        -0.000130     -0.000073     -0.000238
      9.59172      6.49781      0.94486         0.000582     -0.000447     -0.000372
     10.95157      3.35486      2.49597         0.000019      0.000436      0.000429
     16.63626      7.61646      9.43873        -0.000228     -0.000087      0.000336
     13.12823      6.48268     10.12728        -0.001141     -0.000788     -0.000567
     11.92696      3.14351      8.64963        -0.000286      0.000033      0.000192
     12.85974      7.70806      0.03366         0.000370      0.000123     -0.000189
     15.37332     10.57249      7.57919         0.000035     -0.000111      0.000239
      7.26338     11.56131      7.09000        -0.000032      0.000567     -0.000660
     14.14413      7.24674      6.08138         0.000725      0.000637      0.000079
     15.42654      4.15644      8.56816         0.000097      0.000656      0.000370
      5.25232      4.65453      4.79031         0.000265      0.000159      0.000047
     13.25292      3.77573      5.39962        -0.000083      0.000338     -0.000248
     16.75365     10.83740      4.17358        -0.000164     -0.000112      0.000108
      6.28225      8.38349      5.80385        -0.000023      0.000096      0.000486
      7.28007      8.79988      2.90941         0.000259     -0.000336      0.000208
     15.73608      8.16067      3.30296        -0.000032     -0.000104      0.000174
     10.22145      4.37840      0.54615        -0.002573     -0.000287     -0.000323
     12.38089      4.76554      3.58572         0.001220      0.001024      0.001052
      8.97804     12.74027      8.11535         0.000330     -0.000354     -0.000009
      2.68445      4.17164      0.23800         0.000015     -0.000084      0.000163
     11.34220      4.01968      6.56599        -0.000022     -0.000382     -0.000098
      6.56454      6.16142      5.85119        -0.001002     -0.000590     -0.000406
     13.72947     10.49187      9.19511         0.000622      0.000075      0.000140
     13.76401      6.61987      8.09024        -0.000278     -0.000117     -0.000024
     16.05903      7.51897      7.26030         0.000239     -0.000030      0.000006
     15.24266      5.13872      6.60095        -0.000036     -0.000064     -0.000022
      4.76069      5.93726      3.01706         0.000016      0.000309     -0.000179
 -----------------------------------------------------------------------------------
    total drift:                               -0.005319     -0.006187     -0.001707
```

This is the unstrained structure of polymorph F2. Reduced by its symmetry, with the conventional cell in Å and degrees and one atom of each site, it is:

```
P1; a 11.383, b 11.568, c 11.840, α 65.4, β 67.0, γ 67.6
Al 0.288 0.596 0.942
Al 0.394 0.044 0.708
Al 0.837 0.839 0.815
Co 0.725 0.392 0.052
Co 0.818 0.334 0.346
Cu 0.108 0.939 0.784
Cu 0.079 0.383 0.023
Cu 0.673 0.172 0.634
Cu 0.195 0.394 0.565
Cu 0.578 0.695 0.888
Cu 0.751 0.367 0.781
Cu 0.942 0.477 0.701
Cu 0.975 0.275 0.637
Cu 0.122 0.461 0.291
B 0.491 0.487 0.507
B 0.077 0.731 0.377
P 0.186 0.182 0.090
P 0.620 0.932 0.269
Cl 0.973 0.447 0.206
Cl 0.177 0.106 0.282
Cl 0.386 0.148 0.010
Cl 0.135 0.045 0.067
Cl 0.158 0.777 0.974
Cl 0.316 0.452 0.124
Cl 0.475 0.621 0.804
Cl 0.202 0.523 0.859
Cl 0.265 0.226 0.743
Cl 0.430 0.907 0.888
Cl 0.578 0.076 0.565
Cl 0.314 0.961 0.631
Cl 0.390 0.643 0.532
Cl 0.528 0.365 0.663
Cl 0.656 0.520 0.383
Cl 0.425 0.418 0.437
Cl 0.495 0.097 0.291
Cl 0.653 0.814 0.434
Cl 0.784 0.966 0.143
Cl 0.544 0.851 0.210
Cl 0.582 0.578 0.091
Cl 0.773 0.236 0.241
Cl 0.930 0.418 0.912
Cl 0.644 0.291 0.978
Cl 0.700 0.025 0.836
Cl 0.850 0.719 0.003
Cl 0.763 0.753 0.732
Cl 0.028 0.860 0.685
Cl 0.816 0.488 0.587
Cl 0.973 0.122 0.828
Cl 0.163 0.286 0.463
Cl 0.882 0.185 0.521
Cl 0.967 0.883 0.403
Cl 0.091 0.603 0.561
Cl 0.243 0.732 0.281
Cl 0.998 0.660 0.319
Al has 4 Cl at 2.10–2.19 Å; Co has 4 Cl at 2.24–2.33 Å; Cu has 2 to 4 Cl at 2.14–2.51 Å; B has 4 Cl at 1.79–2.09 Å; P has 3 or 4 Cl at 1.94–2.04 Å; Cu–P contacts of 2.14 Å.
```

Tensors and directions refer to the frame that has x along a and y in the plane of a and b. In it the conventional cell's vectors, in Å, are:

```
a = 11.3826 0.0029 0.0049
b = 4.4012 10.6983 0.0013
c = 4.6114 3.4407 10.3480
```

### The strained cells

Hooke's law in Voigt's notation is σ = C ε, where the indices 1 to 6 stand for xx, yy, zz, yz, xz and xy, and a shear is the engineering strain, twice the tensor's entry. The symmetry of this cell leaves 21 independent constants. Each strain gives six stresses, and 6 strains fix them all. Each is taken with both signs, and half the difference of the two stresses is used, which cancels the stress at rest and the term of second order. In each run the first point has the atoms carried along by the strain, and the later ones relax them at a fixed cell. The last geometry is calculated again, from its own orbitals, since the stress settles later than the energy. The forces' change between such repeats is their noise, and can take them a little over the limit.

Strain 1 is ε₁ = 1%.

```
point 1
DAV:  34    -0.435530329188E+03   -0.19976E-05   -0.65382E-06  6408   0.301E-02
   1 F= -.43553033E+03 E0= -.43553033E+03  d E =-.729963E-13  mag=     0.0000
  in kB     -10.91225    -5.44637    -6.42654    -1.26769    -0.76153     0.75888
  largest force 276.4 meV/Å
point 2
DAV:  11    -0.435551943790E+03   -0.21490E-05   -0.37716E-06  7128   0.345E-02
   1 F= -.43555194E+03 E0= -.43555194E+03  d E =-.119038E-82  mag=    -0.0000
  in kB      -5.22458    -3.35840    -3.40611    -0.16715     0.04677     0.13026
  largest force 26.4 meV/Å
point 3
DAV:   8    -0.435552204729E+03   -0.10171E-05   -0.13781E-05  9808   0.264E-02
   1 F= -.43555220E+03 E0= -.43555220E+03  d E =-.466595E-78  mag=    -0.0000
  in kB      -5.59762    -3.49145    -3.60912    -0.26049    -0.02280     0.18378
  largest force 11.5 meV/Å
point 4
DAV:  10    -0.435551760025E+03   -0.20557E-05   -0.57805E-06  7072   0.223E-02
   1 F= -.43555176E+03 E0= -.43555176E+03  d E =-.586869E-76  mag=    -0.0000
  in kB      -5.77195    -3.46966    -3.59675    -0.34705    -0.09372     0.24071
  largest force 32.1 meV/Å
point 5
DAV:  14    -0.435552223325E+03   -0.41325E-06   -0.11415E-06  5200   0.167E-02
   1 F= -.43555222E+03 E0= -.43555222E+03  d E =-.128935E-73  mag=    -0.0000
  in kB      -5.53166    -3.40462    -3.52612    -0.27171    -0.03308     0.17523
  largest force 5.0 meV/Å
point 6
DAV:  14    -0.435552244084E+03   -0.63339E-06   -0.71412E-07  4856   0.193E-02
   1 F= -.43555224E+03 E0= -.43555224E+03  d E =-.126296E-71  mag=    -0.0000
  in kB      -5.50535    -3.40906    -3.54363    -0.26046    -0.02528     0.17255
  largest force 3.6 meV/Å
point 7
DAV:  14    -0.435552253665E+03   -0.10073E-06   -0.71488E-07  4576   0.120E-02
   1 F= -.43555225E+03 E0= -.43555225E+03  d E =-.245102E-69  mag=    -0.0000
  in kB      -5.49101    -3.41316    -3.54796    -0.24910    -0.01966     0.17548
  largest force 3.7 meV/Å
point 8
DAV:  14    -0.435552260273E+03   -0.65098E-07   -0.73807E-07  4536   0.128E-02
   1 F= -.43555226E+03 E0= -.43555226E+03  d E =-.169829E-67  mag=    -0.0000
  in kB      -5.48154    -3.41547    -3.53966    -0.24455    -0.02102     0.17347
  largest force 5.7 meV/Å
point 9
DAV:  14    -0.435552254559E+03   -0.90629E-07   -0.10066E-06  4488   0.140E-02
   1 F= -.43555225E+03 E0= -.43555225E+03  d E =-.975781E-66  mag=    -0.0000
  in kB      -5.47658    -3.41958    -3.54798    -0.24690    -0.01315     0.16814
  largest force 8.6 meV/Å
point 10
DAV:  14    -0.435552247352E+03   -0.12981E-06   -0.74242E-07  4728   0.129E-02
   1 F= -.43555225E+03 E0= -.43555225E+03  d E =-.378624E-64  mag=    -0.0000
  in kB      -5.48970    -3.42598    -3.56285    -0.23921    -0.01881     0.17516
  largest force 4.8 meV/Å
point 11
DAV:  34    -0.435552242976E+03   -0.20112E-05   -0.88766E-06  7248   0.171E-02
   1 F= -.43555224E+03 E0= -.43555224E+03  d E =-.354959E-11  mag=     0.0000
  in kB      -5.48424    -3.41419    -3.56002    -0.23938    -0.01270     0.18078
  largest force 2.9 meV/Å
point 12
DAV:  14    -0.435552246849E+03   -0.48240E-07   -0.39918E-07  5248   0.811E-03
   1 F= -.43555225E+03 E0= -.43555225E+03  d E =-.888002E-83  mag=    -0.0000
  in kB      -5.48128    -3.41593    -3.55383    -0.23926    -0.01811     0.17468
  largest force 2.3 meV/Å
```

The last point's cell, positions and forces are:

```
  volume of cell :     1272.37
      direct lattice vectors                 reciprocal lattice vectors
    11.496403000  0.002903900  0.004856700     0.087004325 -0.036147981 -0.027140884
     4.445228800 10.698250200  0.001252200    -0.000010484  0.093481224 -0.031077463
     4.657558200  3.440677600 10.348010800    -0.000040833  0.000005654  0.096653429

 POSITION                                       TOTAL-FORCE (eV/Angst)
 -----------------------------------------------------------------------------------
     10.16641      6.95266      5.25682        -0.000076     -0.000109     -0.000091
      5.88245      9.11523      3.89607        -0.000092     -0.000349     -0.000084
     10.34672      9.61654      9.75168        -0.000220     -0.000229     -0.000504
      8.02009      2.90214      7.32330        -0.000053     -0.000273     -0.000436
     17.14916     11.78311      8.44087        -0.000155     -0.000201     -0.000362
      3.36724      2.26085      0.93521         0.000155     -0.000278     -0.000212
     12.52523     10.89389      2.78484        -0.000113     -0.000351     -0.000580
     14.12873      5.49715      2.14414         0.000929      0.000067     -0.000619
      3.81218      2.10815      2.91711         0.000338      0.000785     -0.000220
      5.12152      1.61828      0.10589        -0.000919      0.000592     -0.000229
      2.08336      0.72250      0.69415         0.000355      0.000226     -0.000278
      9.80613     11.66718     10.06550        -0.000136      0.000371      0.000399
      6.21984      5.27881      1.29497        -0.000216      0.000334      0.000088
     11.96421      9.41418      8.33347        -0.001448     -0.000969      0.000069
      8.66509      8.55280      8.90317         0.000143      0.000879     -0.000051
      7.50597      4.96914      7.68925        -0.000004     -0.000055     -0.000500
     13.11414     12.75717      9.18671        -0.000341      0.000379      0.000220
      9.60004      2.75055      5.84958        -0.000714      0.000235      0.000068
     10.81906     12.45870      6.53154        -0.000452      0.000590      0.000576
      9.80908      8.69764      5.50510         0.000486     -0.000498      0.000766
     10.77135      6.18042      6.86213        -0.000354     -0.000804     -0.001043
     11.62104      6.87752      3.97525        -0.000561     -0.000619      0.000379
      8.78568      5.96960      4.53066        -0.000136     -0.000063      0.000294
      7.49040      2.04201      3.01253         0.000082     -0.000211      0.000421
     13.14413     10.19461      4.49382         0.000209     -0.000275     -0.000618
     13.96626     10.82303      1.48348        -0.000818      0.000624      0.000387
     11.02312      9.82547      2.16361         0.001029      0.000599      0.000052
      9.69648      6.49834      0.92793         0.000115     -0.001024      0.000007
     11.07950      3.36244      2.49328        -0.000102     -0.001137      0.000138
     16.82082      7.61706      9.44052         0.000218      0.000603     -0.001740
     13.29139      6.49558     10.13432         0.000337     -0.000060     -0.000669
     12.03800      3.14049      8.64702        -0.000930      0.000138     -0.001347
     12.99069      7.70859      0.03397         0.000070     -0.001985     -0.000178
     15.53633     10.57261      7.58632        -0.000527     -0.000362      0.002239
      7.32470     11.56718      7.09602        -0.000474      0.000316      0.000899
     14.29988      7.25067      6.08591        -0.000940      0.000185     -0.000158
     15.58050      4.15154      8.56765         0.000393      0.001325      0.000146
      5.28952      4.66368      4.79658         0.000276      0.000382      0.000081
     13.36751      3.78478      5.40780         0.002262      0.000138     -0.000307
     16.92919     10.83279      4.17460         0.000946      0.000142      0.000703
      6.34099      8.37414      5.80584         0.000160      0.000075      0.000639
      7.33538      8.78858      2.91046        -0.000203      0.000007      0.000456
     15.90041      8.16081      3.30590         0.000592     -0.000042      0.000754
     10.35237      4.38414      0.54175         0.001066      0.000545      0.000030
     12.50647      4.77265      3.58872         0.000817      0.000781     -0.000157
      9.06197     12.73676      8.09765        -0.000163     -0.000412     -0.000693
      2.71606      4.17981      0.24134        -0.000515      0.000045      0.000218
     11.43940      4.00045      6.55334        -0.000471      0.000313      0.001371
      6.62736      6.15286      5.84978        -0.000221     -0.000362     -0.000228
     13.86116     10.48694      9.17672         0.001863      0.000278     -0.000803
     13.92587      6.63833      8.09860        -0.000737     -0.000008      0.000107
     16.22248      7.52772      7.26268        -0.000347      0.000022      0.000261
     15.40053      5.14965      6.61023        -0.000094     -0.000317      0.000350
      4.79424      5.93180      3.01023        -0.000306      0.000019     -0.000014
 -----------------------------------------------------------------------------------
    total drift:                               -0.001625     -0.004886     -0.000878
```

Strain 1 reversed is ε₁ = −1%.

```
point 1
DAV:  34    -0.435529693713E+03   -0.25064E-05   -0.81898E-06  6896   0.350E-02
   1 F= -.43552969E+03 E0= -.43552969E+03  d E =-.243445E-26  mag=     0.0000
  in kB       6.22098     0.38841     1.41167     1.41527     0.82258    -0.84361
  largest force 295.4 meV/Å
point 2
DAV:  20    -0.435551327204E+03   -0.37455E-06   -0.30478E-06  6624   0.117E-02
   1 F= -.43555133E+03 E0= -.43555133E+03  d E =-.402179E-13  mag=     0.0000
  in kB       0.48418    -1.73425    -1.64359     0.27265     0.01484    -0.19150
  largest force 17.3 meV/Å
point 3
DAV:   8    -0.435551529390E+03   -0.18848E-05   -0.14179E-05  9600   0.269E-02
   1 F= -.43555153E+03 E0= -.43555153E+03  d E =-.808771E-12  mag=     0.0000
  in kB       0.42242    -1.81183    -1.71471     0.27399     0.01566    -0.17411
  largest force 11.9 meV/Å
point 4
DAV:  10    -0.435550844853E+03   -0.24907E-05   -0.46569E-06  7568   0.257E-02
   1 F= -.43555084E+03 E0= -.43555084E+03  d E =-.847889E-11  mag=    -0.0000
  in kB       0.64318    -1.68755    -1.56116     0.31684    -0.00187    -0.14382
  largest force 31.9 meV/Å
point 5
DAV:  14    -0.435551547644E+03    0.14166E-07   -0.83467E-07  5328   0.135E-02
   1 F= -.43555155E+03 E0= -.43555155E+03  d E =-.141194E-87  mag=     0.0000
  in kB       0.56420    -1.71765    -1.58367     0.28379     0.00969    -0.17379
  largest force 6.8 meV/Å
point 6
DAV:  14    -0.435551559271E+03    0.15796E-07   -0.67466E-07  4792   0.164E-02
   1 F= -.43555156E+03 E0= -.43555156E+03  d E =-.123568E-85  mag=     0.0000
  in kB       0.52987    -1.73552    -1.60570     0.28221     0.00929    -0.16810
  largest force 4.6 meV/Å
point 7
DAV:  14    -0.435551554660E+03   -0.81636E-07   -0.67649E-07  4600   0.103E-02
   1 F= -.43555155E+03 E0= -.43555155E+03  d E =-.163379E-84  mag=     0.0000
  in kB       0.55340    -1.70072    -1.58429     0.27963     0.00734    -0.17396
  largest force 9.5 meV/Å
point 8
DAV:  14    -0.435551554118E+03   -0.14991E-06   -0.95580E-07  4664   0.173E-02
   1 F= -.43555155E+03 E0= -.43555155E+03  d E =-.445808E-84  mag=     0.0000
  in kB       0.55436    -1.69830    -1.59585     0.27887     0.01122    -0.16750
  largest force 6.7 meV/Å
point 9
DAV:  14    -0.435551559959E+03   -0.68881E-07   -0.82453E-07  4624   0.129E-02
   1 F= -.43555156E+03 E0= -.43555156E+03  d E =-.767979E-84  mag=     0.0000
  in kB       0.55629    -1.69822    -1.59521     0.29426     0.01234    -0.16649
  largest force 7.4 meV/Å
point 10
DAV:  14    -0.435551555265E+03   -0.13880E-06   -0.83121E-07  4824   0.133E-02
   1 F= -.43555156E+03 E0= -.43555156E+03  d E =-.197688E-83  mag=     0.0000
  in kB       0.54333    -1.69336    -1.58426     0.27082     0.00698    -0.17285
  largest force 6.5 meV/Å
point 11
DAV:  34    -0.435551555630E+03   -0.20190E-05   -0.61176E-06  6664   0.305E-02
   1 F= -.43555156E+03 E0= -.43555156E+03  d E =-.492677E-29  mag=    -0.0000
  in kB       0.54510    -1.71463    -1.59236     0.28299     0.01348    -0.16104
  largest force 2.6 meV/Å
point 12
DAV:  14    -0.435551558883E+03   -0.84037E-07   -0.29947E-07  5240   0.803E-03
   1 F= -.43555156E+03 E0= -.43555156E+03  d E =-.204015E-19  mag=     0.0000
  in kB       0.54884    -1.71484    -1.58846     0.28221     0.01024    -0.16690
  largest force 7.3 meV/Å
```

The last point's cell, positions and forces are:

```
  volume of cell :     1247.17
      direct lattice vectors                 reciprocal lattice vectors
    11.268751400  0.002903900  0.004856700     0.088761989 -0.036147981 -0.027140885
     4.357204400 10.698250200  0.001252200    -0.000010696  0.093481224 -0.031077463
     4.565329400  3.440677600 10.348010800    -0.000041658  0.000005654  0.096653429

 POSITION                                       TOTAL-FORCE (eV/Angst)
 -----------------------------------------------------------------------------------
      9.98234      6.97402      5.25154        -0.000515     -0.000309     -0.000405
      5.76906      9.12507      3.89828         0.000229     -0.000430     -0.000471
     10.14225      9.60878      9.74758         0.000126     -0.000236     -0.000005
      7.86991      2.90659      7.32399         0.000053      0.000353      0.000014
     16.81096     11.78272      8.43568         0.000124      0.000080     -0.000259
      3.29476      2.24733      0.93515         0.000296     -0.000344     -0.000331
     12.27577     10.90032      2.79309         0.000961     -0.000378      0.000498
     13.85097      5.49175      2.12227        -0.001903     -0.000080     -0.000352
      3.73633      2.09470      2.91721        -0.001285     -0.000085      0.000203
      5.04777      1.60757      0.10649        -0.001078     -0.001070     -0.001064
      2.00862      0.71134      0.69450        -0.000318     -0.000516      0.000944
      9.61207     11.65744     10.08732         0.000703      0.000784      0.002110
      6.10979      5.25903      1.28348        -0.000055      0.001681      0.000557
     11.74062      9.41310      8.31294        -0.000284      0.000394     -0.001079
      8.47149      8.54655      8.88285        -0.000255     -0.000496     -0.000205
      7.36437      4.97383      7.69764         0.000597      0.000375      0.000068
     12.85900     12.76648      9.19503         0.000962      0.000704      0.000919
      9.43565      2.76082      5.83926         0.000879      0.000418      0.000893
     10.60086     12.44692      6.52272        -0.000263      0.000134     -0.000219
      9.63038      8.71874      5.50217        -0.000639     -0.000011     -0.000413
     10.57262      6.20503      6.86641         0.000002      0.000047      0.000234
     11.42312      6.88793      3.96898         0.000778     -0.000402     -0.000354
      8.60668      5.98223      4.52632         0.000060      0.000849      0.000017
      7.33071      2.04843      3.02060         0.000281     -0.000719      0.000299
     12.89857     10.20813      4.50250         0.000139      0.000281     -0.000114
     13.70940     10.82559      1.48361         0.001923     -0.000881      0.000212
     10.77322      9.82783      2.17982        -0.000954     -0.000856      0.000122
      9.48889      6.50387      0.96201        -0.000229     -0.000734     -0.000017
     10.82672      3.35231      2.50297         0.001297      0.000213     -0.000402
     16.45366      7.61738      9.43955        -0.000462     -0.000025     -0.000062
     12.97389      6.47293     10.12438        -0.000982     -0.000390     -0.000103
     11.81345      3.14661      8.65090         0.000805     -0.000235     -0.001071
     12.72982      7.70909      0.03137        -0.000369      0.000798      0.000219
     15.20964     10.57175      7.57121         0.000411      0.000062     -0.000379
      7.20034     11.55560      7.08144        -0.000062      0.000847     -0.000579
     13.99144      7.24299      6.07908         0.001216     -0.001351      0.000128
     15.27281      4.15929      8.56737        -0.000891     -0.000758     -0.000672
      5.21653      4.64420      4.78203         0.000443      0.001528      0.000113
     13.13748      3.76776      5.39379         0.001193     -0.001143     -0.000351
     16.57499     10.84076      4.17185         0.000113      0.000270     -0.000498
      6.22334      8.39190      5.80075        -0.000432      0.000684     -0.000343
      7.22283      8.81159      2.90694         0.000344      0.000052      0.000474
     15.57065      8.15872      3.29929         0.000298     -0.000041     -0.000373
     10.09636      4.37999      0.55635        -0.001872      0.002293      0.002940
     12.25832      4.76349      3.58658         0.000115     -0.007210      0.001230
      8.89324     12.74122      8.13208        -0.002290      0.001167     -0.002290
      2.65488      4.16254      0.23672         0.000467      0.001585     -0.000090
     11.24224      4.03915      6.57602        -0.001430     -0.001233      0.002305
      6.49976      6.16883      5.85456        -0.002183     -0.001326     -0.001871
     13.59600     10.49631      9.21254         0.001983      0.002141      0.001839
     13.60743      6.60072      8.08444         0.001963      0.000756     -0.001275
     15.89796      7.51229      7.26096        -0.001407     -0.001400     -0.001343
     15.08982      5.12907      6.59158        -0.000487      0.002106     -0.000327
      4.72772      5.94107      3.02181         0.001880      0.002057      0.000980
 -----------------------------------------------------------------------------------
    total drift:                                0.003125      0.001220      0.004018
```

Strain 2 is ε₂ = 1%.

```
point 1
DAV:  34    -0.435523806219E+03   -0.22244E-05   -0.11390E-05  7605   0.200E-02
   1 F= -.43552381E+03 E0= -.43552381E+03  d E =-.171856E-47  mag=     0.0000
  in kB      -5.43457   -12.63102    -5.19784     0.96564    -0.61045    -0.54634
  largest force 390.2 meV/Å
point 2
DAV:  11    -0.435555482170E+03   -0.66696E-06   -0.39136E-06  6960   0.213E-02
   1 F= -.43555548E+03 E0= -.43555548E+03  d E =-.190522E-53  mag=     0.0000
  in kB      -3.30957    -3.99038    -3.63817     0.03989     0.37999    -0.07833
  largest force 50.7 meV/Å
point 3
DAV:   8    -0.435555899830E+03   -0.72541E-08   -0.20664E-06  6540   0.136E-02
   1 F= -.43555590E+03 E0= -.43555590E+03  d E =-.104218E-50  mag=     0.0000
  in kB      -3.32299    -4.67393    -3.51626     0.16471     0.23272    -0.14990
  largest force 9.8 meV/Å
point 4
DAV:   7    -0.435555925576E+03   -0.21702E-05   -0.15982E-05  9660   0.170E-02
   1 F= -.43555593E+03 E0= -.43555593E+03  d E =-.835783E-50  mag=     0.0000
  in kB      -3.39974    -4.78392    -3.57019     0.14538     0.22121    -0.13173
  largest force 9.4 meV/Å
point 5
DAV:  14    -0.435555985770E+03    0.45293E-07   -0.53113E-07  4740   0.172E-02
   1 F= -.43555599E+03 E0= -.43555599E+03  d E =-.115263E-47  mag=     0.0000
  in kB      -3.39970    -4.66870    -3.62343     0.13479     0.24559    -0.12257
  largest force 2.8 meV/Å
point 6
DAV:  14    -0.435555986455E+03   -0.13490E-07   -0.12924E-07  4770   0.355E-03
   1 F= -.43555599E+03 E0= -.43555599E+03  d E =-.705944E-46  mag=     0.0000
  in kB      -3.41333    -4.68194    -3.63486     0.13450     0.24498    -0.12274
  largest force 2.8 meV/Å
```

The last point's cell, positions and forces are:

```
  volume of cell :     1272.37
      direct lattice vectors                 reciprocal lattice vectors
    11.382577200  0.002932900  0.004856700     0.087874369 -0.035790080 -0.027140884
     4.401216600 10.805232700  0.001252200    -0.000010588  0.092555667 -0.031077463
     4.611443800  3.475084400 10.348010800    -0.000041241  0.000005598  0.096653429

 POSITION                                       TOTAL-FORCE (eV/Angst)
 -----------------------------------------------------------------------------------
     10.08142      7.01519      5.25611         0.000210      0.000751      0.000005
      5.82733      9.18639      3.89474        -0.000015      0.000670      0.000162
     10.23996      9.72153      9.74745        -0.000058      0.000774     -0.000225
      7.94263      2.94058      7.32766        -0.000148     -0.000091     -0.000134
     16.97487     11.90632      8.43994        -0.000239      0.000542     -0.000208
      3.33256      2.28159      0.93242         0.000420      0.000559      0.000328
     12.40526     11.00118      2.79110        -0.001198      0.000791      0.000658
     13.99048      5.54035      2.11842        -0.000306     -0.001510     -0.000279
      3.77219      2.14679      2.91686        -0.000441      0.000251     -0.000255
      5.08666      1.63099      0.11117         0.000420     -0.000402     -0.000114
      2.05256      0.73769      0.70419         0.001223      0.001724      0.000463
      9.70215     11.77322     10.06432         0.000197     -0.001188     -0.000204
      6.16467      5.34614      1.28744        -0.000578      0.000218     -0.000675
     11.85090      9.52460      8.32306        -0.000054      0.000077      0.000037
      8.56841      8.64370      8.89696         0.000195      0.000274      0.000382
      7.43566      5.01014      7.69385         0.000053     -0.000379     -0.000667
     12.98116     12.89485      9.19339        -0.000193     -0.000031     -0.000240
      9.51666      2.79413      5.84882         0.000296      0.000324      0.000162
     10.70550     12.60009      6.52865         0.000241      0.000382      0.000439
      9.72875      8.76008      5.50732         0.000925     -0.001779     -0.000578
     10.68011      6.24158      6.86546         0.000426     -0.000188     -0.000224
     11.52623      6.93570      3.96975        -0.000763      0.002668      0.000292
      8.69932      6.03049      4.53322        -0.000009      0.000177      0.000526
      7.41281      2.04119      3.02060         0.001083     -0.002378     -0.000389
     13.03307     10.30730      4.49882         0.000217      0.000594     -0.000208
     13.83721     10.93457      1.47902        -0.001134      0.000161      0.001143
     10.90295      9.92627      2.18093         0.000429      0.000324     -0.000154
      9.59449      6.55282      0.93139        -0.000757      0.002502     -0.000219
     10.95085      3.40890      2.49405        -0.000004      0.000111     -0.001050
     16.63861      7.70255      9.43571        -0.000605     -0.000162      0.001368
     13.13211      6.55699     10.13087         0.000461      0.000291      0.000552
     11.92374      3.16326      8.64709         0.000411     -0.001284      0.000211
     12.85608      7.79670      0.03460        -0.000043     -0.000081      0.000123
     15.37109     10.69300      7.58019         0.000312      0.000452      0.000203
      7.25787     11.68906      7.08874         0.000056      0.000481      0.000027
     14.14860      7.30531      6.08370         0.000197      0.000200      0.000315
     15.42467      4.19297      8.56860         0.000176     -0.000307      0.000646
      5.24879      4.72326      4.79380        -0.000250      0.000649      0.000243
     13.24936      3.82870      5.39807        -0.001002      0.000301     -0.000987
     16.76037     10.90448      4.17218         0.000382     -0.001737     -0.001464
      6.28402      8.44936      5.80634         0.000372     -0.001392      0.000907
      7.27944      8.86408      2.90578        -0.000558      0.000121     -0.000331
     15.73409      8.22765      3.30398        -0.000294      0.000535     -0.000213
     10.22073      4.43082      0.54197         0.000739     -0.002253      0.000257
     12.38471      4.81978      3.57970        -0.000221     -0.002535      0.000590
      8.96433     12.88127      8.11494         0.000015      0.000041      0.000356
      2.69183      4.19922      0.23290        -0.000614     -0.000051      0.001082
     11.33895      4.06238      6.57107         0.000155      0.000480      0.000065
      6.57133      6.22462      5.85540        -0.000105     -0.000046     -0.001396
     13.72073     10.62244      9.19311         0.000161      0.001028      0.000308
     13.76350      6.68832      8.09330         0.000573     -0.000483     -0.000605
     16.06447      7.57286      7.25948         0.000398      0.000058      0.000175
     15.23870      5.19435      6.61135        -0.000579      0.000037     -0.001118
      4.75272      6.00051      3.01605        -0.000573     -0.000268     -0.000088
 -----------------------------------------------------------------------------------
    total drift:                               -0.007389     -0.004746     -0.005785
```

Strain 2 reversed is ε₂ = −1%.

```
point 1
DAV:  33    -0.435522445318E+03   -0.25855E-05   -0.98689E-06  6675   0.301E-02
   1 F= -.43552245E+03 E0= -.43552245E+03  d E =-.278768E-71  mag=    -0.0000
  in kB       0.45529     8.30208     0.12813    -1.10828     0.68711     0.59847
  largest force 427.5 meV/Å
point 2
DAV:  11    -0.435554687873E+03   -0.10868E-05   -0.45588E-06  6945   0.180E-02
   1 F= -.43555469E+03 E0= -.43555469E+03  d E =-.522592E-58  mag=    -0.0000
  in kB      -1.72435    -0.28146    -1.55210    -0.17574    -0.27760     0.07483
  largest force 28.7 meV/Å
point 3
DAV:  10    -0.435554951617E+03   -0.13386E-05   -0.19766E-06  6135   0.154E-02
   1 F= -.43555495E+03 E0= -.43555495E+03  d E =-.381325E-56  mag=     0.0000
  in kB      -1.69873    -0.28770    -1.52704    -0.14952    -0.27120     0.17012
  largest force 17.7 meV/Å
point 4
DAV:   9    -0.435555127329E+03    0.94940E-06   -0.98741E-06  8715   0.177E-02
   1 F= -.43555513E+03 E0= -.43555513E+03  d E =-.195047E-55  mag=     0.0000
  in kB      -1.73257    -0.27031    -1.54595    -0.16084    -0.24946     0.14152
  largest force 10.6 meV/Å
point 5
DAV:  14    -0.435555138821E+03   -0.34671E-06   -0.41847E-07  4905   0.967E-03
   1 F= -.43555514E+03 E0= -.43555514E+03  d E =-.116165E-53  mag=    -0.0000
  in kB      -1.69633    -0.24385    -1.51775    -0.14947    -0.25411     0.14270
  largest force 4.5 meV/Å
point 6
DAV:  14    -0.435555146209E+03    0.20707E-07   -0.48007E-07  4785   0.907E-03
   1 F= -.43555515E+03 E0= -.43555515E+03  d E =-.233035E-53  mag=     0.0000
  in kB      -1.69745    -0.24519    -1.51318    -0.15474    -0.25647     0.13918
  largest force 7.4 meV/Å
point 7
DAV:  14    -0.435555152637E+03   -0.50859E-07   -0.47951E-07  4770   0.856E-03
   1 F= -.43555515E+03 E0= -.43555515E+03  d E =-.726346E-53  mag=    -0.0000
  in kB      -1.69168    -0.25006    -1.49992    -0.14893    -0.25565     0.14093
  largest force 6.8 meV/Å
point 8
DAV:  14    -0.435555150290E+03   -0.89793E-07   -0.57721E-07  4800   0.807E-03
   1 F= -.43555515E+03 E0= -.43555515E+03  d E =-.115479E-52  mag=     0.0000
  in kB      -1.69006    -0.23975    -1.51004    -0.15486    -0.25361     0.13703
  largest force 6.3 meV/Å
point 9
DAV:  14    -0.435555154291E+03   -0.29002E-07   -0.37222E-07  4755   0.719E-03
   1 F= -.43555515E+03 E0= -.43555515E+03  d E =-.964635E-53  mag=    -0.0000
  in kB      -1.70267    -0.25092    -1.51135    -0.15825    -0.25887     0.13868
  largest force 3.8 meV/Å
point 10
DAV:  14    -0.435555154305E+03    0.94296E-08   -0.56457E-08  4755   0.274E-03
   1 F= -.43555515E+03 E0= -.43555515E+03  d E =-.110159E-52  mag=    -0.0000
  in kB      -1.70742    -0.25486    -1.51571    -0.15830    -0.25895     0.13897
  largest force 1.1 meV/Å
```

The last point's cell, positions and forces are:

```
  volume of cell :     1247.17
      direct lattice vectors                 reciprocal lattice vectors
    11.382577200  0.002874900  0.004856700     0.087874369 -0.036513112 -0.027140884
     4.401216600 10.591267700  0.001252200    -0.000010589  0.094425478 -0.031077463
     4.611443800  3.406270800 10.348010800    -0.000041241  0.000005711  0.096653429

 POSITION                                       TOTAL-FORCE (eV/Angst)
 -----------------------------------------------------------------------------------
     10.06654      6.90980      5.25319         0.000014      0.000005     -0.000052
      5.82747      9.05246      3.90203        -0.000039      0.000038     -0.000089
     10.24799      9.50565      9.75265         0.000033      0.000088      0.000050
      7.94872      2.86873      7.32173        -0.000109     -0.000006     -0.000007
     16.98637     11.66017      8.43726         0.000028     -0.000117     -0.000081
      3.33017      2.22877      0.93726        -0.000154     -0.000106      0.000127
     12.39977     10.79294      2.78520        -0.000157     -0.000311      0.000117
     13.98950      5.44925      2.14847        -0.000021      0.000059      0.000207
      3.78022      2.05964      2.91612        -0.000107     -0.000160     -0.000057
      5.08354      1.59885      0.09949         0.000022      0.000126     -0.000100
      2.04171      0.69666      0.68604        -0.000203      0.000017     -0.000033
      9.71478     11.55331     10.08961        -0.000310      0.000094     -0.000066
      6.16621      5.19487      1.29181         0.000121      0.000400      0.000063
     11.85258      9.30584      8.32343        -0.000053      0.000405     -0.000079
      8.56729      8.45731      8.88995        -0.000094      0.000210     -0.000011
      7.43425      4.93276      7.69559         0.000055      0.000039     -0.000149
     12.99378     12.62927      9.19027        -0.000072      0.000108      0.000117
      9.51986      2.71743      5.84165        -0.000009     -0.000267      0.000108
     10.71533     12.30704      6.52687         0.000095     -0.000020      0.000072
      9.71057      8.65474      5.50123        -0.000002     -0.000260     -0.000053
     10.66479      6.14236      6.86347         0.000271     -0.000212     -0.000125
     11.51584      6.82783      3.97427         0.000028     -0.000712     -0.000140
      8.69140      5.91970      4.52585        -0.000004     -0.000231     -0.000050
      7.41187      2.04881      3.01341         0.000519      0.000392     -0.000643
     13.01596     10.09409      4.49451        -0.000679     -0.000146      0.000544
     13.84089     10.71457      1.48462         0.000735     -0.000599      0.000278
     10.89637      9.72777      2.16186        -0.000080      0.000146     -0.000317
      9.58897      6.44475      0.95816        -0.000096      0.000034      0.000177
     10.95099      3.30582      2.49874         0.001047     -0.000261      0.000142
     16.63309      7.52953      9.44285        -0.000075      0.000100     -0.000327
     13.12281      6.40934     10.12292         0.000225      0.000001      0.000071
     11.92888      3.12458      8.65141         0.000271      0.000154      0.000317
     12.86431      7.62038      0.03121        -0.000176     -0.000158      0.000117
     15.37525     10.45275      7.57827        -0.000323      0.000249      0.000013
      7.26858     11.43579      7.08978        -0.000110      0.000098      0.000047
     14.14038      7.18773      6.07853        -0.000387      0.000104     -0.000180
     15.42790      4.11948      8.56808         0.000230      0.000213     -0.000287
      5.25605      4.58491      4.78703        -0.000215      0.000047     -0.000043
     13.25708      3.72573      5.40086        -0.000010     -0.000171      0.000067
     16.74763     10.76795      4.17684         0.000059      0.000059      0.000042
      6.28101      8.31537      5.80235         0.000095      0.000007     -0.000083
      7.28230      8.73405      2.91449         0.000048      0.000146     -0.000035
     15.73981      8.09183      3.30233        -0.000230      0.000298     -0.000113
     10.22010      4.32804      0.54977         0.000544     -0.000021     -0.000027
     12.37744      4.71539      3.59201        -0.000629     -0.000050      0.000100
      8.99277     12.59947      8.11439        -0.000312      0.000206     -0.000122
      2.67619      4.14468      0.24438        -0.000086     -0.000019     -0.000175
     11.34495      3.97584      6.55919         0.000098      0.000018     -0.000070
      6.55654      6.09587      5.85007         0.000084      0.000164      0.000179
     13.73781     10.36047      9.19720        -0.000066     -0.000147      0.000060
     13.76304      6.55199      8.08640         0.000158      0.000165      0.000309
     16.05333      7.46419      7.26256         0.000046      0.000024     -0.000037
     15.24670      5.08248      6.59096         0.000146     -0.000047      0.000066
      4.76996      5.87204      3.01738        -0.000167     -0.000192      0.000162
 -----------------------------------------------------------------------------------
    total drift:                               -0.004841      0.000236      0.002913
```

Strain 3 is ε₃ = 1%.

```
point 1
DAV:  33    -0.435522758647E+03   -0.19685E-05   -0.43904E-06  6150   0.326E-02
   1 F= -.43552276E+03 E0= -.43552276E+03  d E =-.300381E-51  mag=    -0.0000
  in kB      -6.40436    -5.18239   -12.65662     0.34497     1.37737    -0.05288
  largest force 343.8 meV/Å
point 2
DAV:  20    -0.435554081576E+03   -0.16901E-05   -0.99241E-06  7005   0.445E-02
   1 F= -.43555408E+03 E0= -.43555408E+03  d E =-.166860E-49  mag=     0.0000
  in kB      -3.34381    -3.57962    -4.23745     0.03291     0.02659     0.08783
  largest force 36.4 meV/Å
point 3
DAV:   8    -0.435554481249E+03   -0.12877E-05   -0.20334E-06  6390   0.163E-02
   1 F= -.43555448E+03 E0= -.43555448E+03  d E =-.452548E-47  mag=     0.0000
  in kB      -3.53038    -3.63491    -4.84792     0.09887     0.16997     0.03201
  largest force 8.3 meV/Å
point 4
DAV:   8    -0.435554453375E+03   -0.10750E-05   -0.30039E-06  6840   0.116E-02
   1 F= -.43555445E+03 E0= -.43555445E+03  d E =-.403615E-46  mag=     0.0000
  in kB      -3.60727    -3.66981    -4.93110     0.08213     0.16065     0.03501
  largest force 10.3 meV/Å
point 5
DAV:  14    -0.435554484243E+03   -0.73989E-07   -0.78854E-07  4800   0.111E-02
   1 F= -.43555448E+03 E0= -.43555448E+03  d E =-.393515E-45  mag=     0.0000
  in kB      -3.55343    -3.62951    -4.79240     0.07205     0.11703     0.04409
  largest force 5.4 meV/Å
point 6
DAV:  14    -0.435554507744E+03   -0.47279E-07   -0.33565E-07  4770   0.787E-03
   1 F= -.43555451E+03 E0= -.43555451E+03  d E =-.999364E-45  mag=     0.0000
  in kB      -3.50298    -3.61299    -4.67495     0.05747     0.09899     0.04490
  largest force 9.1 meV/Å
point 7
DAV:  14    -0.435554525498E+03   -0.99048E-07   -0.61142E-07  4800   0.920E-03
   1 F= -.43555453E+03 E0= -.43555453E+03  d E =-.381154E-44  mag=     0.0000
  in kB      -3.51693    -3.60838    -4.75687     0.07015     0.12951     0.03749
  largest force 5.5 meV/Å
point 8
DAV:  14    -0.435554518367E+03   -0.75888E-08   -0.76934E-07  4770   0.862E-03
   1 F= -.43555452E+03 E0= -.43555452E+03  d E =-.628132E-44  mag=     0.0000
  in kB      -3.51922    -3.60430    -4.78295     0.08083     0.14283     0.04649
  largest force 6.6 meV/Å
point 9
DAV:  14    -0.435554527637E+03   -0.97942E-07   -0.52388E-07  4770   0.813E-03
   1 F= -.43555453E+03 E0= -.43555453E+03  d E =-.154136E-43  mag=     0.0000
  in kB      -3.50212    -3.60797    -4.72833     0.06822     0.12584     0.04388
  largest force 5.7 meV/Å
point 10
DAV:  14    -0.435554527879E+03   -0.32014E-09   -0.64811E-08  4755   0.297E-03
   1 F= -.43555453E+03 E0= -.43555453E+03  d E =-.292418E-43  mag=     0.0000
  in kB      -3.50618    -3.61161    -4.73349     0.06869     0.12607     0.04414
  largest force 2.9 meV/Å
```

The last point's cell, positions and forces are:

```
  volume of cell :     1272.37
      direct lattice vectors                 reciprocal lattice vectors
    11.382577200  0.002903900  0.004905300     0.087874369 -0.036147981 -0.026872163
     4.401216600 10.698250200  0.001264700    -0.000010589  0.093481223 -0.030769765
     4.611443800  3.440677600 10.451490900    -0.000041242  0.000005654  0.095696465

 POSITION                                       TOTAL-FORCE (eV/Angst)
 -----------------------------------------------------------------------------------
     10.07981      6.95764      5.31396         0.000002      0.000111     -0.000051
      5.81814      9.11096      3.95297        -0.000010      0.000040     -0.000163
     10.24034      9.61951      9.85705        -0.000149      0.000015     -0.000091
      7.94798      2.90352      7.39213         0.000037      0.000036     -0.000011
     16.97892     11.78803      8.52020        -0.000174      0.000186      0.000043
      3.32718      2.25665      0.93493         0.000061      0.000009     -0.000041
     12.39999     10.89767      2.82380        -0.000303     -0.000051     -0.000099
     13.97602      5.49877      2.13840         0.000177      0.000867     -0.001706
      3.76699      2.11019      2.91854        -0.000047     -0.000133      0.000842
      5.08229      1.61646      0.10847         0.000061     -0.000126      0.000208
      2.04952      0.71160      0.69553         0.000082     -0.000046     -0.000053
      9.70361     11.67247     10.17253         0.000242      0.000221     -0.000277
      6.15473      5.28398      1.29996         0.000012      0.000361     -0.000088
     11.84904      9.41468      8.43338         0.000146      0.000067     -0.000631
      8.56749      8.55230      8.99824        -0.000236      0.000358     -0.000333
      7.44048      4.97242      7.76386        -0.000173     -0.000211      0.000166
     12.98819     12.76737      9.26308         0.000233     -0.000084      0.000200
      9.51631      2.75048      5.90857         0.000159     -0.000357     -0.000093
     10.70694     12.45729      6.60067         0.000089     -0.000107      0.000170
      9.72796      8.70297      5.56854        -0.000313     -0.000065     -0.000001
     10.68143      6.18515      6.91993        -0.000548      0.000055      0.000401
     11.52636      6.87950      4.02479        -0.000189      0.000489     -0.000236
      8.69919      5.97423      4.58920        -0.000327      0.000063     -0.000187
      7.41264      2.04719      3.04685        -0.000729     -0.000103      0.000163
     13.01715     10.20482      4.53490        -0.000593     -0.000206      0.000523
     13.83964     10.82003      1.52122         0.000355     -0.000170      0.000058
     10.89874      9.82676      2.20426        -0.000124      0.000129     -0.000216
      9.59436      6.50424      0.94471         0.000074     -0.001084     -0.001059
     10.94773      3.36860      2.50332         0.000828     -0.001765      0.002108
     16.63564      7.62177      9.53161         0.000910     -0.000275     -0.000786
     13.14375      6.47793     10.22148        -0.000014     -0.001047      0.000647
     11.92711      3.15159      8.70735         0.000142     -0.000107      0.000287
     12.85644      7.72672      0.01681        -0.000093     -0.000008     -0.000013
     15.37169     10.56837      7.67125        -0.000020      0.000442     -0.000643
      7.26021     11.55894      7.17045         0.000210     -0.000317     -0.000094
     14.14547      7.24515      6.17303        -0.000806      0.000042      0.000506
     15.42829      4.15880      8.61983         0.000713      0.000231      0.000519
      5.25178      4.66431      4.82149         0.000526     -0.000473     -0.000471
     13.24697      3.77166      5.42330         0.001756     -0.001140      0.001563
     16.75039     10.82841      4.23261        -0.000328     -0.000270     -0.000069
      6.27950      8.37333      5.86463        -0.000068     -0.000090      0.000929
      7.26985      8.79010      2.96337        -0.000182     -0.000002     -0.000142
     15.72609      8.15084      3.36280         0.000078     -0.000211      0.000010
     10.22515      4.38410      0.54432        -0.001531      0.001735     -0.001558
     12.38043      4.76616      3.60913        -0.000098      0.001825     -0.001620
      8.97890     12.73152      8.20016         0.000130      0.000187      0.000084
      2.67844      4.17413      0.23971        -0.000033      0.000236     -0.000055
     11.35341      4.01218      6.61300        -0.000491     -0.000202      0.000513
      6.55643      6.14833      5.92939        -0.000079      0.000223      0.000002
     13.73263     10.49489      9.29610         0.000088     -0.000216      0.000349
     13.79173      6.59684      8.18300         0.000137     -0.000094      0.000120
     16.06687      7.53371      7.34615         0.000058      0.000605      0.000141
     15.27949      5.15014      6.65420         0.000239      0.000151      0.000268
      4.74182      5.92431      3.03257         0.000113      0.000277     -0.000035
 -----------------------------------------------------------------------------------
    total drift:                               -0.003529     -0.005850     -0.006136
```

Strain 3 reversed is ε₃ = −1%.

```
point 1
DAV:  33    -0.435522499108E+03   -0.22866E-05   -0.73864E-06  7890   0.650E-02
   1 F= -.43552250E+03 E0= -.43552250E+03  d E =-.405348E-76  mag=    -0.0000
  in kB       1.49010     0.15276     8.21289    -0.37938    -1.59067     0.06274
  largest force 374.8 meV/Å
point 2
DAV:  21    -0.435553785509E+03   -0.19869E-05   -0.67017E-06  5925   0.243E-02
   1 F= -.43555379E+03 E0= -.43555379E+03  d E =-.659644E-58  mag=    -0.0000
  in kB      -1.70848    -1.46618    -0.46990    -0.09308    -0.21649    -0.07256
  largest force 34.5 meV/Å
point 3
DAV:  12    -0.435554179686E+03    0.15275E-05   -0.16312E-05  9270   0.166E-02
   1 F= -.43555418E+03 E0= -.43555418E+03  d E =-.293583E-59  mag=    -0.0000
  in kB      -1.66024    -1.60652    -0.36670    -0.06933    -0.14673    -0.06882
  largest force 26.8 meV/Å
point 4
DAV:  10    -0.435554916770E+03   -0.60776E-06   -0.64436E-06  7155   0.107E-02
   1 F= -.43555492E+03 E0= -.43555492E+03  d E =-.604411E-57  mag=    -0.0000
  in kB      -1.54221    -1.48152    -0.18752    -0.07313    -0.17473    -0.07048
  largest force 4.3 meV/Å
point 5
DAV:  14    -0.435554883291E+03    0.32960E-08   -0.44003E-07  4740   0.863E-03
   1 F= -.43555488E+03 E0= -.43555488E+03  d E =-.600494E-55  mag=    -0.0000
  in kB      -1.53414    -1.44849    -0.21611    -0.06375    -0.18417    -0.08322
  largest force 4.9 meV/Å
point 6
DAV:  14    -0.435554927029E+03   -0.31738E-07   -0.36725E-07  4740   0.610E-03
   1 F= -.43555493E+03 E0= -.43555493E+03  d E =-.985865E-55  mag=    -0.0000
  in kB      -1.54684    -1.47309    -0.24049    -0.06796    -0.18102    -0.08143
  largest force 2.8 meV/Å
point 7
DAV:  14    -0.435554927082E+03    0.18335E-08   -0.59958E-08  4800   0.265E-03
   1 F= -.43555493E+03 E0= -.43555493E+03  d E =-.290220E-54  mag=    -0.0000
  in kB      -1.54782    -1.47356    -0.24181    -0.06794    -0.18125    -0.08110
  largest force 2.3 meV/Å
```

The last point's cell, positions and forces are:

```
  volume of cell :     1247.17
      direct lattice vectors                 reciprocal lattice vectors
    11.382577200  0.002903900  0.004808100     0.087874369 -0.036147981 -0.027415035
     4.401216600 10.698250200  0.001239700    -0.000010589  0.093481224 -0.031391377
     4.611443800  3.440677600 10.244530700    -0.000041241  0.000005653  0.097629726

 POSITION                                       TOTAL-FORCE (eV/Angst)
 -----------------------------------------------------------------------------------
     10.06969      6.96774      5.19420        -0.000362      0.000237     -0.000147
      5.83502      9.13028      3.84516        -0.000187     -0.000034      0.000053
     10.24791      9.60857      9.64320        -0.000253      0.000485     -0.000257
      7.94246      2.90629      7.25672        -0.000562      0.000104     -0.000103
     16.98260     11.77748      8.35581        -0.000083     -0.000073     -0.000619
      3.33656      2.25281      0.93548        -0.000007      0.000055     -0.000603
     12.40303     10.89624      2.75748        -0.000266     -0.000021     -0.000207
     14.00523      5.48985      2.12951        -0.000443     -0.000166      0.000161
      3.78547      2.09341      2.91540        -0.000271      0.000205      0.000052
      5.08892      1.61233      0.10284         0.000118      0.000262      0.000021
      2.04515      0.72271      0.69373         0.000405      0.000142      0.000026
      9.71382     11.65534      9.97923         0.000108     -0.000087      0.000321
      6.17598      5.25949      1.28017        -0.000298     -0.001016      0.000135
     11.85450      9.41434      8.21336         0.000209     -0.000421      0.000028
      8.56826      8.54912      8.78973        -0.000103      0.000429     -0.000310
      7.43035      4.97168      7.62295         0.000505     -0.000019     -0.000177
     12.98589     12.75708      9.12001         0.000457      0.000310      0.000420
      9.51978      2.76031      5.78225         0.000417     -0.000016     -0.000211
     10.71284     12.45014      6.45483         0.000740     -0.000441      0.000539
      9.71212      8.71211      5.43791         0.000276      0.000266      0.000087
     10.66456      6.20026      6.80849         0.000296      0.000099      0.000268
     11.51750      6.88376      3.91857        -0.000053     -0.000043     -0.000534
      8.69314      5.97584      4.46893         0.000206      0.000241     -0.000398
      7.41160      2.04333      2.98926        -0.000379     -0.000416     -0.000842
     13.02689     10.19686      4.46463         0.000093      0.000228      0.000805
     13.83839     10.82712      1.44975         0.000507     -0.000158     -0.000341
     10.89870      9.82774      2.14203         0.000135     -0.000460     -0.000303
      9.59084      6.49129      0.94099        -0.000695      0.000189      0.001220
     10.95517      3.34339      2.48743         0.000449      0.000448     -0.000286
     16.63779      7.60886      9.34649        -0.000491      0.000324      0.000537
     13.11226      6.48498     10.03234        -0.000337      0.000610      0.000256
     11.92553      3.13491      8.59033        -0.000106     -0.000082      0.000027
     12.86548      7.68957      0.04745        -0.000442      0.000603      0.001244
     15.37561     10.57588      7.48612         0.000008      0.000160      0.000550
      7.26625     11.56619      7.00610         0.000093     -0.000935      0.001296
     14.14384      7.24842      5.99063        -0.000287      0.000250      0.000322
     15.42520      4.15546      8.51559        -0.000520     -0.000655     -0.000247
      5.25320      4.64422      4.75887        -0.000170     -0.000327     -0.000732
     13.25571      3.78113      5.37436        -0.001033     -0.001136     -0.001742
     16.75591     10.84635      4.11709         0.000109      0.000427     -0.000098
      6.28579      8.39331      5.74491         0.000262      0.000142     -0.000004
      7.28949      8.81000      2.85724         0.000497      0.000465     -0.000320
     15.74563      8.17059      3.24649        -0.000041      0.000164     -0.000326
     10.21681      4.37175      0.54591         0.000637      0.000002      0.000015
     12.38090      4.76735      3.56074         0.000266     -0.000240      0.000199
      8.97609     12.75057      8.02850        -0.000104      0.000203     -0.000268
      2.69081      4.16902      0.23883         0.000249     -0.000356      0.000592
     11.32827      4.02739      6.51855         0.000476     -0.000200     -0.000367
      6.57191      6.17372      5.77126         0.000112      0.000314      0.000042
     13.72537     10.49016      9.09092        -0.000128      0.000100     -0.000233
     13.73646      6.64133      7.99699         0.000036     -0.000388      0.000122
     16.05177      7.50299      7.17516        -0.000146     -0.000231      0.000101
     15.20758      5.12675      6.54618         0.000253      0.000491      0.000471
      4.78163      5.95189      3.00312        -0.000151     -0.000036     -0.000234
 -----------------------------------------------------------------------------------
    total drift:                               -0.005789     -0.000549      0.002505
```

Strain 4 is ε₄ = 1.5%.

```
point 1
DAV:  33    -0.435540961897E+03   -0.20662E-05   -0.79632E-06  6405   0.261E-02
   1 F= -.43554096E+03 E0= -.43554096E+03  d E =-.138973E-62  mag=    -0.0000
  in kB      -3.73069    -3.48594    -0.31595    -0.92691    -3.91512     0.59714
  largest force 215.3 meV/Å
point 2
DAV:  11    -0.435555933183E+03   -0.18375E-05   -0.23380E-06  6720   0.164E-02
   1 F= -.43555593E+03 E0= -.43555593E+03  d E =-.507099E-55  mag=     0.0000
  in kB      -2.53881    -2.01720    -2.39435    -0.18254    -1.21241     0.12766
  largest force 28.7 meV/Å
point 3
DAV:   8    -0.435556115519E+03    0.21013E-07   -0.13046E-05 10500   0.222E-02
   1 F= -.43555612E+03 E0= -.43555612E+03  d E =-.525890E-54  mag=     0.0000
  in kB      -2.59404    -2.15372    -2.35076    -0.22274    -1.34200     0.10603
  largest force 8.7 meV/Å
point 4
DAV:   9    -0.435556144304E+03   -0.12009E-05   -0.64576E-06  6735   0.161E-02
   1 F= -.43555614E+03 E0= -.43555614E+03  d E =-.325716E-52  mag=     0.0000
  in kB      -2.60416    -2.19619    -2.36976    -0.21084    -1.35702     0.12549
  largest force 6.1 meV/Å
point 5
DAV:  14    -0.435556157764E+03   -0.20494E-06   -0.56934E-07  4770   0.103E-02
   1 F= -.43555616E+03 E0= -.43555616E+03  d E =-.995186E-50  mag=     0.0000
  in kB      -2.59954    -2.17449    -2.35682    -0.20600    -1.34652     0.12365
  largest force 4.6 meV/Å
point 6
DAV:  14    -0.435556162016E+03    0.99681E-09   -0.69554E-07  4785   0.947E-03
   1 F= -.43555616E+03 E0= -.43555616E+03  d E =-.409032E-49  mag=     0.0000
  in kB      -2.59157    -2.15311    -2.35598    -0.20207    -1.33543     0.11785
  largest force 4.9 meV/Å
point 7
DAV:  14    -0.435556168470E+03   -0.73007E-07   -0.36420E-07  4800   0.866E-03
   1 F= -.43555617E+03 E0= -.43555617E+03  d E =-.336165E-49  mag=     0.0000
  in kB      -2.59971    -2.17463    -2.36438    -0.20711    -1.34092     0.12169
  largest force 5.1 meV/Å
point 8
DAV:  14    -0.435556167590E+03    0.41044E-07   -0.30506E-07  4770   0.720E-03
   1 F= -.43555617E+03 E0= -.43555617E+03  d E =-.590105E-49  mag=     0.0000
  in kB      -2.60868    -2.17681    -2.37103    -0.21282    -1.34266     0.11819
  largest force 2.4 meV/Å
point 9
DAV:  14    -0.435556167527E+03    0.13140E-07   -0.51475E-08  4755   0.279E-03
   1 F= -.43555617E+03 E0= -.43555617E+03  d E =-.640201E-49  mag=     0.0000
  in kB      -2.60312    -2.17133    -2.36552    -0.21288    -1.34278     0.11827
  largest force 1.2 meV/Å
```

The last point's cell, positions and forces are:

```
  volume of cell :     1259.70
      direct lattice vectors                 reciprocal lattice vectors
    11.382577200  0.002940300  0.004878500     0.087874369 -0.035946446 -0.026871286
     4.401216600 10.698259600  0.081489100    -0.000010588  0.093719576 -0.031780360
     4.611443800  3.518287700 10.373815900    -0.000041242 -0.000719288  0.096658824

 POSITION                                       TOTAL-FORCE (eV/Angst)
 -----------------------------------------------------------------------------------
     10.07794      7.00458      5.29674         0.000002      0.000020      0.000017
      5.82579      9.15486      3.95933        -0.000070      0.000054     -0.000028
     10.24675      9.68144      9.81859        -0.000057      0.000060     -0.000043
      7.94120      2.96078      7.35265        -0.000079     -0.000046     -0.000150
     16.97506     11.84738      8.53218        -0.000110      0.000020     -0.000068
      3.33305      2.26454      0.95780        -0.000041     -0.000160      0.000086
     12.40849     10.91758      2.87227        -0.000361     -0.000094     -0.000161
     14.00158      5.49993      2.17461         0.000411     -0.000416     -0.000230
      3.78357      2.09904      2.93775        -0.000186     -0.000228      0.000109
      5.08045      1.62175      0.11585        -0.000034     -0.000203     -0.000005
      2.04250      0.73445      0.70290         0.000020     -0.000020      0.000076
      9.70918     11.72643     10.16313        -0.000366     -0.000181     -0.000239
      6.16365      5.25746      1.33281        -0.000107     -0.000050      0.000178
     11.85419      9.48169      8.39176        -0.000020      0.000063      0.000082
      8.57326      8.62422      8.94993         0.000091     -0.000062     -0.000140
      7.43359      5.02583      7.73209         0.000113     -0.000203     -0.000309
     12.98497     12.82834      9.30367        -0.000275     -0.000077     -0.000093
      9.50901      2.80543      5.86853        -0.000028     -0.000193     -0.000013
     10.70841     12.50864      6.63252         0.000096      0.000034     -0.000271
      9.73092      8.75110      5.54862        -0.000179     -0.000207      0.000014
     10.67579      6.23420      6.90499         0.000174     -0.000339     -0.000218
     11.52586      6.91528      4.01153        -0.000197      0.000295     -0.000412
      8.69577      6.02376      4.57196         0.000063     -0.000128     -0.000161
      7.42262      2.06677      3.02166         0.000097     -0.000144      0.000063
     13.02395     10.22244      4.58366         0.000130      0.000083      0.000136
     13.84724     10.83676      1.56887        -0.000179      0.000085     -0.000011
     10.90514      9.85331      2.24767         0.000042      0.000140      0.000293
      9.58728      6.48917      0.99730        -0.000302      0.001006      0.000617
     10.95704      3.36914      2.53623         0.000726     -0.000110     -0.000120
     16.63603      7.68396      9.49774         0.000065      0.000669     -0.000217
     13.13210      6.55771     10.18104         0.000779     -0.000047      0.000118
     11.91947      3.20583      8.67411        -0.000007     -0.000097     -0.000262
     12.85573      7.70113      0.10162         0.000136      0.000046      0.000198
     15.37295     10.63662      7.66405        -0.000059     -0.000046      0.000334
      7.25513     11.61980      7.17963        -0.000284     -0.000013     -0.000017
     14.14476      7.30000      6.13420        -0.000162      0.000595      0.000175
     15.41976      4.21393      8.60840         0.000243      0.000248     -0.000158
      5.25007      4.69237      4.83280         0.000003      0.000174      0.000114
     13.25636      3.82136      5.43438         0.000683      0.000746      0.000551
     16.74073     10.86846      4.23846        -0.000089     -0.000047      0.000058
      6.28491      8.42517      5.86219        -0.000191      0.000016      0.000158
      7.28132      8.84209      2.97123        -0.000204      0.000115     -0.000095
     15.74150      8.18694      3.35726        -0.000081      0.000030      0.000212
     10.22277      4.37665      0.58076         0.000961     -0.000235      0.000549
     12.37539      4.79728      3.61890        -0.000219     -0.000124     -0.000360
      8.96471     12.80436      8.20085        -0.000067      0.000066     -0.000031
      2.68436      4.18611      0.27419         0.000109      0.000254      0.000177
     11.33525      4.05997      6.58178        -0.000024     -0.000085      0.000238
      6.55224      6.20326      5.89517         0.000001      0.000093     -0.000097
     13.72348     10.56165      9.27382        -0.000132     -0.000303     -0.000424
     13.77068      6.67481      8.14421        -0.000410     -0.000531     -0.000209
     16.05838      7.57245      7.31902        -0.000120     -0.000247     -0.000053
     15.24342      5.19604      6.63964         0.000034     -0.000163      0.000048
      4.77191      5.96979      3.04945        -0.000340     -0.000112     -0.000007
 -----------------------------------------------------------------------------------
    total drift:                               -0.003970     -0.004860     -0.000654
```

Strain 4 reversed is ε₄ = −1.5%.

```
point 1
DAV:  33    -0.435540947443E+03   -0.25327E-05   -0.77487E-06  6360   0.301E-02
   1 F= -.43554095E+03 E0= -.43554095E+03  d E =-.187872E-59  mag=    -0.0000
  in kB      -1.34743    -1.54316    -4.76070     0.88435     3.84008    -0.54487
  largest force 206.2 meV/Å
point 2
DAV:  13    -0.435555390058E+03   -0.25709E-05   -0.78583E-06  6885   0.233E-02
   1 F= -.43555539E+03 E0= -.43555539E+03  d E =-.323971E-52  mag=    -0.0000
  in kB      -2.60430    -2.97333    -2.65528     0.13937     1.16797    -0.06215
  largest force 35.6 meV/Å
point 3
DAV:  10    -0.435555408807E+03   -0.10517E-05   -0.13576E-06  6240   0.172E-02
   1 F= -.43555541E+03 E0= -.43555541E+03  d E =-.229676E-52  mag=     0.0000
  in kB      -2.61335    -2.99480    -2.88647     0.16791     1.26837    -0.14628
  largest force 32.5 meV/Å
point 4
DAV:   9    -0.435555720222E+03   -0.20054E-05   -0.75785E-06  8310   0.298E-02
   1 F= -.43555572E+03 E0= -.43555572E+03  d E =-.164012E-50  mag=    -0.0000
  in kB      -2.57781    -2.93705    -2.87034     0.18171     1.33686    -0.13143
  largest force 12.2 meV/Å
point 5
DAV:  14    -0.435555715605E+03   -0.48647E-07   -0.68626E-07  4980   0.895E-03
   1 F= -.43555572E+03 E0= -.43555572E+03  d E =-.296091E-49  mag=     0.0000
  in kB      -2.55287    -2.92385    -2.83626     0.17004     1.32868    -0.14221
  largest force 6.2 meV/Å
point 6
DAV:  14    -0.435555742995E+03   -0.84983E-07   -0.41066E-07  4800   0.780E-03
   1 F= -.43555574E+03 E0= -.43555574E+03  d E =-.914855E-49  mag=    -0.0000
  in kB      -2.55703    -2.93173    -2.83436     0.17242     1.32021    -0.13071
  largest force 4.0 meV/Å
point 7
DAV:  14    -0.435555740209E+03    0.43066E-07   -0.25888E-07  4755   0.574E-03
   1 F= -.43555574E+03 E0= -.43555574E+03  d E =-.463069E-48  mag=    -0.0000
  in kB      -2.55434    -2.92817    -2.83797     0.17890     1.32897    -0.13147
  largest force 4.2 meV/Å
point 8
DAV:  14    -0.435555743512E+03   -0.50255E-07   -0.27264E-07  4800   0.584E-03
   1 F= -.43555574E+03 E0= -.43555574E+03  d E =-.665407E-48  mag=    -0.0000
  in kB      -2.55563    -2.92611    -2.82978     0.17224     1.32399    -0.13546
  largest force 2.6 meV/Å
point 9
DAV:  14    -0.435555743688E+03   -0.36307E-08   -0.41040E-08  4755   0.220E-03
   1 F= -.43555574E+03 E0= -.43555574E+03  d E =-.107919E-47  mag=    -0.0000
  in kB      -2.55558    -2.92708    -2.83115     0.17244     1.32409    -0.13539
  largest force 1.6 meV/Å
```

The last point's cell, positions and forces are:

```
  volume of cell :     1259.70
      direct lattice vectors                 reciprocal lattice vectors
    11.382577200  0.002867500  0.004834900     0.087874369 -0.036353583 -0.027413536
     4.401216600 10.698240800 -0.078984700    -0.000010589  0.093253388 -0.030378062
     4.611443800  3.363067500 10.322205700    -0.000041241  0.000730595  0.096658909

 POSITION                                       TOTAL-FORCE (eV/Angst)
 -----------------------------------------------------------------------------------
     10.07129      6.92022      5.21217         0.000092      0.000015     -0.000045
      5.82901      9.08625      3.83714        -0.000031      0.000025     -0.000135
     10.24123      9.54653      9.68156         0.000006     -0.000001      0.000009
      7.95004      2.84909      7.29722         0.000091     -0.000068     -0.000053
     16.98598     11.71849      8.34510        -0.000029      0.000066      0.000035
      3.33038      2.24622      0.91072        -0.000145     -0.000068     -0.000093
     12.39449     10.87655      2.70592        -0.000069     -0.000190      0.000076
     13.97861      5.48809      2.09262         0.000189      0.000278     -0.000190
      3.76841      2.10699      2.89434        -0.000065     -0.000112     -0.000114
      5.09079      1.60885      0.09414        -0.000188      0.000007     -0.000196
      2.05234      0.70068      0.68548        -0.000033      0.000012     -0.000161
      9.70887     11.60094      9.99255        -0.000076     -0.000169     -0.000247
      6.16584      5.28257      1.24610         0.000041     -0.000380     -0.000314
     11.84944      9.34911      8.25509         0.000040     -0.000370     -0.000034
      8.56154      8.47931      8.83655         0.000059     -0.000250     -0.000125
      7.43684      4.91796      7.65666         0.000085     -0.000276     -0.000126
     12.99105     12.69596      9.07996        -0.000178     -0.000052     -0.000227
      9.52705      2.70660      5.82203         0.000279     -0.000181     -0.000103
     10.71162     12.39923      6.42477        -0.000020     -0.000334     -0.000186
      9.70978      8.66350      5.45927        -0.000130      0.000201     -0.000089
     10.67021      6.14996      6.82387        -0.000020      0.000152      0.000034
     11.51701      6.84684      3.93180         0.000099      0.000347      0.000333
      8.69557      5.92668      4.48711         0.000156     -0.000064     -0.000149
      7.40023      2.02330      3.01387         0.000579      0.000117     -0.000138
     13.02098     10.17789      4.41186        -0.000154     -0.000044     -0.000236
     13.83054     10.81271      1.39857        -0.000098     -0.000401     -0.000187
     10.89280      9.80127      2.09463        -0.000205      0.000164     -0.000237
      9.59579      6.50457      0.89159        -0.000286      0.001139      0.000595
     10.94650      3.34165      2.45509         0.000108      0.000610      0.001492
     16.63554      7.54695      9.38046        -0.000307      0.000552      0.000389
     13.12085      6.40717     10.07113         0.000723      0.000466      0.000706
     11.93420      3.08174      8.62504        -0.000114     -0.000251     -0.000069
     12.86345      7.71443     -0.03570        -0.000063     -0.000137     -0.000039
     15.37351     10.50921      7.49333        -0.000204     -0.000310      0.000235
      7.27218     11.50486      7.00013        -0.000164     -0.000493     -0.000320
     14.14485      7.19333      6.02779        -0.000057     -0.000108      0.000389
     15.43312      4.09958      8.52902         0.000110      0.000017      0.000059
      5.25512      4.61781      4.74786         0.000095      0.000081     -0.000025
     13.24882      3.73129      5.36455         0.000585      0.000001      0.000605
     16.76666     10.80601      4.10944        -0.000067      0.000087     -0.000140
      6.28044      8.34163      5.74698        -0.000092      0.000041     -0.000082
      7.28088      8.75863      2.84952        -0.000084     -0.000153     -0.000097
     15.73277      8.13400      3.24900        -0.000089     -0.000177     -0.000119
     10.21756      4.37827      0.51046        -0.000314      0.000072      0.000015
     12.38699      4.73513      3.55205         0.000233      0.000489     -0.000219
      8.99148     12.67729      8.03137        -0.000062      0.000012     -0.000033
      2.68398      4.15806      0.20250        -0.000169     -0.000243     -0.000095
     11.34830      3.97806      6.54948        -0.000217     -0.000161     -0.000141
      6.57693      6.11952      5.80900         0.000370      0.000100     -0.000082
     13.73627     10.42174      9.11587        -0.000132     -0.000060     -0.000215
     13.75596      6.56408      8.03465         0.000122      0.000055      0.000255
     16.06014      7.46440      7.20230         0.000063     -0.000153     -0.000127
     15.24294      5.08009      6.56237        -0.000230     -0.000051     -0.000119
      4.75047      5.90409      2.98320        -0.000032      0.000150      0.000082
 -----------------------------------------------------------------------------------
    total drift:                               -0.004826     -0.003659     -0.000349
```

Strain 5 is ε₅ = 1.5%.

```
point 1
DAV:  33    -0.435530431395E+03   -0.25708E-05   -0.15664E-05  8475   0.710E-02
   1 F= -.43553043E+03 E0= -.43553043E+03  d E =-.106962E-69  mag=    -0.0000
  in kB      -1.21605    -3.37109    -2.51234    -1.12564     0.57127    -5.67311
  largest force 360.6 meV/Å
point 2
DAV:  13    -0.435556902306E+03   -0.15020E-05   -0.69977E-06  7410   0.202E-02
   1 F= -.43555690E+03 E0= -.43555690E+03  d E =-.113406E-56  mag=     0.0000
  in kB      -2.21669    -2.70534    -2.36597     0.09273     0.11612    -0.91962
  largest force 40.8 meV/Å
point 3
DAV:   9    -0.435557246542E+03   -0.27995E-06   -0.81783E-06  7605   0.177E-02
   1 F= -.43555725E+03 E0= -.43555725E+03  d E =-.180886E-54  mag=     0.0000
  in kB      -2.29332    -2.76299    -2.49726     0.07649     0.13223    -1.11275
  largest force 9.0 meV/Å
point 4
DAV:   8    -0.435557248610E+03   -0.20149E-05   -0.87280E-06  9195   0.261E-02
   1 F= -.43555725E+03 E0= -.43555725E+03  d E =-.138502E-53  mag=     0.0000
  in kB      -2.28097    -2.77523    -2.48564     0.06518     0.12898    -1.11112
  largest force 7.7 meV/Å
point 5
DAV:  14    -0.435557279744E+03   -0.56025E-07   -0.77444E-07  4845   0.134E-02
   1 F= -.43555728E+03 E0= -.43555728E+03  d E =-.159182E-52  mag=     0.0000
  in kB      -2.29380    -2.76553    -2.47806     0.05338     0.12263    -1.10420
  largest force 4.2 meV/Å
point 6
DAV:  14    -0.435557279700E+03   -0.42804E-07   -0.57271E-07  4740   0.942E-03
   1 F= -.43555728E+03 E0= -.43555728E+03  d E =-.282523E-51  mag=     0.0000
  in kB      -2.28753    -2.75839    -2.47806     0.06984     0.12622    -1.09988
  largest force 3.4 meV/Å
point 7
DAV:  14    -0.435557284498E+03   -0.29468E-07   -0.36473E-07  4785   0.687E-03
   1 F= -.43555728E+03 E0= -.43555728E+03  d E =-.980480E-51  mag=     0.0000
  in kB      -2.30364    -2.77737    -2.49364     0.05564     0.12231    -1.11107
  largest force 3.7 meV/Å
point 8
DAV:  14    -0.435557284689E+03   -0.33673E-07   -0.26596E-07  4770   0.589E-03
   1 F= -.43555728E+03 E0= -.43555728E+03  d E =-.179440E-50  mag=     0.0000
  in kB      -2.30265    -2.76436    -2.48130     0.05825     0.12517    -1.10648
  largest force 1.9 meV/Å
point 9
DAV:  14    -0.435557284888E+03   -0.35725E-08   -0.37750E-08  4755   0.246E-03
   1 F= -.43555728E+03 E0= -.43555728E+03  d E =-.183003E-50  mag=     0.0000
  in kB      -2.30124    -2.76304    -2.48030     0.05807     0.12509    -1.10697
  largest force 1.1 meV/Å
```

The last point's cell, positions and forces are:

```
  volume of cell :     1259.70
      direct lattice vectors                 reciprocal lattice vectors
    11.382613600  0.002903900  0.090226000     0.088082880 -0.036147981 -0.027801506
     4.401226000 10.698250200  0.034261300     0.000222505  0.093481223 -0.031079132
     4.689053900  3.440677600 10.382596600    -0.000766185  0.000005654  0.096659176

 POSITION                                       TOTAL-FORCE (eV/Angst)
 -----------------------------------------------------------------------------------
     10.12068      6.96505      5.33151         0.000176     -0.000035     -0.000010
      5.86707      9.11449      3.94229        -0.000003      0.000119     -0.000139
     10.31252      9.61380      9.81281        -0.000038     -0.000017     -0.000095
      8.00057      2.89950      7.38493         0.000083     -0.000144      0.000106
     17.04067     11.78295      8.56200        -0.000055     -0.000057     -0.000088
      3.32738      2.25509      0.94901         0.000317     -0.000073      0.000156
     12.41837     10.90084      2.88785        -0.000111      0.000063     -0.000012
     14.02075      5.50572      2.22089        -0.000137      0.000402     -0.000166
      3.77854      2.11519      2.93004         0.000115      0.000075      0.000071
      5.07766      1.60239      0.12349         0.000323      0.000498     -0.000155
      2.03643      0.72033      0.72105         0.000460      0.000074      0.000228
      9.76609     11.65970     10.14747         0.000203      0.000128      0.000294
      6.16249      5.26374      1.31078        -0.000186      0.000124      0.000003
     11.92908      9.41669      8.39535         0.000054     -0.000070      0.000134
      8.64136      8.55639      8.94083         0.000062      0.000263      0.000182
      7.48094      4.96573      7.74859        -0.000066      0.000033     -0.000028
     13.03839     12.75802      9.28652        -0.000061     -0.000053      0.000102
      9.57960      2.75029      5.91342         0.000072     -0.000375      0.000057
     10.76944     12.45166      6.60911         0.000101     -0.000331      0.000351
      9.75852      8.70909      5.57838        -0.000586     -0.000347     -0.000077
     10.71344      6.19582      6.94413        -0.000248     -0.000166     -0.000136
     11.57380      6.88789      4.05792        -0.000170     -0.000168     -0.000258
      8.74877      5.97402      4.59761         0.000036     -0.000403      0.000017
      7.43224      2.04953      3.08972        -0.000051     -0.000089     -0.000654
     13.04538     10.20026      4.59291        -0.000088      0.000536     -0.000093
     13.85142     10.82500      1.57734         0.000464     -0.000067      0.000286
     10.90918      9.83929      2.27221         0.000254      0.000393      0.000167
      9.58315      6.50292      1.02531        -0.000031      0.000458     -0.000495
     10.97937      3.36723      2.58510        -0.000413     -0.000573     -0.000386
     16.71275      7.61630      9.56244         0.000073      0.000009      0.000013
     13.21015      6.48727     10.26020        -0.000006      0.000257      0.000134
     11.98294      3.14344      8.73301        -0.000263     -0.000035      0.000084
     12.84248      7.71160      0.12329         0.000110      0.000128      0.000059
     15.43807     10.57034      7.70002         0.000066     -0.000119     -0.000134
      7.32669     11.56257      7.13088         0.000091      0.000018     -0.000029
     14.19303      7.24234      6.20676         0.000338      0.000062     -0.000142
     15.48024      4.15045      8.68683         0.000040      0.000111     -0.000007
      5.29990      4.65281      4.82003        -0.000196     -0.000211     -0.000070
     13.30045      3.78423      5.49050         0.000120     -0.000220     -0.000058
     16.79449     10.83069      4.30862         0.000277     -0.000006     -0.000173
      6.32813      8.37419      5.84287        -0.000130     -0.000248      0.000053
      7.31887      8.79444      2.95010        -0.000056     -0.000417     -0.000066
     15.77349      8.15960      3.43062        -0.000209      0.000034      0.000100
     10.22705      4.38573      0.63997        -0.000147     -0.000397      0.000221
     12.42047      4.76648      3.67633         0.000158      0.000546      0.000949
      9.02674     12.73114      8.18807         0.000192     -0.000118      0.000105
      2.68463      4.17081      0.24665        -0.000246     -0.000093      0.000049
     11.38650      4.02371      6.65242        -0.000213     -0.000112     -0.000073
      6.60973      6.14831      5.90333        -0.000131      0.000106     -0.000082
     13.78631     10.48606      9.31219         0.000097      0.000181      0.000138
     13.82806      6.62279      8.21936        -0.000350     -0.000054     -0.000288
     16.10830      7.52173      7.38984         0.000004      0.000165     -0.000026
     15.30148      5.14071      6.72335        -0.000054     -0.000043     -0.000001
      4.77774      5.93335      3.05489        -0.000039      0.000253     -0.000116
 -----------------------------------------------------------------------------------
    total drift:                               -0.002070     -0.007479     -0.001260
```

Strain 5 reversed is ε₅ = −1.5%.

```
point 1
DAV:  33    -0.435530529823E+03   -0.22127E-05   -0.63038E-06  6330   0.304E-02
   1 F= -.43553053E+03 E0= -.43553053E+03  d E =-.227753E-59  mag=    -0.0000
  in kB      -3.64856    -1.68990    -2.37000     1.13877    -0.56963     5.61831
  largest force 346.5 meV/Å
point 2
DAV:  19    -0.435556615242E+03   -0.22734E-05   -0.21547E-06  5100   0.282E-02
   1 F= -.43555662E+03 E0= -.43555662E+03  d E =-.639574E-60  mag=     0.0000
  in kB      -2.64145    -2.39823    -2.54106    -0.13300    -0.09254     0.77163
  largest force 47.2 meV/Å
point 3
DAV:   9    -0.435557088840E+03   -0.41439E-06   -0.80595E-06  8055   0.198E-02
   1 F= -.43555709E+03 E0= -.43555709E+03  d E =-.963480E-60  mag=     0.0000
  in kB      -2.82275    -2.37738    -2.67465    -0.08054    -0.11551     1.08375
  largest force 10.7 meV/Å
point 4
DAV:   8    -0.435557060462E+03   -0.23648E-05   -0.19499E-05 11580   0.226E-02
   1 F= -.43555706E+03 E0= -.43555706E+03  d E =-.268568E-59  mag=     0.0000
  in kB      -2.85783    -2.38456    -2.67635    -0.09540    -0.12966     1.11264
  largest force 6.2 meV/Å
point 5
DAV:  14    -0.435557109899E+03   -0.95846E-07   -0.89588E-07  4800   0.944E-03
   1 F= -.43555711E+03 E0= -.43555711E+03  d E =-.696374E-58  mag=     0.0000
  in kB      -2.79914    -2.36411    -2.64842    -0.07771    -0.12581     1.09914
  largest force 5.2 meV/Å
point 6
DAV:  14    -0.435557096882E+03   -0.86635E-07   -0.39751E-07  4800   0.702E-03
   1 F= -.43555710E+03 E0= -.43555710E+03  d E =-.185455E-55  mag=     0.0000
  in kB      -2.82998    -2.39187    -2.66637    -0.08707    -0.12449     1.09510
  largest force 5.6 meV/Å
point 7
DAV:  14    -0.435557104093E+03   -0.14617E-07   -0.25551E-07  4785   0.637E-03
   1 F= -.43555710E+03 E0= -.43555710E+03  d E =-.111261E-51  mag=     0.0000
  in kB      -2.82553    -2.38599    -2.66124    -0.08340    -0.12479     1.10405
  largest force 3.1 meV/Å
point 8
DAV:  14    -0.435557113558E+03   -0.35470E-07   -0.31362E-07  4755   0.657E-03
   1 F= -.43555711E+03 E0= -.43555711E+03  d E =-.245700E-48  mag=     0.0000
  in kB      -2.81519    -2.37810    -2.66614    -0.08437    -0.12738     1.10518
  largest force 3.8 meV/Å
point 9
DAV:  14    -0.435557113092E+03    0.44020E-08   -0.22324E-07  4800   0.574E-03
   1 F= -.43555711E+03 E0= -.43555711E+03  d E =-.550350E-47  mag=     0.0000
  in kB      -2.82360    -2.38225    -2.66921    -0.07984    -0.12239     1.10811
  largest force 2.9 meV/Å
point 10
DAV:  14    -0.435557113014E+03    0.10332E-07   -0.32143E-08  4755   0.206E-03
   1 F= -.43555711E+03 E0= -.43555711E+03  d E =-.114375E-46  mag=     0.0000
  in kB      -2.82260    -2.38036    -2.66720    -0.08023    -0.12257     1.10787
  largest force 2.2 meV/Å
```

The last point's cell, positions and forces are:

```
  volume of cell :     1259.70
      direct lattice vectors                 reciprocal lattice vectors
    11.382540800  0.002903900 -0.080512600     0.087675744 -0.036147981 -0.026483316
     4.401207200 10.698250200 -0.031756900    -0.000243683  0.093481224 -0.031079291
     4.533833700  3.440677600 10.313425000     0.000683698  0.000005653  0.096658557

 POSITION                                       TOTAL-FORCE (eV/Angst)
 -----------------------------------------------------------------------------------
     10.02927      6.96002      5.17625         0.000052     -0.000043     -0.000080
      5.78626      9.12750      3.85388        -0.000024      0.000032     -0.000037
     10.17428      9.61452      9.68633        -0.000108     -0.000029     -0.000044
      7.88951      2.91036      7.26448         0.000033     -0.000020     -0.000074
     16.91925     11.78186      8.31654        -0.000129     -0.000208     -0.000058
      3.33560      2.25519      0.91938        -0.000019     -0.000020      0.000074
     12.38460     10.89213      2.69017         0.000110      0.000176      0.000032
     13.96018      5.48261      2.04661         0.000691      0.000182     -0.000446
      3.77377      2.08975      2.90177        -0.000031     -0.000183      0.000174
      5.09216      1.62661      0.08536        -0.000176      0.000136     -0.000089
      2.05711      0.71495      0.66741         0.000007     -0.000393     -0.000171
      9.64967     11.66762     10.00742         0.000076      0.000036     -0.000259
      6.16707      5.27565      1.26628         0.000391      0.000411      0.000273
     11.77305      9.41441      8.25044         0.000072     -0.000160      0.000028
      8.49272      8.54673      8.84490         0.000045     -0.000232      0.000162
      7.38907      4.97833      7.63900        -0.000039     -0.000084     -0.000444
     12.93516     12.76628      9.09715         0.000084     -0.000051     -0.000050
      9.45631      2.76110      5.77785        -0.000091     -0.000171     -0.000290
     10.64984     12.45603      6.44708        -0.000064     -0.000505     -0.000415
      9.68365      8.70609      5.42745        -0.000577      0.000032      0.000213
     10.63249      6.18867      6.78388        -0.000421     -0.000005      0.000152
     11.47015      6.87353      3.88508        -0.000276      0.000143      0.000254
      8.64279      5.97741      4.46032        -0.000308     -0.000531     -0.000197
      7.39313      2.04005      2.94618        -0.000149      0.000198      0.000055
     13.00065     10.19902      4.40206        -0.000141     -0.000017      0.000088
     13.82453     10.82186      1.38809        -0.000045      0.000158     -0.000068
     10.88696      9.81547      2.07181        -0.000288     -0.000292     -0.000080
      9.59789      6.49250      0.86345         0.000648      0.000832      0.000315
     10.92634      3.34403      2.40908         0.001043      0.001093      0.000280
     16.55981      7.61647      9.31610         0.000420      0.000363     -0.000507
     13.04931      6.47755      9.99565         0.000183      0.000698      0.000190
     11.86962      3.14311      8.56635        -0.000177     -0.000187     -0.000220
     12.87540      7.70355     -0.05582         0.000497     -0.000162     -0.000146
     15.30753     10.57411      7.45851        -0.000014     -0.000364     -0.000025
      7.19886     11.56052      7.04941        -0.000062     -0.000153     -0.000504
     14.09669      7.25126      5.95713        -0.000342      0.000121     -0.000080
     15.37256      4.16278      8.44917         0.000200     -0.000088      0.000195
      5.20549      4.65684      4.75942        -0.000316     -0.000552     -0.000068
     13.20615      3.76728      5.31110         0.000014      0.000788      0.000233
     16.71019     10.84425      4.04012         0.000150     -0.000114     -0.000051
      6.23757      8.39304      5.76497        -0.000023     -0.000134      0.000017
      7.24165      8.80927      2.86928        -0.000240     -0.000368     -0.000049
     15.70011      8.16088      3.17536        -0.000195     -0.000119      0.000071
     10.21782      4.37211      0.45523         0.000866      0.001240      0.001614
     12.34509      4.76530      3.49719        -0.000808     -0.000685      0.000760
      8.92832     12.74955      8.04200         0.000093      0.000008     -0.000105
      2.68446      4.17350      0.23070         0.000086     -0.000105     -0.000255
     11.29651      4.01454      6.47898         0.000101     -0.000380     -0.000167
      6.51915      6.17433      5.79901         0.000075     -0.000252      0.000061
     13.67087     10.49725      9.07679        -0.000138     -0.000077      0.000060
     13.70123      6.61701      7.96203         0.000116      0.000287      0.000232
     16.01201      7.51656      7.13133        -0.000170     -0.000022     -0.000040
     15.18647      5.13745      6.47816        -0.000582     -0.000227     -0.000051
      4.74702      5.94088      2.97700        -0.000100     -0.000003     -0.000460
 -----------------------------------------------------------------------------------
    total drift:                                0.006587      0.001367      0.006846
```

Strain 6 is ε₆ = 1.5%.

```
point 1
DAV:  34    -0.435538490754E+03   -0.12730E-05   -0.58278E-06  6585   0.177E-02
   1 F= -.43553849E+03 E0= -.43553849E+03  d E =-.610382E-66  mag=     0.0000
  in kB      -4.53400    -0.94193    -2.04244    -4.40690    -0.87911    -1.11840
  largest force 280.0 meV/Å
point 2
DAV:  13    -0.435557755096E+03   -0.20182E-05   -0.70008E-06  7200   0.192E-02
   1 F= -.43555776E+03 E0= -.43555776E+03  d E =-.129625E-58  mag=     0.0000
  in kB      -2.78574    -2.25842    -2.50958    -0.81392    -0.12521     0.14321
  largest force 38.2 meV/Å
point 3
DAV:   8    -0.435558151328E+03    0.11179E-05   -0.15022E-05 11010   0.281E-02
   1 F= -.43555815E+03 E0= -.43555815E+03  d E =-.784875E-56  mag=     0.0000
  in kB      -2.97338    -2.34214    -2.49418    -1.07438    -0.19797     0.07519
  largest force 8.5 meV/Å
point 4
DAV:   9    -0.435558151555E+03   -0.60136E-07   -0.40654E-06  6135   0.164E-02
   1 F= -.43555815E+03 E0= -.43555815E+03  d E =-.571215E-52  mag=     0.0000
  in kB      -2.98111    -2.34848    -2.51668    -1.08490    -0.19956     0.06054
  largest force 6.9 meV/Å
point 5
DAV:  14    -0.435558188314E+03   -0.85129E-07   -0.43012E-07  4800   0.832E-03
   1 F= -.43555819E+03 E0= -.43555819E+03  d E =-.376183E-48  mag=     0.0000
  in kB      -2.95560    -2.32809    -2.50406    -1.07174    -0.18788     0.06199
  largest force 4.3 meV/Å
point 6
DAV:  14    -0.435558187876E+03    0.10499E-07   -0.39777E-07  4800   0.939E-03
   1 F= -.43555819E+03 E0= -.43555819E+03  d E =-.698267E-48  mag=     0.0000
  in kB      -2.92944    -2.32280    -2.48946    -1.05768    -0.18477     0.07508
  largest force 3.9 meV/Å
point 7
DAV:  14    -0.435558194734E+03   -0.54148E-07   -0.29523E-07  4800   0.651E-03
   1 F= -.43555819E+03 E0= -.43555819E+03  d E =-.970180E-48  mag=     0.0000
  in kB      -2.94645    -2.33700    -2.49258    -1.06527    -0.19119     0.06511
  largest force 3.1 meV/Å
point 8
DAV:  14    -0.435558196824E+03   -0.29366E-07   -0.16363E-07  4785   0.450E-03
   1 F= -.43555820E+03 E0= -.43555820E+03  d E =-.971422E-48  mag=     0.0000
  in kB      -2.94209    -2.32930    -2.49218    -1.06259    -0.18903     0.06592
  largest force 0.9 meV/Å
point 9
DAV:  14    -0.435558196976E+03   -0.19791E-08   -0.30583E-08  4740   0.208E-03
   1 F= -.43555820E+03 E0= -.43555820E+03  d E =-.108468E-47  mag=     0.0000
  in kB      -2.94830    -2.33506    -2.49827    -1.06287    -0.18926     0.06595
  largest force 0.7 meV/Å
```

The last point's cell, positions and forces are:

```
  volume of cell :     1259.70
      direct lattice vectors                 reciprocal lattice vectors
    11.382599000  0.088273200  0.004856700     0.088150437 -0.036809109 -0.027140884
     4.481453500 10.731259300  0.001252200    -0.000711738  0.093486562 -0.031077463
     4.637248900  3.475263400 10.348010800    -0.000041286  0.000005963  0.096653429

 POSITION                                       TOTAL-FORCE (eV/Angst)
 -----------------------------------------------------------------------------------
     10.11708      7.04311      5.25878        -0.000081     -0.000002     -0.000039
      5.87710      9.16611      3.89448        -0.000164     -0.000093     -0.000015
     10.32349      9.69153      9.75613        -0.000050     -0.000014     -0.000005
      7.96765      2.96418      7.32002        -0.000105     -0.000061     -0.000007
     17.07014     11.90001      8.43549         0.000000      0.000025     -0.000030
      3.34906      2.28153      0.93804        -0.000154     -0.000122     -0.000081
     12.47506     10.99112      2.79790        -0.000174      0.000022     -0.000112
     14.03762      5.60246      2.14703         0.000309      0.000145     -0.000134
      3.78987      2.11504      2.92053         0.000149      0.000238     -0.000018
      5.09879      1.63643      0.10359        -0.000076      0.000205     -0.000035
      2.05499      0.75342      0.69000         0.000320     -0.000033      0.000043
      9.79129     11.74260     10.07541         0.000194      0.000139      0.000048
      6.22349      5.31996      1.29691         0.000117      0.000031      0.000119
     11.92870      9.50113      8.32361        -0.000071     -0.000005     -0.000040
      8.64844      8.61695      8.91032         0.000088      0.000095     -0.000015
      7.46796      5.03298      7.69083         0.000011     -0.000086      0.000027
     13.08176     12.85629      9.18973         0.000061      0.000066     -0.000088
      9.54073      2.82322      5.83836        -0.000013      0.000029     -0.000176
     10.81452     12.54018      6.52605         0.000145     -0.000002      0.000010
      9.75613      8.78641      5.51143         0.000178     -0.000161      0.000106
     10.71546      6.26879      6.86521        -0.000273     -0.000170     -0.000061
     11.56509      6.97235      3.97739        -0.000157     -0.000671     -0.000129
      8.74549      6.04810      4.52776         0.000088      0.000063      0.000085
      7.41274      2.10969      3.01729         0.000432      0.000174      0.000107
     13.08899     10.29823      4.51060        -0.000186     -0.000106     -0.000028
     13.91279     10.91080      1.49336         0.000151     -0.000203      0.000122
     10.97126      9.92056      2.18441         0.000126      0.000172     -0.000089
      9.64548      6.57130      0.94247        -0.000206     -0.000114     -0.000206
     11.00580      3.43801      2.49974        -0.000153     -0.000533     -0.000083
     16.70567      7.73654      9.43218        -0.000298     -0.000085      0.000232
     13.20050      6.58433     10.13874         0.000050     -0.000061      0.000042
     11.94584      3.22999      8.64211        -0.000114      0.000045     -0.000069
     12.91816      7.79455      0.03216         0.000012     -0.000106      0.000127
     15.46110     10.68844      7.57965         0.000029      0.000110     -0.000088
      7.35554     11.59682      7.08637         0.000125     -0.000049     -0.000043
     14.19080      7.36361      6.08651        -0.000033      0.000212     -0.000052
     15.45686      4.26870      8.56045         0.000183     -0.000056      0.000166
      5.29974      4.69357      4.78381         0.000068     -0.000007      0.000047
     13.29518      3.87975      5.40978        -0.000004      0.000477     -0.000207
     16.80530     10.97007      4.16649         0.000156      0.000103      0.000002
      6.32882      8.43121      5.79652        -0.000026     -0.000077      0.000133
      7.32707      8.84647      2.90109         0.000049     -0.000056      0.000064
     15.78430      8.28959      3.30218         0.000110      0.000150      0.000098
     10.26903      4.45004      0.54732        -0.000523     -0.000293     -0.000113
     12.42595      4.85871      3.58970        -0.000075      0.000395     -0.000115
      9.05820     12.79427      8.09682         0.000235      0.000038      0.000057
      2.72294      4.20734      0.24462        -0.000233     -0.000124     -0.000016
     11.36165      4.08607      6.54692         0.000016     -0.000089      0.000219
      6.60863      6.20891      5.83776        -0.000088      0.000080     -0.000069
     13.80760     10.58077      9.18735        -0.000169      0.000250      0.000071
     13.82645      6.73001      8.09804        -0.000291     -0.000080      0.000266
     16.10864      7.64202      7.25774        -0.000008      0.000003     -0.000262
     15.29381      5.25690      6.59441         0.000333      0.000247      0.000285
      4.80932      5.98366      3.01441        -0.000011     -0.000050     -0.000055
 -----------------------------------------------------------------------------------
    total drift:                               -0.001964     -0.004165      0.000445
```

Strain 6 reversed is ε₆ = −1.5%.

```
point 1
DAV:  34    -0.435537899358E+03   -0.13080E-05   -0.32765E-06  6060   0.298E-02
   1 F= -.43553790E+03 E0= -.43553790E+03  d E =-.622228E-66  mag=     0.0000
  in kB      -0.49991    -4.03416    -3.10954     4.45711     0.93265     1.14516
  largest force 293.2 meV/Å
point 2
DAV:  20    -0.435557659252E+03   -0.20089E-05   -0.94836E-06  6090   0.211E-02
   1 F= -.43555766E+03 E0= -.43555766E+03  d E =-.213480E-58  mag=    -0.0000
  in kB      -2.16771    -2.64721    -2.67613     0.88409     0.20034    -0.09726
  largest force 35.6 meV/Å
point 3
DAV:   9    -0.435557976064E+03   -0.23455E-06   -0.14404E-05 10410   0.183E-02
   1 F= -.43555798E+03 E0= -.43555798E+03  d E =-.367695E-56  mag=     0.0000
  in kB      -2.18631    -2.77168    -2.71239     1.03854     0.18643    -0.07983
  largest force 12.6 meV/Å
point 4
DAV:   9    -0.435558038701E+03    0.10099E-05   -0.72838E-06  7410   0.171E-02
   1 F= -.43555804E+03 E0= -.43555804E+03  d E =-.557685E-55  mag=    -0.0000
  in kB      -2.17746    -2.78195    -2.69531     1.04304     0.19246    -0.07040
  largest force 7.3 meV/Å
point 5
DAV:  14    -0.435558062295E+03   -0.29599E-07   -0.90058E-07  4770   0.112E-02
   1 F= -.43555806E+03 E0= -.43555806E+03  d E =-.420541E-52  mag=    -0.0000
  in kB      -2.14666    -2.73490    -2.68160     1.04139     0.18991    -0.06066
  largest force 4.8 meV/Å
point 6
DAV:  14    -0.435558063072E+03   -0.93205E-08   -0.69301E-07  4800   0.982E-03
   1 F= -.43555806E+03 E0= -.43555806E+03  d E =-.187412E-50  mag=    -0.0000
  in kB      -2.17952    -2.75990    -2.70347     1.03873     0.19165    -0.07155
  largest force 4.5 meV/Å
point 7
DAV:  14    -0.435558061000E+03   -0.37719E-07   -0.45539E-07  4800   0.752E-03
   1 F= -.43555806E+03 E0= -.43555806E+03  d E =-.136486E-50  mag=    -0.0000
  in kB      -2.17945    -2.76501    -2.69907     1.03088     0.18991    -0.06818
  largest force 5.3 meV/Å
point 8
DAV:  14    -0.435558064776E+03    0.34277E-07   -0.47715E-07  4800   0.793E-03
   1 F= -.43555806E+03 E0= -.43555806E+03  d E =-.325157E-50  mag=    -0.0000
  in kB      -2.16316    -2.75333    -2.69594     1.03895     0.18907    -0.06727
  largest force 4.4 meV/Å
point 9
DAV:  14    -0.435558066563E+03   -0.12285E-06   -0.32730E-07  4800   0.690E-03
   1 F= -.43555807E+03 E0= -.43555807E+03  d E =-.166599E-50  mag=    -0.0000
  in kB      -2.17637    -2.75672    -2.69800     1.03421     0.18963    -0.06539
  largest force 2.9 meV/Å
point 10
DAV:  14    -0.435558066764E+03   -0.18190E-08   -0.49805E-08  4695   0.229E-03
   1 F= -.43555807E+03 E0= -.43555807E+03  d E =-.169455E-50  mag=    -0.0000
  in kB      -2.17711    -2.75728    -2.69927     1.03422     0.19004    -0.06489
  largest force 1.1 meV/Å
```

The last point's cell, positions and forces are:

```
  volume of cell :     1259.70
      direct lattice vectors                 reciprocal lattice vectors
    11.382555400 -0.082465400  0.004856700     0.087608187 -0.035490919 -0.027140884
     4.320979700 10.665241100  0.001252200     0.000690559  0.093486403 -0.031077463
     4.585638700  3.406091800 10.348010800    -0.000041201  0.000005345  0.096653429

 POSITION                                       TOTAL-FORCE (eV/Angst)
 -----------------------------------------------------------------------------------
     10.03300      6.88141      5.24991        -0.000010      0.000205      0.000009
      5.77660      9.07488      3.90138         0.000036      0.000049     -0.000077
     10.16543      9.53636      9.74409        -0.000019      0.000067     -0.000026
      7.92264      2.84526      7.32866         0.000211      0.000022     -0.000037
     16.89018     11.66485      8.44249        -0.000051     -0.000001     -0.000014
      3.31189      2.22783      0.93144         0.000317     -0.000019      0.000187
     12.32612     10.80219      2.77836        -0.000044      0.000024      0.000294
     13.94401      5.38591      2.12056        -0.000193     -0.000174      0.000146
      3.75885      2.08961      2.91273        -0.000060     -0.000040      0.000001
      5.06989      1.59187      0.10772        -0.000058     -0.000022      0.000049
      2.03712      0.68069      0.69872         0.000224     -0.000390      0.000071
      9.62472     11.58413     10.07803         0.000111      0.000006      0.000052
      6.10898      5.22197      1.28236         0.000105      0.000070     -0.000057
     11.77524      9.32936      8.32271        -0.000080      0.000168      0.000055
      8.48910      8.48303      8.87707         0.000007     -0.000078      0.000163
      7.40246      4.91068      7.69646         0.000067      0.000009     -0.000079
     12.89195     12.66894      9.19380         0.000120     -0.000209     -0.000208
      9.49511      2.68770      5.85168        -0.000230     -0.000163     -0.000366
     10.60536     12.36626      6.52977        -0.000195     -0.000067      0.000257
      9.68474      8.62775      5.49635        -0.000092      0.000115     -0.000172
     10.63112      6.11479      6.86342        -0.000198      0.000104      0.000045
     11.47961      6.79032      3.96681        -0.000237      0.000719     -0.000084
      8.64716      5.90208      4.53027        -0.000073      0.000120     -0.000144
      7.40723      1.97914      3.01605        -0.000771      0.000054      0.000141
     12.95861     10.10398      4.48244        -0.000201     -0.000056      0.000109
     13.76000     10.73847      1.46862         0.000380      0.000384      0.000111
     10.82459      9.73083      2.16065         0.000305     -0.000270     -0.000637
      9.53787      6.42848      0.94808         0.000119      0.000073     -0.000211
     10.89877      3.27718      2.49420         0.000757     -0.000133      0.000090
     16.56711      7.49895      9.44633        -0.000125     -0.000377     -0.000088
     13.05852      6.38414     10.11646        -0.000163     -0.000164      0.000103
     11.90702      3.05660      8.65676        -0.000313      0.000053     -0.000030
     12.80197      7.62125      0.03445        -0.000088     -0.000045     -0.000104
     15.28428     10.45641      7.57936         0.000025      0.000114     -0.000188
      7.16965     11.52553      7.09236         0.000017      0.000212      0.000015
     14.09976      7.12949      6.07607        -0.000121      0.000197      0.000010
     15.39764      4.04381      8.57561         0.000032      0.000201      0.000063
      5.20582      4.61486      4.79705        -0.000057     -0.000099      0.000060
     13.21168      3.67149      5.39190        -0.000180      0.000469      0.000380
     16.69913     10.70373      4.18174         0.000170     -0.000045      0.000215
      6.23665      8.33521      5.81129         0.000289     -0.000151      0.000199
      7.23425      8.75622      2.91852        -0.000074     -0.000136     -0.000045
     15.68990      8.03000      3.30306         0.000093      0.000037      0.000111
     10.17510      4.31149      0.54686        -0.000223     -0.000872     -0.000552
     12.33987      4.67447      3.58453         0.000123     -0.000599     -0.000405
      8.89589     12.68570      8.13156        -0.000160     -0.000081     -0.000074
      2.64571      4.13614      0.23291         0.000164     -0.000026     -0.000075
     11.32183      3.95133      6.58341         0.000051      0.000058      0.000363
      6.52092      6.11347      5.86481         0.000113      0.000165     -0.000010
     13.64998     10.40389      9.20324         0.000235      0.000072     -0.000033
     13.70298      6.51067      8.08252         0.000094      0.000060      0.000327
     16.01126      7.39462      7.26400         0.000100      0.000140      0.000136
     15.19120      5.02000      6.60744        -0.000258      0.000010      0.000043
      4.71475      5.88914      3.01895         0.000009      0.000239     -0.000087
 -----------------------------------------------------------------------------------
    total drift:                                0.001261     -0.003999      0.000498
```

### From the stresses to their changes

With a finite basis, VASP's normal stresses carry an offset, which its energies don't, and which falls as one over the volume. It can be read from any strain that changes the volume, provided that both its cells settled and stayed in the same state. Between the two signs, Simpson's rule gives the work per volume as (σ₊ + 4σ₀ + σ₋)·ε/3, and the excess of that over the rise in energy per volume, divided by the change in relative volume, is the offset.

| strain | work (MPa) | rise in energy (MPa) | change in relative volume | offset (GPa) |
| --- | --- | --- | --- | --- |
| 1 | 5.13 | -0.09 | 0.020 | 0.261 |
| 2 | 5.13 | -0.11 | 0.020 | 0.262 |
| 3 | 5.17 | 0.05 | 0.020 | 0.256 |

Their median, 0.261 GPa, times the unstrained volume over the cell's own, is taken off every normal stress from here on. The values span 0.006 GPa. That leaves the unstrained cell with a stress of 0.001 0.001 0.002 0.001 0.000 0.000 GPa.

Strain 1. Less the offset, the relaxed stress is 0.290 0.083 0.097 0.002 -0.017 0.024 GPa, and the opposite strain's -0.318 -0.092 -0.105 -0.001 0.017 -0.028. Half their difference is 0.304 0.088 0.101 0.001 -0.017 0.026 GPa. From the first points, with the atoms clamped, it is 0.859 0.294 0.395 0.079 -0.080 0.134 GPa. The atoms relaxed away from where the strain put them. Taking half the difference between the two signs, the root mean square and the largest shift of each element are, in mÅ: B 10.6 and 14.0; Al 4.1 and 4.9; P 6.4 and 7.4; Cl 14.1 and 30.1; Co 19.3 and 26.9; Cu 18.2 and 29.5.

Strain 2. Less the offset, the relaxed stress is 0.083 0.210 0.105 -0.024 0.012 -0.013 GPa, and the opposite strain's -0.093 -0.238 -0.112 0.026 -0.014 0.016. Half their difference is 0.088 0.224 0.109 -0.025 0.013 -0.015 GPa. From the first points, with the atoms clamped, it is 0.297 1.049 0.269 0.065 0.057 -0.104 GPa. The atoms relaxed away from where the strain put them. Taking half the difference between the two signs, the root mean square and the largest shift of each element are, in mÅ: B 21.7 and 24.5; Al 9.8 and 12.7; P 5.6 and 6.3; Cl 17.4 and 40.7; Co 8.5 and 8.6; Cu 16.0 and 27.5.

Strain 3. Less the offset, the relaxed stress is 0.092 0.103 0.215 -0.013 -0.004 -0.007 GPa, and the opposite strain's -0.109 -0.116 -0.239 0.018 0.008 0.007. Half their difference is 0.101 0.110 0.227 -0.015 -0.006 -0.007 GPa. From the first points, with the atoms clamped, it is 0.397 0.269 1.046 -0.148 0.006 -0.036 GPa. The atoms relaxed away from where the strain put them. Taking half the difference between the two signs, the root mean square and the largest shift of each element are, in mÅ: B 15.7 and 19.7; Al 8.4 and 11.5; P 8.6 and 10.9; Cl 19.3 and 33.6; Co 10.7 and 11.7; Cu 25.3 and 39.7.

Strain 4. Less the offset, the relaxed stress is -0.001 -0.044 -0.024 0.134 -0.012 0.021 GPa, and the opposite strain's -0.005 0.032 0.022 -0.132 0.014 -0.017. Half their difference is 0.002 -0.038 -0.023 0.133 -0.013 0.019 GPa. From the first points, with the atoms clamped, it is 0.119 0.097 -0.222 0.388 -0.057 0.091 GPa. The atoms relaxed away from where the strain put them. Taking half the difference between the two signs, the root mean square and the largest shift of each element are, in mÅ: B 10.0 and 10.8; Al 7.4 and 7.6; P 7.1 and 7.2; Cl 13.7 and 27.6; Co 6.8 and 7.5; Cu 13.0 and 18.7.

Strain 5. Less the offset, the relaxed stress is -0.031 0.015 -0.013 -0.013 0.111 -0.006 GPa, and the opposite strain's 0.021 -0.023 0.006 0.012 -0.111 0.008. Half their difference is -0.026 0.019 -0.009 -0.012 0.111 -0.007 GPa. From the first points, with the atoms clamped, it is -0.122 0.084 0.007 -0.057 0.565 0.113 GPa. The atoms relaxed away from where the strain put them. Taking half the difference between the two signs, the root mean square and the largest shift of each element are, in mÅ: B 10.4 and 12.9; Al 9.3 and 14.2; P 12.2 and 15.1; Cl 18.4 and 34.5; Co 14.5 and 17.1; Cu 14.9 and 25.7.

Strain 6. Less the offset, the relaxed stress is 0.034 -0.027 -0.011 0.019 -0.007 0.106 GPa, and the opposite strain's -0.043 0.015 0.009 -0.019 0.006 -0.103. Half their difference is 0.039 -0.021 -0.010 0.019 -0.007 0.105 GPa. From the first points, with the atoms clamped, it is 0.202 -0.155 -0.053 0.091 0.113 0.443 GPa. The atoms relaxed away from where the strain put them. Taking half the difference between the two signs, the root mean square and the largest shift of each element are, in mÅ: B 15.8 and 18.6; Al 8.5 and 10.5; P 9.1 and 12.3; Cl 17.0 and 31.2; Co 12.5 and 15.9; Cu 18.0 and 27.4.

### Checks

The energies give a second estimate of each strain's stiffness, ε·Cε/|ε|², which owes nothing to the stresses. It can be much noisier, since the number of plane waves changes in steps with the cell, and so is only a check against gross errors. The sag is the work done on a cell, by the trapezoid rule, less its rise in energy, as a mean over the two signs. It is near zero if the response is linear, and large if the atoms or electrons fell into another state.

| strain | stiffness from the stresses (GPa) | from the energies (GPa) | mean sag (meV/atom) | largest shift of an atom (mÅ) | largest stress that the fit misses (GPa) |
| --- | --- | --- | --- | --- | --- |
| 1 | 30.4 | 30.9 | -0.004 | 35.1 | 0.000 |
| 2 | 22.4 | 21.6 | 0.006 | 41.9 | 0.000 |
| 3 | 22.7 | 23.7 | -0.007 | 40.6 | 0.000 |
| 4 | 8.9 | 9.2 | -0.004 | 27.8 | 0.000 |
| 5 | 7.4 | 7.8 | -0.006 | 35.3 | 0.000 |
| 6 | 7.0 | 6.7 | 0.005 | 31.3 | 0.000 |

To test the k-mesh, strain 1's relaxed cells were calculated again on a 3×3×3 mesh, without relaxing further. Less the offset, the stress came out, in GPa, as:

```
strain 1          0.2905 0.0837 0.0978 0.0022 -0.0177 0.0239
strain 1 reversed -0.3198 -0.0935 -0.1060 -0.0007 0.0168 -0.0280
```

Divided by the strain's smallest component, 1%, the change in half their difference moves a constant by at most 0.11 GPa.

To test the strain's size, strain 6 was repeated at half of it.

For ε₆ = 0.75%, the points were:

```
point 1
DAV:  33    -0.435557794577E+03   -0.20988E-05   -0.88623E-06  6945   0.344E-02
   1 F= -.43555779E+03 E0= -.43555779E+03  d E =-.163881E-74  mag=    -0.0000
  in kB      -3.57635    -1.78613    -2.33091    -2.21050    -0.45080    -0.56054
  largest force 141.5 meV/Å
point 2
DAV:  10    -0.435562611144E+03   -0.10110E-05   -0.46004E-06  7110   0.159E-02
   1 F= -.43556261E+03 E0= -.43556261E+03  d E =-.409771E-65  mag=     0.0000
  in kB      -2.72542    -2.45572    -2.58209    -0.40954    -0.06958     0.06005
  largest force 16.8 meV/Å
point 3
DAV:   8    -0.435562696195E+03    0.16450E-05   -0.11330E-05  9855   0.194E-02
   1 F= -.43556270E+03 E0= -.43556270E+03  d E =-.274779E-62  mag=     0.0000
  in kB      -2.80337    -2.48605    -2.57778    -0.53575    -0.10635     0.03391
  largest force 4.3 meV/Å
point 4
DAV:   8    -0.435562696776E+03   -0.24979E-05   -0.79308E-06  8160   0.234E-02
   1 F= -.43556270E+03 E0= -.43556270E+03  d E =-.173497E-60  mag=     0.0000
  in kB      -2.79970    -2.47732    -2.56878    -0.54667    -0.10714     0.03181
  largest force 5.5 meV/Å
point 5
DAV:  14    -0.435562707325E+03   -0.18105E-06   -0.56344E-07  4770   0.970E-03
   1 F= -.43556271E+03 E0= -.43556271E+03  d E =-.404441E-58  mag=     0.0000
  in kB      -2.79448    -2.47692    -2.57282    -0.53652    -0.10195     0.01995
  largest force 4.4 meV/Å
point 6
DAV:  14    -0.435562711477E+03    0.69922E-08   -0.37826E-07  4800   0.773E-03
   1 F= -.43556271E+03 E0= -.43556271E+03  d E =-.155145E-56  mag=     0.0000
  in kB      -2.78429    -2.47101    -2.56958    -0.53047    -0.09680     0.03027
  largest force 3.1 meV/Å
point 7
DAV:  14    -0.435562714518E+03   -0.63614E-07   -0.33530E-07  4800   0.635E-03
   1 F= -.43556271E+03 E0= -.43556271E+03  d E =-.261873E-55  mag=     0.0000
  in kB      -2.78038    -2.46875    -2.55384    -0.53612    -0.10363     0.03004
  largest force 3.3 meV/Å
point 8
DAV:  14    -0.435562712371E+03   -0.16771E-07   -0.26453E-07  4755   0.657E-03
   1 F= -.43556271E+03 E0= -.43556271E+03  d E =-.102793E-54  mag=     0.0000
  in kB      -2.79973    -2.48540    -2.57885    -0.53886    -0.10292     0.02277
  largest force 3.3 meV/Å
point 9
DAV:  14    -0.435562716176E+03   -0.36460E-07   -0.23707E-07  4755   0.647E-03
   1 F= -.43556272E+03 E0= -.43556272E+03  d E =-.468783E-54  mag=     0.0000
  in kB      -2.78450    -2.47276    -2.56802    -0.53321    -0.10121     0.02951
  largest force 2.0 meV/Å
point 10
DAV:  14    -0.435562716349E+03   -0.24374E-08   -0.39226E-08  4755   0.246E-03
   1 F= -.43556272E+03 E0= -.43556272E+03  d E =-.126795E-53  mag=     0.0000
  in kB      -2.78519    -2.47382    -2.56982    -0.53314    -0.10108     0.02903
  largest force 1.0 meV/Å
```

For ε₆ = −0.75%, the points were:

```
point 1
DAV:  34    -0.435557531126E+03   -0.12244E-05   -0.30326E-06  6150   0.300E-02
   1 F= -.43555753E+03 E0= -.43555753E+03  d E =-.493492E-77  mag=     0.0000
  in kB      -1.57268    -3.34598    -2.87693     2.22264     0.45469     0.56863
  largest force 144.4 meV/Å
point 2
DAV:  11    -0.435562478417E+03   -0.10112E-05   -0.14879E-06  5580   0.160E-02
   1 F= -.43556248E+03 E0= -.43556248E+03  d E =-.545685E-65  mag=     0.0000
  in kB      -2.41049    -2.64170    -2.63226     0.41115     0.07733    -0.06122
  largest force 19.0 meV/Å
point 3
DAV:   8    -0.435562574521E+03   -0.15153E-05   -0.11854E-05 10125   0.233E-02
   1 F= -.43556257E+03 E0= -.43556257E+03  d E =-.395073E-55  mag=     0.0000
  in kB      -2.40786    -2.70016    -2.67722     0.50764     0.09135    -0.03912
  largest force 5.0 meV/Å
point 4
DAV:   8    -0.435562578909E+03   -0.12715E-05   -0.52830E-06  6870   0.160E-02
   1 F= -.43556258E+03 E0= -.43556258E+03  d E =-.895387E-52  mag=     0.0000
  in kB      -2.40555    -2.70499    -2.67790     0.52143     0.09158    -0.04035
  largest force 4.6 meV/Å
point 5
DAV:  14    -0.435562589744E+03   -0.48443E-07   -0.55534E-07  4800   0.105E-02
   1 F= -.43556259E+03 E0= -.43556259E+03  d E =-.379681E-50  mag=     0.0000
  in kB      -2.39968    -2.68971    -2.66085     0.51503     0.08610    -0.03142
  largest force 4.0 meV/Å
point 6
DAV:  14    -0.435562591579E+03   -0.36111E-07   -0.42739E-07  4860   0.699E-03
   1 F= -.43556259E+03 E0= -.43556259E+03  d E =-.799968E-50  mag=     0.0000
  in kB      -2.39568    -2.68741    -2.66294     0.51375     0.08932    -0.03809
  largest force 3.6 meV/Å
point 7
DAV:  14    -0.435562590746E+03   -0.74877E-07   -0.32166E-07  4800   0.686E-03
   1 F= -.43556259E+03 E0= -.43556259E+03  d E =-.993405E-50  mag=     0.0000
  in kB      -2.40649    -2.69535    -2.66764     0.51288     0.09085    -0.04006
  largest force 3.2 meV/Å
point 8
DAV:  14    -0.435562594586E+03   -0.20416E-07   -0.21435E-07  4785   0.639E-03
   1 F= -.43556259E+03 E0= -.43556259E+03  d E =-.185148E-49  mag=     0.0000
  in kB      -2.40980    -2.70153    -2.68030     0.52055     0.08926    -0.03476
  largest force 1.8 meV/Å
point 9
DAV:  14    -0.435562594551E+03    0.27430E-08   -0.30055E-08  4755   0.225E-03
   1 F= -.43556259E+03 E0= -.43556259E+03  d E =-.223628E-49  mag=     0.0000
  in kB      -2.40343    -2.69521    -2.67377     0.52068     0.08916    -0.03498
  largest force 0.8 meV/Å
```

Less the offset, the relaxed stress is 0.018 -0.013 -0.004 0.010 -0.003 0.053 GPa, and the opposite strain's -0.020 0.009 0.007 -0.009 0.003 -0.052. Half their difference is 0.019 -0.011 -0.005 0.010 -0.003 0.053 GPa. Doubled, that is 0.038 -0.022 -0.010 0.019 -0.006 0.105 GPa, against the whole strain's 0.039 -0.021 -0.010 0.019 -0.007 0.105. The difference has a part of 0.0006 GPa that is common to the three normal stresses, and at most 0.0005 GPa besides. The first is read as noise in the pressure, which any strain would have, and over a normal strain of 1% it is 0.06 GPa in a constant. The second holds noise as well as any curvature, and over the whole strain's smallest component, 1.5%, it is 0.04 GPa.

### The tensor

A least-squares fit of a tensor with the crystal's symmetry to all these stresses has 15 to spare. It leaves at most 0.05 GPa unexplained in a constant, and a standard deviation of 0.03 GPa. With the atoms relaxed it is, in GPa:

```
    30.4      8.8     10.1      0.2     -1.7      2.6
     8.8     22.4     10.9     -2.5      1.3     -1.4
    10.1     10.9     22.7     -1.5     -0.6     -0.7
     0.2     -2.5     -1.5      8.9     -0.8      1.3
    -1.7      1.3     -0.6     -0.8      7.4     -0.4
     2.6     -1.4     -0.7      1.3     -0.4      7.0
```

With the atoms clamped it is:

```
    85.9     29.6     39.6      7.9     -8.1     13.4
    29.6    104.9     26.9      6.5      5.6    -10.3
    39.6     26.9    104.6    -14.8      0.5     -3.6
     7.9      6.5    -14.8     25.9     -3.8      6.0
    -8.1      5.6      0.5     -3.8     37.6      7.5
    13.4    -10.3     -3.6      6.0      7.5     29.5
```

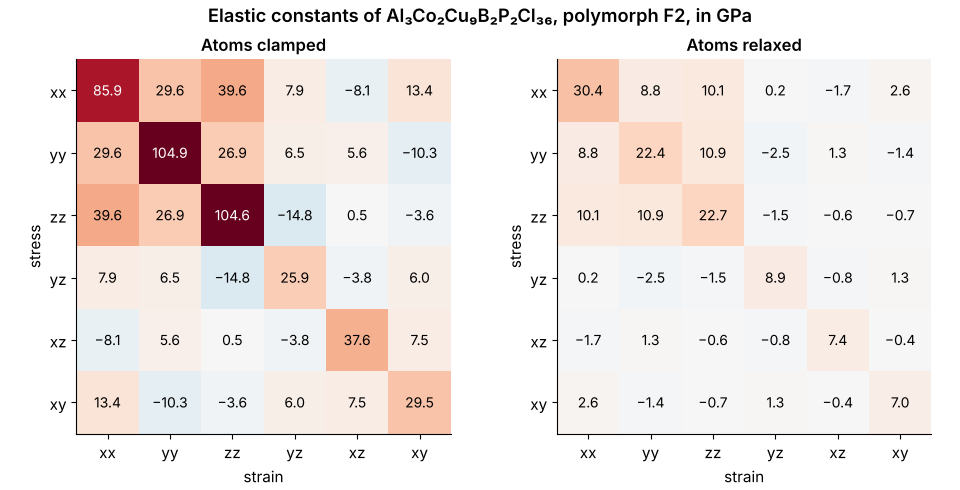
The elastic constants of polymorph F2 in GPa, with the atoms carried along by the strain (left) and after they relax (right). The atoms' own relaxation lowers the six diagonal constants by 65 to 80%.

The error bar of a constant is taken as the root of the summed squares of the fit's scatter, the change with the mesh and the change with the size of the strain, which is √(0.03² + 0.11² + 0.04²) = 0.11 GPa. A constant with an index of 1, 2 or 3 also has the noise in the pressure, which makes √(0.11² + 0.06²) = 0.13 GPa. It covers those alone, as far as the runs here test them. It leaves out the cutoff, the Fourier grids, the limit on forces, the stress left in the unstrained cell, the functional's error and the effect of temperature.

A crystal is mechanically stable if every strain costs energy, which needs all six eigenvalues to be positive in Kelvin's form, where each shear's row and column is multiplied by √2. They are 10.5, 11.6, 14.4, 15.3, 24.6 and 45.7 GPa. It is mechanically stable, since the tensor's least eigenvalue is 10.5 GPa, for a strain in the proportions ε₁ = −0.28, ε₂ = 1, ε₃ = −0.67, ε₄ = −0.06, ε₅ = −0.89, ε₆ = 0.8. This tests uniform strains only. The atoms relax within each strained cell's own size and symmetry, so an unstable vibration need not show.

### A polycrystal's moduli

The compliance is the tensor's inverse. In 1/TPa it is:

```
   43.11   -12.30   -13.70    -3.05     9.60   -18.58
  -12.30    64.34   -24.70    11.04   -14.17    12.35
  -13.70   -24.70    62.58     3.97     7.18     5.80
   -3.05    11.04     3.97   119.82    10.20   -17.43
    9.60   -14.17     7.18    10.20   142.02     1.51
  -18.58    12.35     5.80   -17.43     1.51   156.27
```

Voigt's bound gives every grain the same strain. With A = C₁₁ + C₂₂ + C₃₃ = 75.5, B = C₁₂ + C₁₃ + C₂₃ = 29.8 and D = C₄₄ + C₅₅ + C₆₆ = 23.3 GPa, the bulk modulus is (A + 2B)/9 = 15.0 GPa and the shear modulus (A − B + 3D)/15 = 7.7 GPa. Reuss's bound gives every grain the same stress. The same sums of the compliance are A′ = 170.03, B′ = -50.70 and D′ = 418.11 per TPa, so the bulk modulus is 1/(A′ + 2B′) = 14.6 GPa and the shear modulus 15/(4A′ − 4B′ + 3D′) = 7.0 GPa.

Hill's means of the two bounds are K = 14.8 GPa and G = 7.4 GPa. Young's modulus is then 9KG/(3K + G) = 18.9 GPa, and Poisson's ratio (3K − 2G)/(6K + 2G) = 0.287. The universal index of anisotropy comes from the ratios of the bounds, as 5 × 7.704/7.018 + 15.003/14.570 − 6 = 0.52, where an isotropic solid has 0.

Pugh's ratio K/G is 2.01. The larger it is, the more easily the crystal shears for its resistance to compression.

### How it depends on direction

Written with four indices, C_ijkl is the entry of Voigt's matrix, and S_ijkl is that of the compliance above, halved for each of its two pairs of indices that is a shear. Along a unit vector n, Young's modulus is 1/(S_ijkl n_i n_j n_k n_l), and the linear compressibility, by which a pressure shortens that direction, is S_ijkk n_i n_j. The shear modulus and Poisson's ratio also depend on a second direction at right angles, so the table has their ranges. The squares of the three sound speeds are the eigenvalues of C_ijkl n_j n_l over the density. The directions are those of the conventional cell.

| direction | Young's modulus (GPa) | linear compressibility (1/TPa) | shear modulus (GPa) | Poisson's ratio | sound speeds (km/s) |
| --- | --- | --- | --- | --- | --- |
| [1 0 0] | 23.2 | 17.11 | 6.4 to 7.0 | 0.26 to 0.34 | 1.53, 1.62, 3.31 |
| [0 1 0] | 14.3 | 25.71 | 7.2 to 9.5 | 0.24 to 0.39 | 1.62, 1.93, 2.77 |
| [0 0 1] | 15.5 | 27.26 | 6.9 to 7.6 | 0.26 to 0.32 | 1.63, 1.69, 2.76 |
| [1 1 0] | 21.4 | 20.13 | 6.0 to 7.4 | 0.20 to 0.36 | 1.50, 1.62, 3.24 |
| [1 −1 0] | 16.6 | 24.48 | 6.1 to 9.0 | 0.19 to 0.40 | 1.51, 1.81, 2.94 |
| [1 0 1] | 18.0 | 21.69 | 6.5 to 7.8 | 0.29 to 0.32 | 1.56, 1.75, 3.03 |
| [1 0 −1] | 19.2 | 23.97 | 6.0 to 7.9 | 0.17 to 0.37 | 1.48, 1.69, 3.00 |
| [0 1 1] | 17.2 | 29.33 | 5.4 to 8.0 | 0.14 to 0.35 | 1.39, 1.71, 2.83 |
| [0 1 −1] | 22.6 | 19.64 | 5.5 to 7.7 | 0.16 to 0.40 | 1.40, 1.70, 3.23 |
| [1 1 1] | 20.0 | 24.00 | 5.3 to 7.9 | 0.13 to 0.39 | 1.38, 1.68, 3.08 |
| [1 1 −1] | 19.4 | 17.32 | 6.4 to 9.6 | 0.24 to 0.43 | 1.53, 1.91, 3.16 |
| [1 −1 1] | 18.6 | 19.65 | 5.8 to 9.4 | 0.18 to 0.46 | 1.44, 1.88, 3.10 |
| [1 −1 −1] | 16.9 | 31.52 | 6.2 to 6.5 | 0.21 to 0.26 | 1.52, 1.55, 2.75 |

Over all directions, given as Cartesian unit vectors, Young's modulus runs from 14.3 GPa along (0.33, 0.94, 0.00) to 28.1 GPa along (-0.27, 0.74, -0.61), and the linear compressibility runs from 16.62 per TPa along (0.93, 0.19, -0.31) to 31.98 per TPa along (0.04, 0.79, 0.61). The shear modulus runs from 5.3 to 12.2 GPa, and Poisson's ratio from 0.10 to 0.49.

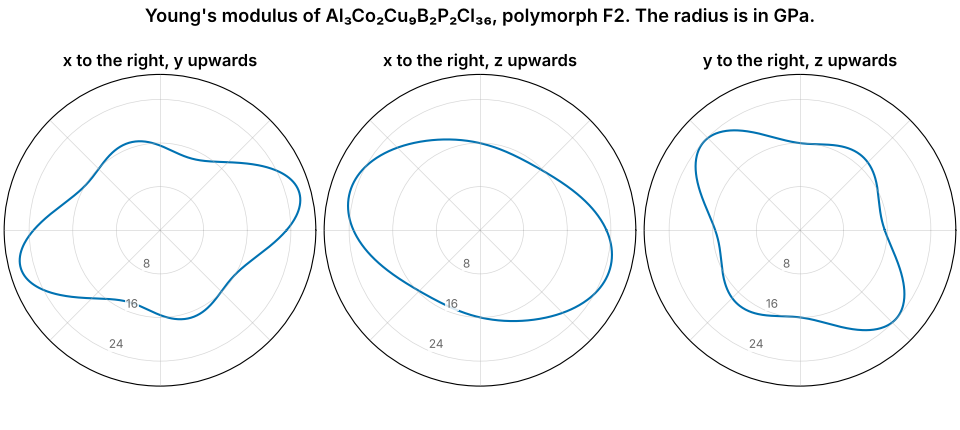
Young's modulus of polymorph F2 along each direction in the three Cartesian planes. An isotropic solid would give three equal circles. Over all directions, in these planes or not, it runs from 14.3 to 28.1 GPa.

### Sound and the Debye temperature

With the standard atomic masses, the cell's 2130.49 u in 1259.77 Å³ make a density ρ of 2.808 g/cm³. In a polycrystal the longitudinal speed is √((K + 4G/3)/ρ) = 2.960 km/s and the transverse √(G/ρ) = 1.619 km/s. With these as v_l and v_t, Debye's mean speed is v = [(2/v_t³ + 1/v_l³)/3]^(−1/3) = 1.805 km/s. Averaging the single crystal's own 1/v³ over directions gives 1.786 km/s instead. With 54 atoms in the cell, Debye's wave number is k_D = (6π² N/V)^(1/3) = 1.3641 per Å, and the Debye temperature is ħ k_D v/k_B = 188 K. It governs the lattice's heat capacity at low temperatures, and ignores the optical branches.

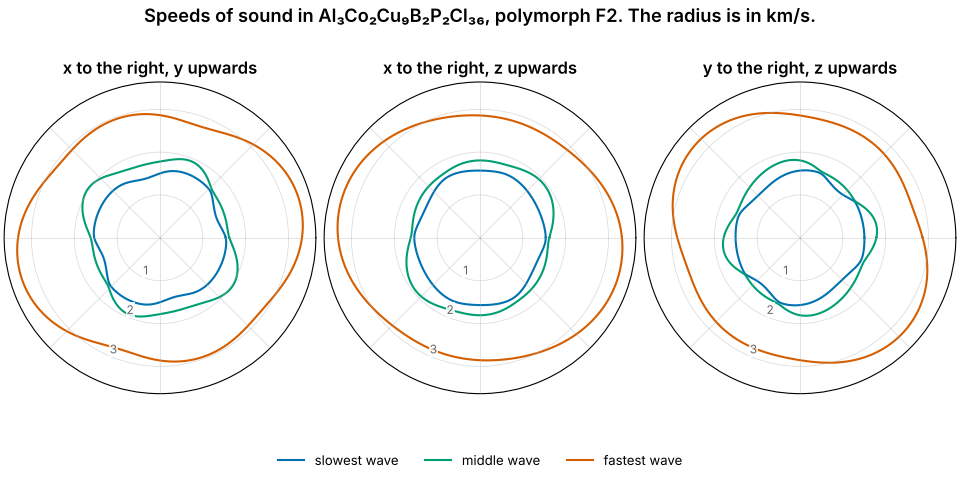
The phase speeds of the three sound waves of polymorph F2 along each direction in the three Cartesian planes. In these planes the slowest falls to 1.39 km/s, and the fastest reaches 3.37 km/s.

For error bars, the working above was repeated on 1,000 tensors. In each, every independent constant was shifted by a Gaussian draw with a standard deviation of 0.11 GPa. The noise in the pressure, 0.06 GPa, was drawn once for all the constants whose indices are both at most 3, and separately for each that has one such index. Half the range that holds the middle 68% of the results gives K = 14.8 ± 0.1 GPa, G = 7.36 ± 0.05 GPa, a Young's modulus of 18.9 ± 0.1 GPa, a Poisson's ratio of 0.287 ± 0.002, a longitudinal speed of 2.96 ± 0.01 km/s, a transverse speed of 1.62 ± 0.01 km/s and a Debye temperature of 188 ± 1 K. These leave out the uncertainty of Hill's mean itself, which the bounds put within ±0.2 GPa for K and ±0.3 GPa for G.

### Films

A film that is held to a substrate has an equal strain e in its plane and no stress on its faces. Its energy per volume is M e², where M is the plane's biaxial modulus, and its strain along the normal is proportional to e. The tensor gives these for the low-index planes:

| plane | biaxial modulus (GPa) | normal strain over e | energy at a misfit of 2% (meV/atom) |
| --- | --- | --- | --- |
| (1 0 0) | 24.0 | -0.85 | 1.4 |
| (0 1 0) | 27.9 | -0.78 | 1.6 |
| (0 0 1) | 25.5 | -0.92 | 1.5 |
| (1 1 0) | 23.8 | -0.79 | 1.4 |
| (1 0 1) | 23.4 | -0.87 | 1.4 |
| (1 0 −1) | 27.9 | -0.75 | 1.6 |
| (1 −1 0) | 25.6 | -0.88 | 1.5 |
| (0 1 1) | 31.3 | -0.86 | 1.8 |
| (0 1 −1) | 28.1 | -0.67 | 1.6 |
| (1 1 1) | 29.5 | -0.69 | 1.7 |
| (1 1 −1) | 23.6 | -0.83 | 1.4 |
| (1 −1 1) | 30.7 | -0.58 | 1.8 |
| (1 −1 −1) | 27.1 | -0.90 | 1.6 |

### How far to trust it

These are the constants of a perfect crystal at 0 K without vibrations. Warming usually softens a crystal, and pores soften a polycrystal much more. No error bar here covers the functional's own error. The cell has no centre of inversion, so a strain may polarise it. These constants are at zero electric field, and the sound speeds leave out the stiffening that such a polarisation would bring.

## Compression and biaxial strain of Al3Co2Cu9B2P2Cl36, polymorph F2

The elastic constants hold for small strains. These calculations go further, to see how the crystal stiffens under pressure, which of its bonds give way, and what it would cost to hold it to a substrate. They also follow its gap.

The values are for this polymorph's structure F2-1.

### The set-up

The settings and the unstrained structure are those of the elastic constants: VASP with plane waves up to 600 eV and r²SCAN+rVV10 with a Hubbard U of 2.7 eV on Co's d shell (fitted to HSE06's moment), in a cell of 54 atoms with a 2×2×2 k-mesh. There is no spin–orbit coupling. The spins are in the lowest collinear order that fits this cell. A larger cell may hold a lower one. Normal stresses first have the finite basis's offset taken off, which the strained cells put at 0.261 GPa, with tension positive, times the unstrained volume over the cell's own. The unstrained cell keeps a stress of 0.001 0.001 0.002 0.001 0.000 0.000 GPa, with tension positive and in the order xx, yy, zz, yz, xz, xy. All pressures, stresses and energies here are counted from the unstrained cell's. A gap is the least over the k-mesh and the two k-points at which an earlier k-mesh had its band edges, so an edge that moved elsewhere, or to another k-point that was equivalent before the strain, would be missed. That earlier run had no U, so the true gap may be smaller even at rest. The k-points are in the calculated cell's reciprocal vectors. A relaxation starts from a guess in the open learned potential PET-OMat, as far as that stays near the start, and DFT takes it to forces under 10 meV/Å, or 20 after eight points. One that doesn't get there may end by repeating its best geometry. For each point the listings have VASP's last cycle, its energy in eV and its stress, and then the largest force. The stress is in kbar, in the order xx, yy, zz, xy, yz, zx, and is positive in compression, so a tenth of the mean of the first three is a pressure in GPa. The unstrained cell's last point was:

```
DAV:  14    -0.435564060016E+03   -0.17717E-07   -0.44318E-08  4755   0.218E-03
   1 F= -.43556406E+03 E0= -.43556406E+03  d E =-.150550E-48  mag=     0.0000
  in kB      -2.61326    -2.61676    -2.63184     0.00029    -0.01042    -0.00332
```

The levels, in eV, are:

```
on the mesh  k = 0.0000 0.0000 0.0000  spin 2  highest filled 2.5926  lowest empty 3.4920
at an edge   k = 0.0000 0.0000 0.3333  spin 1  highest filled 2.5920  lowest empty 3.5168
at an edge   k = 0.3333 -0.3333 0.3333  spin 1  highest filled 2.5821  lowest empty 3.5165
at an edge   k = 0.0000 0.0000 0.3333  spin 2  highest filled 2.5922  lowest empty 3.5126
at an edge   k = 0.3333 -0.3333 0.3333  spin 2  highest filled 2.5822  lowest empty 3.5143
```

The gap is 3.4920 − 2.5926 = 0.8994 eV.

### Under pressure

At each pressure the cell and the atoms relax to the least enthalpy, E + PV. The cell keeps its atoms and whatever symmetry it has, so a transition that needs a larger or less symmetric one would not show. Space groups are those found within 0.01 Å.

At a target of 0.75 GPa the points were:

```
point 1
DAV:  33    -0.435457956200E+03   -0.20930E-05   -0.82907E-06  6630   0.309E-02
   1 F= -.43545796E+03 E0= -.43545796E+03  d E =-.314544E-80  mag=    -0.0000
  in kB       4.31172     4.09759     4.12486    -0.00088    -0.01852     0.13227
  largest force 36.0 meV/Å
point 2
DAV:  14    -0.435450032543E+03   -0.21417E-05   -0.33781E-06  6300   0.172E-02
   1 F= -.43545003E+03 E0= -.43545003E+03  d E =-.473265E-77  mag=     0.0000
  in kB       4.68462     4.64759     4.74045    -0.07379    -0.04958     0.02087
  largest force 35.1 meV/Å
point 3
DAV:  10    -0.435446224953E+03   -0.11860E-05   -0.12814E-06  6090   0.168E-02
   1 F= -.43544622E+03 E0= -.43544622E+03  d E =-.111224E-76  mag=     0.0000
  in kB       4.84308     4.78530     4.83852     0.03011     0.00270    -0.02312
  largest force 15.0 meV/Å
point 4
DAV:   7    -0.435449579617E+03    0.21903E-05   -0.74490E-06  8340   0.207E-02
   1 F= -.43544958E+03 E0= -.43544958E+03  d E =-.989942E-76  mag=     0.0000
  in kB       4.50391     4.45887     4.55504     0.00861    -0.00824     0.00679
  largest force 9.2 meV/Å
point 5
DAV:   9    -0.435446236188E+03   -0.13631E-05   -0.31593E-06  5820   0.216E-02
   1 F= -.43544624E+03 E0= -.43544624E+03  d E =-.406532E-76  mag=     0.0000
  in kB       4.85547     4.91368     4.81165    -0.02682    -0.01749     0.00231
  largest force 6.6 meV/Å
```

The last point's cell, positions and forces are:

```
  volume of cell :     1205.72
      direct lattice vectors                 reciprocal lattice vectors
    11.253450615  0.008727030 -0.004891334     0.088878252 -0.036902678 -0.027607083
     4.356829680 10.520719727 -0.036777732    -0.000087240  0.094977402 -0.031254402
     4.552105473  3.352201431 10.174126937     0.000042414  0.000325586  0.098162280

 POSITION                                       TOTAL-FORCE (eV/Angst)
 -----------------------------------------------------------------------------------
      9.94533      6.87655      5.12783        -0.000307      0.000003     -0.000802
      5.77761      9.02057      3.79506         0.000258      0.000041     -0.000004
     10.13796      9.39801      9.55844        -0.000707      0.000056     -0.000595
      7.85623      2.83139      7.19706         0.000315     -0.000011     -0.000198
     16.80258     11.54699      8.25544        -0.000035      0.000309     -0.000297
      3.29265      2.20279      0.92818         0.000157     -0.000868      0.000312
     12.25941     10.71947      2.68903         0.000919     -0.001526      0.000726
     13.85898      5.41589      2.12271        -0.001679     -0.000819     -0.002247
      3.75221      2.00392      2.90033        -0.000419      0.000383      0.000159
      5.04406      1.58795      0.07889         0.000516     -0.000087      0.002126
      1.98949      0.68799      0.66717         0.000955     -0.000594      0.001798
      9.61552     11.44051      9.91945         0.000391      0.000519      0.000258
      6.12568      5.12957      1.25962        -0.000266      0.000929     -0.000312
     11.72508      9.21011      8.11038         0.000552      0.000504      0.000459
      8.45462      8.36185      8.69392        -0.000447      0.000713     -0.000162
      7.33964      4.89231      7.56390         0.002307     -0.004186      0.004574
     12.85219     12.51997      9.02682         0.000241     -0.000186      0.000267
      9.42539      2.68694      5.71831        -0.000760     -0.001204     -0.000946
     10.60234     12.17257      6.35817        -0.000930      0.000249      0.000451
      9.58746      8.62009      5.37067         0.000281     -0.001844      0.001522
     10.53121      6.11434      6.74902        -0.000167     -0.000264     -0.000228
     11.38720      6.78739      3.86038        -0.002113      0.002095      0.000748
      8.57883      5.87266      4.39937        -0.000489     -0.000890      0.000142
      7.31654      2.04521      2.95846         0.000428     -0.000711      0.000239
     12.87587     10.01652      4.39648         0.001395      0.000037      0.000117
     13.69892     10.64238      1.38699         0.000601      0.000015     -0.000293
     10.75295      9.65708      2.06930         0.000597     -0.001295      0.000470
      9.46976      6.40996      0.94768         0.000754      0.003470      0.000593
     10.81106      3.24723      2.45578         0.000605      0.001384     -0.001137
     16.42175      7.44657      9.26373         0.000961      0.000929     -0.001143
     12.90940      6.32197      9.92607         0.001196      0.000899      0.000808
     11.79895      3.07873      8.54318         0.000165      0.001165     -0.001047
     12.73040      7.54079      0.01630         0.001423      0.002683     -0.000168
     15.19180     10.35838      7.37749         0.000146      0.001128     -0.001282
      7.21071     11.32338      6.91825        -0.000041      0.001324     -0.000912
     13.96551      7.12239      5.89156        -0.000857      0.000367      0.000339
     15.24784      4.07692      8.45565         0.000024      0.000038      0.001527
      5.21704      4.48210      4.70754        -0.000592      0.003395      0.000739
     13.12307      3.66296      5.32169        -0.002222      0.000010      0.000340
     16.55029     10.73798      4.05259         0.000266     -0.001155     -0.000585
      6.21932      8.27922      5.67866        -0.001009     -0.000298     -0.000863
      7.23500      8.71070      2.80597        -0.000344     -0.000733      0.000122
     15.57043      8.06017      3.17515         0.000084      0.000404     -0.000019
     10.06473      4.28767      0.52862         0.001116      0.000799     -0.000742
     12.23509      4.66647      3.52715        -0.001752     -0.001445      0.001552
      8.91445     12.49768      7.95454        -0.000737     -0.000022      0.001133
      2.64744      4.11781      0.23679        -0.000442      0.000173     -0.000881
     11.21523      3.96093      6.47488         0.000805     -0.000748     -0.001171
      6.47941      6.06417      5.69439        -0.001004      0.000670     -0.002797
     13.58615     10.25747      9.01222         0.000537     -0.000815      0.000494
     13.53477      6.50008      7.89135         0.000511      0.000097      0.000149
     15.85099      7.39134      7.09407         0.000439     -0.001779     -0.000310
     15.03315      5.00447      6.46474        -0.000232     -0.002030     -0.001139
      4.77885      5.85235      3.00443        -0.001394     -0.001278     -0.001884
 -----------------------------------------------------------------------------------
    total drift:                               -0.003298      0.024163     -0.005614
```

The levels, in eV, are:

```
on the mesh  k = 0.0000 0.0000 0.5000  spin 2  highest filled 2.9488  lowest empty 3.9581
on the mesh  k = 0.0000 0.0000 0.0000  spin 2  highest filled 2.9425  lowest empty 3.9248
at an edge   k = 0.0000 0.0000 0.3333  spin 1  highest filled 2.9466  lowest empty 3.9564
at an edge   k = 0.3333 -0.3333 0.3333  spin 1  highest filled 2.9312  lowest empty 3.9547
at an edge   k = 0.0000 0.0000 0.3333  spin 2  highest filled 2.9470  lowest empty 3.9509
at an edge   k = 0.3333 -0.3333 0.3333  spin 2  highest filled 2.9318  lowest empty 3.9519
```

The gap is 3.9248 − 2.9488 = 0.9760 eV.

At a target of 2.00 GPa the points were:

```
point 1
DAV:  33    -0.434996225959E+03   -0.26114E-05   -0.96975E-06  6960   0.384E-02
   1 F= -.43499623E+03 E0= -.43499623E+03  d E =-.285020E-23  mag=    -0.0000
  in kB      16.21363    15.73783    15.84754     0.08228    -0.12996     0.28875
  largest force 60.5 meV/Å
point 2
DAV:  10    -0.434939441099E+03   -0.13031E-05   -0.12261E-05  9885   0.814E-02
   1 F= -.43493944E+03 E0= -.43493944E+03  d E =-.220332E-20  mag=     0.0000
  in kB      16.94970    16.89557    16.93591    -0.00973    -0.01028    -0.04594
  largest force 20.4 meV/Å
point 3
DAV:  10    -0.434919397696E+03    0.54832E-06   -0.16175E-06  6150   0.185E-02
   1 F= -.43491940E+03 E0= -.43491940E+03  d E =-.548575E-19  mag=     0.0000
  in kB      17.36118    17.31942    17.40366     0.01117    -0.04013     0.08005
  largest force 20.0 meV/Å
point 4
DAV:   9    -0.434934396797E+03    0.87152E-06   -0.16808E-05 10740   0.316E-02
   1 F= -.43493440E+03 E0= -.43493440E+03  d E =-.260950E-18  mag=     0.0000
  in kB      17.16730    17.13373    17.15996    -0.00197    -0.01986    -0.01443
  largest force 6.9 meV/Å
```

The last point's cell, positions and forces are:

```
  volume of cell :     1144.34
      direct lattice vectors                 reciprocal lattice vectors
    11.085938814  0.019175974 -0.017545678     0.090225000 -0.037698721 -0.028159962
     4.301906281 10.346296597 -0.067565907    -0.000217064  0.096536559 -0.031642012
     4.475908646  3.273984908  9.957890163     0.000157503  0.000588592  0.100158565

 POSITION                                       TOTAL-FORCE (eV/Angst)
 -----------------------------------------------------------------------------------
      9.78003      6.79844      4.97240         0.000590      0.001417      0.000451
      5.71302      8.93181      3.67934         0.000490      0.001452     -0.001116
      9.99730      9.19663      9.33591         0.000011     -0.000478      0.000517
      7.73626      2.77416      7.04180        -0.000032     -0.000947     -0.000523
     16.56968     11.32293      8.04344         0.000439     -0.000133      0.000777
      3.24056      2.15933      0.92778        -0.001182     -0.000382     -0.000432
     12.08655     10.54688      2.58207         0.002279     -0.001173      0.001337
     13.70592      5.34657      2.12740         0.000188      0.001361      0.001704
      3.72486      1.88125      2.88083         0.003249     -0.001313      0.000015
      4.98428      1.58206      0.04384         0.000520      0.000451     -0.001751
      1.90944      0.68007      0.63260         0.000879     -0.000746     -0.000035
      9.49106     11.23099      9.72742         0.001020     -0.000878     -0.001237
      6.06508      5.00429      1.24501         0.000881      0.000478     -0.000070
     11.56153      9.01748      7.86648         0.000133     -0.001230      0.000766
      8.30839      8.18862      8.46324         0.001096     -0.000893      0.001497
      7.21076      4.82823      7.39155         0.000300      0.000560      0.000404
     12.67449     12.30326      8.84455        -0.000211     -0.000359     -0.001244
      9.30130      2.62951      5.56605         0.000218      0.001858      0.001494
     10.46976     11.88719      6.17458         0.001785      0.000126     -0.001157
      9.42392      8.54051      5.21303        -0.001233      0.000050      0.001227
     10.35064      6.04221      6.60431         0.000522      0.000859      0.000340
     11.21527      6.70389      3.72195        -0.001822      0.001940     -0.000299
      8.42999      5.77487      4.24006        -0.000783      0.001504      0.001000
      7.20342      2.04659      2.88626         0.002007      0.000970      0.000280
     12.69414      9.83606      4.28848        -0.000159      0.000135     -0.000243
     13.53058     10.46329      1.28688         0.000800     -0.001481      0.000602
     10.57501      9.49694      1.95681        -0.001044      0.000473     -0.000454
      9.31250      6.33640      0.94614         0.000323      0.001563      0.000573
     10.62468      3.15227      2.40179        -0.002823      0.000869      0.002165
     16.15049      7.29591      9.05405         0.002558     -0.002251     -0.000137
     12.64228      6.16938      9.68473        -0.000408      0.000814     -0.002535
     11.62865      3.01908      8.40473        -0.000500     -0.000940     -0.003522
     12.55997      7.37445      0.01283         0.000263      0.000475     -0.000494
     14.95744     10.16249      7.13978         0.000185     -0.000727     -0.000573
      7.14178     11.09513      6.72309        -0.000027     -0.001403      0.000286
     13.74128      6.99419      5.66741        -0.001434     -0.000509     -0.002165
     15.00936      4.01174      8.30483        -0.000878     -0.000548     -0.000394
      5.17766      4.26391      4.60353        -0.000262      0.002192      0.000631
     12.94692      3.54509      5.21237         0.001051     -0.001504     -0.001778
     16.29011     10.65039      3.91913         0.000746      0.000522     -0.000968
      6.14526      8.17850      5.53615        -0.000417     -0.000987      0.000253
      7.16959      8.63028      2.68475        -0.000816     -0.000824     -0.000475
     15.35207      7.97351      3.03833        -0.001610      0.000024     -0.000516
      9.86214      4.21264      0.50507        -0.006267     -0.002459     -0.001377
     12.04281      4.57684      3.44991        -0.003461      0.000369      0.005948
      8.82567     12.27445      7.76600         0.001403     -0.000608     -0.000584
      2.60397      4.07898      0.25222        -0.000980     -0.001239      0.000094
     11.05498      3.91613      6.35670         0.001351      0.000712     -0.001214
      6.33168      5.96950      5.46842         0.001738      0.000004      0.002879
     13.39218     10.05579      8.78918         0.000611     -0.000545     -0.000152
     13.25513      6.36821      7.65178        -0.000161      0.002115      0.002240
     15.58611      7.27920      6.89808         0.000202      0.001179     -0.000185
     14.79455      4.88216      6.28932         0.001608      0.001174      0.000163
      4.81027      5.79204      3.04574        -0.002937     -0.001092     -0.002014
 -----------------------------------------------------------------------------------
    total drift:                               -0.015596      0.001670     -0.004379
```

The levels, in eV, are:

```
on the mesh  k = 0.0000 0.0000 0.5000  spin 2  highest filled 3.3946  lowest empty 4.5163
on the mesh  k = 0.0000 0.0000 0.0000  spin 2  highest filled 3.3895  lowest empty 4.4726
at an edge   k = 0.0000 0.0000 0.3333  spin 1  highest filled 3.3915  lowest empty 4.5137
at an edge   k = 0.3333 -0.3333 0.3333  spin 1  highest filled 3.3674  lowest empty 4.5088
at an edge   k = 0.0000 0.0000 0.3333  spin 2  highest filled 3.3924  lowest empty 4.5065
at an edge   k = 0.3333 -0.3333 0.3333  spin 2  highest filled 3.3689  lowest empty 4.5051
```

The gap is 4.4726 − 3.3946 = 1.0780 eV.

At a target of 3.00 GPa the points were:

```
point 1
DAV:  35    -0.434465335539E+03   -0.28848E-06   -0.50250E-07  5205   0.825E-03
   1 F= -.43446534E+03 E0= -.43446534E+03  d E =-.108876E-30  mag=    -0.0000
  in kB      25.94014    25.50600    25.55491     0.17655    -0.15850     0.41877
  largest force 82.5 meV/Å
point 2
DAV:  22    -0.434390253050E+03   -0.10927E-05   -0.61026E-06  6960   0.158E-02
   1 F= -.43439025E+03 E0= -.43439025E+03  d E =-.977059E-26  mag=    -0.0000
  in kB      26.96469    26.85930    26.87057     0.04551    -0.04027     0.04014
  largest force 33.0 meV/Å
point 3
DAV:  11    -0.434375574381E+03   -0.13784E-05   -0.16589E-06  6390   0.191E-02
   1 F= -.43437557E+03 E0= -.43437557E+03  d E =-.266331E-24  mag=    -0.0000
  in kB      27.11837    27.11267    27.11703    -0.02327    -0.00456    -0.02898
  largest force 20.6 meV/Å
point 4
DAV:  10    -0.434389677827E+03   -0.50306E-06   -0.23060E-06  6240   0.128E-02
   1 F= -.43438968E+03 E0= -.43438968E+03  d E =-.300425E-24  mag=     0.0000
  in kB      26.98150    26.96653    26.93698    -0.00850    -0.03451    -0.00290
  largest force 5.7 meV/Å
```

The last point's cell, positions and forces are:

```
  volume of cell :     1109.09
      direct lattice vectors                 reciprocal lattice vectors
    10.976827165  0.024321074 -0.018641188     0.091137176 -0.038163121 -0.028492539
     4.264484350 10.240974327 -0.076317629    -0.000270258  0.097521737 -0.031904934
     4.432188141  3.233473587  9.846004538     0.000170453  0.000683650  0.101262797

 POSITION                                       TOTAL-FORCE (eV/Angst)
 -----------------------------------------------------------------------------------
      9.67641      6.75262      4.89688        -0.000091      0.000313      0.000455
      5.66563      8.86510      3.62276         0.000832      0.000213      0.000085
      9.90451      9.08480      9.22109        -0.001014     -0.000131      0.000543
      7.66294      2.74392      6.96640        -0.000772     -0.000005      0.000060
     16.41883     11.19469      7.94148         0.000115     -0.000117     -0.000606
      3.20708      2.13236      0.93478        -0.002473      0.000710     -0.000701
     11.97747     10.44222      2.53816         0.001281     -0.000879      0.000704
     13.59232      5.30311      2.13333        -0.000144      0.001049     -0.000894
      3.71019      1.81101      2.87391        -0.000063      0.000664      0.000761
      4.94422      1.57822      0.02909         0.001345      0.000331     -0.000137
      1.86030      0.67361      0.62323         0.000229     -0.000714      0.000585
      9.40322     11.11289      9.62945         0.000122     -0.000529      0.000097
      6.01994      4.93571      1.23703        -0.000192     -0.000099     -0.000346
     11.45661      8.90822      7.74307         0.000440     -0.000705     -0.000132
      8.21417      8.09066      8.34468         0.001199     -0.000187      0.000212
      7.13535      4.79407      7.31912         0.000762     -0.000676      0.000197
     12.55806     12.17630      8.76250         0.000462     -0.000557     -0.000165
      9.22448      2.60198      5.49294         0.000656      0.000998      0.000882
     10.38382     11.72832      6.08583         0.000769      0.000190     -0.000990
      9.32211      8.49427      5.13475         0.000605     -0.001116     -0.000208
     10.23855      6.00091      6.53390         0.000592      0.001298     -0.000207
     11.10622      6.65517      3.65447        -0.001403      0.000944      0.000694
      8.33678      5.71596      4.16744         0.000184      0.000352      0.000137
      7.13739      2.04721      2.85278         0.000921      0.000387      0.000267
     12.57594      9.72873      4.24538         0.000560     -0.000067     -0.000261
     13.42562     10.34986      1.24968        -0.000304     -0.000074     -0.000549
     10.46252      9.40236      1.90743        -0.000182     -0.000630     -0.000157
      9.21184      6.29568      0.95427        -0.000959      0.000326      0.000482
     10.50721      3.09860      2.38152        -0.003530     -0.004382      0.000697
     15.97804      7.21149      8.95508         0.002533     -0.001369      0.000750
     12.48523      6.08295      9.57421         0.000975      0.000995     -0.004239
     11.52022      2.98913      8.33225        -0.002628      0.000509     -0.000654
     12.44280      7.27935      0.01936         0.000249      0.000046      0.000105
     14.80588     10.05046      7.02429         0.000048     -0.000214     -0.000307
      7.09615     10.96270      6.62420        -0.000819      0.000103      0.000095
     13.59247      6.92368      5.56899        -0.001466      0.001263     -0.001873
     14.85701      3.98328      8.22260        -0.000502      0.000838     -0.000747
      5.16358      4.15697      4.54096        -0.000178      0.001342      0.000189
     12.84327      3.48172      5.15813        -0.000758     -0.000276      0.000626
     16.12612     10.58545      3.86026         0.000825      0.000344     -0.000054
      6.09968      8.11195      5.46599        -0.000569     -0.000517     -0.000604
      7.11596      8.55799      2.62056         0.000033      0.000206      0.000147
     15.19757      7.91360      2.98528         0.000160      0.000038      0.000033
      9.73619      4.17258      0.50602        -0.002601     -0.002546     -0.001696
     11.91634      4.52468      3.42143         0.001779      0.001472      0.005093
      8.76140     12.14940      7.67092         0.003444     -0.000704     -0.001548
      2.57254      4.05049      0.26164        -0.001823     -0.000039     -0.001295
     10.96316      3.89585      6.29349         0.003223      0.000296     -0.000430
      6.25229      5.90603      5.39321         0.001226      0.000730      0.001625
     13.26540      9.93639      8.68385         0.000393     -0.000078      0.000115
     13.09967      6.27581      7.54349        -0.003324      0.000068      0.000984
     15.41733      7.23561      6.80699        -0.000724      0.000624      0.002679
     14.67084      4.82792      6.19296         0.000636      0.000980      0.001225
      4.79597      5.74427      3.05201        -0.000078     -0.001020     -0.001725
 -----------------------------------------------------------------------------------
    total drift:                                0.000964      0.003106      0.003750
```

The levels, in eV, are:

```
on the mesh  k = 0.5000 0.0000 0.0000  spin 2  highest filled 3.6738  lowest empty 4.8697
on the mesh  k = 0.5000 0.5000 0.5000  spin 2  highest filled 3.6519  lowest empty 4.8177
at an edge   k = 0.0000 0.0000 0.3333  spin 1  highest filled 3.6702  lowest empty 4.8663
at an edge   k = 0.3333 -0.3333 0.3333  spin 1  highest filled 3.6414  lowest empty 4.8594
at an edge   k = 0.0000 0.0000 0.3333  spin 2  highest filled 3.6716  lowest empty 4.8578
at an edge   k = 0.3333 -0.3333 0.3333  spin 2  highest filled 3.6435  lowest empty 4.8550
```

The gap is 4.8177 − 3.6738 = 1.1439 eV.

Together, the points are:

| pressure (GPa) | volume (Å³/atom) | energy (meV/atom) | a, b, c (Å) | space group | gap (eV) | cell's moment (μB) | largest atom's moment (μB) | Al–Cl (Å) | B–Cl (Å) | Co–Cl (Å) | Cu–Cl (Å) | P–Cl (Å) |
| --- | --- | --- | --- | --- | --- | --- | --- | --- | --- | --- | --- | --- |
| 0.000 | 23.329 | 0.00 | 11.3826, 11.5682, 11.8400 | P1 | 0.899 | 0.00 | 2.59 | 2.1548 | 1.8742 | 2.2900 | 2.3027 | 1.9835 |
| 0.760 | 22.328 | 2.18 | 11.2535, 11.3872, 11.6392 | P1 | 0.976 | 0.00 | 2.59 | 2.1513 | 1.8701 | 2.2833 | 2.2939 | 1.9823 |
| 2.004 | 21.192 | 11.66 | 11.0860, 11.2052, 11.3979 | P1 | 1.078 | 0.00 | 2.58 | 2.1465 | 1.8648 | 2.2734 | 2.2839 | 1.9803 |
| 2.994 | 20.539 | 21.75 | 10.9769, 11.0937, 11.2714 | P1 | 1.144 | 0.00 | 2.57 | 2.1429 | 1.8612 | 2.2662 | 2.2760 | 1.9787 |

By 2.99 GPa the crystal's lengths have changed by -4.16% on average, and its mean bond lengths by -0.55% for Al–Cl, -0.69% for B–Cl, -1.04% for Co–Cl, -1.16% for Cu–Cl and -0.24% for P–Cl. The columns of bonds follow the same pairs of atoms at every pressure, those that at rest are within 1.2 times an atom's nearest distance and under 1 Å longer than the sum of the covalent radii, or else under 1.1 times that sum, counting only a cation's distances to anions. No kind of bond shortens nearly as much as the cell, so the volume is lost largely by bending or from the spaces between the polyhedra.

The Birch–Murnaghan equation of third order is P = (3K/2)(x⁷ − x⁵)[1 + (3/4)(K′ − 4)(x² − 1)], with x = (V₀/V)^(1/3). With V₀ held at 23.329 Å³/atom, a fit to 4 points gives K = 14.5 ± 0.2 GPa and K′ = 7.81 ± 0.33, where the error bars are the standard errors of the fit. It returns the pressures 0.000 0.754 2.010 2.991 GPa, and misses none by more than 0.007. A single crystal under pressure has the same stress everywhere, so K should equal Reuss's bound from the elastic tensor, which is 14.6 GPa.

The parabola through the three points nearest to zero pressure gives the gap a slope of +108.0 ± 2.8 meV/GPa. Against the logarithm of the volume the slope, which is the gap's deformation potential, is -1.65 ± 0.01 eV. The error bar is the largest change as further points join the fit.

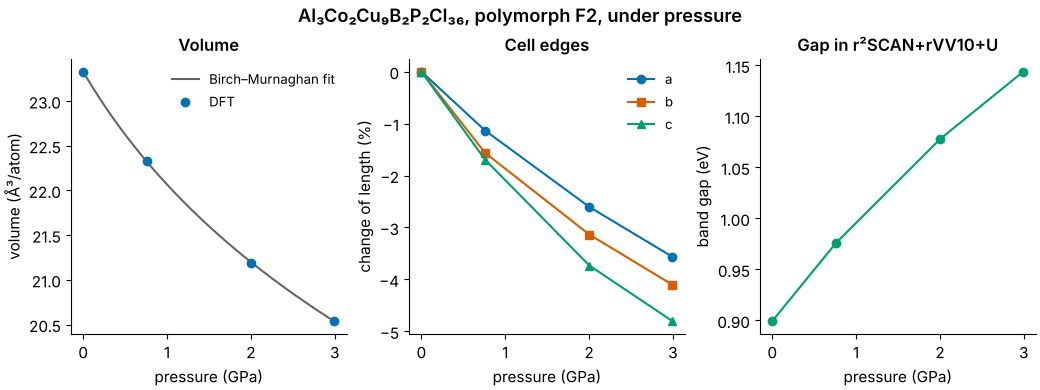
The volume of polymorph F2 against pressure (left), and the change in its cell's edges (middle) and its gap in DFT (right). That is the conventional P1 cell of these runs, whose a, b and c at rest are 11.38, 11.57 and 11.84 Å. At 2.99 GPa the volume is 12.0% smaller than at rest.

### As a strained film

The (0 0 1) planes are the lattice's most widely spaced, with the normal (0.00, 0.00, 1.00), and are the one orientation tried for a film. That plane is stretched or squeezed equally in all directions, as a substrate would hold it, with a positive misfit for a stretch, while the atoms, the thickness and the tilt of the cell's third axis relax. The cell is bulk crystal, with no surface or interface.

At a misfit of -2.0% the points were:

```
point 1
DAV:  33    -0.435149987010E+03   -0.19749E-05   -0.11181E-05  7500   0.172E-02
   1 F= -.43514999E+03 E0= -.43514999E+03  d E =-.946004E-18  mag=     0.0000
  in kB      22.92088    27.41963    11.97729     0.74765     3.41515    -0.50856
  largest force 1019.9 meV/Å
point 2
DAV:  22    -0.435461853282E+03   -0.14678E-05   -0.78661E-06  6390   0.138E-02
   1 F= -.43546185E+03 E0= -.43546185E+03  d E =-.753243E-74  mag=    -0.0000
  in kB       6.58426     5.86125    -0.58477     0.42368     0.10416    -0.05292
  largest force 106.6 meV/Å
point 3
DAV:  24    -0.435477018344E+03   -0.96707E-06   -0.39929E-06  6690   0.126E-02
   1 F= -.43547702E+03 E0= -.43547702E+03  d E =-.163625E-62  mag=    -0.0000
  in kB       3.76931     2.14749    -2.33383     0.52504     0.06129     0.04626
  largest force 28.4 meV/Å
point 4
DAV:  11    -0.435478865195E+03   -0.57674E-06   -0.32111E-06  6690   0.134E-02
   1 F= -.43547887E+03 E0= -.43547887E+03  d E =-.372257E-59  mag=    -0.0000
  in kB       3.55954     1.74861    -2.91177     0.56253     0.00715     0.03150
  largest force 20.4 meV/Å
point 5
DAV:   8    -0.435479686407E+03    0.10795E-05   -0.19898E-05 12045   0.280E-02
   1 F= -.43547969E+03 E0= -.43547969E+03  d E =-.744129E-59  mag=    -0.0000
  in kB       3.89936     2.22282    -2.54662     0.54485    -0.00730     0.01770
  largest force 13.0 meV/Å
point 6
DAV:  10    -0.435479884105E+03   -0.36210E-06   -0.26748E-06  6045   0.107E-02
   1 F= -.43547988E+03 E0= -.43547988E+03  d E =-.134006E-58  mag=    -0.0000
  in kB       3.70064     2.03594    -2.77902     0.55992    -0.02491    -0.03027
  largest force 8.8 meV/Å
```

The last point's cell, positions and forces are:

```
  volume of cell :     1234.46
      direct lattice vectors                 reciprocal lattice vectors
    11.154925798  0.002845787  0.004530821     0.089666718 -0.036898500 -0.026614472
     4.313194497 10.484284899 -0.003922405    -0.000011978  0.095374399 -0.030413680
     4.518826714  3.366893363 10.556476630    -0.000038489  0.000051274  0.094728698

 POSITION                                       TOTAL-FORCE (eV/Angst)
 -----------------------------------------------------------------------------------
      9.88513      6.86510      5.36264         0.000261      0.000658      0.000177
      5.69077      8.96851      4.01408         0.000316     -0.000250      0.003254
     10.04189      9.39585      9.96016         0.001304     -0.000350      0.002666
      7.80741      2.83456      7.45421         0.001559     -0.000685      0.000885
     16.64713     11.54671      8.59012        -0.001179     -0.001149      0.000611
      3.24361      2.19367      0.94123         0.001261      0.000877      0.001547
     12.14637     10.69234      2.85865        -0.000575      0.003489      0.001077
     13.67909      5.41137      2.14487        -0.000284      0.000056      0.001298
      3.68005      2.02415      2.92309         0.001189     -0.000356     -0.001550
      4.99886      1.57213      0.10878         0.000878     -0.001309      0.000548
      1.96193      0.65534      0.68133        -0.001378     -0.000483      0.000933
      9.51645     11.44574     10.30991        -0.003803      0.001127     -0.001958
      6.03905      5.12977      1.29830         0.000028     -0.000184     -0.000650
     11.62654      9.19237      8.51901        -0.000709     -0.000001      0.001119
      8.37293      8.35553      9.07421         0.001365     -0.001516     -0.001475
      7.30232      4.89911      7.84390         0.001794      0.001270     -0.001285
     12.74278     12.51372      9.33442        -0.002105     -0.000781      0.000210
      9.35474      2.68045      5.95462         0.002056     -0.000803     -0.000110
     10.49618     12.15867      6.65424        -0.003315     -0.001081      0.002213
      9.53314      8.61000      5.61847         0.002036      0.003490     -0.001660
     10.46831      6.10244      6.97703         0.000641      0.000477     -0.000065
     11.32686      6.77796      4.07891         0.001452     -0.000829     -0.001903
      8.51839      5.86982      4.62829        -0.000918     -0.002413      0.000810
      7.25749      2.06005      3.07559        -0.005764      0.003124      0.000799
     12.75281     10.01150      4.57610        -0.001643     -0.001376      0.000298
     13.58773     10.58880      1.56017         0.002444      0.000243      0.001116
     10.64245      9.62628      2.23804        -0.001273     -0.003025     -0.004148
      9.38945      6.41576      1.00383        -0.000608     -0.000796      0.000900
     10.69542      3.27095      2.52404         0.002304      0.001517      0.000552
     16.26203      7.45287      9.62701        -0.000072     -0.000901      0.000397
     12.83754      6.30130     10.30708        -0.001243     -0.000029      0.000926
     11.70255      3.12634      8.77618        -0.000368      0.001394      0.000607
     17.11882     10.94285     10.54540         0.000120     -0.000470     -0.001845
     15.04344     10.32455      7.74502         0.000203      0.000664     -0.001371
      7.13846     11.29419      7.23274         0.001544     -0.000410     -0.001095
     13.82624      7.11563      6.26505        -0.001775     -0.002398      0.000405
     15.12365      4.08737      8.65579         0.004011     -0.000048      0.007806
      5.18902      4.51672      4.82609         0.000314     -0.002543     -0.000229
     13.02147      3.65297      5.44120        -0.000007      0.000183     -0.000401
     16.37716     10.68253      4.29060         0.000681      0.003762      0.000037
      6.15415      8.23979      5.91013         0.001104      0.000630     -0.001361
      7.14085      8.66419      3.01370         0.002435      0.000208     -0.002130
     15.38458      7.99531      3.41489        -0.000311     -0.000677      0.000165
      9.97543      4.29033      0.56502         0.001386     -0.003045     -0.001326
     12.12818      4.65254      3.64242         0.001360      0.001117     -0.002344
      8.84421     12.43394      8.31553        -0.004024      0.001670      0.001110
      2.59504      4.10606      0.24452        -0.000754     -0.001234     -0.001027
     11.17604      3.95818      6.67419         0.000004      0.000485      0.002299
      6.41984      6.01627      5.99602        -0.002835      0.000171      0.003491
     13.48518     10.24415      9.44059        -0.000770      0.000404     -0.003379
     13.52155      6.37467      8.26541         0.000167     -0.005699     -0.003019
     15.74623      7.40848      7.42778        -0.003955      0.005011     -0.000136
     14.99647      5.01771      6.65046         0.006202      0.003023     -0.000239
      4.67225      5.78709      3.05400        -0.000752     -0.000210     -0.003551
 -----------------------------------------------------------------------------------
    total drift:                               -0.002992      0.000279      0.002324
```

The levels, in eV, are:

```
on the mesh  k = 0.0000 0.0000 0.0000  spin 2  highest filled 2.7615  lowest empty 3.6878
at an edge   k = 0.0000 0.0000 0.3333  spin 1  highest filled 2.7590  lowest empty 3.7132
at an edge   k = 0.3333 -0.3333 0.3333  spin 1  highest filled 2.7456  lowest empty 3.7154
at an edge   k = 0.0000 0.0000 0.3333  spin 2  highest filled 2.7592  lowest empty 3.7081
at an edge   k = 0.3333 -0.3333 0.3333  spin 2  highest filled 2.7458  lowest empty 3.7126
```

The gap is 3.6878 − 2.7615 = 0.9263 eV.

At a misfit of +2.0% the points were:

```
point 1
DAV:  34    -0.435482525353E+03   -0.57559E-06   -0.21687E-06  5970   0.222E-02
   1 F= -.43548253E+03 E0= -.43548253E+03  d E =-.126856E-64  mag=    -0.0000
  in kB      -7.89554    -5.88776    -1.75683    -0.21733     0.03107     0.10314
  largest force 44.3 meV/Å
point 2
DAV:  21    -0.435486934094E+03   -0.19349E-05   -0.56862E-06  5805   0.157E-02
   1 F= -.43548693E+03 E0= -.43548693E+03  d E =-.364228E-45  mag=    -0.0000
  in kB      -8.12565    -6.16178    -2.53623    -0.34301    -0.14369    -0.00187
  largest force 55.6 meV/Å
point 3
DAV:  10    -0.435488137655E+03   -0.34319E-06   -0.13102E-05 10110   0.392E-02
   1 F= -.43548814E+03 E0= -.43548814E+03  d E =-.175915E-47  mag=    -0.0000
  in kB      -8.08054    -6.25624    -2.71611    -0.23524     0.10735    -0.05338
  largest force 34.5 meV/Å
point 4
DAV:  10    -0.435488513182E+03   -0.11608E-06   -0.28697E-06  7050   0.171E-02
   1 F= -.43548851E+03 E0= -.43548851E+03  d E =-.413919E-46  mag=    -0.0000
  in kB      -8.06085    -6.12409    -2.50634    -0.28381    -0.04515     0.00365
  largest force 13.7 meV/Å
point 5
DAV:   8    -0.435488493262E+03   -0.61883E-06   -0.20178E-05 10860   0.217E-02
   1 F= -.43548849E+03 E0= -.43548849E+03  d E =-.761170E-46  mag=    -0.0000
  in kB      -8.07626    -6.14483    -2.55857    -0.28100    -0.01870    -0.00003
  largest force 2.9 meV/Å
```

The last point's cell, positions and forces are:

```
  volume of cell :     1288.89
      direct lattice vectors                 reciprocal lattice vectors
    11.610228104  0.002959805  0.005587987     0.086153230 -0.035390618 -0.027542747
     4.489233891 10.912222905  0.020756294    -0.000008090  0.091704104 -0.031763981
     4.704352169  3.527419890 10.182628682    -0.000047262 -0.000167508  0.098286331

 POSITION                                       TOTAL-FORCE (eV/Angst)
 -----------------------------------------------------------------------------------
     10.26633      7.06454      5.17060        -0.000197      0.000062     -0.000217
      5.95392      9.26318      3.81719         0.000048     -0.000019     -0.000221
     10.44863      9.84245      9.58582         0.000236      0.000128      0.000148
      8.08445      2.98909      7.22320        -0.000105     -0.000097      0.000264
     17.30357     12.03817      8.33367         0.000121     -0.000096      0.000062
      3.41321      2.32438      0.93755        -0.000049     -0.000093      0.000109
     12.65715     11.10124      2.75646         0.000524      0.000432      0.000855
     14.29775      5.59064      2.12342         0.000376     -0.000775      0.000197
      3.85481      2.19706      2.92219         0.000193      0.001137     -0.000484
      5.16504      1.65478      0.12082        -0.000034      0.000349     -0.000353
      2.12558      0.78767      0.71617         0.000060      0.000645      0.000317
      9.89557     11.88997      9.89223         0.000286     -0.000498     -0.000301
      6.29183      5.41584      1.28760        -0.000824     -0.001846     -0.000526
     12.07984      9.65195      8.17632         0.000489     -0.000996     -0.000204
      8.76590      8.75799      8.75827        -0.000126      0.000006     -0.000919
      7.57456      5.05884      7.57528         0.000124     -0.002456      0.001530
     13.22191     13.02665      9.09563         0.000230     -0.000264      0.000265
      9.68017      2.84321      5.76258         0.000722      0.000038      0.000284
     10.92054     12.77087      6.44399         0.000499     -0.000633     -0.000148
      9.90539      8.80860      5.41317        -0.000027     -0.000076     -0.000024
     10.87025      6.28860      6.77647         0.000015      0.000393      0.000868
     11.72620      6.99353      3.89443         0.000426      0.000487      0.000687
      8.88062      6.08460      4.44495         0.000621      0.000132      0.000785
      7.56912      2.03097      2.97389        -0.000718     -0.000249     -0.000275
     13.29426     10.40080      4.46022         0.000322     -0.000489     -0.000606
     14.08684     11.04938      1.44113        -0.000721      0.000239     -0.000789
     11.15330     10.02715      2.14969         0.000105     -0.000643     -0.000748
      9.80298      6.59000      0.89287        -0.000423      0.001615      0.000613
     11.22186      3.45652      2.48012        -0.000804      0.001953      0.001283
     17.01334      7.79256      9.29166        -0.000885      0.000995     -0.000066
     13.43871      6.67703     10.01022         0.001179      0.001826      0.001542
     12.13478      3.17809      8.54821         0.000079     -0.000435      0.000287
     13.11371      7.85585      0.08185         0.000050     -0.000620     -0.000334
     15.69466     10.83598      7.46592         0.000528     -0.000072      0.000005
      7.37489     11.85303      6.98927        -0.000125     -0.000021     -0.000389
     14.45845      7.38334      5.96332        -0.000085     -0.000285      0.000821
     15.72807      4.23104      8.48683         0.000128     -0.000774     -0.000610
      5.32405      4.80440      4.76455         0.000327      0.000447      0.000672
     13.48585      3.92074      5.37987        -0.000249      0.000605      0.001768
     17.12357     10.98244      4.09852        -0.000115     -0.000400     -0.000259
      6.41139      8.51810      5.72583        -0.001387      0.001977     -0.001582
      7.40329      8.93028      2.82833         0.000214     -0.000161     -0.000145
      4.46616      8.31437      3.22783         0.000229     -0.000646     -0.000341
     10.47866      4.47814      0.53658         0.000499     -0.000634     -0.001448
     12.64327      4.89552      3.54359        -0.002190     -0.000573     -0.001087
      9.11216     13.04227      7.96800        -0.000150     -0.000023      0.000103
      2.77284      4.24580      0.23754        -0.000350     -0.000100     -0.000475
     11.51340      4.09145      6.47690         0.000125      0.000254      0.000477
      6.72534      6.29732      5.72670         0.000012     -0.000083     -0.000725
     13.96648     10.76299      9.00901         0.000101     -0.000261     -0.000206
     14.05152      6.82283      7.97696         0.001241      0.001098      0.000419
     16.38421      7.62468      7.13047        -0.000181     -0.000750     -0.000525
     15.48764      5.25757      6.55054        -0.000245      0.000169     -0.000269
      4.84800      6.08542      2.98206        -0.000118      0.000080     -0.000086
 -----------------------------------------------------------------------------------
    total drift:                               -0.002595     -0.001388     -0.000815
```

The levels, in eV, are:

```
on the mesh  k = 0.0000 0.0000 0.0000  spin 1  highest filled 2.4044  lowest empty 3.2931
on the mesh  k = 0.0000 0.0000 0.0000  spin 2  highest filled 2.4040  lowest empty 3.2908
at an edge   k = 0.0000 0.0000 0.3333  spin 1  highest filled 2.4033  lowest empty 3.3141
at an edge   k = 0.3333 -0.3333 0.3333  spin 1  highest filled 2.3967  lowest empty 3.3117
at an edge   k = 0.0000 0.0000 0.3333  spin 2  highest filled 2.4033  lowest empty 3.3107
at an edge   k = 0.3333 -0.3333 0.3333  spin 2  highest filled 2.3966  lowest empty 3.3101
```

The gap is 3.2908 − 2.4044 = 0.8864 eV.

The stress that the unstrained cell keeps does work on any strain, which would favour one sign. So the strain energy is the energy less V₀ σ₀:ε, where ε is the whole strain of the relaxed cell. Together, the points are:

| misfit (%) | energy (meV/atom) | strain energy (meV/atom) | from the elastic tensor (meV/atom) | mean tension in the plane (GPa) | strain along the normal (%) | space group | gap (eV) | cell's moment (μB) | largest atom's moment (μB) |
| --- | --- | --- | --- | --- | --- | --- | --- | --- | --- |
| -2.0 | 1.56 | 1.56 | 1.48 | -0.554 | 2.03 | P1 | 0.926 | 0.00 | 2.59 |
| 0.0 | 0.00 | 0.00 | 0.00 | 0.000 | 0.00 | P1 | 0.899 | 0.00 | 2.59 |
| 2.0 | 1.40 | 1.40 | 1.48 | 0.455 | -1.66 | P1 | 0.886 | 0.00 | 2.60 |

The elastic tensor gives this plane a biaxial modulus M of 25.5 GPa, an energy of M e² per volume, and a strain along the normal of -0.92 e. The strain energies depart from that as the response stops being linear.

A strain can split a band edge or change which band it is, so the gap's slope is given for each side, from the unstrained point and the nearest other. For each 1% by which the misfit rises it is -13 meV when squeezed and -7 meV when stretched.

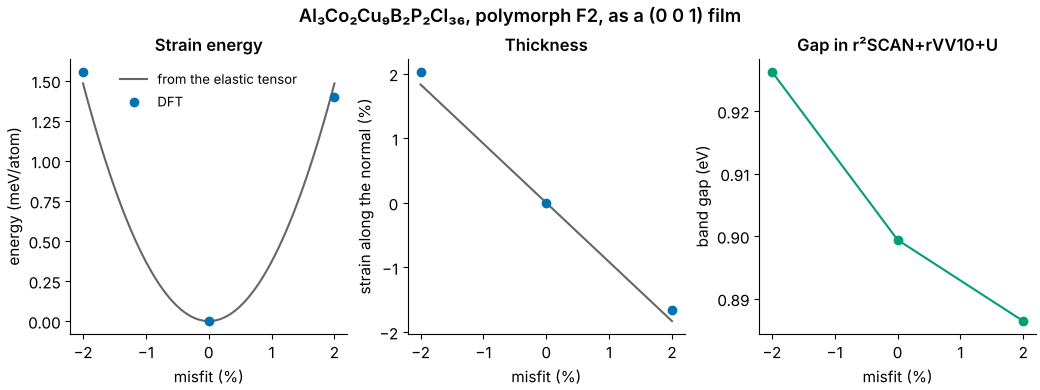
The strain energy of polymorph F2 when its (0 0 1) plane is stretched or squeezed equally in all directions (left), and its strain along the normal (middle) and its gap in DFT (right). The grey lines are what the elastic tensor predicts.

### How far to trust it

The error bars are those of the fits, and leave out the functional's error and the effect of temperature. These runs follow this polymorph alone, in its own cell and symmetry, so they would miss most transitions. These gaps are those of r²SCAN+rVV10+U, which are usually too small, so their changes mean more than their sizes.

## Ideal strength of Al3Co2Cu9B2P2Cl36, polymorph F2

The ideal strength is the highest stress that a perfect crystal bears before it gives way. A real one fails at its flaws far sooner, but the ideal strength sets the limit, and shows which bonds go first and whether shear or tension is the easier way to fail.

The values are for this polymorph's structure F2-1.

The settings and the unstrained structure are those of the elastic constants: VASP with plane waves up to 600 eV and r²SCAN+rVV10 with a Hubbard U of 2.7 eV on Co's d shell (fitted to HSE06's moment), in a cell of 54 atoms with a 2×2×2 k-mesh. There is no spin–orbit coupling. The spins are in the lowest collinear order that fits this cell. A larger cell may hold a lower one. A load is applied in steps, each to the last one's relaxed cell. One strain is imposed, and the other five and the atoms relax until those stresses match the unstrained cell's, to forces under 10 meV/Å, or 20 after eight points. A relaxation starts from a guess in the open learned potential PET-OMat, where that stays near the start. That guess could break a bond too soon, so where the stress falls by over 3% straight after its highest, the step is done again without it. A load ends once its stress has fallen by about 2% from its highest, or after twelve steps, or at a step that doesn't settle. So only the first peak is found, which may be a slip or a change of structure rather than a fracture. The first pull is across the most widely spaced planes. The shear slides the most widely spaced planes along their shortest repeat, in one sense only. The cell keeps whatever symmetry the load leaves it, so a weaker way of failing that breaks that symmetry, or needs a larger cell, would be missed. The numbers of k-points and of points in the Fourier grids stay as they were, so along a stretch the k-mesh gets finer and the grids coarser.

For each point the listings have VASP's last cycle, its energy in eV and its stress, and then the largest force. The stress is in kbar, in the order xx, yy, zz, xy, yz, zx, and is positive in compression. In the tables it is multiplied by −0.1 and resolved on the load. It is the true stress, and the strain is the engineering one. Normal stresses first have the finite basis's offset taken off, which is 0.261 GPa, with tension positive, times the unstrained volume over the cell's own. The unstrained cell keeps a stress of 0.001 0.001 0.002 0.001 0.000 0.000 GPa, with tension positive and in the order xx, yy, zz, yz, xz, xy. Indices are the conventional cell's, and Cartesian directions refer to the frame that has x along a and y in the plane of a and b. The unstrained cell's last point was:

```
DAV:  14    -0.435564060016E+03   -0.17717E-07   -0.44318E-08  4755   0.218E-03
   1 F= -.43556406E+03 E0= -.43556406E+03  d E =-.150550E-48  mag=     0.0000
  in kB      -2.61326    -2.61676    -2.63184     0.00029    -0.01042    -0.00332
```

Gaps are followed on the k-mesh alone, whose points are in the calculated cell's reciprocal vectors, so the true one may be smaller.

The levels, in eV, are:

```
on the mesh  k = 0.0000 0.0000 0.0000  spin 2  highest filled 2.5926  lowest empty 3.4920
```

The gap is 3.4920 − 2.5926 = 0.8994 eV.

### The pull across (0 0 1)

In Cartesian axes the pull is along (0.00, 0.00, 1.00). Each step adds a strain of 4% to the last cell.

Step 1:

```
point 1
DAV:  35    -0.434966175641E+03   -0.53571E-06   -0.59103E-07  5265   0.141E-02
   1 F= -.43496618E+03 E0= -.43496618E+03  d E =-.166775E-31  mag=     0.0000
  in kB     -16.28578   -12.06062   -38.47087     1.19106     4.47911    -0.17130
  largest force 1202.9 meV/Å
point 2
DAV:  22    -0.435437119052E+03   -0.22131E-05   -0.10057E-05  7920   0.359E-02
   1 F= -.43543712E+03 E0= -.43543712E+03  d E =-.533123E-35  mag=     0.0000
  in kB      -1.56598    -2.47441    -5.19087    -0.28697    -1.24992     0.64891
  largest force 595.2 meV/Å
point 3
DAV:  22    -0.435466908543E+03   -0.17592E-05   -0.12530E-05  7065   0.533E-02
   1 F= -.43546691E+03 E0= -.43546691E+03  d E =-.113469E-37  mag=     0.0000
  in kB      -2.39346    -2.55258    -8.97557     0.13400     0.41439    -0.41848
  largest force 252.6 meV/Å
point 4
DAV:  11    -0.435470960212E+03   -0.37394E-06   -0.93134E-06  9405   0.211E-02
   1 F= -.43547096E+03 E0= -.43547096E+03  d E =-.336073E-37  mag=     0.0000
  in kB      -2.93203    -2.64565    -8.86510     0.01617     0.16356    -0.03177
  largest force 74.8 meV/Å
point 5
DAV:  11    -0.435472667573E+03   -0.64037E-06   -0.28062E-06  6720   0.140E-02
   1 F= -.43547267E+03 E0= -.43547267E+03  d E =-.182916E-35  mag=     0.0000
  in kB      -2.66951    -2.61473    -8.07403     0.01339    -0.15493     0.21413
  largest force 113.3 meV/Å
point 6
DAV:  10    -0.435473820214E+03   -0.81047E-06   -0.15270E-06  5625   0.164E-02
   1 F= -.43547382E+03 E0= -.43547382E+03  d E =-.307881E-36  mag=     0.0000
  in kB      -2.53048    -2.57325    -7.95338    -0.02790    -0.01669    -0.05720
  largest force 17.1 meV/Å
point 7
DAV:   8    -0.435474235974E+03   -0.16793E-05   -0.68042E-06  8220   0.244E-02
   1 F= -.43547424E+03 E0= -.43547424E+03  d E =-.392572E-36  mag=     0.0000
  in kB      -2.48847    -2.51612    -8.01549     0.03098     0.05497    -0.05226
  largest force 21.4 meV/Å
point 8
DAV:   7    -0.435474394936E+03    0.14301E-06   -0.16994E-05 10065   0.199E-02
   1 F= -.43547439E+03 E0= -.43547439E+03  d E =-.362288E-36  mag=     0.0000
  in kB      -2.74197    -2.70177    -8.25176     0.03265    -0.01163     0.02971
  largest force 14.1 meV/Å
point 9
DAV:   8    -0.435474687112E+03    0.18275E-05   -0.20444E-05 11790   0.332E-02
   1 F= -.43547469E+03 E0= -.43547469E+03  d E =-.426180E-36  mag=     0.0000
  in kB      -2.42074    -2.38357    -7.77646    -0.04686    -0.09356     0.06756
  largest force 25.1 meV/Å
point 10
DAV:   9    -0.435474884533E+03    0.22019E-05   -0.10154E-05  9045   0.328E-02
   1 F= -.43547488E+03 E0= -.43547488E+03  d E =-.318640E-35  mag=     0.0000
  in kB      -2.76902    -2.78855    -7.94695    -0.07816    -0.07818    -0.02205
  largest force 16.1 meV/Å
```

The last point's cell, positions and forces are:

```
  volume of cell :     1281.37
      direct lattice vectors                 reciprocal lattice vectors
    11.295393884  0.047472582  0.027922432     0.088752093 -0.037009433 -0.026248089
     4.409425547 10.561431084  0.018026846    -0.000324685  0.094870818 -0.029951353
     4.611228798  3.417126019 10.773748496    -0.000229476 -0.000062822  0.092936348

 POSITION                                       TOTAL-FORCE (eV/Angst)
 -----------------------------------------------------------------------------------
     10.04624      6.92182      5.50376        -0.002448      0.003393     -0.008566
      5.76624      9.01079      4.15013         0.001042     -0.000743      0.004767
     10.22541      9.52675     10.19833         0.001205     -0.000130     -0.001009
      7.93378      2.89123      7.60720        -0.001053      0.001003     -0.004405
     16.91538     11.70446      8.79798        -0.000789      0.000971     -0.002744
      3.29312      2.23308      0.94918        -0.001987      0.002109     -0.012609
     12.33661     10.80886      3.00347        -0.006153      0.005146     -0.013783
     13.86406      5.51360      2.19113        -0.001797     -0.002192      0.000117
      3.71554      2.07245      2.93574         0.003629     -0.000267      0.015711
      5.05143      1.60258      0.12606        -0.002192      0.000989     -0.000815
      2.02277      0.68220      0.68679        -0.001580      0.000282     -0.000927
      9.68834     11.58656     10.49596        -0.001302      0.001464     -0.003759
      6.12149      5.24424      1.33963        -0.002727     -0.000036      0.003423
     11.82648      9.30050      8.77566        -0.005310      0.003313      0.004249
      8.55858      8.46363      9.32791        -0.000979      0.000564      0.000087
      7.43305      4.96228      7.98435         0.001640     -0.000242      0.001197
     12.96637     12.65419      9.51259         0.002481     -0.000502      0.003724
      9.48261      2.72409      6.10747        -0.001579      0.001547      0.002620
     10.69276     12.31184      6.84657         0.000029      0.000542      0.002253
      9.68428      8.66578      5.76617         0.002916      0.001201     -0.001050
     10.64238      6.15278      7.10264         0.005085     -0.003857      0.007070
     11.49995      6.85593      4.21146        -0.001360      0.002651      0.001793
      8.67811      5.93266      4.76337         0.000404      0.001524      0.000339
      7.35905      2.10423      3.18058        -0.001411     -0.001266     -0.002100
     12.90958     10.12561      4.73052         0.005353     -0.005579      0.011199
     13.80196     10.69639      1.73305         0.004182     -0.000184     -0.007925
     10.84062      9.74770      2.35412        -0.003384     -0.002501     -0.001969
      9.55329      6.48738      0.98712        -0.000462     -0.001304      0.003607
     10.88642      3.37631      2.55685         0.001434      0.000558      0.005316
     16.55045      7.58476      9.84077         0.002755     -0.000150     -0.003546
     13.12250      6.40376     10.56627         0.003712     -0.000326      0.002970
     11.86888      3.21110      8.89772         0.000793     -0.001613     -0.001245
     17.39202     11.13962     10.76612         0.001616     -0.003733      0.003581
     15.31270     10.45814      7.97775        -0.001077      0.000693      0.000110
      7.27557     11.39599      7.42220        -0.001383      0.000215      0.002481
     14.03778      7.20366      6.52670         0.005634      0.002922     -0.012149
     15.34436      4.18552      8.78964         0.001526      0.000232      0.001294
      5.27633      4.61237      4.89977        -0.003676      0.002104      0.002733
     13.18307      3.74247      5.51590         0.004766     -0.006572      0.009523
     16.61711     10.77451      4.45545         0.001104     -0.000409      0.001820
      6.25576      8.28193      6.05870         0.000184      0.003296     -0.008218
      7.20186      8.69350      3.13577        -0.000744      0.001098      0.006626
     15.58309      8.08384      3.61054         0.001890      0.003211      0.001762
     10.16926      4.36196      0.57419        -0.008183     -0.001921     -0.000699
     12.31532      4.74570      3.70694        -0.002721      0.002759     -0.011144
      8.99106     12.53688      8.48115        -0.001132     -0.001852      0.004127
      2.64665      4.15315      0.25600        -0.001593      0.001638     -0.000248
     11.34248      3.99401      6.76562         0.000913      0.001752     -0.002091
      6.53149      6.05179      6.13665        -0.001237      0.001084     -0.001302
     13.70779     10.37912      9.64180        -0.002174     -0.000851     -0.000527
     13.84885      6.39195      8.52337         0.004242     -0.008859      0.005891
     15.99397      7.54515      7.62975        -0.001411     -0.003134      0.000936
     15.31485      5.14273      6.78759         0.003821      0.000621     -0.004870
      4.70739      5.83344      3.08791        -0.000514     -0.000665     -0.003623
 -----------------------------------------------------------------------------------
    total drift:                                0.001688     -0.011956      0.002306
```

The levels, in eV, are:

```
on the mesh  k = 0.0000 0.0000 0.0000  spin 2  highest filled 2.4851  lowest empty 3.3355
```

The gap is 3.3355 − 2.4851 = 0.8504 eV.

Step 2:

```
point 1
DAV:  34    -0.435230887024E+03   -0.26160E-05   -0.14059E-05  8010   0.197E-02
   1 F= -.43523089E+03 E0= -.43523089E+03  d E =-.192624E-27  mag=    -0.0000
  in kB      -2.30982    -2.19509   -11.94757    -0.13828     0.09264    -0.23075
  largest force 63.2 meV/Å
point 2
DAV:  14    -0.435237875441E+03   -0.25284E-05   -0.37706E-06  6525   0.259E-02
   1 F= -.43523788E+03 E0= -.43523788E+03  d E =-.992459E-14  mag=    -0.0000
  in kB      -2.43944    -2.34626   -12.30741    -0.01640    -0.00585     0.03818
  largest force 60.1 meV/Å
point 3
DAV:  10    -0.435238989748E+03   -0.84338E-06   -0.19938E-06  6375   0.189E-02
   1 F= -.43523899E+03 E0= -.43523899E+03  d E =-.213880E-30  mag=    -0.0000
  in kB      -2.54980    -2.57381   -12.16962     0.01654    -0.02441    -0.01875
  largest force 16.0 meV/Å
point 4
DAV:  10    -0.435239237840E+03   -0.44603E-06   -0.22519E-06  6180   0.935E-03
   1 F= -.43523924E+03 E0= -.43523924E+03  d E =-.238938E-30  mag=    -0.0000
  in kB      -2.56431    -2.50782   -12.11539    -0.03901     0.00795     0.00974
  largest force 7.5 meV/Å
```

The last point's cell, positions and forces are:

```
  volume of cell :     1305.19
      direct lattice vectors                 reciprocal lattice vectors
    11.224741174  0.083731490  0.038019153     0.089456962 -0.037847223 -0.025309303
     4.416356561 10.423861459  0.022111855    -0.000620497  0.096257718 -0.028798107
     4.602303642  3.382927600 11.208277345    -0.000302219 -0.000061519  0.089362441

 POSITION                                       TOTAL-FORCE (eV/Angst)
 -----------------------------------------------------------------------------------
     10.01921      6.87603      5.71640        -0.001026      0.000421      0.000414
      5.67827      8.88975      4.45207        -0.000965     -0.001366      0.001616
     10.21076      9.41708     10.66537         0.000313      0.001868     -0.000910
      7.92091      2.87065      7.88819        -0.001406      0.000852     -0.000023
     16.85705     11.61762      9.13525        -0.000431      0.000631     -0.001052
      3.25420      2.21271      0.97869         0.000098     -0.001248      0.000020
     12.28662     10.71089      3.17058        -0.000633     -0.001132     -0.000016
     13.76406      5.54057      2.23591        -0.000824     -0.000403      0.001906
      3.64517      2.03617      2.97324         0.001565     -0.000026      0.000057
      5.02166      1.59679      0.16672        -0.000087     -0.000574     -0.000008
      2.00410      0.64913      0.68059         0.000140      0.000589     -0.000073
      9.67419     11.48959     10.89867        -0.000202      0.000342     -0.000432
      6.08240      5.23094      1.41084         0.000233     -0.000404      0.001155
     11.80633      9.16033      9.24834        -0.000608     -0.000247     -0.000887
      8.55183      8.35390      9.78606         0.000117     -0.000301      0.000091
      7.43585      4.94930      8.24281         0.000800      0.000182      0.000301
     12.94510     12.54945      9.82434        -0.000187      0.000123      0.001002
      9.44731      2.68196      6.37091         0.000287      0.000170     -0.001198
     10.68352     12.14057      7.15991         0.000391     -0.001144     -0.001100
      9.63978      8.61716      5.97850         0.001155     -0.000211     -0.000281
     10.60679      6.11458      7.31169        -0.000317      0.000364      0.000753
     11.49061      6.82665      4.42940         0.000632      0.000675     -0.001077
      8.66775      5.87614      4.95874        -0.000520     -0.000108     -0.000458
      7.31800      2.15343      3.29004        -0.002914      0.004079      0.001647
     12.79401     10.06412      4.92928         0.001375     -0.002791      0.002131
     13.79045     10.55282      1.95051         0.000205      0.000384      0.002279
     10.80376      9.64964      2.48917        -0.001631     -0.000137     -0.000356
      9.53515      6.47007      0.99117        -0.000629     -0.000290      0.001306
     10.85425      3.39374      2.59639         0.001864      0.003679      0.000604
     16.48575      7.53288     10.22957        -0.000314      0.001045      0.002399
     13.13800      6.30078     11.01702         0.000154     -0.000893     -0.001164
     11.82282      3.26943      9.11961        -0.000063      0.000256      0.000786
     17.32386     11.13082     11.12836         0.000321     -0.001399      0.001194
     15.25443     10.34117      8.36366        -0.000099     -0.000632     -0.000099
      7.27966     11.21395      7.75120         0.001108     -0.000906     -0.000921
     13.93561      7.12253      6.98898        -0.001087     -0.000735     -0.001781
     15.31812      4.15853      8.97889         0.002816     -0.000849     -0.002212
      5.27803      4.56229      5.03249        -0.000295     -0.000515     -0.001838
     13.11286      3.71476      5.62172         0.000859      0.000758      0.000033
     16.45800     10.69079      4.77068        -0.000155     -0.000071      0.000608
      6.22238      8.17061      6.33553        -0.000213      0.001317     -0.002258
      7.08165      8.59076      3.38535         0.000586     -0.000316     -0.001179
     15.41939      7.97715      3.96671         0.000045      0.000086      0.000876
     10.14810      4.33889      0.57911         0.001082     -0.002431      0.000092
     12.26917      4.73292      3.80176        -0.001920     -0.003982     -0.002567
      9.01352     12.28232      8.83796         0.001004     -0.001791      0.001135
      2.60887      4.13545      0.28468         0.000972     -0.000296     -0.002267
     11.33630      3.96703      6.94647        -0.000493     -0.001199      0.000546
      6.52994      5.93528      6.35688        -0.001766      0.000427      0.000422
     13.68541     10.28278     10.06926        -0.000512      0.001172     -0.001396
     13.92124      6.15533      8.96307        -0.000618      0.002885      0.006941
     15.93344      7.50950      7.98700         0.002152      0.001217     -0.001185
     15.30459      5.12981      6.94933         0.000104      0.000671     -0.004011
      4.66036      5.74314      3.18674        -0.000463      0.002209      0.000435
 -----------------------------------------------------------------------------------
    total drift:                                0.004333      0.005225      0.003829
```

The levels, in eV, are:

```
on the mesh  k = 0.0000 0.0000 0.0000  spin 2  highest filled 2.4366  lowest empty 3.1884
```

The gap is 3.1884 − 2.4366 = 0.7518 eV.

Step 3:

```
point 1
DAV:  38    -0.434885909648E+03   -0.11671E-05   -0.29483E-06  6440   0.342E-02
   1 F= -.43488591E+03 E0= -.43488591E+03  d E =-.110235E-19  mag=    -0.0000
  in kB      -2.02968    -2.01028   -13.96383     0.15414     0.19490     0.03139
  largest force 74.8 meV/Å
point 2
DAV:  14    -0.434900170959E+03    0.59124E-06   -0.26707E-05  9640   0.318E-02
   1 F= -.43490017E+03 E0= -.43490017E+03  d E =-.326114E-13  mag=     0.0000
  in kB      -1.98100    -2.04740   -13.87965    -0.07643    -0.04143     0.05595
  largest force 64.3 meV/Å
point 3
DAV:  13    -0.434901145781E+03   -0.10091E-05   -0.74348E-06  8200   0.330E-02
   1 F= -.43490115E+03 E0= -.43490115E+03  d E =-.344777E-24  mag=    -0.0000
  in kB      -2.69013    -2.69095   -13.91832    -0.04103    -0.03239     0.07382
  largest force 60.6 meV/Å
point 4
DAV:  12    -0.434903101886E+03   -0.98356E-06   -0.24248E-06  6264   0.221E-02
   1 F= -.43490310E+03 E0= -.43490310E+03  d E =-.285886E-20  mag=    -0.0000
  in kB      -2.81546    -2.76741   -13.82302    -0.00422     0.02158    -0.02587
  largest force 26.6 meV/Å
point 5
DAV:  10    -0.434903998727E+03    0.11619E-05   -0.13004E-05  9816   0.642E-02
   1 F= -.43490400E+03 E0= -.43490400E+03  d E =-.643883E-20  mag=    -0.0000
  in kB      -2.54814    -2.52435   -13.82305     0.01406     0.00730    -0.02719
  largest force 15.4 meV/Å
point 6
DAV:  11    -0.434904335112E+03   -0.82118E-06   -0.39863E-06  6760   0.385E-02
   1 F= -.43490434E+03 E0= -.43490434E+03  d E =-.276521E-19  mag=    -0.0000
  in kB      -2.32304    -2.32407   -13.64682     0.02016    -0.03017    -0.01638
  largest force 8.2 meV/Å
```

The last point's cell, positions and forces are:

```
  volume of cell :     1329.79
      direct lattice vectors                 reciprocal lattice vectors
    11.203006294  0.113865798  0.070870818     0.089810649 -0.038757497 -0.024496815
     4.437054322 10.244624342  0.058731374    -0.000820777  0.098127678 -0.027913019
     4.635181088  3.360364508 11.676999981    -0.000540956 -0.000258320  0.085927505

 POSITION                                       TOTAL-FORCE (eV/Angst)
 -----------------------------------------------------------------------------------
     10.05058      6.79632      5.92088        -0.001477     -0.001321      0.000291
      5.59849      8.70000      4.87248         0.000098     -0.000105     -0.002191
     10.24068      9.33290     11.17394         0.000528     -0.000063     -0.000098
      7.95412      2.84933      8.20445        -0.001062      0.001661     -0.000085
     16.91291     11.49754      9.56003         0.001049      0.002054     -0.000624
      3.26136      2.16745      1.05469         0.001513     -0.003165      0.000943
     12.31664     10.57021      3.36412        -0.001384     -0.000387     -0.000429
     13.73753      5.54602      2.34096        -0.000767     -0.000414     -0.001075
      3.62922      1.96722      3.05199         0.000028      0.000196     -0.000387
      5.03670      1.57097      0.24482        -0.000748      0.000235      0.001409
      2.03310      0.59366      0.71828         0.000169      0.002486      0.000318
      9.69611     11.41106     11.29528        -0.000831     -0.000776     -0.002140
      6.06531      5.26310      1.49086        -0.000734      0.000306     -0.001441
     11.84253      9.01269      9.77187        -0.000228     -0.000082      0.000967
      8.60071      8.22916     10.31492         0.000786     -0.000070      0.001453
      7.47334      4.93393      8.48202         0.000278      0.000049     -0.001830
     12.99958     12.42486     10.20831         0.000067     -0.001864     -0.000781
      9.47365      2.61351      6.68719         0.001337     -0.000694     -0.002012
     10.74387     11.90857      7.55189         0.000276      0.000077     -0.000328
      9.60981      8.52356      6.16300         0.000015      0.001239     -0.000359
     10.62639      6.05885      7.52251         0.000068      0.000042     -0.001023
     11.55121      6.77160      4.66341         0.002265     -0.000430      0.000513
      8.74038      5.75555      5.13049         0.000823      0.000953      0.001077
      7.34233      2.20120      3.36349         0.000155     -0.001844      0.000483
     12.71569      9.98773      5.16923        -0.000079      0.000743     -0.003416
     13.88322     10.34838      2.23476         0.001748     -0.000456      0.000004
     10.86132      9.50353      2.63135         0.000276      0.000523      0.001950
      9.55019      6.42185      1.02059         0.000771     -0.001239     -0.000311
     10.88174      3.37968      2.70031        -0.001112     -0.000933      0.001189
     16.53046      7.44560     10.76797         0.000418     -0.000221      0.002020
     13.20766      6.18479     11.62155         0.001104     -0.000982      0.000655
     11.84914      3.31749      9.37363         0.000014     -0.001263     -0.000369
     17.34077     11.09871     11.58159        -0.000029     -0.000656     -0.000033
     15.29284     10.18500      8.84491        -0.000724      0.002877     -0.000600
      7.34842     10.97415      8.16390        -0.001783      0.000161     -0.000680
     13.99730      6.92657      7.48283         0.007612     -0.000288      0.002934
     15.31506      4.22990      9.15548        -0.004170      0.003818      0.004062
      5.34245      4.44616      5.09849        -0.001681     -0.002354     -0.002805
     13.10925      3.66171      5.76954        -0.000255     -0.000264      0.000959
     16.35208     10.53129      5.24599         0.000635      0.001601      0.000289
      6.17160      7.94065      6.67176         0.002241     -0.000609     -0.001205
      6.95582      8.44088      3.72608         0.000291      0.000735     -0.001202
     15.29863      7.82596      4.40412        -0.000819      0.000506     -0.000196
     10.18101      4.28441      0.65961        -0.002040      0.000718      0.003572
     12.29267      4.68922      3.94226         0.001585     -0.000075      0.005478
      9.05367     12.16002      9.20659         0.000939      0.001526      0.000842
      2.61544      4.09461      0.36800        -0.000803      0.000402     -0.001101
     11.38837      3.90902      7.15886         0.002707      0.000930     -0.001848
      6.66016      5.71158      6.45598        -0.000045      0.001496      0.000244
     13.70637     10.17145     10.56416        -0.001619      0.000294      0.001462
     13.85476      6.21971      9.54827        -0.000832     -0.002537      0.000351
     15.83815      7.65031      8.57466        -0.005686     -0.000198     -0.001128
      4.22225      4.89965      6.97729        -0.002670     -0.003046     -0.002614
      4.63512      5.69140      3.30457         0.001781      0.000709     -0.001153
 -----------------------------------------------------------------------------------
    total drift:                                0.008760      0.004664      0.006751
```

The levels, in eV, are:

```
on the mesh  k = 0.0000 0.0000 0.0000  spin 2  highest filled 2.3843  lowest empty 3.0533
```

The gap is 3.0533 − 2.3843 = 0.6690 eV.

Step 4:

```
point 1
DAV:  24    -0.433946600087E+03   -0.69341E-06   -0.21399E-05 11544   0.520E-02
   1 F= -.43394660E+03 E0= -.43394660E+03  d E =-.833004E-15  mag=     0.0000
  in kB     -14.22729   -11.01302   -46.88066     1.32267     2.94331    -0.38999
  largest force 1350.3 meV/Å
point 2
DAV:  26    -0.434437397060E+03   -0.14709E-05   -0.35107E-06  6320   0.352E-02
   1 F= -.43443740E+03 E0= -.43443740E+03  d E =-.165301E-18  mag=    -0.0000
  in kB      -1.05913    -2.15878   -12.40184    -0.16818    -1.37036     0.78567
  largest force 788.9 meV/Å
point 3
DAV:  16    -0.434473625844E+03   -0.11728E-06   -0.50622E-06  7184   0.246E-02
   1 F= -.43447363E+03 E0= -.43447363E+03  d E =-.338709E-11  mag=    -0.0000
  in kB      -2.14508    -2.69798   -17.23308     0.04539     0.51281    -0.44159
  largest force 356.8 meV/Å
point 4
DAV:  28    -0.434473566360E+03    0.61395E-06   -0.88860E-07  6392   0.144E-02
   1 F= -.43447357E+03 E0= -.43447357E+03  d E =-.419547E-27  mag=     0.0000
  in kB      -2.10808    -2.69101   -17.19574     0.05404     0.49660    -0.44557
  largest force 355.9 meV/Å
point 5
DAV:  17    -0.434450936721E+03    0.40091E-08   -0.91924E-06  8840   0.311E-02
   1 F= -.43445094E+03 E0= -.43445094E+03  d E =-.408181E-21  mag=    -0.0000
  in kB      -1.77218    -1.79344   -13.65001    -0.11162    -0.79049     0.57517
  largest force 1035.2 meV/Å
point 6
DAV:  21    -0.434494100791E+03    0.17410E-05   -0.22194E-05 12448   0.204E-02
   1 F= -.43449410E+03 E0= -.43449410E+03  d E =-.502998E-30  mag=    -0.0000
  in kB      -2.22437    -2.30692   -16.40821     0.03067     0.04960     0.03344
  largest force 196.8 meV/Å
point 7
DAV:  12    -0.434505708222E+03    0.12127E-05   -0.23131E-05 11928   0.305E-02
   1 F= -.43450571E+03 E0= -.43450571E+03  d E =-.859273E-33  mag=    -0.0000
  in kB      -2.53677    -2.48398   -15.75205     0.01134    -0.14157     0.12927
  largest force 99.4 meV/Å
point 8
DAV:  28    -0.434505574824E+03   -0.70113E-06   -0.10557E-06  6400   0.187E-02
   1 F= -.43450557E+03 E0= -.43450557E+03  d E =-.229544E-30  mag=    -0.0000
  in kB      -2.73265    -2.73008   -15.99088     0.04108    -0.13653     0.15097
  largest force 99.3 meV/Å
point 9
DAV:  16    -0.434516930605E+03   -0.12856E-05   -0.11342E-05  8184   0.200E-02
   1 F= -.43451693E+03 E0= -.43451693E+03  d E =-.417785E-15  mag=     0.0000
  in kB      -2.38950    -2.44480   -14.95281     0.02314    -0.03288    -0.02373
  largest force 47.3 meV/Å
point 10
DAV:  16    -0.434527256600E+03   -0.15622E-05   -0.47898E-06  6976   0.184E-02
   1 F= -.43452726E+03 E0= -.43452726E+03  d E =-.199095E-13  mag=    -0.0000
  in kB      -2.20717    -2.28308   -14.10566     0.00420    -0.00178    -0.12679
  largest force 79.5 meV/Å
point 11
DAV:  25    -0.434538651467E+03   -0.20965E-05   -0.13930E-05  7232   0.350E-02
   1 F= -.43453865E+03 E0= -.43453865E+03  d E =-.994013E-15  mag=    -0.0000
  in kB      -2.15489    -2.23643   -13.39509    -0.01070     0.05165    -0.17393
  largest force 107.9 meV/Å
point 12
DAV:  24    -0.434549351491E+03   -0.13421E-05   -0.95341E-06  6528   0.622E-02
   1 F= -.43454935E+03 E0= -.43454935E+03  d E =-.143839E-15  mag=    -0.0000
  in kB      -2.15341    -2.23929   -12.95635    -0.02810     0.07874    -0.14918
  largest force 81.4 meV/Å
point 13
DAV:  24    -0.434556463607E+03   -0.21400E-05   -0.13753E-05  7000   0.334E-02
   1 F= -.43455646E+03 E0= -.43455646E+03  d E =-.757895E-15  mag=    -0.0000
  in kB      -2.30305    -2.43913   -12.91603    -0.00181    -0.00850    -0.04834
  largest force 58.8 meV/Å
point 14
DAV:  16    -0.434557920962E+03    0.22630E-06   -0.14655E-06  6112   0.136E-02
   1 F= -.43455792E+03 E0= -.43455792E+03  d E =-.763406E-12  mag=    -0.0000
  in kB      -2.42263    -2.37227   -13.33019     0.11416     0.05826    -0.05200
  largest force 122.5 meV/Å
point 15
DAV:  24    -0.434559155915E+03   -0.44146E-06   -0.74194E-07  5192   0.334E-02
   1 F= -.43455916E+03 E0= -.43455916E+03  d E =-.303394E-11  mag=    -0.0000
  in kB      -2.51079    -2.47139   -13.32036    -0.16165    -0.17348     0.00759
  largest force 125.4 meV/Å
point 16
DAV:  37    -0.434559153345E+03   -0.73083E-06   -0.22182E-06  5944   0.261E-02
   1 F= -.43455915E+03 E0= -.43455915E+03  d E =-.173381E-24  mag=     0.0000
  in kB      -2.53860    -2.50152   -13.34528    -0.15735    -0.17509     0.00605
  largest force 125.6 meV/Å
point 17
DAV:  12    -0.434563267710E+03    0.14667E-06   -0.16312E-06  6088   0.206E-02
   1 F= -.43456327E+03 E0= -.43456327E+03  d E =-.330175E-21  mag=    -0.0000
  in kB      -2.41306    -2.36918   -13.33759     0.01077     0.01555    -0.01286
  largest force 12.0 meV/Å
```

The last point's cell, positions and forces are:

```
  volume of cell :     1350.63
      direct lattice vectors                 reciprocal lattice vectors
    11.153411019  0.198179614  0.084883307     0.090553518 -0.040225003 -0.023665787
     4.495783503 10.085204198  0.060494412    -0.001573283  0.100017181 -0.026788481
     4.652324296  3.326640774 12.147079395    -0.000624949 -0.000217011  0.082623102

 POSITION                                       TOTAL-FORCE (eV/Angst)
 -----------------------------------------------------------------------------------
     10.06784      6.82010      6.09110         0.000506     -0.000183      0.001755
      5.62387      8.55209      4.97966         0.001328      0.002711     -0.003575
     10.27086      9.19311     11.72309         0.001926     -0.000079     -0.000018
      7.97991      2.87075      8.49269         0.001184      0.000307      0.000451
     17.01534     11.47058      9.91608         0.000025     -0.001372      0.000337
      3.31142      2.08333      1.18834         0.000253     -0.001438      0.000996
     12.36412     10.49017      3.43607        -0.001636     -0.004494     -0.004504
     13.67798      5.57337      2.47903        -0.000827     -0.001071     -0.001400
      3.67391      1.86129      3.18228        -0.000136      0.000869     -0.001018
      5.07868      1.49938      0.35325        -0.000543      0.000829     -0.000682
      2.08895      0.51565      0.82021         0.000005      0.001401     -0.001449
      9.75646     11.28343     11.73935        -0.001181      0.001435     -0.000986
      6.02735      5.20299      1.59660         0.001082     -0.001697     -0.002094
     11.85436      8.84515     10.30128        -0.000921     -0.000496     -0.001795
      8.61209      8.08728     10.90032        -0.000110      0.000711     -0.001671
      7.47593      4.95920      8.64684        -0.003247      0.002150      0.001653
     13.07063     12.32882     10.52000        -0.000286     -0.000660     -0.001313
      9.51281      2.62017      6.99036         0.000053      0.001968      0.001735
     10.87202     11.67696      7.89738        -0.001090      0.000619      0.000089
      9.57342      8.53879      6.25994         0.001032     -0.001937      0.003688
     10.63897      6.14417      7.72502         0.000447     -0.001373      0.001588
     11.60495      6.79979      4.88112        -0.001134      0.004361      0.002408
      8.81030      5.71165      5.30771         0.001046     -0.001214      0.000552
      7.30754      2.27208      3.30617         0.000004      0.000040      0.001740
     12.70374     10.04166      5.28870         0.000199      0.000508      0.000289
     13.96577     10.21925      2.37072        -0.003226      0.000573     -0.000147
     10.94612      9.36235      2.72252        -0.000009      0.001627      0.001257
      9.47875      6.41634      0.93060        -0.000043      0.003888     -0.001062
     10.75984      3.45430      2.89490        -0.000370      0.003653     -0.006242
     16.51067      7.33441     11.49510        -0.001335      0.000733      0.004038
     13.20008      6.03973     12.16779        -0.000011     -0.002907     -0.003658
     11.89745      3.44147      9.61757        -0.000595     -0.002277      0.000915
     17.31881     11.08401     11.95921        -0.000891      0.001280      0.001387
     15.37166     10.17475      9.15066         0.001392      0.004870     -0.001451
      7.48863     10.73894      8.54803        -0.000336     -0.000473     -0.000382
     14.11610      6.91793      8.07498        -0.003500      0.001019      0.001388
      4.22317      4.00655      9.33042        -0.000096     -0.001156     -0.000994
      5.34544      4.36246      5.29956         0.000343     -0.000568     -0.000981
     13.07722      3.70982      5.94600         0.000972     -0.002981      0.003232
     16.36876     10.51400      5.24989         0.001816     -0.000772     -0.000456
      6.16932      7.90168      6.69568         0.000220     -0.000657      0.002363
      6.88245      8.21619      3.71674         0.001347      0.000228      0.000711
     15.18854      7.79176      4.60385         0.000627      0.001443      0.000216
     10.06866      4.23853      0.80437         0.003398     -0.005762      0.003097
     12.25464      4.71081      4.10403         0.003634      0.003216     -0.000669
      9.22940     11.89117      9.59112         0.000291     -0.002776     -0.001133
      2.67086      4.02472      0.54313         0.000874      0.001214     -0.000294
     11.39028      3.99083      7.37138        -0.001243      0.000052      0.000228
      6.70200      5.69453      6.56165        -0.000065      0.000863      0.000220
     13.81272     10.00451     10.87156        -0.004212      0.001040      0.001358
     13.87860      5.90615     10.09079         0.002923      0.005287     -0.003097
     15.31802      7.89485      9.68466         0.000113     -0.011556      0.003371
      4.29684      4.87046      7.20737        -0.000886     -0.000536      0.000475
      4.62223      5.59424      3.49973         0.000892     -0.000461     -0.000465
 -----------------------------------------------------------------------------------
    total drift:                                0.004227      0.009678     -0.003807
```

The levels, in eV, are:

```
on the mesh  k = 0.0000 0.0000 0.0000  spin 1  highest filled 2.2522  lowest empty 2.9809
on the mesh  k = 0.0000 0.0000 0.0000  spin 2  highest filled 2.2501  lowest empty 2.9779
```

The gap is 2.9779 − 2.2522 = 0.7257 eV.

The table follows the longest of each kind of bond that the unstrained crystal has, which are the contacts within 1.2 times an atom's nearest distance and under 1 Å longer than the sum of the covalent radii, or else under 1.1 times that sum, counting only a cation's distances to anions. Together, the steps are:

| strain (%) | stress (GPa) | energy (meV/atom) | volume (Å³/atom) | space group | gap on the mesh (eV) | cell's moment (μB) | largest atom's moment (μB) | longest Al–Cl (Å) | longest B–Cl (Å) | longest Co–Cl (Å) | longest Cu–Cl (Å) | longest P–Cl (Å) |
| --- | --- | --- | --- | --- | --- | --- | --- | --- | --- | --- | --- | --- |
| 0.00 | 0.002 | 0.00 | 23.329 | P1 | 0.899 | 0.00 | 2.59 | 2.188 | 2.094 | 2.326 | 2.515 | 2.043 |
| 4.00 | 0.538 | 1.65 | 23.729 | P1 | 0.850 | 0.00 | 2.60 | 2.190 | 2.101 | 2.333 | 2.551 | 2.041 |
| 8.16 | 0.960 | 6.02 | 24.170 | P1 | 0.752 | 0.00 | 2.60 | 2.189 | 2.088 | 2.340 | 2.555 | 2.040 |
| 12.49 | 1.118 | 12.22 | 24.626 | P1 | 0.669 | 0.00 | 2.60 | 2.204 | 2.035 | 2.340 | 2.467 | 2.041 |
| 16.99 | 1.091 | 18.53 | 25.012 | P1 | 0.726 | 0.00 | 2.60 | 2.229 | 1.956 | 2.337 | 3.535 | 2.040 |

In the relaxed steps the other five stresses stay within 0.022 GPa of the unstrained cell's. The first step's rise in stress over its strain is 13.4 GPa, where the elastic tensor, calculated separately, gives 16.0 for a very small one. The work of a step is the mean of stress times volume at its two ends, times its logarithmic strain, summed over the components. Up to step 3 that comes to 12.1 meV per atom, against a rise in energy of 12.2.

The highest stress is 1.12 GPa, at step 3, so the peak lies at a strain between 8.2 and 17.0%. If the curve bends downwards, no step rises by more than the one before it, so the peak is at most 2 × 0.960 − 0.538 = 1.38 GPa. The strength is then 1.12 to 1.38 GPa. At step 4 the bond that has stretched most in proportion, which need not be the longest, is Cu–Cl, from 2.33 Å at rest to 3.53. By the last relaxed step a new bond has formed, Cu–Cl, from 3.15 Å at rest to 2.34, so the structure is rearranging and not only stretching. A contact that was no bond at rest counts as a new one once it comes from beyond 1.25 to within 1.15 times its atom's nearest distance at rest, or from beyond 1.5 to within 1.2, if it is then under 1 Å longer than the sum of the covalent radii.

### The shear on (0 0 −1) along [1 0 0]

In Cartesian axes the plane's normal is (0.00, 0.00, -1.00), and the side that it faces slides along (1.00, 0.00, 0.00). Each step adds a strain of 5.3% to the last cell.

Step 1:

```
point 1
DAV:  33    -0.435482246476E+03   -0.19401E-05   -0.40514E-06  7500   0.479E-02
   1 F= -.43548225E+03 E0= -.43548225E+03  d E =-.139841E-62  mag=    -0.0000
  in kB      -2.58584    -2.53991    -2.52185     0.11477     0.09330     3.65423
  largest force 48.8 meV/Å
point 2
DAV:  11    -0.435484943145E+03   -0.81825E-07   -0.23991E-06  6600   0.158E-02
   1 F= -.43548494E+03 E0= -.43548494E+03  d E =-.207711E-56  mag=     0.0000
  in kB      -2.66080    -2.63395    -2.62678     0.00947    -0.02538     3.75643
  largest force 15.3 meV/Å
point 3
DAV:   7    -0.435485084710E+03   -0.70906E-06   -0.12535E-05  9165   0.192E-02
   1 F= -.43548508E+03 E0= -.43548508E+03  d E =-.322068E-53  mag=     0.0000
  in kB      -2.49677    -2.40167    -2.47049     0.04578    -0.01137     3.74250
  largest force 9.1 meV/Å
point 4
DAV:  10    -0.435484594915E+03   -0.70166E-06   -0.15641E-06  6030   0.138E-02
   1 F= -.43548459E+03 E0= -.43548459E+03  d E =-.925390E-52  mag=     0.0000
  in kB      -2.63078    -2.67985    -2.73914    -0.03295     0.02615     3.67805
  largest force 25.0 meV/Å
point 5
DAV:   7    -0.435485078328E+03   -0.26051E-05   -0.17704E-05  9900   0.241E-02
   1 F= -.43548508E+03 E0= -.43548508E+03  d E =-.197051E-51  mag=     0.0000
  in kB      -2.51185    -2.57312    -2.58765    -0.02727     0.01633     3.71376
  largest force 9.8 meV/Å
```

The last point's cell, positions and forces are:

```
  volume of cell :     1262.73
      direct lattice vectors                 reciprocal lattice vectors
    11.344022868 -0.005886298  0.004836618     0.088143078 -0.035939902 -0.022462194
     4.378098525 10.743079687 -0.009177934     0.000061468  0.093031689 -0.030948067
     4.043229497  3.442813452 10.357328005    -0.000041106  0.000099221  0.096533063

 POSITION                                       TOTAL-FORCE (eV/Angst)
 -----------------------------------------------------------------------------------
      9.74130      6.96446      5.24693        -0.000785     -0.000915      0.000052
      5.55657      9.16819      3.89464        -0.000169     -0.000903      0.002204
      9.68971      9.65561      9.80585        -0.000903     -0.000153      0.000245
      7.52506      2.92603      7.33243        -0.001384      0.000628      0.000341
     16.47361     11.81321      8.45394        -0.000458     -0.000005      0.000102
      3.30531      2.26480      0.96660        -0.001622      0.000404      0.000552
     12.21791     10.91543      2.76791         0.003124     -0.000915     -0.003017
     13.76759      5.46678      2.18148        -0.000455     -0.000272     -0.000884
      3.67772      2.07226      2.96027         0.000506     -0.001190      0.002177
      5.08956      1.66797      0.16651        -0.001058      0.000392      0.000049
      2.05682      0.71168      0.65746        -0.000051      0.000052      0.000940
      9.18601     11.71909     10.09132        -0.000796     -0.000130      0.001323
      6.11268      5.32954      1.36917        -0.000299     -0.001243      0.000239
     11.29912      9.44779      8.38546         0.000258     -0.000297     -0.000066
      8.02042      8.56857      8.96213        -0.000249     -0.000511      0.001285
      7.04184      4.99806      7.70224         0.000031      0.000632      0.002213
     12.50588     12.82013      9.20126         0.000071      0.000047      0.000518
      9.11353      2.77492      5.86762         0.000098     -0.001510     -0.000439
     10.27263     12.50946      6.52533        -0.000864     -0.000895     -0.000024
      9.41406      8.71310      5.49630        -0.000391      0.001362      0.000345
     10.31259      6.18930      6.86514        -0.000363      0.000741      0.000470
     11.19376      6.86355      3.96852         0.000470      0.002318     -0.000206
      8.35262      5.99372      4.52013         0.000181      0.000703      0.000129
      7.24536      2.01862      2.97955         0.000301     -0.003295      0.002152
     12.77705     10.22599      4.50014        -0.000361     -0.000004     -0.001001
     13.69473     10.85297      1.50931         0.005103     -0.000198     -0.008401
     10.74754      9.82496      2.10741         0.000312      0.000672      0.001943
      9.56107      6.48953      0.89738        -0.000796      0.000598      0.000670
     10.74688      3.32206      2.46042        -0.001431     -0.000525     -0.000078
     16.04938      7.63329      9.44112        -0.000185     -0.000968      0.000362
     12.52337      6.46514     10.00580         0.000116     -0.000052      0.001753
     11.45755      3.13342      8.67300        -0.000508      0.000584      0.000715
     12.86743      7.72733      0.04797        -0.000143      0.000197      0.000264
     14.87624     10.60786      7.56114        -0.000895     -0.000335      0.000019
      6.81501     11.60015      7.13302        -0.000450     -0.000998     -0.000032
     13.76409      7.26899      6.02060        -0.001564      0.000172      0.001155
     14.95307      4.17799      8.55392         0.000029      0.000358      0.001010
      4.93674      4.68209      4.81713        -0.000676      0.001651     -0.000953
     12.89063      3.75026      5.42357        -0.001812     -0.000874     -0.000693
     16.43070     10.87551      4.14754        -0.000119      0.000769      0.000583
      5.94986      8.43747      5.83052        -0.000695      0.000836     -0.000870
      7.04130      8.85954      2.95602         0.000501      0.000123     -0.000306
     15.45957      8.17525      3.26887         0.001081     -0.000390      0.001322
     10.14681      4.36121      0.47797        -0.001441     -0.000814      0.000615
     12.10396      4.76766      3.58685        -0.000714      0.000622      0.001337
      8.54112     12.81994      8.10496         0.000657      0.001057     -0.001828
      2.66172      4.18604      0.28160         0.002516      0.000109     -0.002396
     10.97216      4.01267      6.57255         0.005338     -0.001062     -0.001820
      6.22559      6.22358      5.84706        -0.003294     -0.000784     -0.003422
     13.21897     10.55208      9.14916         0.001459      0.000896      0.002727
     13.26591      6.61410      7.99928        -0.000756     -0.002774     -0.002394
     15.64994      7.52415      7.22839         0.001235      0.003096      0.001125
     14.81851      5.14540      6.57530         0.004653      0.002548     -0.002682
      4.60388      5.96939      3.00531        -0.002352      0.000446      0.000576
 -----------------------------------------------------------------------------------
    total drift:                                0.013712      0.001458     -0.019445
```

The levels, in eV, are:

```
on the mesh  k = 0.0000 0.0000 0.0000  spin 1  highest filled 2.5862  lowest empty 3.4767
on the mesh  k = 0.0000 0.0000 0.0000  spin 2  highest filled 2.5861  lowest empty 3.4738
```

The gap is 3.4738 − 2.5862 = 0.8876 eV.

Step 2:

```
point 1
DAV:  33    -0.435254003187E+03   -0.25736E-05   -0.59298E-06  6645   0.316E-02
   1 F= -.43525400E+03 E0= -.43525400E+03  d E =-.637618E-53  mag=    -0.0000
  in kB      -2.38100    -2.46565    -2.23523     0.05767     0.01950     6.84167
  largest force 32.3 meV/Å
point 2
DAV:  12    -0.435257951057E+03   -0.65250E-06   -0.76571E-06  7920   0.199E-02
   1 F= -.43525795E+03 E0= -.43525795E+03  d E =-.820211E-50  mag=     0.0000
  in kB      -2.74126    -2.55611    -2.60766    -0.01098    -0.02215     6.92436
  largest force 17.0 meV/Å
point 3
DAV:  10    -0.435258588244E+03   -0.13943E-05   -0.10506E-05  8220   0.172E-02
   1 F= -.43525859E+03 E0= -.43525859E+03  d E =-.189651E-46  mag=     0.0000
  in kB      -2.60927    -2.61632    -2.58620     0.00194    -0.01592     6.82173
  largest force 6.1 meV/Å
```

The last point's cell, positions and forces are:

```
  volume of cell :     1273.17
      direct lattice vectors                 reciprocal lattice vectors
    11.303096725 -0.039495733  0.004797429     0.088354538 -0.035556708 -0.017556449
     4.331047646 10.760030069  0.004355136     0.000337376  0.092813204 -0.030781696
     3.468070007  3.455100673 10.455856931    -0.000040680 -0.000022345  0.095661053

 POSITION                                       TOTAL-FORCE (eV/Angst)
 -----------------------------------------------------------------------------------
      9.40741      6.94189      5.28785         0.002428      0.003627      0.000749
      5.27027      9.20028      3.96179        -0.000747      0.002263     -0.002350
      9.08885      9.70217      9.97078         0.000534      0.000148      0.000180
      7.09446      2.93703      7.41377        -0.000407     -0.000503      0.001282
     15.92476     11.80591      8.56530        -0.000717     -0.002200      0.000145
      3.26690      2.27590      1.00597         0.000132     -0.002373      0.001486
     12.00875     10.89036      2.80083         0.001675     -0.003432      0.002275
     13.52085      5.41927      2.23729         0.001004     -0.000490      0.000735
      3.58363      2.03577      3.00484         0.000360      0.000632     -0.001249
      5.07649      1.73486      0.22159        -0.000023      0.000396     -0.000599
      2.06847      0.70036      0.62475         0.000078      0.002076     -0.000596
      8.61728     11.77861     10.21856         0.001044      0.001205     -0.001000
      6.02218      5.38751      1.46647         0.000155      0.000862      0.001021
     10.69730      9.46554      8.55846        -0.004621     -0.001236      0.003632
      7.42580      8.59931      9.13683        -0.002629      0.000068     -0.000460
      6.64522      5.01614      7.78162         0.001402      0.001384     -0.001279
     11.99180     12.84936      9.31163        -0.000158      0.000394     -0.000524
      8.69203      2.76963      5.95991        -0.000721      0.001537      0.000457
      9.79124     12.53888      6.62561        -0.000072      0.000175     -0.000333
      9.12531      8.69775      5.53866        -0.001427     -0.001425      0.001215
      9.95020      6.15923      6.91029        -0.000453     -0.000688     -0.003035
     10.85841      6.81300      4.00434        -0.000416     -0.000229      0.000635
      7.99866      6.00007      4.56803        -0.000651     -0.001013      0.000062
      7.10411      1.98190      2.99492         0.000617      0.002808     -0.001462
     12.51238     10.19076      4.54485        -0.003245      0.001192     -0.003172
     13.51015     10.82309      1.57447        -0.001084      0.001277      0.000131
     10.55070      9.80688      2.09910         0.000731      0.000276     -0.002426
      9.52444      6.43727      0.86124        -0.000807      0.001376      0.001232
     10.54849      3.26136      2.42278         0.004030      0.000792      0.002336
     15.44357      7.61992      9.51785         0.001353      0.000389     -0.001503
     11.93431      6.40873      9.97373        -0.001384     -0.000218     -0.001108
     10.98106      3.11682      8.74825        -0.000288      0.001470     -0.000677
     12.83779      7.71389      0.07383         0.001095      0.000612     -0.000412
     14.33802     10.59931      7.64837        -0.001368      0.000833      0.001731
      6.32321     11.61884      7.27001         0.001525      0.000154      0.000880
     13.37503      7.26611      6.06104         0.000933     -0.001472     -0.000645
     14.47266      4.18796      8.57520         0.000139      0.000678      0.002385
      4.61328      4.70653      4.86926        -0.000027     -0.005871     -0.000596
     12.50963      3.70025      5.46817         0.000947      0.001204      0.001222
     16.08569     10.86847      4.21077         0.000066     -0.001323     -0.002169
      5.62611      8.46855      5.92227         0.001540      0.001607      0.001839
      6.77929      8.91786      3.06103        -0.000442     -0.000901      0.001143
     15.16696      8.14436      3.31358         0.000534      0.000949     -0.000809
     10.07718      4.30705      0.40979        -0.001443      0.001155     -0.001166
     11.81562      4.73898      3.60658        -0.003757     -0.003958     -0.002698
      8.05872     12.86972      8.19637        -0.000304      0.000101      0.000726
      2.60664      4.19840      0.34473        -0.000255      0.000658      0.001380
     10.60387      3.97757      6.62467         0.003070     -0.000599      0.000073
      5.86569      6.25612      5.92262         0.002864     -0.001188      0.003429
     12.66507     10.57850      9.21407         0.000622      0.000180      0.001084
     12.77475      6.54291      7.99517        -0.000124      0.001938      0.003894
     15.25629      7.53370      7.27060         0.001738     -0.001694     -0.001960
     14.42876      5.15280      6.59060        -0.002825     -0.003294     -0.001600
      4.42220      5.98098      3.01787        -0.000225     -0.000310     -0.003529
 -----------------------------------------------------------------------------------
    total drift:                               -0.003072     -0.004558     -0.008807
```

The levels, in eV, are:

```
on the mesh  k = 0.0000 0.0000 0.0000  spin 1  highest filled 2.5400  lowest empty 3.4135
on the mesh  k = 0.0000 0.0000 0.0000  spin 2  highest filled 2.5396  lowest empty 3.4109
```

The gap is 3.4109 − 2.5400 = 0.8709 eV.

Step 3:

```
point 1
DAV:  34    -0.434566500226E+03   -0.66848E-06   -0.17528E-06  5880   0.134E-02
   1 F= -.43456650E+03 E0= -.43456650E+03  d E =-.285476E-51  mag=    -0.0000
  in kB      -7.29533     0.80142     1.13833     4.54252    -0.65033    25.63270
  largest force 1158.9 meV/Å
point 2
DAV:  25    -0.434907465158E+03   -0.61849E-06   -0.26010E-06  6390   0.122E-02
   1 F= -.43490747E+03 E0= -.43490747E+03  d E =-.184546E-40  mag=     0.0000
  in kB      -0.04257    -2.07414    -0.10660    -0.22853     0.36142     7.68903
  largest force 318.6 meV/Å
point 3
DAV:  13    -0.434922920814E+03    0.23229E-05   -0.50690E-06  6810   0.206E-02
   1 F= -.43492292E+03 E0= -.43492292E+03  d E =-.375749E-35  mag=     0.0000
  in kB      -3.17907    -2.77045    -3.05509    -0.23481     0.10975     9.07813
  largest force 90.4 meV/Å
point 4
DAV:  11    -0.434927264418E+03   -0.25920E-05   -0.12765E-05  9105   0.282E-02
   1 F= -.43492726E+03 E0= -.43492726E+03  d E =-.533597E-28  mag=    -0.0000
  in kB      -2.95851    -2.49321    -2.70967     0.18697    -0.12849     8.95182
  largest force 103.0 meV/Å
point 5
DAV:  19    -0.434928907948E+03   -0.12301E-05   -0.73030E-06  7005   0.921E-03
   1 F= -.43492891E+03 E0= -.43492891E+03  d E =-.202530E-26  mag=    -0.0000
  in kB      -2.51686    -2.56095    -2.47567     0.01561    -0.00873     8.57590
  largest force 32.6 meV/Å
point 6
DAV:  11    -0.434929664523E+03   -0.61896E-06   -0.11128E-06  5730   0.105E-02
   1 F= -.43492966E+03 E0= -.43492966E+03  d E =-.614103E-25  mag=     0.0000
  in kB      -2.47743    -2.58429    -2.52659    -0.01168    -0.01441     8.43454
  largest force 32.8 meV/Å
point 7
DAV:  10    -0.434930053988E+03   -0.15281E-05   -0.68307E-06  6825   0.140E-02
   1 F= -.43493005E+03 E0= -.43493005E+03  d E =-.447949E-24  mag=     0.0000
  in kB      -2.64147    -2.56275    -2.62376     0.01646    -0.02470     8.47051
  largest force 14.1 meV/Å
point 8
DAV:  10    -0.434930418332E+03   -0.82026E-06   -0.30095E-06  5970   0.140E-02
   1 F= -.43493042E+03 E0= -.43493042E+03  d E =-.749386E-24  mag=     0.0000
  in kB      -2.61203    -2.56262    -2.60240     0.03591    -0.04944     8.55037
  largest force 18.0 meV/Å
point 9
DAV:  10    -0.434931077183E+03   -0.18406E-05   -0.15964E-05  9915   0.207E-02
   1 F= -.43493108E+03 E0= -.43493108E+03  d E =-.205964E-23  mag=     0.0000
  in kB      -2.50497    -2.50064    -2.52859     0.04431    -0.03094     8.52282
  largest force 11.8 meV/Å
```

The last point's cell, positions and forces are:

```
  volume of cell :     1287.82
      direct lattice vectors                 reciprocal lattice vectors
    11.242468635 -0.097432294  0.004641795     0.088650350 -0.034993147 -0.012546755
     4.252480120 10.759430413  0.038058956     0.000816249  0.092727337 -0.030594948
     2.877043072  3.479705396 10.623067613    -0.000041661 -0.000316921  0.094249861

 POSITION                                       TOTAL-FORCE (eV/Angst)
 -----------------------------------------------------------------------------------
      9.08023      6.90060      5.34652         0.004132     -0.000757     -0.000591
      4.96930      9.22149      4.07734         0.004746     -0.000004     -0.002563
      8.41682      9.76806     10.21274         0.003437     -0.001096     -0.002035
      6.63832      2.94471      7.55870         0.003332      0.000296     -0.004375
     15.29113     11.77215      8.75614         0.006725     -0.000641      0.001245
      3.19527      2.29906      1.04289         0.005674      0.000500      0.000798
     11.74367     10.82774      2.87950         0.004061      0.000566     -0.000395
     13.24228      5.35273      2.29134         0.007801      0.001581     -0.006761
      3.46905      2.02110      3.04446        -0.001076     -0.000371     -0.001016
      5.03558      1.83692      0.28010        -0.003749     -0.000326      0.002145
      2.07485      0.68424      0.59371        -0.001892     -0.001655     -0.001655
      7.98593     11.85926     10.42238         0.000176      0.000085     -0.001514
      5.88873      5.46308      1.56964         0.000030      0.000006      0.000730
     10.01824      9.47192      8.80843        -0.002610      0.000922      0.002394
      6.75372      8.66180      9.39265        -0.000057     -0.001215     -0.001601
      6.23986      5.03548      7.91931         0.000033      0.000773      0.000033
     11.41564     12.86093      9.50838         0.001130     -0.000103      0.000671
      8.23595      2.75378      6.11000        -0.004693     -0.000383      0.002785
      9.23020     12.57403      6.82120        -0.000374     -0.000687     -0.000957
      8.86151      8.66751      5.58856         0.000826      0.002671     -0.000858
      9.56477      6.11330      6.98171         0.002083      0.000749     -0.000370
     10.53553      6.72227      4.06930         0.000941     -0.002108      0.001476
      7.64433      6.00069      4.63343        -0.002019     -0.001070     -0.000431
      6.97617      1.93504      3.04789        -0.000554      0.000884      0.000234
     12.18198     10.09844      4.62795         0.001558     -0.001239      0.000296
     13.26310     10.72785      1.68024        -0.001993      0.000484      0.003129
     10.27405      9.79002      2.13024        -0.003642     -0.001407      0.000254
      9.46868      6.33284      0.84536         0.000570     -0.001361      0.000341
     10.39061      3.14646      2.36082        -0.002655     -0.003867     -0.003068
     14.77600      7.59120      9.61340         0.005174      0.000621     -0.001244
     11.28290      6.31578     10.06955         0.000311      0.004017     -0.004464
     10.47133      3.09727      8.87271        -0.000391      0.000235      0.000247
     12.74934      7.67297      0.11074        -0.000831      0.000146     -0.002324
     13.71095     10.57265      7.82469        -0.000995     -0.000669     -0.002216
      5.76342     11.63523      7.48058        -0.004620      0.001385      0.003103
     12.93910      7.24817      6.28010        -0.003619     -0.002963      0.010808
     13.93944      4.22027      8.62787        -0.001336      0.000682     -0.000013
      4.29157      4.73298      4.94039         0.003350     -0.002746     -0.002579
     12.09722      3.62539      5.53366         0.000252      0.000295      0.001748
     15.70423     10.82049      4.34077         0.000143      0.000828     -0.000908
      5.36011      8.49095      6.06064        -0.002823     -0.001518      0.003457
      6.48103      8.96972      3.17927        -0.005238      0.000285      0.003240
     14.82840      8.06544      3.46431        -0.002548     -0.001344      0.000060
      9.99227      4.20691      0.33371        -0.010636      0.002781      0.003864
     11.51291      4.66068      3.63243        -0.004069      0.003880      0.006924
      7.47828     12.93188      8.37320        -0.000880     -0.001366     -0.000137
      2.48450      4.20953      0.40430         0.000664      0.001313      0.003292
     10.22959      3.93146      6.73007         0.002829      0.003336      0.001675
      5.51706      6.26686      6.04592        -0.000661      0.000464      0.000456
     12.02575     10.57965      9.38690         0.000866     -0.000122     -0.001080
     12.23201      6.31422      8.11411         0.006768     -0.003708     -0.004435
     14.91055      7.57683      7.32050        -0.000771     -0.000987     -0.005909
     14.05893      5.16005      6.61957        -0.004307      0.003988      0.000645
      4.21118      5.97433      3.03855         0.001428     -0.000059     -0.002553
 -----------------------------------------------------------------------------------
    total drift:                                0.002408      0.001924      0.003435
```

The levels, in eV, are:

```
on the mesh  k = 0.5000 0.5000 0.5000  spin 1  highest filled 2.4984  lowest empty 3.3348
on the mesh  k = 0.0000 0.0000 0.0000  spin 2  highest filled 2.4972  lowest empty 3.3256
```

The gap is 3.3256 − 2.4984 = 0.8272 eV.

Step 4:

```
point 1
DAV:  36    -0.434172671300E+03   -0.14299E-06   -0.28457E-06  6160   0.203E-02
   1 F= -.43417267E+03 E0= -.43417267E+03  d E =-.195875E-60  mag=    -0.0000
  in kB      -7.78667     0.49905     1.23768     4.57420    -0.40299    26.57603
  largest force 1164.7 meV/Å
point 2
DAV:  28    -0.434525747545E+03   -0.11350E-05   -0.57031E-06  6024   0.232E-02
   1 F= -.43452575E+03 E0= -.43452575E+03  d E =-.131014E-29  mag=    -0.0000
  in kB      -0.38867    -1.92764    -0.26204    -0.36175     0.49452     8.92720
  largest force 265.9 meV/Å
point 3
DAV:  15    -0.434553971100E+03    0.34614E-06   -0.12036E-05  9048   0.220E-02
   1 F= -.43455397E+03 E0= -.43455397E+03  d E =-.392218E-18  mag=    -0.0000
  in kB      -2.90991    -2.54121    -2.86668    -0.44621     0.14181     9.96516
  largest force 113.9 meV/Å
point 4
DAV:  28    -0.434570382470E+03   -0.12673E-05   -0.76425E-06  6872   0.176E-02
   1 F= -.43457038E+03 E0= -.43457038E+03  d E =-.431105E-29  mag=    -0.0000
  in kB      -4.39781    -3.02443    -3.91329     0.15100    -0.24853    10.16643
  largest force 207.5 meV/Å
point 5
DAV:  18    -0.434584051213E+03    0.11383E-05   -0.17250E-06  5560   0.187E-02
   1 F= -.43458405E+03 E0= -.43458405E+03  d E =-.641739E-25  mag=    -0.0000
  in kB      -3.11534    -2.68521    -3.45476     0.11144    -0.25565     9.62657
  largest force 182.7 meV/Å
point 6
DAV:  20    -0.434551770266E+03   -0.25091E-05   -0.12067E-05  8360   0.290E-02
   1 F= -.43455177E+03 E0= -.43455177E+03  d E =-.658093E-17  mag=     0.0000
  in kB       1.28122    -1.68273    -0.32159     0.63080     0.49706     8.04425
  largest force 398.4 meV/Å
point 7
DAV:  17    -0.434596366511E+03    0.15391E-05   -0.19028E-06  5984   0.153E-02
   1 F= -.43459637E+03 E0= -.43459637E+03  d E =-.524434E-26  mag=    -0.0000
  in kB      -2.07059    -2.30946    -2.28095    -0.04879     0.01433     8.93591
  largest force 65.5 meV/Å
point 8
DAV:  12    -0.434601846031E+03   -0.51088E-06   -0.48965E-06  6656   0.211E-02
   1 F= -.43460185E+03 E0= -.43460185E+03  d E =-.199701E-27  mag=    -0.0000
  in kB      -2.19783    -2.33936    -2.47842     0.12925    -0.03900     9.18347
  largest force 54.2 meV/Å
point 9
DAV:  17    -0.434605076641E+03    0.14375E-05   -0.14269E-06  5672   0.109E-02
   1 F= -.43460508E+03 E0= -.43460508E+03  d E =-.142143E-31  mag=    -0.0000
  in kB      -2.34160    -2.38785    -2.30091     0.20938     0.04600     9.23143
  largest force 69.3 meV/Å
point 10
DAV:  35    -0.434605109960E+03   -0.80800E-06   -0.59491E-06  6544   0.408E-02
   1 F= -.43460511E+03 E0= -.43460511E+03  d E =-.244345E-38  mag=    -0.0000
  in kB      -2.39245    -2.43564    -2.38542     0.20744     0.05294     9.22937
  largest force 69.1 meV/Å
point 11
DAV:  13    -0.434609760420E+03   -0.47279E-07   -0.41214E-06  6944   0.213E-02
   1 F= -.43460976E+03 E0= -.43460976E+03  d E =-.165701E-29  mag=     0.0000
  in kB      -2.56286    -2.52530    -2.50202     0.01999    -0.02180     9.13829
  largest force 12.9 meV/Å
```

The last point's cell, positions and forces are:

```
  volume of cell :     1307.90
      direct lattice vectors                 reciprocal lattice vectors
    11.181638235 -0.194323036  0.004088484     0.088844564 -0.033979480 -0.007525180
     4.135063392 10.790491696  0.096025459     0.001615716  0.092327208 -0.030586282
     2.268001143  3.538204818 10.800169057    -0.000047998 -0.000808028  0.092865938

 POSITION                                       TOTAL-FORCE (eV/Angst)
 -----------------------------------------------------------------------------------
      8.72295      6.88355      5.41551        -0.000391      0.001120     -0.003128
      4.60662      9.26324      4.18337        -0.000127      0.000291     -0.002937
      7.69495      9.87516     10.44307         0.000815     -0.000615      0.000156
      6.20756      2.98546      7.69192        -0.005245      0.000864      0.001960
     14.60547     11.75777      8.95586         0.000090      0.000176      0.001363
      3.11038      2.33577      1.08544        -0.002289     -0.002359     -0.001024
     11.36948     10.75916      3.05684        -0.001990      0.003457      0.001321
     12.94730      5.26634      2.31463         0.001979     -0.000146      0.001031
      3.31535      2.04254      3.09418        -0.002858      0.001808     -0.000723
      4.99431      1.96819      0.38431        -0.000385     -0.000665     -0.000540
      2.09939      0.66440      0.57645         0.000948      0.000412     -0.003323
      7.31092     11.98265     10.62283         0.000455     -0.000790     -0.002409
      5.72406      5.56500      1.65270         0.000652     -0.000893     -0.000525
      9.28974      9.54373      9.04451        -0.001492      0.000558     -0.001226
      6.02594      8.77242      9.64451         0.001053      0.000210     -0.000854
      5.81747      5.08060      8.07230         0.003416     -0.001592     -0.000928
     10.78827     12.94034      9.73445         0.000689     -0.000916     -0.001355
      7.82143      2.79810      6.29942        -0.000316     -0.000410      0.000470
      8.66225     12.66098      7.01012         0.002202     -0.000792      0.000910
      8.55775      8.66551      5.61946        -0.000082     -0.000598      0.001600
      9.13236      6.14049      7.08522        -0.001018     -0.000843      0.001183
     10.20868      6.64163      4.16441         0.000504      0.003138     -0.001247
      7.27352      6.02524      4.70246         0.001898     -0.001155      0.000586
      6.80829      1.84575      3.24505        -0.000480     -0.009234     -0.001704
     11.80359      9.94460      4.76794        -0.000750      0.002372     -0.000931
     12.85926     10.63561      1.82122        -0.007166      0.002527      0.004381
      9.84540      9.81570      2.28647        -0.000480      0.002503      0.004329
      9.38616      6.23986      0.85107        -0.000558      0.004240      0.001257
     10.18583      3.03701      2.31028        -0.000411     -0.001239      0.003390
     14.04658      7.56547      9.72896        -0.010059     -0.002290      0.000857
     10.57120      6.30558     10.14479         0.005832      0.003243     -0.004424
      9.99070      3.08197      9.01605         0.000803     -0.002531      0.002322
     12.65620      7.62594      0.14202         0.000267      0.001085     -0.000468
     13.00702     10.58950      8.03951        -0.001697      0.001606      0.000245
     16.30399     11.50987      7.66375         0.002366     -0.000101      0.001063
     12.37236      7.16748      6.68163         0.003998     -0.000686      0.001979
     13.54672      4.16077      8.59696        -0.002451      0.008723     -0.004149
      3.99271      4.77741      4.98262        -0.002823      0.003059      0.001387
     11.71689      3.54711      5.55340        -0.001488      0.001198      0.000299
     15.26358     10.74930      4.46656        -0.000034      0.000080      0.001133
      5.03852      8.53414      6.23171        -0.000480     -0.002915     -0.001367
      6.12077      9.03037      3.30016         0.000434     -0.000176      0.000268
     14.43479      7.95434      3.63495        -0.000521     -0.000428      0.001042
      9.86598      4.11787      0.27052         0.006085      0.008863      0.001217
     11.18050      4.59576      3.63002        -0.002145     -0.005617      0.000211
      6.87857     12.92514      8.52605         0.000948     -0.001871      0.000484
      2.32214      4.21210      0.44125        -0.001067     -0.000175     -0.000286
     10.15041      4.14274      7.00935        -0.001540     -0.000753     -0.002591
      5.11603      6.30339      6.20333        -0.000133      0.000966     -0.002549
     11.31039     10.65573      9.61298         0.000238     -0.000660     -0.000983
     11.85965      5.68665      8.42229         0.008952     -0.009324      0.000410
     14.44480      7.61587      7.32474         0.001672     -0.001933     -0.000225
     13.65259      5.22377      6.52838         0.001978     -0.000203      0.002887
      3.96957      5.98606      3.03474         0.002200     -0.000590      0.000152
 -----------------------------------------------------------------------------------
    total drift:                                0.002140     -0.001609     -0.000294
```

The levels, in eV, are:

```
on the mesh  k = 0.5000 0.0000 0.5000  spin 1  highest filled 2.4630  lowest empty 3.2326
on the mesh  k = 0.0000 0.0000 0.0000  spin 2  highest filled 2.4599  lowest empty 3.2166
```

The gap is 3.2166 − 2.4630 = 0.7536 eV.

Step 5:

```
point 1
DAV:  36    -0.433831412714E+03   -0.13638E-05   -0.34984E-06  6104   0.273E-02
   1 F= -.43383141E+03 E0= -.43383141E+03  d E =-.100143E-50  mag=    -0.0001
  in kB      -8.12003     0.06303     1.42591     4.54324    -0.59822    26.34507
  largest force 1180.8 meV/Å
point 2
DAV:  23    -0.434180118537E+03   -0.29100E-06   -0.18102E-06  6088   0.146E-02
   1 F= -.43418012E+03 E0= -.43418012E+03  d E =-.119814E-19  mag=    -0.0000
  in kB      -0.49647    -1.99198     0.45965    -0.52951     0.46064     9.72633
  largest force 281.3 meV/Å
point 3
DAV:  28    -0.434239178238E+03   -0.26167E-05   -0.18570E-05  8128   0.179E-02
   1 F= -.43423918E+03 E0= -.43423918E+03  d E =-.111197E-29  mag=    -0.0000
  in kB      -3.57224    -2.98224    -2.07021    -0.32871     0.00040     8.75820
  largest force 198.5 meV/Å
point 4
DAV:  27    -0.434305258737E+03   -0.71423E-06   -0.65281E-06  6600   0.478E-02
   1 F= -.43430526E+03 E0= -.43430526E+03  d E =-.377843E-26  mag=    -0.0000
  in kB      -4.66312    -3.17925    -3.01108    -0.14545    -0.49488     8.47331
  largest force 290.4 meV/Å
point 5
DAV:  25    -0.434361372810E+03   -0.16015E-05   -0.11376E-05  6624   0.233E-02
   1 F= -.43436137E+03 E0= -.43436137E+03  d E =-.153278E-23  mag=    -0.0000
  in kB      -3.46237    -2.53883    -3.21287     0.23785    -0.81987     8.54664
  largest force 539.6 meV/Å
point 6
DAV:  16    -0.434385500808E+03   -0.39152E-06   -0.28176E-06  6408   0.188E-02
   1 F= -.43438550E+03 E0= -.43438550E+03  d E =-.185982E-24  mag=     0.0000
  in kB      -5.38611    -3.05442    -3.69222     0.19514    -0.82534     8.10150
  largest force 344.0 meV/Å
point 7
DAV:  47    -0.434385556799E+03   -0.13895E-05   -0.52684E-06  6144   0.293E-02
   1 F= -.43438556E+03 E0= -.43438556E+03  d E =-.285107E-16  mag=    -0.0000
  in kB      -5.49520    -3.14307    -3.77770     0.17984    -0.83866     8.10321
  largest force 343.5 meV/Å
point 8
DAV:  24    -0.434477250979E+03   -0.26471E-05   -0.11041E-05  7664   0.603E-02
   1 F= -.43447725E+03 E0= -.43447725E+03  d E =-.708056E-13  mag=     0.0000
  in kB      -2.38698    -2.66599    -2.67032    -0.01901    -0.14121     6.09075
  largest force 72.6 meV/Å
point 9
DAV:  26    -0.434506227603E+03   -0.98915E-06   -0.77193E-06  6544   0.465E-02
   1 F= -.43450623E+03 E0= -.43450623E+03  d E =-.191023E-13  mag=     0.0000
  in kB      -2.26141    -2.68727    -2.66008    -0.02931     0.01994     5.78862
  largest force 87.5 meV/Å
point 10
DAV:  24    -0.434525284959E+03   -0.12282E-05   -0.55455E-06  6472   0.351E-02
   1 F= -.43452528E+03 E0= -.43452528E+03  d E =-.150621E-15  mag=    -0.0000
  in kB      -2.49964    -2.49833    -2.67598    -0.06957    -0.00618     5.69962
  largest force 40.8 meV/Å
point 11
DAV:  25    -0.434534283390E+03   -0.61360E-06   -0.29403E-06  5656   0.228E-02
   1 F= -.43453428E+03 E0= -.43453428E+03  d E =-.337931E-21  mag=    -0.0000
  in kB      -2.68411    -2.88979    -2.56414    -0.07473    -0.11286     5.59993
  largest force 114.3 meV/Å
point 12
DAV:  12    -0.434540283341E+03   -0.15878E-05   -0.41583E-06  7160   0.277E-02
   1 F= -.43454028E+03 E0= -.43454028E+03  d E =-.592688E-21  mag=    -0.0000
  in kB      -2.30049    -2.45699    -2.36153    -0.04656    -0.05429     5.53057
  largest force 71.1 meV/Å
point 13
DAV:  37    -0.434540305888E+03   -0.26999E-05   -0.13256E-05  7264   0.316E-02
   1 F= -.43454031E+03 E0= -.43454031E+03  d E =-.296476E-53  mag=     0.0000
  in kB      -2.32742    -2.40524    -2.34147    -0.07902    -0.07021     5.53169
  largest force 71.8 meV/Å
point 14
DAV:  12    -0.434544822613E+03    0.33087E-06   -0.53933E-06  7504   0.216E-02
   1 F= -.43454482E+03 E0= -.43454482E+03  d E =-.924972E-46  mag=    -0.0000
  in kB      -2.45794    -2.37875    -2.46463    -0.00676     0.01762     5.52573
  largest force 17.4 meV/Å
point 15
DAV:  14    -0.434548108442E+03   -0.79260E-06   -0.10577E-05  8760   0.366E-02
   1 F= -.43454811E+03 E0= -.43454811E+03  d E =-.211150E-38  mag=    -0.0000
  in kB      -2.73206    -2.61339    -2.70651    -0.04133    -0.05068     5.28802
  largest force 47.6 meV/Å
point 16
DAV:  17    -0.434548285184E+03   -0.22988E-05   -0.37758E-06  6416   0.277E-02
   1 F= -.43454829E+03 E0= -.43454829E+03  d E =-.267648E-32  mag=    -0.0000
  in kB      -2.54137    -2.28440    -2.56847    -0.17896    -0.02352     4.86781
  largest force 81.8 meV/Å
point 17
DAV:  36    -0.434548153371E+03   -0.18915E-05   -0.81396E-06  7160   0.349E-02
   1 F= -.43454815E+03 E0= -.43454815E+03  d E =-.283321E-49  mag=     0.0000
  in kB      -2.59739    -2.42773    -2.60801    -0.08467    -0.01319     5.28966
  largest force 47.2 meV/Å
point 18
DAV:  11    -0.434550558089E+03    0.89063E-06   -0.25499E-05 12520   0.331E-02
   1 F= -.43455056E+03 E0= -.43455056E+03  d E =-.102842E-38  mag=    -0.0000
  in kB      -2.45250    -2.53005    -2.48767     0.01679    -0.04245     5.12256
  largest force 10.7 meV/Å
```

The last point's cell, positions and forces are:

```
  volume of cell :     1340.17
      direct lattice vectors                 reciprocal lattice vectors
    11.206348168 -0.411046225  0.004042094     0.088049776 -0.032342406 -0.002639810
     3.926493838 10.679382341  0.125001409     0.003412266  0.092734189 -0.029936495
     1.625653219  3.520487961 11.090702481    -0.000070550 -0.001033404  0.090503985

 POSITION                                       TOTAL-FORCE (eV/Angst)
 -----------------------------------------------------------------------------------
      8.50991      6.72723      5.58226         0.001179      0.002431     -0.003027
      4.56436      9.35656      3.64274         0.003191     -0.001310     -0.003756
      6.74130      9.76697     10.75997        -0.000410     -0.000738      0.000515
      5.55350      2.83083      7.91095        -0.000051      0.001425      0.001400
     13.65694     11.45081      9.24958        -0.002461     -0.002023      0.002118
      2.97961      2.34976      1.23162         0.000909     -0.000835      0.000169
     11.16806     10.38716      3.08980        -0.001963     -0.002751     -0.001962
     12.58717      5.18024      2.53058        -0.000241      0.001876     -0.004158
      3.22584      1.82726      3.18784        -0.000202     -0.001200      0.001253
      4.83104      2.00420      0.45634        -0.001667      0.001642     -0.000267
      1.92393      0.77356      0.52428         0.000023     -0.001363      0.000269
      6.39647     11.88828     10.89854        -0.000307      0.001150      0.001849
      5.50964      5.49414      1.68728        -0.002153      0.000204      0.000000
      8.31020      9.33673      9.36976        -0.002377      0.000069     -0.000831
      4.98685      8.73445     10.08983        -0.000168      0.001185      0.001025
      5.32896      4.94867      8.23599         0.000330     -0.000194      0.000561
      9.87251     12.73232     10.02879        -0.000167     -0.000564     -0.000745
      7.09446      2.49882      6.49226        -0.002728     -0.000357      0.000331
      7.70860     12.47772      7.31935        -0.000827     -0.001181      0.000807
      8.37382      8.51571      5.77655        -0.000465      0.000138     -0.000381
      8.88277      5.95668      7.24454         0.001676     -0.001137      0.001593
     10.02155      6.48081      4.37009        -0.001316     -0.002348     -0.000877
      7.07042      5.89051      4.81735         0.002605      0.001226      0.000576
      6.62860      1.49999      3.38795        -0.002310      0.000333      0.000196
     11.74918      9.52265      4.73593         0.001693     -0.000742      0.001732
     12.62517     10.48667      1.80623         0.009002      0.004775     -0.003167
      9.72295      9.36121      2.27882         0.000411     -0.002629     -0.000987
      8.99436      6.17041      1.00046        -0.000292     -0.000254     -0.002105
      9.67508      2.98628      2.64406         0.001148     -0.000292      0.001359
     13.09178      7.21947     10.48685         0.004649     -0.003148     -0.002336
      9.79720      6.15191     10.47265        -0.002036     -0.000965     -0.001999
      9.31990      2.91073      9.13953         0.000168      0.002341     -0.000011
     12.37213      7.44304      0.17751        -0.002059      0.002748     -0.000177
     12.04062     10.25108      8.43882         0.000336      0.001053      0.000312
     15.34600     11.13689      7.94600        -0.000881     -0.000866      0.000019
     12.20706      6.91183      6.96690         0.000384     -0.002414     -0.000775
     13.03359      3.98078      8.65183        -0.001897     -0.001278     -0.000823
      3.75107      4.64317      5.02345        -0.001634      0.005715      0.004332
     11.45664      3.27874      5.75971         0.000512     -0.000815     -0.000284
     15.33677     10.51995      4.24901         0.001558     -0.003376      0.001219
      5.06579      8.37524      6.60248         0.000421      0.002012      0.001343
      6.17726      8.97207      3.15966        -0.002291      0.000645     -0.000529
      3.28838      8.17480      3.37700         0.001309     -0.000944      0.003781
      9.54334      4.03015      0.56989        -0.005855     -0.006009     -0.002409
     10.89469      4.40595      3.90889         0.004475     -0.004548     -0.001989
      5.90272     12.78972      8.78824        -0.001378     -0.000602     -0.000045
      2.10460      4.24415      0.76833         0.003282      0.001024     -0.000557
     10.11499      4.07510      7.34234        -0.001197      0.000268      0.000569
      4.88916      6.19166      6.19634        -0.000144      0.001753      0.001142
     10.33586     10.43573      9.98560        -0.001409      0.000001      0.001600
     11.46395      5.29514      9.36056        -0.003002      0.005145      0.007473
     14.25580      7.40853      6.87916         0.001168      0.000611      0.000928
      2.26288      5.45394      6.50673         0.002175      0.003828     -0.003192
      3.61558      5.34465      2.84677         0.001285      0.001286     -0.001082
 -----------------------------------------------------------------------------------
    total drift:                                0.003574     -0.004970     -0.005319
```

The levels, in eV, are:

```
on the mesh  k = 0.5000 0.5000 0.0000  spin 1  highest filled 2.1392  lowest empty 2.9884
```

The gap is 2.9884 − 2.1392 = 0.8492 eV.

The table follows the longest of each kind of bond that the unstrained crystal has, which are the contacts within 1.2 times an atom's nearest distance and under 1 Å longer than the sum of the covalent radii, or else under 1.1 times that sum, counting only a cation's distances to anions. Together, the steps are:

| strain (%) | stress (GPa) | energy (meV/atom) | volume (Å³/atom) | space group | gap on the mesh (eV) | cell's moment (μB) | largest atom's moment (μB) | longest Al–Cl (Å) | longest B–Cl (Å) | longest Co–Cl (Å) | longest Cu–Cl (Å) | longest P–Cl (Å) |
| --- | --- | --- | --- | --- | --- | --- | --- | --- | --- | --- | --- | --- |
| 0.00 | 0.000 | 0.00 | 23.329 | P1 | 0.899 | 0.00 | 2.59 | 2.188 | 2.094 | 2.326 | 2.515 | 2.043 |
| 5.32 | 0.371 | 1.46 | 23.384 | P1 | 0.888 | 0.00 | 2.59 | 2.191 | 2.106 | 2.330 | 2.518 | 2.044 |
| 10.62 | 0.682 | 5.66 | 23.577 | P1 | 0.871 | 0.00 | 2.59 | 2.194 | 2.123 | 2.332 | 2.540 | 2.045 |
| 15.92 | 0.852 | 11.72 | 23.849 | P1 | 0.827 | 0.00 | 2.59 | 2.192 | 2.149 | 2.334 | 2.567 | 2.045 |
| 21.27 | 0.914 | 17.67 | 24.220 | P1 | 0.754 | 0.00 | 2.60 | 2.182 | 2.217 | 2.338 | 2.781 | 2.044 |
| 26.90 | 0.512 | 18.77 | 24.818 | P1 | 0.849 | 0.00 | 2.59 | 2.189 | 3.158 | 2.326 | 3.796 | 2.040 |

In the relaxed steps the other five stresses stay within 0.010 GPa of the unstrained cell's. The first step's rise in stress over its strain is 7.0 GPa, where the elastic tensor, calculated separately, gives 7.0 for a very small one. The work of a step is the mean of stress times volume at its two ends, times its logarithmic strain, summed over the components. Up to step 4 that comes to 18.5 meV per atom, against a rise in energy of 17.7.

The highest stress is 0.91 GPa, at step 4, so the peak lies at a strain between 15.9 and 26.9%. If the curve bends downwards, no step rises by more than the one before it, so the peak is at most 2 × 0.852 − 0.682 = 1.02 GPa. The strength is then 0.91 to 1.02 GPa. At step 5 the bond that has stretched most in proportion, which need not be the longest, is Cu–Cl, from 2.26 Å at rest to 3.80. By the last relaxed step a new bond has formed, Cu–Cl, from 3.01 Å at rest to 2.17, so the structure is rearranging and not only stretching. A contact that was no bond at rest counts as a new one once it comes from beyond 1.25 to within 1.15 times its atom's nearest distance at rest, or from beyond 1.5 to within 1.2, if it is then under 1 Å longer than the sum of the covalent radii.

### All the loads

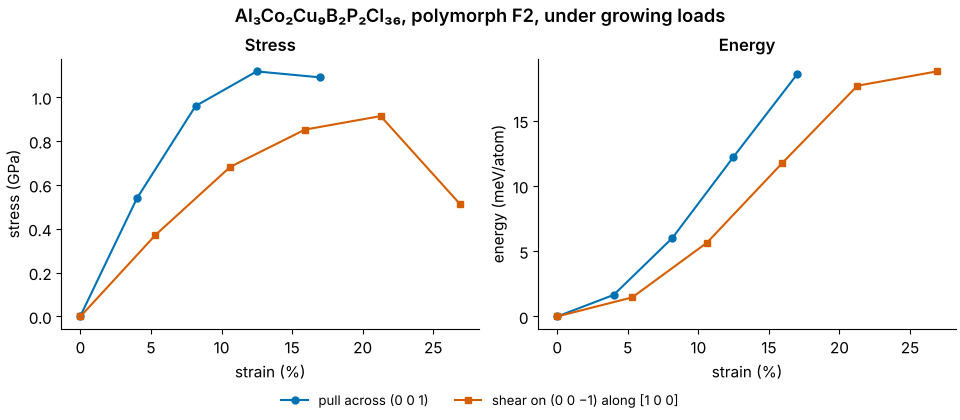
The stress (left) and the energy (right) of polymorph F2 along each load, with the other strains and the atoms relaxed at every step. A curve's peak, which lies near its highest point, is its ideal strength.

These strengths are for a perfect crystal at 0 K, with its symmetry kept, and along these loads alone. The weakest direction may be another, and vibrations and flaws would lower them all. Their ranges come from the steps' size alone, and leave out the k-mesh and the functional's error.

## Vibrations at the zone centre, in DFT: polymorph F2 of Al3Co2Cu9B2P2Cl36

The state of this polymorph that was run is F2-1.

### The relaxed cell

A calculation with spin can converge on a state that isn't the lowest. With a U, here 4.46 eV on Co, several fillings of a partly filled shell can each be self-consistent too. So a single point in r²SCAN+rVV10+U came before the relaxation, on a coarse k-mesh and with scf.lower_state_search set to standard. At that setting our DFT code can try other magnetic orders of the same cell and keep a lower one. It doesn't always try any, and no setting proves that a state is the lowest.

That run ended at an energy of -112418.6046 eV, with a net moment of 0.00 μB in its cell. It left the order that it started from, going from parallel moments on 2 Co to opposed moments (1 Co up, 1 Co down). The relaxed cell has a net moment of 0.00 μB, with opposed moments (1 Co up, 1 Co down). The table has each atom that was given a starting moment or ended either run with at least 0.3 μB. These moments needn't add up to the cell's.

| Atom | Start (μB) | After the single point (μB) | Relaxed (μB) |
|---|---:|---:|---:|
| Co1 | 2.47 | 2.60 | 2.63 |
| Co2 | 2.47 | -2.59 | -2.62 |

Frequencies are curvatures of the energy at its minimum, and a low one moves a lot with a small error in the structure. So the cell and the atoms were relaxed again with the settings that give the forces: r²SCAN+rVV10 with a Hubbard U of 4.46 eV on Co in our DFT code, with projector-augmented waves up to 500 eV and a mesh of 3×3×3 k-points through Γ. All the runs here are without spin–orbit coupling. Our DFT code's steps follow, between which the energy can also shift slightly as the basis follows the cell. The aim was forces under 0.004 eV/Å and stresses under 0.01 GPa.

| Step | Energy above the lowest (meV/atom) | Largest force component (eV/Å) | Pressure (GPa) |
| --- | --- | --- | --- |
| 1 | 0.991 | 0.3639 | 0.373 |
| 2 | 0.265 | 0.1335 | 0.116 |
| 3 | 0.118 | 0.0939 | -0.034 |
| 4 | 0.039 | 0.0277 | 0.001 |
| 5 | 0.037 | 0.0238 | 0.002 |
| 6 | 0.033 | 0.0099 | 0.005 |
| 7 | 0.029 | 0.0056 | -0.001 |
| 8 | 0.028 | 0.0037 | -0.001 |
| 9 | 0.000 | 0.0037 | -0.001 |

The volume went from 23.240 to 23.393 Å³ per atom. The total energy at rest is -2081.8270 eV per atom, which compares only with runs of the same build and settings and the same U. The space group is P1 and the point group 1. The gap on this mesh is 0.89 eV. The primitive cell that it returned, averaged over that symmetry, has these vectors, as rows in Å. They fix the Cartesian axes x, y and z of every tensor below:

```
11.3914   0.0017   0.0044
 4.4035  10.7111  -0.0017
 4.6142   3.4418  10.3544
```

| Atom | Fractional coordinates in the primitive cell | Moment (μB) |
| --- | --- | --- |
| B1 | 0.49094 0.48744 0.50771 | 0.00 |
| B2 | 0.07673 0.73087 0.37734 | 0.00 |
| Al1 | 0.28834 0.59567 0.94198 | 0.00 |
| Al2 | 0.39413 0.04436 0.70767 | 0.00 |
| Al3 | 0.83717 0.83863 0.81542 | 0.00 |
| P1 | 0.18555 0.18163 0.09011 | 0.00 |
| P2 | 0.62022 0.93194 0.26888 | 0.00 |
| Cl1 | 0.97409 0.44743 0.20490 | -0.03 |
| Cl2 | 0.17548 0.10656 0.28186 | 0.00 |
| Cl3 | 0.38543 0.14709 0.01052 | 0.00 |
| Cl4 | 0.13486 0.04517 0.06722 | 0.00 |
| Cl5 | 0.15818 0.77702 0.97356 | 0.00 |
| Cl6 | 0.31657 0.45267 0.12438 | 0.00 |
| Cl7 | 0.47542 0.62163 0.80397 | 0.00 |
| Cl8 | 0.20279 0.52275 0.85928 | 0.00 |
| Cl9 | 0.26457 0.22608 0.74341 | 0.00 |
| Cl10 | 0.42999 0.90792 0.88801 | 0.00 |
| Cl11 | 0.57806 0.07615 0.56488 | 0.00 |
| Cl12 | 0.31367 0.96156 0.63062 | 0.00 |
| Cl13 | 0.38968 0.64249 0.53206 | 0.00 |
| Cl14 | 0.52786 0.36572 0.66303 | 0.00 |
| Cl15 | 0.65509 0.52048 0.38336 | -0.02 |
| Cl16 | 0.42519 0.41754 0.43785 | 0.00 |
| Cl17 | 0.49544 0.09729 0.29116 | 0.00 |
| Cl18 | 0.65385 0.81398 0.43394 | 0.00 |
| Cl19 | 0.78440 0.96587 0.14236 | 0.00 |
| Cl20 | 0.54351 0.85094 0.20954 | 0.00 |
| Cl21 | 0.58197 0.57869 0.09064 | 0.03 |
| Cl22 | 0.77364 0.23499 0.24104 | 0.00 |
| Cl23 | 0.93105 0.41909 0.91059 | 0.03 |
| Cl24 | 0.64420 0.29108 0.97689 | 0.03 |
| Cl25 | 0.69945 0.02420 0.83672 | 0.00 |
| Cl26 | 0.85065 0.71892 0.00301 | 0.00 |
| Cl27 | 0.76293 0.75266 0.73206 | 0.00 |
| Cl28 | 0.02783 0.86025 0.68546 | 0.00 |
| Cl29 | 0.81626 0.48832 0.58635 | 0.00 |
| Cl30 | 0.97297 0.12212 0.82747 | 0.00 |
| Cl31 | 0.16311 0.28636 0.46308 | 0.00 |
| Cl32 | 0.88094 0.18469 0.52297 | -0.03 |
| Cl33 | 0.96725 0.88276 0.40323 | 0.00 |
| Cl34 | 0.09138 0.60344 0.56046 | 0.00 |
| Cl35 | 0.24275 0.73226 0.28147 | 0.00 |
| Cl36 | 0.99879 0.66004 0.31855 | 0.00 |
| Co1 | 0.72494 0.39202 0.05207 | 2.63 |
| Co2 | 0.81910 0.33408 0.34602 | -2.62 |
| Cu1 | 0.10834 0.93871 0.78417 | 0.00 |
| Cu2 | 0.07924 0.38207 0.02237 | 0.00 |
| Cu3 | 0.67193 0.17089 0.63635 | -0.02 |
| Cu4 | 0.19579 0.39430 0.56508 | 0.00 |
| Cu5 | 0.57688 0.69650 0.88776 | 0.02 |
| Cu6 | 0.75049 0.36711 0.78003 | 0.01 |
| Cu7 | 0.94299 0.47587 0.70031 | 0.00 |
| Cu8 | 0.97374 0.27435 0.63711 | 0.00 |
| Cu9 | 0.12277 0.46143 0.29166 | -0.01 |

The spins are collinear and not all parallel, with 0.0 μB in the cell: opposed moments (1 Co up, 1 Co down), reached from a parallel start; the lowest order of the magnetic calculations needs a larger cell.

The U is the same as in the magnetic calculations, where it is calculated by linear response. A U belongs to its program's projectors, so this one is our DFT code's alone.

The tensors are averaged over the crystal's symmetry without its spins, which this order may break slightly.

### Displaced cells and force constants

Each atom that symmetry doesn't relate to an earlier one was moved by 0.015 Å, in as many directions as its site's symmetry needs, and in both senses unless symmetry turns one into the other. That takes 324 cells, where there would be 324 without symmetry. Our DFT code returned these energies in eV (at zero smearing) and forces along x, y and z in eV/Å, with the shifts in Å:

```
at rest; energy -112418.658182
B1 -0.00177 -0.00210 0.00238
B2 0.00254 0.00039 0.00212
Al1 0.00081 0.00102 -0.00080
Al2 -0.00106 -0.00157 0.00034
Al3 -0.00151 0.00100 -0.00061
P1 0.00048 -0.00083 -0.00072
P2 -0.00044 -0.00053 -0.00055
Cl1 -0.00144 -0.00262 0.00198
Cl2 0.00160 0.00064 0.00007
Cl3 0.00008 0.00216 0.00148
Cl4 -0.00105 -0.00002 0.00026
Cl5 0.00019 -0.00025 -0.00032
Cl6 0.00073 -0.00122 -0.00076
Cl7 -0.00024 0.00034 0.00066
Cl8 0.00085 -0.00051 0.00038
Cl9 -0.00155 0.00029 -0.00098
Cl10 -0.00096 -0.00265 -0.00078
Cl11 -0.00072 -0.00175 -0.00067
Cl12 0.00017 0.00100 0.00036
Cl13 0.00186 0.00035 -0.00031
Cl14 0.00131 0.00147 -0.00132
Cl15 0.00214 -0.00155 -0.00033
Cl16 -0.00071 0.00014 -0.00089
Cl17 -0.00040 0.00037 0.00073
Cl18 -0.00017 -0.00023 0.00070
Cl19 0.00042 -0.00064 -0.00010
Cl20 0.00038 0.00034 0.00095
Cl21 -0.00080 -0.00189 -0.00132
Cl22 0.00068 0.00136 -0.00146
Cl23 -0.00241 0.00084 0.00182
Cl24 0.00039 0.00229 0.00064
Cl25 0.00153 -0.00051 -0.00121
Cl26 0.00007 0.00065 -0.00030
Cl27 0.00049 0.00070 -0.00029
Cl28 0.00172 0.00136 0.00037
Cl29 -0.00023 0.00085 -0.00048
Cl30 0.00015 -0.00032 -0.00090
Cl31 -0.00076 -0.00038 0.00000
Cl32 -0.00144 -0.00019 -0.00032
Cl33 -0.00076 -0.00040 -0.00060
Cl34 -0.00256 -0.00127 -0.00091
Cl35 -0.00055 -0.00095 -0.00032
Cl36 -0.00154 -0.00142 -0.00075
Co1 0.00113 -0.00058 -0.00069
Co2 -0.00090 0.00371 0.00102
Cu1 -0.00109 -0.00061 0.00070
Cu2 -0.00004 0.00097 0.00059
Cu3 0.00189 0.00040 0.00031
Cu4 0.00215 0.00032 -0.00066
Cu5 -0.00025 -0.00020 0.00101
Cu6 -0.00106 0.00042 0.00138
Cu7 -0.00096 -0.00123 -0.00097
Cu8 0.00250 -0.00056 -0.00191
Cu9 0.00113 0.00360 0.00201

B1 moved by 0.01500 0.00000 0.00001; energy -112418.656678
B1 -0.19872 0.00076 -0.02127
B2 0.00724 -0.00101 0.00301
Al1 0.00078 0.00099 0.00001
Al2 -0.00259 0.00107 -0.00104
Al3 -0.00150 -0.00044 -0.00255
P1 -0.00091 -0.00186 0.00002
P2 -0.00082 0.00318 -0.00008
Cl1 -0.00589 -0.00142 0.00541
Cl2 0.00173 0.00075 -0.00046
Cl3 0.00079 0.00198 0.00136
Cl4 -0.00037 0.00085 0.00033
Cl5 0.00008 -0.00012 -0.00039
Cl6 0.00026 -0.00088 -0.00134
Cl7 0.00034 0.00025 0.00073
Cl8 0.00061 -0.00081 0.00061
Cl9 -0.00106 -0.00179 0.00147
Cl10 -0.00057 -0.00322 -0.00006
Cl11 0.00111 -0.00188 0.00029
Cl12 0.00045 0.00093 0.00069
Cl13 0.03808 -0.02871 -0.00535
Cl14 0.03114 -0.00668 0.02067
Cl15 0.04185 0.00970 -0.02040
Cl16 0.07594 0.03614 0.02943
Cl17 0.00049 -0.00042 0.00104
Cl18 0.00019 -0.00016 0.00125
Cl19 0.00083 -0.00087 -0.00039
Cl20 -0.00096 -0.00033 0.00058
Cl21 0.00006 -0.00208 -0.00112
Cl22 0.00319 0.00354 0.00029
Cl23 -0.00295 0.00091 0.00253
Cl24 0.00029 0.00217 0.00059
Cl25 0.00126 0.00060 -0.00120
Cl26 0.00032 0.00070 0.00056
Cl27 0.00084 0.00107 0.00008
Cl28 0.00115 0.00167 0.00088
Cl29 -0.00240 0.00154 -0.00186
Cl30 -0.00049 -0.00011 -0.00083
Cl31 -0.00336 -0.00076 0.00027
Cl32 -0.00347 0.00214 -0.00205
Cl33 -0.00175 0.00091 -0.00060
Cl34 -0.00471 0.00042 -0.00117
Cl35 -0.00278 -0.00004 0.00034
Cl36 -0.00327 -0.00202 -0.00154
Co1 0.00039 0.00009 -0.00111
Co2 0.00522 -0.01471 -0.00268
Cu1 -0.00063 -0.00074 0.00046
Cu2 0.00005 0.00054 -0.00124
Cu3 0.00265 -0.00437 -0.00045
Cu4 0.01235 0.00108 -0.00587
Cu5 -0.00023 -0.00003 0.00099
Cu6 0.00004 0.00017 0.00207
Cu7 0.00152 -0.00148 -0.00188
Cu8 0.00501 -0.00083 -0.00187
Cu9 0.00321 0.00363 0.00284

B1 moved by -0.01500 0.00000 -0.00001; energy -112418.656725
B1 0.19614 0.00123 0.03310
B2 -0.00218 0.00181 0.00119
Al1 0.00083 0.00104 -0.00160
Al2 0.00048 -0.00425 0.00172
Al3 -0.00153 0.00246 0.00134
P1 0.00189 0.00021 -0.00145
P2 -0.00007 -0.00424 -0.00104
Cl1 0.00305 -0.00385 -0.00148
Cl2 0.00146 0.00052 0.00060
Cl3 -0.00064 0.00233 0.00159
Cl4 -0.00173 -0.00090 0.00018
Cl5 0.00031 -0.00038 -0.00025
Cl6 0.00120 -0.00157 -0.00018
Cl7 -0.00080 0.00044 0.00059
Cl8 0.00108 -0.00021 0.00016
Cl9 -0.00203 0.00240 -0.00343
Cl10 -0.00135 -0.00208 -0.00150
Cl11 -0.00256 -0.00160 -0.00164
Cl12 -0.00009 0.00109 0.00003
Cl13 -0.03375 0.02833 0.00448
Cl14 -0.02860 0.00930 -0.02304
Cl15 -0.03363 -0.01310 0.01604
Cl16 -0.08281 -0.04037 -0.03457
Cl17 -0.00129 0.00117 0.00043
Cl18 -0.00052 -0.00030 0.00015
Cl19 0.00001 -0.00042 0.00019
Cl20 0.00173 0.00099 0.00132
Cl21 -0.00166 -0.00169 -0.00149
Cl22 -0.00185 -0.00081 -0.00321
Cl23 -0.00188 0.00076 0.00110
Cl24 0.00051 0.00241 0.00069
Cl25 0.00181 -0.00165 -0.00120
Cl26 -0.00018 0.00059 -0.00115
Cl27 0.00014 0.00031 -0.00067
Cl28 0.00229 0.00104 -0.00013
Cl29 0.00194 0.00016 0.00087
Cl30 0.00080 -0.00053 -0.00098
Cl31 0.00184 0.00002 -0.00026
Cl32 0.00059 -0.00251 0.00141
Cl33 0.00023 -0.00171 -0.00060
Cl34 -0.00039 -0.00297 -0.00064
Cl35 0.00168 -0.00186 -0.00097
Cl36 0.00019 -0.00081 0.00005
Co1 0.00187 -0.00127 -0.00028
Co2 -0.00693 0.02218 0.00467
Cu1 -0.00155 -0.00049 0.00094
Cu2 -0.00012 0.00142 0.00243
Cu3 0.00111 0.00527 0.00111
Cu4 -0.00810 -0.00049 0.00453
Cu5 -0.00028 -0.00037 0.00103
Cu6 -0.00219 0.00066 0.00068
Cu7 -0.00346 -0.00098 -0.00005
Cu8 -0.00002 -0.00029 -0.00196
Cu9 -0.00097 0.00357 0.00116

B1 moved by 0.00570 0.01387 0.00000; energy -112418.655979
B1 -0.07178 -0.28595 -0.02563
B2 0.00180 -0.00012 0.00352
Al1 0.00136 0.00062 0.00322
Al2 0.00195 0.00392 -0.00140
Al3 -0.00374 0.00186 -0.00032
P1 0.00128 -0.00234 -0.00172
P2 0.00183 0.00543 -0.00300
Cl1 -0.00407 -0.00171 0.00379
Cl2 0.00161 0.00098 0.00059
Cl3 -0.00054 0.00257 0.00171
Cl4 -0.00094 0.00052 0.00038
Cl5 0.00017 -0.00047 -0.00070
Cl6 0.00017 -0.00045 -0.00232
Cl7 -0.00061 0.00020 -0.00073
Cl8 0.00088 -0.00004 -0.00095
Cl9 -0.00222 -0.00243 0.00113
Cl10 -0.00104 -0.00365 -0.00004
Cl11 -0.00174 -0.00350 0.00045
Cl12 -0.00159 -0.00049 -0.00024
Cl13 -0.01786 0.15797 0.01966
Cl14 0.00600 0.03085 -0.01215
Cl15 0.01957 0.03012 -0.01210
Cl16 0.06185 0.06612 0.03512
Cl17 0.00025 -0.00067 0.00105
Cl18 0.00120 -0.00117 0.00264
Cl19 -0.00023 -0.00100 0.00030
Cl20 -0.00160 -0.00136 -0.00050
Cl21 -0.00076 -0.00147 -0.00218
Cl22 0.00223 0.00224 -0.00134
Cl23 -0.00198 0.00105 0.00220
Cl24 0.00089 0.00262 0.00133
Cl25 0.00175 -0.00075 -0.00170
Cl26 0.00045 0.00059 -0.00012
Cl27 0.00090 0.00069 -0.00030
Cl28 0.00264 0.00126 -0.00035
Cl29 -0.00044 0.00195 -0.00150
Cl30 -0.00014 -0.00093 -0.00040
Cl31 -0.00379 -0.00130 0.00005
Cl32 -0.00121 0.00045 -0.00184
Cl33 -0.00096 0.00013 -0.00068
Cl34 -0.00375 0.00144 -0.00149
Cl35 0.00058 -0.00021 -0.00059
Cl36 -0.00114 -0.00103 -0.00094
Co1 0.00038 -0.00078 -0.00013
Co2 -0.00228 -0.00562 0.00375
Cu1 -0.00096 0.00012 0.00102
Cu2 -0.00130 0.00043 0.00038
Cu3 0.00009 0.00378 -0.00170
Cu4 0.01275 -0.00073 -0.00694
Cu5 0.00063 0.00043 0.00162
Cu6 -0.00258 -0.00014 0.00093
Cu7 -0.00020 -0.00258 -0.00113
Cu8 0.00385 -0.00062 -0.00252
Cu9 0.00236 0.00315 0.00284

B1 moved by -0.00570 -0.01387 0.00000; energy -112418.656072
B1 0.07856 0.27424 0.03235
B2 0.00322 0.00092 0.00070
Al1 0.00024 0.00141 -0.00479
Al2 -0.00407 -0.00707 0.00209
Al3 0.00071 0.00015 -0.00088
P1 -0.00030 0.00068 0.00029
P2 -0.00272 -0.00646 0.00187
Cl1 0.00123 -0.00357 0.00014
Cl2 0.00158 0.00029 -0.00045
Cl3 0.00068 0.00175 0.00124
Cl4 -0.00116 -0.00057 0.00014
Cl5 0.00022 -0.00003 0.00006
Cl6 0.00129 -0.00199 0.00080
Cl7 0.00013 0.00047 0.00202
Cl8 0.00082 -0.00098 0.00168
Cl9 -0.00088 0.00303 -0.00310
Cl10 -0.00089 -0.00165 -0.00151
Cl11 0.00030 0.00002 -0.00181
Cl12 0.00194 0.00250 0.00095
Cl13 0.01817 -0.14575 -0.01839
Cl14 -0.00343 -0.02781 0.00942
Cl15 -0.01538 -0.03316 0.01137
Cl16 -0.07013 -0.07003 -0.04062
Cl17 -0.00105 0.00141 0.00042
Cl18 -0.00153 0.00070 -0.00123
Cl19 0.00106 -0.00029 -0.00049
Cl20 0.00236 0.00202 0.00241
Cl21 -0.00084 -0.00231 -0.00045
Cl22 -0.00090 0.00049 -0.00156
Cl23 -0.00284 0.00063 0.00144
Cl24 -0.00010 0.00197 -0.00004
Cl25 0.00131 -0.00030 -0.00071
Cl26 -0.00031 0.00071 -0.00048
Cl27 0.00008 0.00069 -0.00029
Cl28 0.00081 0.00145 0.00109
Cl29 -0.00001 -0.00025 0.00054
Cl30 0.00045 0.00028 -0.00140
Cl31 0.00226 0.00055 -0.00005
Cl32 -0.00167 -0.00083 0.00121
Cl33 -0.00056 -0.00093 -0.00052
Cl34 -0.00132 -0.00398 -0.00034
Cl35 -0.00163 -0.00170 -0.00003
Cl36 -0.00193 -0.00180 -0.00056
Co1 0.00188 -0.00038 -0.00129
Co2 0.00052 0.01310 -0.00169
Cu1 -0.00122 -0.00134 0.00038
Cu2 0.00122 0.00152 0.00081
Cu3 0.00371 -0.00291 0.00236
Cu4 -0.00844 0.00134 0.00560
Cu5 -0.00113 -0.00083 0.00041
Cu6 0.00042 0.00097 0.00182
Cu7 -0.00175 0.00011 -0.00080
Cu8 0.00114 -0.00050 -0.00131
Cu9 -0.00011 0.00404 0.00117

B1 moved by 0.00584 0.00436 0.01311; energy -112418.656469
B1 -0.09996 -0.10371 -0.18274
B2 0.00371 -0.00116 0.00162
Al1 0.00114 0.00202 0.00356
Al2 -0.00227 0.00032 -0.00015
Al3 -0.00117 -0.00277 -0.00042
P1 -0.00223 -0.00044 -0.00010
P2 -0.00080 0.00082 -0.00137
Cl1 -0.00057 -0.00350 0.00009
Cl2 0.00186 0.00071 -0.00048
Cl3 0.00204 0.00131 0.00119
Cl4 -0.00055 0.00037 0.00039
Cl5 0.00024 -0.00064 -0.00086
Cl6 0.00048 -0.00069 -0.00267
Cl7 -0.00038 -0.00031 -0.00070
Cl8 0.00085 -0.00093 -0.00115
Cl9 -0.00075 -0.00156 0.00196
Cl10 -0.00088 -0.00298 -0.00080
Cl11 0.00150 -0.00056 0.00066
Cl12 0.00014 0.00066 0.00031
Cl13 0.00115 0.05827 0.03143
Cl14 0.02542 -0.00629 0.07566
Cl15 0.00342 0.00071 0.02307
Cl16 0.06324 0.05169 0.05871
Cl17 0.00028 0.00052 0.00115
Cl18 0.00041 -0.00042 0.00102
Cl19 0.00061 -0.00080 0.00007
Cl20 0.00017 -0.00064 0.00116
Cl21 -0.00098 -0.00228 -0.00323
Cl22 0.00125 0.00036 -0.00234
Cl23 -0.00241 0.00078 0.00159
Cl24 -0.00083 0.00145 -0.00085
Cl25 0.00016 0.00359 -0.00210
Cl26 -0.00017 0.00163 -0.00142
Cl27 0.00083 0.00142 -0.00034
Cl28 0.00171 0.00167 0.00032
Cl29 -0.00183 0.00095 0.00045
Cl30 -0.00022 -0.00051 -0.00062
Cl31 -0.00456 -0.00164 0.00049
Cl32 -0.00293 -0.00002 0.00282
Cl33 -0.00125 0.00080 -0.00043
Cl34 -0.00407 0.00071 -0.00049
Cl35 -0.00088 -0.00010 0.00038
Cl36 -0.00169 -0.00116 -0.00057
Co1 0.00171 0.00131 0.00175
Co2 -0.00537 0.01129 -0.00065
Cu1 -0.00096 -0.00044 0.00089
Cu2 -0.00084 0.00098 0.00206
Cu3 0.00405 -0.01197 -0.00288
Cu4 0.01243 -0.00029 -0.00873
Cu5 0.00089 -0.00020 0.00237
Cu6 0.00245 0.00080 0.00249
Cu7 0.00051 -0.00207 -0.00163
Cu8 0.00447 -0.00048 -0.00264
Cu9 0.00144 0.00339 0.00271

B1 moved by -0.00584 -0.00436 -0.01311; energy -112418.656435
B1 0.10141 0.10747 0.18527
B2 0.00133 0.00195 0.00262
Al1 0.00047 0.00001 -0.00514
Al2 0.00013 -0.00349 0.00085
Al3 -0.00184 0.00476 -0.00079
P1 0.00320 -0.00121 -0.00132
P2 -0.00009 -0.00190 0.00027
Cl1 -0.00225 -0.00177 0.00383
Cl2 0.00133 0.00056 0.00062
Cl3 -0.00189 0.00300 0.00176
Cl4 -0.00155 -0.00042 0.00012
Cl5 0.00015 0.00013 0.00022
Cl6 0.00097 -0.00176 0.00115
Cl7 -0.00009 0.00099 0.00200
Cl8 0.00085 -0.00010 0.00190
Cl9 -0.00232 0.00217 -0.00395
Cl10 -0.00105 -0.00232 -0.00076
Cl11 -0.00291 -0.00288 -0.00201
Cl12 0.00023 0.00136 0.00040
Cl13 0.00219 -0.05732 -0.03255
Cl14 -0.02072 0.00611 -0.07257
Cl15 0.00105 -0.00399 -0.02382
Cl16 -0.07156 -0.05642 -0.06336
Cl17 -0.00107 0.00023 0.00031
Cl18 -0.00075 -0.00004 0.00037
Cl19 0.00023 -0.00048 -0.00027
Cl20 0.00060 0.00131 0.00073
Cl21 -0.00063 -0.00149 0.00061
Cl22 0.00008 0.00236 -0.00059
Cl23 -0.00241 0.00089 0.00204
Cl24 0.00162 0.00314 0.00214
Cl25 0.00290 -0.00461 -0.00030
Cl26 0.00031 -0.00033 0.00082
Cl27 0.00015 -0.00003 -0.00024
Cl28 0.00173 0.00104 0.00043
Cl29 0.00136 0.00074 -0.00142
Cl30 0.00052 -0.00014 -0.00119
Cl31 0.00304 0.00088 -0.00048
Cl32 0.00004 -0.00035 -0.00343
Cl33 -0.00027 -0.00160 -0.00078
Cl34 -0.00103 -0.00326 -0.00133
Cl35 -0.00020 -0.00181 -0.00102
Cl36 -0.00139 -0.00167 -0.00093
Co1 0.00055 -0.00249 -0.00313
Co2 0.00357 -0.00372 0.00266
Cu1 -0.00122 -0.00079 0.00051
Cu2 0.00076 0.00098 -0.00087
Cu3 -0.00024 0.01273 0.00349
Cu4 -0.00816 0.00093 0.00741
Cu5 -0.00139 -0.00020 -0.00035
Cu6 -0.00460 0.00003 0.00026
Cu7 -0.00244 -0.00039 -0.00031
Cu8 0.00053 -0.00064 -0.00118
Cu9 0.00080 0.00381 0.00130

B2 moved by 0.01500 0.00000 0.00001; energy -112418.656077
B1 0.00296 -0.00483 0.00254
B2 -0.28395 0.02763 0.07339
Al1 0.00010 0.00080 0.00087
Al2 -0.00165 -0.00182 -0.00147
Al3 -0.00128 0.00071 -0.00003
P1 0.00166 0.00229 -0.00060
P2 0.00677 -0.00023 0.00164
Cl1 -0.00544 -0.00657 0.00024
Cl2 0.00170 0.00044 -0.00026
Cl3 0.00051 0.00176 0.00138
Cl4 -0.00253 -0.00210 0.00029
Cl5 0.00080 -0.00043 -0.00073
Cl6 0.00163 -0.00180 -0.00232
Cl7 0.00016 0.00040 0.00020
Cl8 0.00070 -0.00080 0.00001
Cl9 -0.00146 0.00074 -0.00064
Cl10 -0.00049 -0.00287 -0.00002
Cl11 -0.00101 -0.00151 -0.00017
Cl12 0.00058 0.00108 0.00067
Cl13 0.00041 0.00255 -0.00059
Cl14 0.00022 0.00243 -0.00240
Cl15 0.00051 -0.00055 0.00103
Cl16 -0.00234 0.00037 -0.00179
Cl17 -0.00129 0.00093 0.00060
Cl18 -0.00042 0.00003 -0.00158
Cl19 -0.00167 -0.00124 0.00153
Cl20 -0.00026 -0.00096 -0.00081
Cl21 -0.00132 -0.00013 -0.00068
Cl22 -0.00015 0.00159 -0.00224
Cl23 -0.00176 0.00103 -0.00065
Cl24 0.00081 0.00263 0.00063
Cl25 0.00132 -0.00021 -0.00124
Cl26 -0.00019 0.00081 -0.00101
Cl27 0.00028 0.00032 -0.00014
Cl28 0.00225 0.00146 0.00057
Cl29 0.00104 0.00031 0.00125
Cl30 0.00034 -0.00035 -0.00073
Cl31 0.00015 -0.00156 0.00135
Cl32 -0.00156 0.00017 0.00021
Cl33 0.03892 -0.03894 -0.00785
Cl34 0.01791 0.00384 -0.00563
Cl35 0.14510 -0.02530 -0.08259
Cl36 0.08403 0.02620 0.02245
Co1 0.00099 -0.00254 -0.00012
Co2 0.00154 0.00330 -0.00049
Cu1 -0.00116 -0.00067 0.00084
Cu2 0.00005 0.00160 0.00280
Cu3 0.00246 -0.00001 0.00008
Cu4 0.00176 -0.00225 -0.00065
Cu5 -0.00001 -0.00048 0.00004
Cu6 -0.00169 0.00055 0.00083
Cu7 -0.00601 -0.00312 0.00108
Cu8 0.00242 -0.00021 -0.00301
Cu9 -0.00245 0.01552 0.00393

B2 moved by -0.01500 0.00000 -0.00001; energy -112418.656019
B1 -0.00646 0.00059 0.00221
B2 0.28536 -0.01906 -0.05821
Al1 0.00150 0.00123 -0.00250
Al2 -0.00045 -0.00130 0.00216
Al3 -0.00175 0.00127 -0.00121
P1 -0.00070 -0.00393 -0.00085
P2 -0.00764 -0.00082 -0.00275
Cl1 0.00257 0.00131 0.00371
Cl2 0.00149 0.00082 0.00042
Cl3 -0.00035 0.00255 0.00157
Cl4 0.00044 0.00204 0.00024
Cl5 -0.00041 -0.00007 0.00012
Cl6 -0.00017 -0.00064 0.00084
Cl7 -0.00063 0.00028 0.00112
Cl8 0.00101 -0.00022 0.00076
Cl9 -0.00162 -0.00018 -0.00131
Cl10 -0.00144 -0.00244 -0.00153
Cl11 -0.00043 -0.00199 -0.00118
Cl12 -0.00023 0.00092 0.00004
Cl13 0.00329 -0.00184 -0.00003
Cl14 0.00239 0.00052 -0.00024
Cl15 0.00376 -0.00254 -0.00168
Cl16 0.00091 -0.00007 -0.00001
Cl17 0.00049 -0.00018 0.00086
Cl18 0.00010 -0.00050 0.00298
Cl19 0.00251 -0.00005 -0.00172
Cl20 0.00100 0.00162 0.00271
Cl21 -0.00029 -0.00365 -0.00197
Cl22 0.00150 0.00115 -0.00069
Cl23 -0.00306 0.00064 0.00430
Cl24 -0.00004 0.00195 0.00065
Cl25 0.00174 -0.00080 -0.00117
Cl26 0.00034 0.00050 0.00042
Cl27 0.00070 0.00107 -0.00043
Cl28 0.00120 0.00125 0.00017
Cl29 -0.00147 0.00141 -0.00225
Cl30 -0.00004 -0.00030 -0.00107
Cl31 -0.00166 0.00081 -0.00137
Cl32 -0.00132 -0.00054 -0.00085
Cl33 -0.03983 0.03773 0.00655
Cl34 -0.02293 -0.00651 0.00375
Cl35 -0.13683 0.02090 0.07416
Cl36 -0.09357 -0.03380 -0.02698
Co1 0.00129 0.00137 -0.00126
Co2 -0.00334 0.00410 0.00253
Cu1 -0.00103 -0.00055 0.00054
Cu2 -0.00014 0.00035 -0.00162
Cu3 0.00132 0.00081 0.00055
Cu4 0.00252 0.00301 -0.00066
Cu5 -0.00049 0.00008 0.00198
Cu6 -0.00043 0.00029 0.00194
Cu7 0.00409 0.00063 -0.00300
Cu8 0.00257 -0.00090 -0.00081
Cu9 0.00468 -0.00835 0.00008

B2 moved by 0.00570 0.01387 0.00000; energy -112418.656225
B1 -0.00129 -0.00312 0.00137
B2 -0.07783 -0.25181 -0.03968
Al1 0.00013 0.00057 0.00166
Al2 -0.00308 -0.00063 0.00097
Al3 -0.00154 0.00080 0.00343
P1 0.00250 0.00369 -0.00443
P2 -0.00034 -0.00130 -0.00087
Cl1 -0.00333 -0.00506 0.00168
Cl2 0.00218 0.00010 0.00252
Cl3 -0.00047 0.00193 0.00212
Cl4 -0.00328 -0.00283 0.00001
Cl5 0.00022 -0.00003 -0.00151
Cl6 0.00125 -0.00180 -0.00266
Cl7 0.00055 0.00043 -0.00002
Cl8 0.00082 -0.00066 0.00026
Cl9 -0.00111 -0.00039 -0.00098
Cl10 -0.00059 -0.00271 -0.00073
Cl11 0.00008 -0.00185 -0.00147
Cl12 0.00059 0.00084 0.00029
Cl13 0.00203 0.00098 -0.00026
Cl14 0.00117 0.00142 -0.00118
Cl15 0.00197 -0.00150 0.00018
Cl16 -0.00026 0.00038 -0.00117
Cl17 -0.00084 0.00115 0.00080
Cl18 -0.00041 -0.00121 0.00095
Cl19 0.00035 -0.00116 -0.00069
Cl20 0.00055 0.00034 0.00102
Cl21 -0.00089 -0.00112 -0.00115
Cl22 0.00036 -0.00018 -0.00053
Cl23 -0.00268 0.00075 0.00252
Cl24 0.00070 0.00234 0.00103
Cl25 0.00153 -0.00062 -0.00163
Cl26 -0.00024 0.00115 -0.00196
Cl27 0.00072 0.00122 -0.00150
Cl28 0.00149 0.00106 -0.00121
Cl29 -0.00023 -0.00016 0.00105
Cl30 0.00004 -0.00109 -0.00041
Cl31 -0.00107 -0.00256 0.00107
Cl32 -0.00201 -0.00149 -0.00023
Cl33 -0.01984 0.15071 0.01889
Cl34 0.00577 0.00988 0.01327
Cl35 0.02823 0.02309 -0.01099
Cl36 0.06104 0.05320 0.02215
Co1 0.00101 -0.00103 -0.00246
Co2 0.00121 0.00679 -0.00049
Cu1 -0.00009 -0.00025 0.00158
Cu2 -0.00002 0.00137 0.00174
Cu3 0.00195 0.00109 0.00062
Cu4 0.00094 0.00287 -0.00326
Cu5 -0.00111 -0.00041 0.00113
Cu6 -0.00093 0.00107 0.00054
Cu7 -0.00047 -0.00021 -0.00284
Cu8 0.00356 0.00071 -0.00279
Cu9 0.00101 0.01525 0.00424

B2 moved by -0.00570 -0.01387 0.00000; energy -112418.656189
B1 -0.00226 -0.00108 0.00337
B2 0.09524 0.24669 0.04416
Al1 0.00148 0.00147 -0.00327
Al2 0.00097 -0.00249 -0.00027
Al3 -0.00151 0.00119 -0.00462
P1 -0.00154 -0.00532 0.00294
P2 -0.00059 0.00024 -0.00025
Cl1 0.00044 -0.00023 0.00226
Cl2 0.00101 0.00116 -0.00233
Cl3 0.00062 0.00238 0.00084
Cl4 0.00117 0.00278 0.00052
Cl5 0.00016 -0.00047 0.00088
Cl6 0.00021 -0.00064 0.00116
Cl7 -0.00102 0.00025 0.00135
Cl8 0.00087 -0.00037 0.00051
Cl9 -0.00197 0.00094 -0.00096
Cl10 -0.00134 -0.00260 -0.00083
Cl11 -0.00151 -0.00165 0.00012
Cl12 -0.00024 0.00117 0.00042
Cl13 0.00170 -0.00029 -0.00035
Cl14 0.00144 0.00152 -0.00145
Cl15 0.00231 -0.00160 -0.00084
Cl16 -0.00116 -0.00010 -0.00062
Cl17 0.00005 -0.00040 0.00067
Cl18 0.00010 0.00074 0.00046
Cl19 0.00052 -0.00013 0.00048
Cl20 0.00021 0.00033 0.00089
Cl21 -0.00071 -0.00267 -0.00150
Cl22 0.00100 0.00290 -0.00239
Cl23 -0.00215 0.00092 0.00115
Cl24 0.00008 0.00224 0.00025
Cl25 0.00153 -0.00040 -0.00079
Cl26 0.00039 0.00015 0.00136
Cl27 0.00028 0.00017 0.00090
Cl28 0.00195 0.00164 0.00193
Cl29 -0.00021 0.00186 -0.00204
Cl30 0.00026 0.00043 -0.00139
Cl31 -0.00044 0.00182 -0.00108
Cl32 -0.00087 0.00112 -0.00042
Cl33 0.01450 -0.14137 -0.01821
Cl34 -0.01114 -0.01272 -0.01504
Cl35 -0.03072 -0.02492 0.01119
Cl36 -0.07102 -0.05998 -0.02666
Co1 0.00127 -0.00013 0.00107
Co2 -0.00300 0.00064 0.00253
Cu1 -0.00208 -0.00097 -0.00018
Cu2 -0.00007 0.00058 -0.00057
Cu3 0.00183 -0.00028 0.00000
Cu4 0.00339 -0.00221 0.00198
Cu5 0.00060 0.00001 0.00091
Cu6 -0.00119 -0.00023 0.00222
Cu7 -0.00139 -0.00224 0.00087
Cu8 0.00143 -0.00181 -0.00103
Cu9 0.00115 -0.00807 -0.00026

B2 moved by 0.00584 0.00436 0.01311; energy -112418.657084
B1 0.00046 -0.00216 0.00091
B2 -0.04090 -0.13262 -0.10816
Al1 0.00173 0.00323 0.00376
Al2 -0.00108 -0.00459 0.00014
Al3 -0.00135 0.00239 0.00312
P1 -0.00026 -0.00158 -0.00157
P2 0.00063 -0.00293 -0.00173
Cl1 -0.00438 -0.00558 0.00078
Cl2 0.00167 0.00068 0.00047
Cl3 0.00029 0.00212 0.00148
Cl4 -0.00065 0.00018 0.00097
Cl5 0.00006 -0.00091 -0.00207
Cl6 0.00060 -0.00212 -0.00326
Cl7 0.00051 0.00014 -0.00039
Cl8 -0.00053 -0.00160 -0.00076
Cl9 -0.00259 0.00391 -0.00127
Cl10 -0.00102 -0.00203 -0.00151
Cl11 -0.00069 -0.00147 -0.00061
Cl12 0.00051 0.00142 0.00036
Cl13 0.00151 0.00067 0.00071
Cl14 0.00125 0.00139 -0.00099
Cl15 0.00082 -0.00132 0.00097
Cl16 -0.00284 0.00023 -0.00007
Cl17 -0.00070 0.00116 0.00071
Cl18 -0.00041 -0.00010 -0.00007
Cl19 0.00006 -0.00104 0.00112
Cl20 0.00001 0.00080 0.00193
Cl21 -0.00037 -0.00262 -0.00176
Cl22 0.00028 0.00058 -0.00148
Cl23 -0.00091 0.00081 -0.00212
Cl24 0.00105 0.00242 0.00039
Cl25 0.00160 -0.00092 -0.00168
Cl26 -0.00031 0.00077 -0.00222
Cl27 0.00069 -0.00030 -0.00155
Cl28 0.00170 0.00071 -0.00076
Cl29 0.00239 0.00078 0.00148
Cl30 0.00014 0.00008 -0.00150
Cl31 -0.00036 -0.00060 0.00261
Cl32 -0.00127 -0.00050 0.00042
Cl33 -0.00404 0.06280 0.02977
Cl34 0.00804 0.02294 -0.00375
Cl35 -0.01529 0.01473 0.03890
Cl36 0.05712 0.03234 0.03816
Co1 -0.00086 0.00019 0.00010
Co2 0.00123 0.00548 -0.00096
Cu1 0.00009 -0.00104 0.00211
Cu2 0.00081 0.00190 0.00310
Cu3 0.00200 0.00046 0.00040
Cu4 0.00437 -0.00970 -0.00364
Cu5 -0.00109 -0.00035 0.00172
Cu6 -0.00248 0.00040 0.00124
Cu7 -0.00981 -0.00485 0.00535
Cu8 0.00264 -0.00075 -0.00294
Cu9 -0.00001 0.01595 0.00367

B2 moved by -0.00584 -0.00436 -0.01311; energy -112418.656981
B1 -0.00398 -0.00206 0.00383
B2 0.05226 0.13769 0.11132
Al1 -0.00012 -0.00121 -0.00538
Al2 -0.00100 0.00145 0.00055
Al3 -0.00170 -0.00040 -0.00434
P1 0.00121 -0.00008 0.00014
P2 -0.00152 0.00187 0.00064
Cl1 0.00149 0.00031 0.00316
Cl2 0.00152 0.00059 -0.00033
Cl3 -0.00013 0.00219 0.00148
Cl4 -0.00144 -0.00021 -0.00046
Cl5 0.00033 0.00042 0.00145
Cl6 0.00086 -0.00033 0.00176
Cl7 -0.00098 0.00055 0.00172
Cl8 0.00223 0.00058 0.00153
Cl9 -0.00050 -0.00332 -0.00067
Cl10 -0.00091 -0.00328 -0.00004
Cl11 -0.00075 -0.00203 -0.00073
Cl12 -0.00017 0.00059 0.00034
Cl13 0.00220 0.00004 -0.00133
Cl14 0.00137 0.00155 -0.00164
Cl15 0.00345 -0.00178 -0.00162
Cl16 0.00140 0.00007 -0.00170
Cl17 -0.00009 -0.00041 0.00075
Cl18 0.00009 -0.00036 0.00147
Cl19 0.00079 -0.00025 -0.00133
Cl20 0.00075 -0.00012 -0.00003
Cl21 -0.00123 -0.00117 -0.00089
Cl22 0.00107 0.00215 -0.00145
Cl23 -0.00391 0.00086 0.00577
Cl24 -0.00027 0.00216 0.00089
Cl25 0.00146 -0.00010 -0.00074
Cl26 0.00045 0.00054 0.00162
Cl27 0.00030 0.00168 0.00097
Cl28 0.00175 0.00199 0.00149
Cl29 -0.00280 0.00095 -0.00250
Cl30 0.00017 -0.00074 -0.00030
Cl31 -0.00116 -0.00013 -0.00263
Cl32 -0.00160 0.00013 -0.00106
Cl33 0.00203 -0.06350 -0.03157
Cl34 -0.01254 -0.02600 0.00439
Cl35 0.01356 -0.01645 -0.03857
Cl36 -0.06597 -0.03915 -0.04140
Co1 0.00313 -0.00135 -0.00147
Co2 -0.00303 0.00193 0.00300
Cu1 -0.00228 -0.00018 -0.00071
Cu2 -0.00089 0.00005 -0.00192
Cu3 0.00178 0.00034 0.00023
Cu4 -0.00004 0.01027 0.00228
Cu5 0.00058 -0.00005 0.00031
Cu6 0.00035 0.00044 0.00153
Cu7 0.00785 0.00237 -0.00725
Cu8 0.00237 -0.00036 -0.00087
Cu9 0.00221 -0.00874 0.00035

Al1 moved by 0.01500 0.00000 0.00001; energy -112418.656540
B1 -0.00180 -0.00149 0.00257
B2 0.00184 -0.00005 0.00363
Al1 -0.21973 0.01019 0.00721
Al2 -0.00286 0.00246 -0.00174
Al3 0.00521 0.00086 0.00143
P1 -0.00478 0.00660 -0.00293
P2 -0.00095 -0.00061 -0.00299
Cl1 -0.00175 -0.00253 0.00415
Cl2 0.00302 -0.00062 0.00294
Cl3 0.00214 0.00063 0.00107
Cl4 -0.00147 -0.00295 0.00006
Cl5 0.01830 -0.03536 -0.00761
Cl6 0.02173 -0.01746 0.02881
Cl7 0.08243 -0.01117 -0.07176
Cl8 0.08489 0.04644 0.04644
Cl9 -0.00085 -0.00165 -0.00120
Cl10 0.00007 -0.00563 0.00052
Cl11 -0.00070 -0.00211 -0.00042
Cl12 0.00143 0.00006 -0.00008
Cl13 0.00247 0.00039 -0.00031
Cl14 0.00129 0.00134 -0.00130
Cl15 0.00193 -0.00149 -0.00051
Cl16 -0.00057 0.00006 -0.00090
Cl17 -0.00042 0.00030 0.00120
Cl18 0.00077 -0.00053 0.00078
Cl19 0.00027 -0.00091 0.00053
Cl20 0.00076 0.00087 0.00146
Cl21 -0.00356 -0.00044 -0.00278
Cl22 -0.00051 0.00160 -0.00208
Cl23 -0.00645 0.00084 0.00230
Cl24 -0.00117 0.00351 -0.00018
Cl25 0.00075 -0.00012 -0.00141
Cl26 -0.00194 0.00173 -0.00109
Cl27 -0.00290 -0.00095 -0.00109
Cl28 -0.00039 0.00212 0.00049
Cl29 -0.00124 0.00189 -0.00036
Cl30 -0.00045 0.00099 -0.00179
Cl31 -0.00027 -0.00017 -0.00189
Cl32 -0.00149 -0.00013 0.00000
Cl33 -0.00076 -0.00046 -0.00072
Cl34 -0.00252 -0.00091 -0.00152
Cl35 0.00014 -0.00106 -0.00065
Cl36 -0.00126 -0.00151 -0.00133
Co1 0.00615 -0.00385 -0.00105
Co2 0.00139 0.00409 -0.00002
Cu1 -0.00085 -0.00265 0.00373
Cu2 0.01102 0.00342 -0.00714
Cu3 0.00225 0.00047 0.00038
Cu4 0.00235 0.00072 -0.00009
Cu5 0.00819 0.00552 0.00323
Cu6 0.00102 -0.00228 0.00127
Cu7 0.00009 -0.00128 -0.00018
Cu8 0.00256 -0.00138 -0.00140
Cu9 -0.00280 0.00464 0.00434

Al1 moved by -0.01500 0.00000 -0.00001; energy -112418.656512
B1 -0.00174 -0.00273 0.00219
B2 0.00323 0.00083 0.00060
Al1 0.22198 -0.00348 -0.00066
Al2 0.00072 -0.00560 0.00240
Al3 -0.00823 0.00116 -0.00268
P1 0.00577 -0.00830 0.00151
P2 0.00009 -0.00043 0.00191
Cl1 -0.00112 -0.00271 -0.00020
Cl2 0.00017 0.00190 -0.00280
Cl3 -0.00200 0.00369 0.00188
Cl4 -0.00061 0.00292 0.00045
Cl5 -0.01741 0.03466 0.00686
Cl6 -0.02082 0.01506 -0.03049
Cl7 -0.07890 0.01117 0.06827
Cl8 -0.08783 -0.05128 -0.04874
Cl9 -0.00224 0.00223 -0.00075
Cl10 -0.00199 0.00031 -0.00205
Cl11 -0.00073 -0.00139 -0.00092
Cl12 -0.00106 0.00195 0.00079
Cl13 0.00126 0.00031 -0.00029
Cl14 0.00133 0.00161 -0.00133
Cl15 0.00235 -0.00161 -0.00015
Cl16 -0.00086 0.00022 -0.00089
Cl17 -0.00038 0.00045 0.00026
Cl18 -0.00111 0.00006 0.00062
Cl19 0.00057 -0.00038 -0.00073
Cl20 -0.00001 -0.00021 0.00043
Cl21 0.00194 -0.00331 0.00013
Cl22 0.00186 0.00113 -0.00085
Cl23 0.00162 0.00084 0.00135
Cl24 0.00195 0.00109 0.00145
Cl25 0.00231 -0.00092 -0.00100
Cl26 0.00209 -0.00044 0.00051
Cl27 0.00388 0.00234 0.00052
Cl28 0.00382 0.00058 0.00026
Cl29 0.00079 -0.00020 -0.00061
Cl30 0.00074 -0.00162 -0.00002
Cl31 -0.00125 -0.00058 0.00190
Cl32 -0.00140 -0.00024 -0.00065
Cl33 -0.00077 -0.00033 -0.00049
Cl34 -0.00261 -0.00162 -0.00030
Cl35 -0.00125 -0.00083 0.00001
Cl36 -0.00183 -0.00132 -0.00017
Co1 -0.00387 0.00264 -0.00033
Co2 -0.00319 0.00333 0.00207
Cu1 -0.00130 0.00140 -0.00227
Cu2 -0.01114 -0.00148 0.00830
Cu3 0.00153 0.00034 0.00025
Cu4 0.00195 -0.00007 -0.00123
Cu5 -0.00871 -0.00591 -0.00121
Cu6 -0.00315 0.00312 0.00149
Cu7 -0.00201 -0.00119 -0.00177
Cu8 0.00245 0.00026 -0.00242
Cu9 0.00511 0.00256 -0.00036

Al1 moved by 0.00570 0.01387 0.00000; energy -112418.656455
B1 -0.00180 -0.00224 0.00364
B2 0.00206 -0.00015 0.00526
Al1 -0.07262 -0.22070 -0.00338
Al2 0.00125 0.00461 -0.00218
Al3 -0.00232 0.00076 0.00006
P1 0.00127 0.00921 -0.00334
P2 -0.00275 0.00029 0.00000
Cl1 -0.00296 -0.00291 0.00425
Cl2 0.00234 -0.00070 0.00226
Cl3 0.00007 0.00115 0.00189
Cl4 -0.00406 -0.00440 0.00038
Cl5 -0.02570 0.12265 0.02390
Cl6 -0.00792 0.02577 -0.03419
Cl7 0.02169 0.00670 -0.01689
Cl8 0.07722 0.05412 0.04467
Cl9 -0.00112 -0.00225 -0.00095
Cl10 -0.00155 -0.00386 0.00067
Cl11 -0.00185 -0.00251 0.00014
Cl12 -0.00183 -0.00077 0.00208
Cl13 0.00219 0.00044 -0.00082
Cl14 0.00126 0.00157 -0.00154
Cl15 0.00223 -0.00154 -0.00066
Cl16 -0.00087 0.00026 -0.00115
Cl17 0.00002 -0.00019 0.00019
Cl18 0.00022 -0.00043 0.00054
Cl19 0.00067 0.00022 -0.00025
Cl20 0.00103 0.00056 0.00121
Cl21 -0.00130 0.00001 -0.00211
Cl22 0.00015 0.00123 -0.00134
Cl23 -0.00587 0.00057 0.00171
Cl24 0.00086 0.00263 -0.00030
Cl25 0.00159 -0.00125 -0.00115
Cl26 0.00088 0.00172 -0.00017
Cl27 0.00071 0.00101 -0.00049
Cl28 0.00387 0.00216 0.00106
Cl29 -0.00038 0.00074 0.00008
Cl30 0.00109 -0.00338 0.00133
Cl31 -0.00123 -0.00062 0.00180
Cl32 -0.00120 -0.00056 0.00047
Cl33 -0.00069 -0.00006 -0.00073
Cl34 -0.00269 -0.00042 -0.00254
Cl35 0.00028 -0.00104 -0.00147
Cl36 -0.00226 -0.00111 -0.00124
Co1 0.00244 -0.00261 -0.00151
Co2 0.00053 0.00461 -0.00065
Cu1 -0.00504 0.00458 -0.00926
Cu2 0.01048 0.00339 -0.00607
Cu3 0.00196 0.00142 0.00013
Cu4 0.00229 0.00052 -0.00097
Cu5 0.00250 0.00002 0.00139
Cu6 -0.00112 0.00031 0.00174
Cu7 -0.00038 -0.00108 -0.00004
Cu8 0.00256 -0.00025 -0.00372
Cu9 0.00376 0.00184 -0.00168

Al1 moved by -0.00570 -0.01387 0.00000; energy -112418.656424
B1 -0.00174 -0.00195 0.00110
B2 0.00300 0.00093 -0.00101
Al1 0.08253 0.21801 0.00286
Al2 -0.00336 -0.00772 0.00283
Al3 -0.00072 0.00122 -0.00128
P1 -0.00032 -0.01088 0.00194
P2 0.00189 -0.00134 -0.00109
Cl1 0.00007 -0.00234 -0.00029
Cl2 0.00085 0.00198 -0.00213
Cl3 0.00010 0.00317 0.00105
Cl4 0.00196 0.00436 0.00013
Cl5 0.02327 -0.11629 -0.02324
Cl6 0.00954 -0.02778 0.03282
Cl7 -0.02267 -0.00627 0.01853
Cl8 -0.08060 -0.05745 -0.04672
Cl9 -0.00198 0.00283 -0.00100
Cl10 -0.00038 -0.00144 -0.00220
Cl11 0.00040 -0.00099 -0.00148
Cl12 0.00217 0.00277 -0.00136
Cl13 0.00153 0.00025 0.00022
Cl14 0.00135 0.00136 -0.00108
Cl15 0.00204 -0.00156 0.00000
Cl16 -0.00055 0.00003 -0.00063
Cl17 -0.00082 0.00094 0.00127
Cl18 -0.00056 -0.00004 0.00086
Cl19 0.00017 -0.00152 0.00005
Cl20 -0.00028 0.00010 0.00068
Cl21 -0.00030 -0.00378 -0.00052
Cl22 0.00121 0.00150 -0.00158
Cl23 0.00104 0.00110 0.00193
Cl24 -0.00009 0.00195 0.00158
Cl25 0.00147 0.00023 -0.00127
Cl26 -0.00073 -0.00042 -0.00043
Cl27 0.00029 0.00039 -0.00009
Cl28 -0.00040 0.00055 -0.00030
Cl29 -0.00007 0.00096 -0.00105
Cl30 -0.00079 0.00273 -0.00313
Cl31 -0.00029 -0.00014 -0.00178
Cl32 -0.00169 0.00019 -0.00111
Cl33 -0.00084 -0.00073 -0.00047
Cl34 -0.00244 -0.00211 0.00071
Cl35 -0.00138 -0.00085 0.00082
Cl36 -0.00082 -0.00173 -0.00027
Co1 -0.00019 0.00145 0.00013
Co2 -0.00233 0.00282 0.00269
Cu1 0.00284 -0.00578 0.01065
Cu2 -0.01061 -0.00143 0.00723
Cu3 0.00182 -0.00061 0.00050
Cu4 0.00201 0.00013 -0.00035
Cu5 -0.00307 -0.00048 0.00062
Cu6 -0.00101 0.00054 0.00102
Cu7 -0.00154 -0.00139 -0.00191
Cu8 0.00245 -0.00086 -0.00010
Cu9 -0.00146 0.00535 0.00565

Al1 moved by 0.00584 0.00436 0.01311; energy -112418.656439
B1 -0.00108 0.00149 0.00570
B2 0.00367 0.00184 0.00687
Al1 -0.07752 -0.06701 -0.20874
Al2 -0.00117 -0.00067 -0.00010
Al3 -0.00118 -0.00066 -0.00174
P1 -0.00362 0.00621 -0.00350
P2 -0.00062 -0.00323 -0.00029
Cl1 0.00054 -0.00171 0.00322
Cl2 0.00306 -0.00067 0.00332
Cl3 0.00116 0.00149 0.00158
Cl4 -0.00221 -0.00285 0.00027
Cl5 -0.00749 0.04726 0.01910
Cl6 0.03463 -0.04339 0.09513
Cl7 -0.02683 0.00879 0.04058
Cl8 0.08206 0.05063 0.05949
Cl9 -0.00156 -0.00033 -0.00140
Cl10 -0.00082 -0.00185 -0.00009
Cl11 -0.00081 -0.00203 -0.00079
Cl12 -0.00026 0.00104 0.00130
Cl13 0.00243 -0.00191 -0.00113
Cl14 0.00108 0.00118 -0.00241
Cl15 0.00292 -0.00229 -0.00141
Cl16 -0.00213 -0.00126 -0.00166
Cl17 -0.00021 0.00048 0.00182
Cl18 -0.00068 0.00050 0.00027
Cl19 0.00033 -0.00009 -0.00013
Cl20 0.00099 0.00102 0.00114
Cl21 -0.00151 -0.00094 0.00031
Cl22 0.00046 0.00149 -0.00135
Cl23 -0.00653 0.00042 0.00260
Cl24 -0.00028 0.00188 0.00226
Cl25 0.00143 -0.00026 -0.00109
Cl26 0.00002 0.00148 0.00073
Cl27 0.00206 0.00156 -0.00019
Cl28 0.00225 0.00216 0.00123
Cl29 0.00030 0.00026 -0.00087
Cl30 0.00095 -0.00239 0.00014
Cl31 0.00012 -0.00071 -0.00289
Cl32 -0.00102 -0.00028 -0.00060
Cl33 -0.00072 -0.00161 -0.00131
Cl34 -0.00277 -0.00055 -0.00309
Cl35 0.00005 -0.00165 -0.00175
Cl36 -0.00247 -0.00280 -0.00239
Co1 0.00390 -0.00176 -0.00284
Co2 -0.00134 0.00400 0.00219
Cu1 -0.00285 0.00100 -0.00501
Cu2 0.00925 0.00180 -0.01032
Cu3 0.00162 0.00125 0.00042
Cu4 0.00320 0.00082 0.00055
Cu5 -0.00363 -0.00339 -0.00231
Cu6 -0.00189 0.00165 0.00086
Cu7 -0.00089 -0.00069 0.00004
Cu8 0.00143 0.00000 -0.00168
Cu9 -0.00584 0.00522 0.00994

Al1 moved by -0.00584 -0.00436 -0.01311; energy -112418.656436
B1 -0.00245 -0.00574 -0.00095
B2 0.00139 -0.00104 -0.00260
Al1 0.08358 0.07577 0.20428
Al2 -0.00095 -0.00248 0.00079
Al3 -0.00187 0.00265 0.00053
P1 0.00460 -0.00789 0.00206
P2 -0.00023 0.00219 -0.00080
Cl1 -0.00339 -0.00353 0.00073
Cl2 0.00013 0.00194 -0.00318
Cl3 -0.00101 0.00282 0.00138
Cl4 0.00012 0.00282 0.00024
Cl5 0.00751 -0.04763 -0.02023
Cl6 -0.03200 0.03760 -0.09167
Cl7 0.02685 -0.00801 -0.03899
Cl8 -0.08607 -0.05524 -0.06068
Cl9 -0.00154 0.00092 -0.00055
Cl10 -0.00110 -0.00345 -0.00146
Cl11 -0.00062 -0.00146 -0.00056
Cl12 0.00061 0.00097 -0.00060
Cl13 0.00128 0.00263 0.00052
Cl14 0.00153 0.00177 -0.00022
Cl15 0.00134 -0.00080 0.00075
Cl16 0.00070 0.00155 -0.00013
Cl17 -0.00060 0.00027 -0.00037
Cl18 0.00035 -0.00097 0.00114
Cl19 0.00051 -0.00120 -0.00007
Cl20 -0.00024 -0.00036 0.00074
Cl21 -0.00011 -0.00283 -0.00294
Cl22 0.00089 0.00124 -0.00157
Cl23 0.00170 0.00126 0.00104
Cl24 0.00106 0.00270 -0.00097
Cl25 0.00163 -0.00076 -0.00132
Cl26 0.00012 -0.00018 -0.00134
Cl27 -0.00106 -0.00017 -0.00039
Cl28 0.00121 0.00055 -0.00049
Cl29 -0.00075 0.00143 -0.00011
Cl30 -0.00065 0.00175 -0.00195
Cl31 -0.00163 -0.00004 0.00289
Cl32 -0.00186 -0.00010 -0.00005
Cl33 -0.00080 0.00081 0.00010
Cl34 -0.00235 -0.00197 0.00126
Cl35 -0.00114 -0.00025 0.00109
Cl36 -0.00061 -0.00005 0.00088
Co1 -0.00164 0.00057 0.00144
Co2 -0.00046 0.00342 -0.00015
Cu1 0.00069 -0.00225 0.00644
Cu2 -0.00938 0.00015 0.01150
Cu3 0.00215 -0.00045 0.00020
Cu4 0.00111 -0.00018 -0.00186
Cu5 0.00306 0.00298 0.00433
Cu6 -0.00024 -0.00080 0.00190
Cu7 -0.00104 -0.00178 -0.00199
Cu8 0.00357 -0.00111 -0.00213
Cu9 0.00808 0.00197 -0.00592

Al2 moved by 0.01500 0.00000 0.00001; energy -112418.656526
B1 -0.00332 0.00179 0.00038
B2 0.00195 -0.00155 0.00299
Al1 -0.00097 0.00423 -0.00120
Al2 -0.21965 -0.00280 -0.00387
Al3 0.00690 -0.00249 -0.00182
P1 -0.00224 -0.00042 0.00043
P2 -0.00105 0.00029 -0.00076
Cl1 -0.00239 -0.00281 0.00242
Cl2 0.00214 0.00065 -0.00054
Cl3 0.00215 0.00162 0.00138
Cl4 -0.00060 0.00004 -0.00039
Cl5 0.00108 -0.00208 0.00111
Cl6 0.00097 -0.00178 -0.00043
Cl7 0.00167 0.00037 0.00102
Cl8 0.00091 -0.00089 0.00051
Cl9 0.01426 -0.02959 -0.00650
Cl10 0.02017 -0.01815 0.03795
Cl11 0.07880 -0.01071 -0.07055
Cl12 0.08773 0.05760 0.04229
Cl13 0.00285 -0.00235 -0.00013
Cl14 0.00207 -0.00092 -0.00013
Cl15 0.00245 -0.00210 -0.00023
Cl16 0.00024 -0.00101 -0.00150
Cl17 -0.00115 0.00032 0.00113
Cl18 -0.00051 -0.00109 0.00137
Cl19 0.00094 -0.00085 -0.00096
Cl20 0.00023 0.00019 0.00133
Cl21 -0.00097 -0.00108 -0.00129
Cl22 0.00044 0.00074 0.00014
Cl23 -0.00308 0.00123 0.00247
Cl24 0.00033 0.00270 0.00125
Cl25 -0.00100 0.00179 -0.00245
Cl26 -0.00118 0.00124 -0.00060
Cl27 -0.00163 0.00149 -0.00080
Cl28 -0.00267 0.00155 0.00220
Cl29 -0.00088 0.00158 -0.00092
Cl30 -0.00242 0.00201 -0.00048
Cl31 -0.00156 0.00091 -0.00085
Cl32 -0.00382 -0.00127 -0.00044
Cl33 -0.00086 0.00089 -0.00075
Cl34 -0.00265 -0.00089 -0.00170
Cl35 -0.00019 -0.00079 -0.00035
Cl36 -0.00131 -0.00080 -0.00079
Co1 0.00102 -0.00134 -0.00253
Co2 0.00095 0.00528 -0.00088
Cu1 0.00679 -0.00061 -0.00559
Cu2 0.00046 0.00091 0.00000
Cu3 0.01024 0.00593 0.00328
Cu4 0.00224 -0.00172 0.00174
Cu5 -0.00003 -0.00425 0.00104
Cu6 0.00006 -0.00019 0.00159
Cu7 -0.00041 -0.00239 -0.00118
Cu8 0.00492 -0.00146 -0.00054
Cu9 0.00157 0.00304 0.00312

Al2 moved by -0.01500 0.00000 -0.00001; energy -112418.656553
B1 -0.00024 -0.00599 0.00434
B2 0.00315 0.00233 0.00126
Al1 0.00260 -0.00223 -0.00040
Al2 0.21839 0.00467 0.01194
Al3 -0.00994 0.00443 0.00061
P1 0.00319 -0.00125 -0.00188
P2 0.00017 -0.00135 -0.00033
Cl1 -0.00048 -0.00243 0.00155
Cl2 0.00106 0.00062 0.00068
Cl3 -0.00200 0.00270 0.00157
Cl4 -0.00149 -0.00007 0.00091
Cl5 -0.00070 0.00160 -0.00175
Cl6 0.00048 -0.00066 -0.00109
Cl7 -0.00216 0.00031 0.00030
Cl8 0.00078 -0.00012 0.00026
Cl9 -0.01691 0.02998 0.00442
Cl10 -0.02258 0.01267 -0.03934
Cl11 -0.07666 0.00672 0.06465
Cl12 -0.09182 -0.05975 -0.04449
Cl13 0.00088 0.00304 -0.00048
Cl14 0.00055 0.00384 -0.00249
Cl15 0.00183 -0.00100 -0.00043
Cl16 -0.00165 0.00130 -0.00028
Cl17 0.00035 0.00043 0.00034
Cl18 0.00017 0.00064 0.00003
Cl19 -0.00010 -0.00044 0.00076
Cl20 0.00053 0.00048 0.00056
Cl21 -0.00063 -0.00273 -0.00134
Cl22 0.00092 0.00199 -0.00307
Cl23 -0.00175 0.00045 0.00116
Cl24 0.00044 0.00187 0.00002
Cl25 0.00406 -0.00279 0.00003
Cl26 0.00132 0.00007 -0.00001
Cl27 0.00263 -0.00009 0.00021
Cl28 0.00612 0.00117 -0.00146
Cl29 0.00043 0.00011 -0.00004
Cl30 0.00274 -0.00269 -0.00132
Cl31 0.00004 -0.00169 0.00085
Cl32 0.00094 0.00089 -0.00020
Cl33 -0.00067 -0.00168 -0.00045
Cl34 -0.00249 -0.00163 -0.00014
Cl35 -0.00092 -0.00110 -0.00029
Cl36 -0.00179 -0.00204 -0.00072
Co1 0.00125 0.00019 0.00116
Co2 -0.00276 0.00215 0.00290
Cu1 -0.00895 -0.00061 0.00698
Cu2 -0.00054 0.00104 0.00116
Cu3 -0.00647 -0.00511 -0.00265
Cu4 0.00211 0.00235 -0.00298
Cu5 -0.00051 0.00392 0.00100
Cu6 -0.00219 0.00104 0.00117
Cu7 -0.00151 -0.00008 -0.00077
Cu8 0.00007 0.00036 -0.00330
Cu9 0.00068 0.00416 0.00089

Al2 moved by 0.00570 0.01387 0.00000; energy -112418.656397
B1 0.00011 0.00386 0.00104
B2 0.00207 0.00069 -0.00098
Al1 0.00385 0.00687 -0.00317
Al2 -0.08341 -0.22115 -0.00777
Al3 0.00105 -0.00148 -0.00269
P1 -0.00033 -0.00030 0.00368
P2 -0.00097 -0.00050 0.00199
Cl1 -0.00152 -0.00287 0.00202
Cl2 0.00164 0.00081 -0.00145
Cl3 0.00084 0.00232 0.00093
Cl4 -0.00076 0.00029 -0.00060
Cl5 -0.00029 -0.00263 0.00132
Cl6 0.00057 -0.00231 0.00055
Cl7 -0.00096 -0.00086 0.00202
Cl8 -0.00103 -0.00199 0.00003
Cl9 -0.02233 0.11085 0.02345
Cl10 -0.00775 0.01933 -0.03128
Cl11 0.02357 0.00576 -0.01922
Cl12 0.08272 0.06947 0.04416
Cl13 0.00231 -0.00264 -0.00031
Cl14 0.00129 0.00045 0.00000
Cl15 0.00105 -0.00205 0.00056
Cl16 -0.00331 -0.00172 -0.00033
Cl17 -0.00042 -0.00040 0.00067
Cl18 -0.00095 0.00087 0.00027
Cl19 0.00079 -0.00085 -0.00073
Cl20 0.00019 0.00048 0.00034
Cl21 -0.00040 -0.00276 -0.00117
Cl22 0.00092 0.00123 -0.00095
Cl23 -0.00139 0.00045 0.00105
Cl24 0.00050 0.00223 0.00080
Cl25 0.00116 0.00162 -0.00185
Cl26 -0.00029 0.00068 0.00025
Cl27 0.00072 0.00064 -0.00060
Cl28 -0.00175 0.00140 0.00181
Cl29 -0.00033 0.00073 -0.00073
Cl30 0.00000 0.00272 -0.00099
Cl31 0.00100 0.00146 0.00192
Cl32 -0.00130 -0.00012 -0.00055
Cl33 -0.00038 -0.00101 -0.00036
Cl34 -0.00188 -0.00160 0.00210
Cl35 -0.00113 -0.00079 0.00042
Cl36 -0.00115 -0.00124 -0.00023
Co1 -0.00052 0.00059 -0.00074
Co2 -0.00045 0.00370 0.00039
Cu1 0.00735 -0.00222 -0.00625
Cu2 0.00046 0.00147 0.00101
Cu3 0.00452 0.00058 0.00080
Cu4 -0.00273 0.00464 -0.01162
Cu5 -0.00189 0.00227 -0.00004
Cu6 -0.00093 0.00047 0.00173
Cu7 -0.00176 -0.00006 -0.00095
Cu8 0.00232 -0.00127 -0.00120
Cu9 0.00129 0.00384 0.00150

Al2 moved by -0.00570 -0.01387 0.00000; energy -112418.656453
B1 -0.00364 -0.00805 0.00368
B2 0.00301 0.00011 0.00522
Al1 -0.00225 -0.00485 0.00161
Al2 0.08991 0.21430 0.01006
Al3 -0.00410 0.00347 0.00146
P1 0.00125 -0.00136 -0.00510
P2 0.00008 -0.00054 -0.00310
Cl1 -0.00135 -0.00237 0.00194
Cl2 0.00156 0.00046 0.00159
Cl3 -0.00067 0.00198 0.00201
Cl4 -0.00131 -0.00031 0.00111
Cl5 0.00068 0.00214 -0.00196
Cl6 0.00088 -0.00014 -0.00208
Cl7 0.00049 0.00154 -0.00072
Cl8 0.00273 0.00097 0.00073
Cl9 0.01672 -0.10375 -0.02405
Cl10 0.00592 -0.02415 0.02955
Cl11 -0.02546 -0.00955 0.01814
Cl12 -0.08806 -0.07049 -0.04649
Cl13 0.00142 0.00333 -0.00030
Cl14 0.00132 0.00249 -0.00262
Cl15 0.00321 -0.00104 -0.00121
Cl16 0.00188 0.00200 -0.00144
Cl17 -0.00038 0.00113 0.00080
Cl18 0.00062 -0.00134 0.00113
Cl19 0.00005 -0.00044 0.00054
Cl20 0.00057 0.00019 0.00155
Cl21 -0.00120 -0.00103 -0.00147
Cl22 0.00044 0.00150 -0.00198
Cl23 -0.00343 0.00122 0.00259
Cl24 0.00027 0.00235 0.00048
Cl25 0.00191 -0.00264 -0.00055
Cl26 0.00043 0.00062 -0.00084
Cl27 0.00028 0.00074 0.00002
Cl28 0.00520 0.00132 -0.00107
Cl29 -0.00013 0.00097 -0.00024
Cl30 0.00032 -0.00338 -0.00083
Cl31 -0.00249 -0.00222 -0.00190
Cl32 -0.00157 -0.00024 -0.00009
Cl33 -0.00115 0.00021 -0.00085
Cl34 -0.00324 -0.00092 -0.00392
Cl35 0.00002 -0.00110 -0.00106
Cl36 -0.00194 -0.00160 -0.00127
Co1 0.00279 -0.00175 -0.00063
Co2 -0.00136 0.00371 0.00165
Cu1 -0.00956 0.00100 0.00765
Cu2 -0.00054 0.00047 0.00016
Cu3 -0.00080 0.00016 -0.00018
Cu4 0.00700 -0.00398 0.01030
Cu5 0.00138 -0.00261 0.00207
Cu6 -0.00119 0.00037 0.00103
Cu7 -0.00016 -0.00242 -0.00099
Cu8 0.00269 0.00016 -0.00262
Cu9 0.00096 0.00336 0.00251

Al2 moved by 0.00584 0.00436 0.01311; energy -112418.656300
B1 -0.00281 -0.00034 0.00185
B2 0.00065 0.00120 0.00148
Al1 -0.00053 0.00210 -0.00075
Al2 -0.09254 -0.07296 -0.22099
Al3 0.00458 0.00043 -0.00340
P1 -0.00029 0.00397 0.00454
P2 0.00056 0.00372 0.00478
Cl1 -0.00124 -0.00295 0.00111
Cl2 0.00129 0.00062 -0.00257
Cl3 0.00259 0.00101 0.00036
Cl4 -0.00268 -0.00233 -0.00014
Cl5 0.00107 -0.00138 0.00170
Cl6 0.00083 -0.00144 -0.00107
Cl7 0.00188 0.00195 0.00154
Cl8 0.00066 -0.00086 0.00041
Cl9 -0.00697 0.04570 0.01993
Cl10 0.03558 -0.04025 0.11109
Cl11 -0.02644 0.00700 0.04132
Cl12 0.08201 0.06240 0.05420
Cl13 0.00244 -0.00051 -0.00013
Cl14 0.00199 0.00209 -0.00044
Cl15 0.00225 -0.00177 -0.00041
Cl16 -0.00136 -0.00024 0.00018
Cl17 0.00032 -0.00200 0.00150
Cl18 -0.00135 0.00073 -0.00115
Cl19 0.00094 -0.00108 -0.00122
Cl20 -0.00066 -0.00090 0.00086
Cl21 -0.00205 0.00146 -0.00229
Cl22 0.00043 0.00184 -0.00258
Cl23 -0.00227 0.00098 0.00183
Cl24 0.00063 0.00294 0.00079
Cl25 0.00071 0.00001 0.00060
Cl26 -0.00069 0.00048 0.00009
Cl27 -0.00283 0.00111 0.00128
Cl28 -0.00298 0.00102 0.00238
Cl29 -0.00042 0.00136 -0.00046
Cl30 -0.00077 0.00156 0.00007
Cl31 -0.00034 0.00158 0.00080
Cl32 0.00022 0.00065 -0.00082
Cl33 -0.00033 -0.00132 -0.00050
Cl34 -0.00202 -0.00143 0.00070
Cl35 0.00039 -0.00117 -0.00057
Cl36 -0.00102 -0.00116 -0.00064
Co1 0.00151 -0.00366 -0.00021
Co2 -0.00111 0.00316 0.00263
Cu1 0.00686 -0.00116 -0.00770
Cu2 0.00022 0.00121 0.00104
Cu3 -0.00173 -0.00270 -0.00341
Cu4 -0.00009 0.00052 -0.00758
Cu5 0.00279 -0.01107 -0.00069
Cu6 -0.00091 -0.00023 0.00123
Cu7 -0.00115 -0.00157 -0.00143
Cu8 0.00296 -0.00159 -0.00217
Cu9 0.00122 0.00327 0.00309

Al2 moved by -0.00584 -0.00436 -0.01311; energy -112418.656316
B1 -0.00074 -0.00387 0.00290
B2 0.00444 -0.00041 0.00277
Al1 0.00214 -0.00007 -0.00084
Al2 0.09396 0.07692 0.21798
Al3 -0.00761 0.00154 0.00217
P1 0.00121 -0.00558 -0.00595
P2 -0.00141 -0.00481 -0.00588
Cl1 -0.00163 -0.00230 0.00285
Cl2 0.00191 0.00065 0.00271
Cl3 -0.00240 0.00329 0.00258
Cl4 0.00059 0.00228 0.00066
Cl5 -0.00067 0.00090 -0.00235
Cl6 0.00062 -0.00101 -0.00045
Cl7 -0.00234 -0.00124 -0.00022
Cl8 0.00104 -0.00016 0.00036
Cl9 0.00348 -0.04479 -0.02232
Cl10 -0.03573 0.03134 -0.10703
Cl11 0.02559 -0.01040 -0.04250
Cl12 -0.08716 -0.06427 -0.05518
Cl13 0.00129 0.00121 -0.00049
Cl14 0.00063 0.00085 -0.00219
Cl15 0.00202 -0.00133 -0.00025
Cl16 -0.00007 0.00053 -0.00197
Cl17 -0.00112 0.00277 -0.00004
Cl18 0.00102 -0.00119 0.00255
Cl19 -0.00011 -0.00020 0.00102
Cl20 0.00142 0.00157 0.00103
Cl21 0.00045 -0.00524 -0.00035
Cl22 0.00092 0.00090 -0.00035
Cl23 -0.00256 0.00069 0.00181
Cl24 0.00015 0.00163 0.00049
Cl25 0.00233 -0.00103 -0.00301
Cl26 0.00083 0.00082 -0.00068
Cl27 0.00380 0.00029 -0.00185
Cl28 0.00642 0.00169 -0.00164
Cl29 -0.00004 0.00033 -0.00051
Cl30 0.00108 -0.00222 -0.00188
Cl31 -0.00115 -0.00236 -0.00080
Cl32 -0.00310 -0.00102 0.00017
Cl33 -0.00120 0.00052 -0.00071
Cl34 -0.00311 -0.00109 -0.00253
Cl35 -0.00150 -0.00072 -0.00007
Cl36 -0.00208 -0.00168 -0.00086
Co1 0.00077 0.00250 -0.00117
Co2 -0.00070 0.00426 -0.00058
Cu1 -0.00906 -0.00006 0.00913
Cu2 -0.00031 0.00074 0.00013
Cu3 0.00546 0.00349 0.00403
Cu4 0.00442 0.00012 0.00630
Cu5 -0.00328 0.01065 0.00272
Cu6 -0.00122 0.00107 0.00153
Cu7 -0.00077 -0.00090 -0.00051
Cu8 0.00204 0.00047 -0.00164
Cu9 0.00103 0.00393 0.00092

Al3 moved by 0.01500 0.00000 0.00001; energy -112418.656533
B1 -0.00174 -0.00451 0.00356
B2 0.00277 0.00028 0.00225
Al1 0.00753 -0.00264 -0.00218
Al2 0.00737 -0.00222 0.00377
Al3 -0.21861 0.01727 0.00227
P1 0.00199 -0.00187 -0.00252
P2 -0.00112 -0.00108 0.00198
Cl1 -0.00140 -0.00245 0.00175
Cl2 0.00185 0.00081 0.00074
Cl3 -0.00095 0.00248 0.00191
Cl4 -0.00109 0.00038 0.00057
Cl5 -0.00200 0.00190 -0.00107
Cl6 -0.00009 -0.00052 -0.00115
Cl7 -0.00396 0.00060 0.00263
Cl8 -0.00048 0.00008 -0.00028
Cl9 -0.00259 0.00106 -0.00125
Cl10 -0.00365 -0.00057 -0.00263
Cl11 -0.00306 -0.00114 -0.00079
Cl12 -0.00427 -0.00066 -0.00038
Cl13 0.00189 0.00191 -0.00056
Cl14 0.00096 0.00209 -0.00268
Cl15 0.00231 -0.00137 -0.00029
Cl16 -0.00063 0.00060 -0.00087
Cl17 -0.00006 0.00025 0.00043
Cl18 0.00052 0.00082 0.00026
Cl19 0.00094 -0.00004 -0.00019
Cl20 0.00031 0.00019 -0.00010
Cl21 -0.00022 -0.00303 0.00054
Cl22 0.00125 0.00125 -0.00097
Cl23 -0.00084 -0.00006 0.00271
Cl24 0.00083 0.00201 0.00065
Cl25 0.02161 -0.03672 -0.00644
Cl26 0.02028 -0.01275 0.03922
Cl27 0.06828 0.04350 0.03606
Cl28 0.09506 -0.01344 -0.07476
Cl29 -0.00009 -0.00125 -0.00038
Cl30 0.00037 -0.00433 -0.00059
Cl31 -0.00077 -0.00064 -0.00001
Cl32 -0.00006 -0.00054 -0.00072
Cl33 -0.00019 -0.00014 -0.00051
Cl34 -0.00206 -0.00136 -0.00203
Cl35 -0.00057 -0.00103 -0.00053
Cl36 -0.00153 -0.00132 -0.00069
Co1 -0.00007 0.00175 -0.00125
Co2 -0.00210 0.00325 0.00117
Cu1 0.00815 0.00477 0.00410
Cu2 -0.00137 0.00009 0.00085
Cu3 0.00206 -0.00147 0.00391
Cu4 0.00253 0.00023 -0.00032
Cu5 0.00801 0.00011 -0.00470
Cu6 -0.00192 0.00133 0.00108
Cu7 -0.00278 0.00321 -0.00046
Cu8 0.00204 0.00127 -0.00319
Cu9 0.00135 0.00363 0.00203

Al3 moved by -0.01500 0.00000 -0.00001; energy -112418.656584
B1 -0.00177 0.00031 0.00120
B2 0.00230 0.00050 0.00198
Al1 -0.00591 0.00463 0.00061
Al2 -0.00946 -0.00087 -0.00313
Al3 0.21447 -0.01134 0.00450
P1 -0.00101 0.00023 0.00109
P2 0.00025 0.00000 -0.00311
Cl1 -0.00147 -0.00281 0.00221
Cl2 0.00134 0.00046 -0.00060
Cl3 0.00110 0.00183 0.00104
Cl4 -0.00101 -0.00043 -0.00005
Cl5 0.00239 -0.00238 0.00043
Cl6 0.00154 -0.00192 -0.00038
Cl7 0.00350 0.00009 -0.00131
Cl8 0.00218 -0.00109 0.00104
Cl9 -0.00050 -0.00049 -0.00070
Cl10 0.00173 -0.00476 0.00110
Cl11 0.00160 -0.00237 -0.00055
Cl12 0.00461 0.00266 0.00110
Cl13 0.00183 -0.00121 -0.00006
Cl14 0.00164 0.00086 0.00003
Cl15 0.00196 -0.00173 -0.00037
Cl16 -0.00081 -0.00032 -0.00092
Cl17 -0.00074 0.00050 0.00103
Cl18 -0.00084 -0.00128 0.00114
Cl19 -0.00011 -0.00125 0.00000
Cl20 0.00046 0.00049 0.00199
Cl21 -0.00140 -0.00073 -0.00320
Cl22 0.00010 0.00148 -0.00196
Cl23 -0.00399 0.00173 0.00092
Cl24 -0.00005 0.00258 0.00062
Cl25 -0.01814 0.03595 0.00398
Cl26 -0.02083 0.01416 -0.04024
Cl27 -0.07072 -0.04553 -0.03912
Cl28 -0.08681 0.01530 0.07040
Cl29 -0.00036 0.00294 -0.00059
Cl30 -0.00006 0.00364 -0.00120
Cl31 -0.00074 -0.00011 0.00001
Cl32 -0.00282 0.00016 0.00008
Cl33 -0.00133 -0.00065 -0.00068
Cl34 -0.00307 -0.00116 0.00022
Cl35 -0.00054 -0.00086 -0.00012
Cl36 -0.00156 -0.00152 -0.00081
Co1 0.00235 -0.00294 -0.00013
Co2 0.00032 0.00418 0.00087
Cu1 -0.01034 -0.00597 -0.00270
Cu2 0.00128 0.00187 0.00034
Cu3 0.00175 0.00227 -0.00322
Cu4 0.00177 0.00041 -0.00101
Cu5 -0.00851 -0.00052 0.00673
Cu6 -0.00022 -0.00049 0.00167
Cu7 0.00084 -0.00566 -0.00148
Cu8 0.00295 -0.00238 -0.00065
Cu9 0.00089 0.00357 0.00198

Al3 moved by 0.00570 0.01387 0.00000; energy -112418.656655
B1 -0.00309 -0.00161 -0.00103
B2 0.00236 0.00027 0.00378
Al1 0.00322 -0.00053 -0.00296
Al2 -0.00106 -0.00299 0.00287
Al3 -0.06644 -0.19326 0.00677
P1 -0.00303 0.00081 -0.00052
P2 -0.00042 -0.00232 0.00314
Cl1 -0.00211 -0.00295 0.00261
Cl2 0.00208 0.00031 0.00016
Cl3 0.00242 0.00202 0.00122
Cl4 -0.00063 0.00014 0.00046
Cl5 -0.00011 0.00110 -0.00055
Cl6 0.00047 -0.00125 -0.00022
Cl7 -0.00324 0.00023 0.00222
Cl8 0.00061 -0.00043 0.00059
Cl9 -0.00166 0.00022 -0.00115
Cl10 -0.00178 0.00053 -0.00176
Cl11 0.00135 -0.00023 -0.00010
Cl12 -0.00002 0.00113 0.00000
Cl13 0.00241 -0.00065 0.00003
Cl14 0.00226 0.00050 0.00160
Cl15 0.00196 -0.00185 0.00036
Cl16 0.00008 0.00040 -0.00042
Cl17 -0.00042 0.00094 0.00049
Cl18 0.00046 0.00106 -0.00012
Cl19 0.00157 -0.00035 0.00014
Cl20 -0.00006 -0.00015 0.00051
Cl21 -0.00138 -0.00360 0.00058
Cl22 0.00142 0.00110 0.00001
Cl23 -0.00231 -0.00076 0.00300
Cl24 -0.00094 0.00058 -0.00006
Cl25 -0.02434 0.10163 0.01355
Cl26 -0.00441 0.02202 -0.03364
Cl27 0.06510 0.05670 0.03844
Cl28 0.02620 0.00666 -0.01816
Cl29 -0.00026 -0.00109 -0.00036
Cl30 -0.00117 -0.00241 0.00006
Cl31 -0.00102 -0.00093 0.00034
Cl32 -0.00174 -0.00159 0.00241
Cl33 -0.00041 -0.00049 -0.00117
Cl34 -0.00227 -0.00133 -0.00195
Cl35 -0.00001 -0.00109 -0.00094
Cl36 -0.00172 -0.00140 -0.00100
Co1 0.00244 0.00389 -0.00217
Co2 -0.00192 0.00512 -0.00296
Cu1 0.00163 -0.00060 0.00126
Cu2 -0.00091 0.00096 -0.00026
Cu3 -0.00188 0.00388 -0.00911
Cu4 0.00190 0.00122 -0.00070
Cu5 0.00879 -0.00167 -0.00520
Cu6 -0.00062 0.00257 0.00107
Cu7 -0.00164 0.00397 0.00006
Cu8 0.00312 0.00160 -0.00287
Cu9 0.00117 0.00396 0.00170

Al3 moved by -0.00570 -0.01387 0.00000; energy -112418.656643
B1 -0.00043 -0.00258 0.00578
B2 0.00270 0.00053 0.00043
Al1 -0.00162 0.00258 0.00137
Al2 -0.00106 -0.00016 -0.00220
Al3 0.07166 0.19215 -0.00539
P1 0.00400 -0.00246 -0.00090
P2 -0.00048 0.00124 -0.00424
Cl1 -0.00076 -0.00231 0.00136
Cl2 0.00111 0.00096 -0.00002
Cl3 -0.00226 0.00228 0.00172
Cl4 -0.00147 -0.00018 0.00006
Cl5 0.00051 -0.00160 -0.00007
Cl6 0.00099 -0.00120 -0.00130
Cl7 0.00277 0.00045 -0.00090
Cl8 0.00108 -0.00061 0.00018
Cl9 -0.00144 0.00037 -0.00081
Cl10 -0.00012 -0.00585 0.00020
Cl11 -0.00276 -0.00328 -0.00123
Cl12 0.00038 0.00089 0.00071
Cl13 0.00131 0.00133 -0.00065
Cl14 0.00035 0.00244 -0.00423
Cl15 0.00230 -0.00125 -0.00101
Cl16 -0.00152 -0.00012 -0.00136
Cl17 -0.00038 -0.00019 0.00098
Cl18 -0.00078 -0.00151 0.00152
Cl19 -0.00073 -0.00093 -0.00034
Cl20 0.00083 0.00083 0.00138
Cl21 -0.00023 -0.00018 -0.00324
Cl22 -0.00007 0.00163 -0.00294
Cl23 -0.00251 0.00245 0.00062
Cl24 0.00173 0.00400 0.00134
Cl25 0.02471 -0.09703 -0.01526
Cl26 0.00451 -0.02000 0.03231
Cl27 -0.06899 -0.05821 -0.04188
Cl28 -0.02330 -0.00424 0.01919
Cl29 -0.00020 0.00277 -0.00060
Cl30 0.00145 0.00175 -0.00185
Cl31 -0.00049 0.00018 -0.00034
Cl32 -0.00115 0.00121 -0.00304
Cl33 -0.00111 -0.00031 -0.00003
Cl34 -0.00285 -0.00121 0.00015
Cl35 -0.00110 -0.00080 0.00031
Cl36 -0.00137 -0.00145 -0.00050
Co1 -0.00019 -0.00506 0.00081
Co2 0.00013 0.00232 0.00499
Cu1 -0.00389 -0.00068 0.00013
Cu2 0.00084 0.00100 0.00144
Cu3 0.00565 -0.00306 0.00973
Cu4 0.00241 -0.00058 -0.00063
Cu5 -0.00932 0.00128 0.00724
Cu6 -0.00152 -0.00173 0.00169
Cu7 -0.00029 -0.00644 -0.00202
Cu8 0.00187 -0.00270 -0.00097
Cu9 0.00108 0.00324 0.00230

Al3 moved by 0.00584 0.00436 0.01311; energy -112418.656195
B1 -0.00388 -0.00162 0.00225
B2 0.00307 0.00390 0.00499
Al1 0.00517 -0.00057 -0.00376
Al2 0.00015 -0.00372 0.00027
Al3 -0.08109 -0.04555 -0.25142
P1 -0.00020 -0.00221 0.00023
P2 -0.00035 0.00199 0.00742
Cl1 -0.00168 -0.00163 0.00019
Cl2 0.00151 0.00080 -0.00033
Cl3 0.00054 0.00235 0.00144
Cl4 -0.00056 0.00078 0.00028
Cl5 -0.00070 0.00068 0.00115
Cl6 0.00034 -0.00120 -0.00034
Cl7 -0.00408 0.00009 0.00282
Cl8 -0.00070 -0.00034 0.00110
Cl9 -0.00186 0.00098 -0.00094
Cl10 -0.00231 -0.00057 -0.00037
Cl11 -0.00022 -0.00062 0.00006
Cl12 0.00135 0.00165 0.00019
Cl13 0.00226 -0.00051 -0.00030
Cl14 0.00193 0.00082 -0.00023
Cl15 0.00312 -0.00174 -0.00074
Cl16 0.00012 0.00032 -0.00085
Cl17 -0.00015 -0.00061 0.00013
Cl18 0.00005 0.00079 -0.00074
Cl19 0.00315 0.00026 -0.00199
Cl20 -0.00224 -0.00082 0.00000
Cl21 0.00015 -0.00153 0.00069
Cl22 0.00098 0.00156 -0.00138
Cl23 -0.00127 0.00084 0.00399
Cl24 0.00020 0.00184 0.00088
Cl25 -0.00356 0.03083 0.01486
Cl26 0.04046 -0.04524 0.15359
Cl27 0.06686 0.05105 0.05024
Cl28 -0.02492 0.00960 0.03766
Cl29 -0.00056 -0.00049 -0.00062
Cl30 0.00010 -0.00073 0.00069
Cl31 -0.00086 -0.00074 -0.00049
Cl32 -0.00193 0.00002 -0.00024
Cl33 -0.00027 -0.00252 -0.00131
Cl34 -0.00240 -0.00173 -0.00209
Cl35 0.00011 -0.00155 -0.00128
Cl36 -0.00282 -0.00262 -0.00138
Co1 0.00056 -0.00033 -0.00163
Co2 -0.00204 0.00251 0.00279
Cu1 -0.00343 -0.00259 -0.00283
Cu2 -0.00012 -0.00071 -0.00043
Cu3 0.00070 0.00015 -0.00454
Cu4 0.00186 0.00117 -0.00040
Cu5 0.00776 -0.00148 -0.00694
Cu6 -0.00089 0.00135 0.00092
Cu7 -0.00187 0.00345 -0.00151
Cu8 0.00222 0.00031 -0.00237
Cu9 0.00225 0.00390 0.00262

Al3 moved by -0.00584 -0.00436 -0.01311; energy -112418.656233
B1 0.00035 -0.00257 0.00251
B2 0.00202 -0.00315 -0.00075
Al1 -0.00356 0.00258 0.00216
Al2 -0.00227 0.00058 0.00043
Al3 0.08114 0.05544 0.24333
P1 0.00119 0.00056 -0.00166
P2 -0.00056 -0.00304 -0.00848
Cl1 -0.00119 -0.00363 0.00378
Cl2 0.00168 0.00047 0.00048
Cl3 -0.00040 0.00197 0.00151
Cl4 -0.00154 -0.00083 0.00024
Cl5 0.00107 -0.00117 -0.00178
Cl6 0.00111 -0.00125 -0.00118
Cl7 0.00361 0.00059 -0.00151
Cl8 0.00240 -0.00068 -0.00033
Cl9 -0.00124 -0.00040 -0.00101
Cl10 0.00040 -0.00475 -0.00119
Cl11 -0.00121 -0.00289 -0.00142
Cl12 -0.00099 0.00036 0.00052
Cl13 0.00145 0.00119 -0.00032
Cl14 0.00068 0.00212 -0.00241
Cl15 0.00115 -0.00136 0.00008
Cl16 -0.00155 -0.00004 -0.00093
Cl17 -0.00065 0.00135 0.00133
Cl18 -0.00038 -0.00125 0.00214
Cl19 -0.00228 -0.00154 0.00177
Cl20 0.00300 0.00149 0.00188
Cl21 -0.00173 -0.00224 -0.00335
Cl22 0.00037 0.00117 -0.00155
Cl23 -0.00355 0.00084 -0.00036
Cl24 0.00059 0.00274 0.00040
Cl25 0.00651 -0.03220 -0.01759
Cl26 -0.03857 0.04260 -0.14572
Cl27 -0.07073 -0.05334 -0.05265
Cl28 0.02858 -0.00676 -0.03643
Cl29 0.00011 0.00218 -0.00035
Cl30 0.00020 0.00008 -0.00248
Cl31 -0.00065 -0.00001 0.00049
Cl32 -0.00096 -0.00040 -0.00041
Cl33 -0.00126 0.00176 0.00012
Cl34 -0.00272 -0.00079 0.00026
Cl35 -0.00123 -0.00033 0.00065
Cl36 -0.00027 -0.00021 -0.00012
Co1 0.00171 -0.00084 0.00024
Co2 0.00026 0.00491 -0.00075
Cu1 0.00116 0.00135 0.00422
Cu2 0.00004 0.00267 0.00161
Cu3 0.00311 0.00063 0.00520
Cu4 0.00245 -0.00053 -0.00093
Cu5 -0.00830 0.00109 0.00900
Cu6 -0.00125 -0.00051 0.00184
Cu7 -0.00006 -0.00591 -0.00043
Cu8 0.00277 -0.00143 -0.00146
Cu9 0.00000 0.00330 0.00139

P1 moved by 0.01500 0.00000 0.00001; energy -112418.656050
B1 -0.00317 -0.00067 -0.00059
B2 0.00372 0.00210 0.00018
Al1 -0.00446 0.00407 -0.00415
Al2 -0.00379 -0.00130 0.00059
Al3 0.00000 -0.00342 -0.00061
P1 -0.28585 0.01186 -0.00714
P2 0.00809 -0.00284 0.00025
Cl1 -0.00352 -0.00544 0.00331
Cl2 0.03475 -0.00813 0.03691
Cl3 0.14196 -0.05642 -0.04856
Cl4 0.08347 0.08559 0.00927
Cl5 0.00124 -0.00179 -0.00048
Cl6 0.00189 -0.00333 0.00065
Cl7 0.00113 0.00019 0.00055
Cl8 0.00588 0.00304 -0.00339
Cl9 -0.00040 -0.00029 -0.00088
Cl10 0.00101 -0.00213 -0.00087
Cl11 -0.00020 -0.00175 -0.00089
Cl12 0.00079 0.00094 0.00012
Cl13 0.00216 -0.00017 -0.00013
Cl14 0.00263 0.00062 0.00002
Cl15 0.00148 -0.00125 0.00082
Cl16 -0.00005 0.00028 -0.00049
Cl17 -0.00124 0.00301 0.00163
Cl18 -0.00115 0.00018 -0.00027
Cl19 -0.00019 -0.00017 0.00113
Cl20 -0.00275 -0.00186 0.00055
Cl21 -0.00124 -0.00147 -0.00133
Cl22 -0.00043 0.00273 -0.00117
Cl23 0.00234 -0.00126 0.00615
Cl24 -0.00189 0.00101 0.00057
Cl25 0.00077 0.00236 -0.00064
Cl26 -0.00052 0.00170 -0.00081
Cl27 0.00074 0.00140 -0.00021
Cl28 0.00086 0.00180 0.00068
Cl29 -0.00036 0.00103 -0.00065
Cl30 -0.00091 0.00019 -0.00254
Cl31 -0.00048 -0.00065 -0.00029
Cl32 -0.00076 -0.00107 -0.00007
Cl33 -0.00068 -0.00101 0.00022
Cl34 -0.00263 -0.00187 -0.00001
Cl35 -0.00099 -0.00192 0.00111
Cl36 -0.00168 -0.00164 -0.00075
Co1 0.00486 -0.00088 0.00036
Co2 -0.00084 0.00347 -0.00241
Cu1 -0.00099 -0.00036 0.00177
Cu2 0.01562 -0.02702 0.01062
Cu3 0.00166 0.00023 -0.00056
Cu4 0.00225 0.00076 -0.00057
Cu5 -0.00014 -0.00048 0.00100
Cu6 -0.00016 0.00009 0.00094
Cu7 -0.00049 -0.00132 -0.00036
Cu8 0.00265 -0.00083 -0.00079
Cu9 -0.00001 0.00406 0.00223

P1 moved by -0.01500 0.00000 -0.00001; energy -112418.656066
B1 -0.00037 -0.00353 0.00533
B2 0.00136 -0.00130 0.00405
Al1 0.00608 -0.00200 0.00257
Al2 0.00165 -0.00183 0.00005
Al3 -0.00301 0.00541 -0.00062
P1 0.28075 -0.00406 0.01189
P2 -0.00894 0.00178 -0.00133
Cl1 0.00069 0.00013 0.00062
Cl2 -0.03187 0.00924 -0.03681
Cl3 -0.13232 0.05654 0.04645
Cl4 -0.08886 -0.09105 -0.00965
Cl5 -0.00085 0.00127 -0.00016
Cl6 -0.00043 0.00087 -0.00217
Cl7 -0.00160 0.00049 0.00077
Cl8 -0.00419 -0.00413 0.00417
Cl9 -0.00268 0.00086 -0.00104
Cl10 -0.00293 -0.00312 -0.00062
Cl11 -0.00124 -0.00175 -0.00045
Cl12 -0.00043 0.00108 0.00060
Cl13 0.00156 0.00085 -0.00049
Cl14 -0.00002 0.00231 -0.00264
Cl15 0.00279 -0.00185 -0.00148
Cl16 -0.00137 0.00000 -0.00129
Cl17 0.00042 -0.00225 -0.00016
Cl18 0.00081 -0.00064 0.00166
Cl19 0.00103 -0.00112 -0.00133
Cl20 0.00348 0.00253 0.00133
Cl21 -0.00037 -0.00231 -0.00131
Cl22 0.00179 -0.00003 -0.00176
Cl23 -0.00727 0.00297 -0.00262
Cl24 0.00265 0.00357 0.00072
Cl25 0.00229 -0.00338 -0.00177
Cl26 0.00066 -0.00040 0.00022
Cl27 0.00024 -0.00001 -0.00037
Cl28 0.00258 0.00091 0.00007
Cl29 -0.00010 0.00067 -0.00033
Cl30 0.00121 -0.00083 0.00075
Cl31 -0.00103 -0.00009 0.00030
Cl32 -0.00214 0.00070 -0.00058
Cl33 -0.00085 0.00021 -0.00143
Cl34 -0.00249 -0.00066 -0.00180
Cl35 -0.00012 0.00004 -0.00176
Cl36 -0.00142 -0.00120 -0.00075
Co1 -0.00259 -0.00028 -0.00176
Co2 -0.00093 0.00396 0.00447
Cu1 -0.00119 -0.00087 -0.00037
Cu2 -0.01546 0.02931 -0.00956
Cu3 0.00212 0.00057 0.00119
Cu4 0.00205 -0.00012 -0.00076
Cu5 -0.00036 0.00007 0.00102
Cu6 -0.00196 0.00074 0.00181
Cu7 -0.00144 -0.00115 -0.00159
Cu8 0.00235 -0.00029 -0.00304
Cu9 0.00226 0.00314 0.00179

P1 moved by 0.00570 0.01387 0.00000; energy -112418.655767
B1 -0.00325 -0.00268 0.00247
B2 0.00586 0.00437 -0.00180
Al1 0.00572 0.00941 -0.00008
Al2 -0.00171 -0.00108 0.00519
Al3 -0.00192 0.00138 -0.00233
P1 -0.09323 -0.30706 0.01692
P2 0.00261 -0.00175 -0.00283
Cl1 -0.00309 0.00608 0.00431
Cl2 0.00652 0.02687 -0.00720
Cl3 0.00374 0.02775 0.00049
Cl4 0.10297 0.16486 0.01346
Cl5 0.00076 -0.00370 -0.00077
Cl6 -0.00006 -0.00286 -0.00074
Cl7 -0.00190 -0.00071 0.00110
Cl8 -0.00186 0.00074 -0.00456
Cl9 -0.00177 0.00142 -0.00294
Cl10 0.00030 -0.00382 -0.00244
Cl11 0.00004 -0.00168 -0.00152
Cl12 -0.00019 0.00064 -0.00035
Cl13 0.00208 0.00029 -0.00010
Cl14 0.00157 0.00162 -0.00128
Cl15 0.00312 -0.00170 -0.00092
Cl16 0.00018 0.00047 -0.00092
Cl17 -0.00060 0.00108 0.00135
Cl18 -0.00032 0.00003 0.00088
Cl19 0.00087 0.00010 0.00147
Cl20 -0.00113 0.00060 0.00089
Cl21 -0.00044 -0.00301 -0.00158
Cl22 0.00153 0.00346 -0.00170
Cl23 0.00360 0.00141 0.00477
Cl24 0.00132 0.00322 0.00057
Cl25 0.00125 0.00005 -0.00062
Cl26 0.00032 -0.00019 0.00043
Cl27 0.00107 0.00017 -0.00009
Cl28 0.00127 0.00110 0.00075
Cl29 -0.00021 0.00128 0.00000
Cl30 -0.00153 0.00103 -0.00415
Cl31 -0.00082 0.00032 -0.00076
Cl32 -0.00184 0.00037 -0.00136
Cl33 -0.00078 -0.00250 0.00075
Cl34 -0.00259 -0.00266 0.00128
Cl35 -0.00273 -0.00189 0.00204
Cl36 -0.00312 -0.00264 -0.00109
Co1 -0.00137 -0.00109 0.00254
Co2 -0.00518 0.00180 0.00406
Cu1 -0.00067 0.00031 0.00146
Cu2 -0.02199 0.07548 -0.02755
Cu3 0.00154 0.00008 0.00012
Cu4 0.00269 0.00001 0.00040
Cu5 -0.00053 0.00163 0.00098
Cu6 -0.00107 -0.00038 0.00134
Cu7 -0.00042 -0.00152 -0.00372
Cu8 0.00279 -0.00146 -0.00016
Cu9 0.00263 0.00491 0.00354

P1 moved by -0.00570 -0.01387 0.00000; energy -112418.655722
B1 -0.00027 -0.00153 0.00231
B2 -0.00080 -0.00358 0.00605
Al1 -0.00405 -0.00732 -0.00151
Al2 -0.00040 -0.00204 -0.00454
Al3 -0.00111 0.00068 0.00109
P1 0.10756 0.31342 -0.01410
P2 -0.00357 0.00076 0.00172
Cl1 0.00015 -0.01120 -0.00029
Cl2 -0.00356 -0.02558 0.00642
Cl3 -0.00430 -0.02323 0.00279
Cl4 -0.11559 -0.17717 -0.01491
Cl5 -0.00037 0.00318 0.00014
Cl6 0.00150 0.00040 -0.00078
Cl7 0.00141 0.00139 0.00023
Cl8 0.00352 -0.00173 0.00522
Cl9 -0.00134 -0.00085 0.00101
Cl10 -0.00224 -0.00148 0.00094
Cl11 -0.00148 -0.00182 0.00018
Cl12 0.00054 0.00137 0.00107
Cl13 0.00164 0.00040 -0.00053
Cl14 0.00103 0.00132 -0.00137
Cl15 0.00116 -0.00140 0.00025
Cl16 -0.00161 -0.00019 -0.00086
Cl17 -0.00019 -0.00038 0.00011
Cl18 -0.00001 -0.00049 0.00053
Cl19 -0.00001 -0.00139 -0.00168
Cl20 0.00192 0.00008 0.00101
Cl21 -0.00116 -0.00077 -0.00107
Cl22 -0.00017 -0.00074 -0.00125
Cl23 -0.00825 0.00021 -0.00106
Cl24 -0.00051 0.00137 0.00071
Cl25 0.00183 -0.00113 -0.00180
Cl26 -0.00017 0.00147 -0.00101
Cl27 -0.00009 0.00120 -0.00049
Cl28 0.00217 0.00161 0.00000
Cl29 -0.00025 0.00042 -0.00097
Cl30 0.00186 -0.00167 0.00239
Cl31 -0.00070 -0.00106 0.00075
Cl32 -0.00106 -0.00072 0.00072
Cl33 -0.00074 0.00171 -0.00198
Cl34 -0.00253 0.00014 -0.00310
Cl35 0.00163 0.00002 -0.00272
Cl36 0.00003 -0.00021 -0.00042
Co1 0.00358 -0.00009 -0.00388
Co2 0.00337 0.00558 -0.00197
Cu1 -0.00150 -0.00153 -0.00008
Cu2 0.01998 -0.06963 0.02694
Cu3 0.00225 0.00072 0.00051
Cu4 0.00161 0.00062 -0.00172
Cu5 0.00003 -0.00203 0.00104
Cu6 -0.00106 0.00122 0.00143
Cu7 -0.00151 -0.00096 0.00174
Cu8 0.00220 0.00035 -0.00367
Cu9 -0.00037 0.00229 0.00049

P1 moved by 0.00584 0.00436 0.01311; energy -112418.656082
B1 -0.00196 -0.00311 0.00234
B2 0.00402 -0.00144 0.00063
Al1 -0.00103 0.00276 -0.00283
Al2 -0.00097 0.00234 0.00551
Al3 -0.00282 0.00076 0.00023
P1 -0.11536 -0.07518 -0.24532
P2 0.00387 -0.00520 -0.00340
Cl1 -0.00345 0.00452 0.01248
Cl2 0.04526 -0.01768 0.17101
Cl3 -0.00469 0.01399 0.02813
Cl4 0.06357 0.08704 0.02784
Cl5 0.00073 -0.00143 -0.00043
Cl6 0.00139 -0.00217 0.00120
Cl7 -0.00015 -0.00004 0.00076
Cl8 -0.00033 -0.00279 0.00136
Cl9 -0.00185 -0.00052 -0.00280
Cl10 -0.00044 -0.00381 -0.00245
Cl11 0.00017 -0.00215 -0.00199
Cl12 -0.00089 -0.00034 -0.00094
Cl13 0.00193 0.00086 -0.00008
Cl14 0.00157 0.00148 -0.00164
Cl15 0.00221 -0.00165 -0.00024
Cl16 -0.00043 0.00036 -0.00124
Cl17 -0.00015 0.00380 0.00148
Cl18 -0.00050 0.00029 0.00075
Cl19 -0.00025 0.00027 0.00154
Cl20 -0.00042 -0.00017 0.00075
Cl21 -0.00078 -0.00209 -0.00114
Cl22 0.00147 0.00183 0.00004
Cl23 0.00350 -0.00111 0.00476
Cl24 0.00067 0.00266 0.00084
Cl25 0.00159 -0.00020 -0.00167
Cl26 0.00012 0.00080 -0.00041
Cl27 0.00112 0.00064 -0.00051
Cl28 0.00223 0.00110 -0.00020
Cl29 -0.00010 0.00058 -0.00074
Cl30 -0.00059 -0.00014 -0.00268
Cl31 -0.00181 -0.00229 -0.00235
Cl32 0.00025 -0.00163 -0.00190
Cl33 -0.00067 0.00139 0.00046
Cl34 -0.00294 -0.00157 -0.00120
Cl35 -0.00083 -0.00100 0.00099
Cl36 -0.00126 -0.00067 -0.00041
Co1 0.00173 -0.00095 -0.00138
Co2 -0.00409 0.00757 -0.00045
Cu1 -0.00080 -0.00008 0.00189
Cu2 0.00637 -0.01087 0.00645
Cu3 0.00058 0.00035 0.00117
Cu4 0.00409 0.00037 0.00178
Cu5 -0.00071 0.00097 0.00100
Cu6 -0.00090 0.00030 0.00177
Cu7 -0.00071 -0.00128 -0.00050
Cu8 0.00262 -0.00025 0.00025
Cu9 0.00083 0.00475 0.00148

P1 moved by -0.00584 -0.00436 -0.01311; energy -112418.656155
B1 -0.00155 -0.00110 0.00243
B2 0.00107 0.00220 0.00360
Al1 0.00263 -0.00073 0.00122
Al2 -0.00110 -0.00557 -0.00480
Al3 -0.00023 0.00127 -0.00144
P1 0.11723 0.07921 0.22941
P2 -0.00476 0.00410 0.00225
Cl1 0.00056 -0.00975 -0.00849
Cl2 -0.03946 0.01729 -0.15770
Cl3 0.00435 -0.00946 -0.02460
Cl4 -0.06880 -0.09103 -0.02685
Cl5 -0.00034 0.00092 -0.00021
Cl6 0.00007 -0.00028 -0.00269
Cl7 -0.00032 0.00072 0.00056
Cl8 0.00204 0.00175 -0.00058
Cl9 -0.00127 0.00114 0.00085
Cl10 -0.00151 -0.00149 0.00087
Cl11 -0.00162 -0.00134 0.00064
Cl12 0.00124 0.00236 0.00165
Cl13 0.00179 -0.00017 -0.00054
Cl14 0.00104 0.00146 -0.00101
Cl15 0.00206 -0.00146 -0.00042
Cl16 -0.00102 -0.00008 -0.00054
Cl17 -0.00066 -0.00303 -0.00002
Cl18 0.00017 -0.00075 0.00065
Cl19 0.00109 -0.00155 -0.00173
Cl20 0.00119 0.00086 0.00115
Cl21 -0.00083 -0.00169 -0.00150
Cl22 -0.00011 0.00090 -0.00295
Cl23 -0.00840 0.00280 -0.00117
Cl24 0.00012 0.00194 0.00044
Cl25 0.00149 -0.00086 -0.00076
Cl26 0.00002 0.00049 -0.00018
Cl27 -0.00013 0.00074 -0.00007
Cl28 0.00123 0.00161 0.00093
Cl29 -0.00036 0.00111 -0.00023
Cl30 0.00091 -0.00050 0.00087
Cl31 0.00029 0.00151 0.00232
Cl32 -0.00311 0.00124 0.00123
Cl33 -0.00084 -0.00215 -0.00169
Cl34 -0.00219 -0.00095 -0.00063
Cl35 -0.00028 -0.00087 -0.00164
Cl36 -0.00182 -0.00216 -0.00109
Co1 0.00052 -0.00023 -0.00001
Co2 0.00226 -0.00014 0.00249
Cu1 -0.00138 -0.00114 -0.00048
Cu2 -0.00627 0.01254 -0.00496
Cu3 0.00319 0.00046 -0.00052
Cu4 0.00023 0.00028 -0.00311
Cu5 0.00020 -0.00137 0.00102
Cu6 -0.00123 0.00055 0.00100
Cu7 -0.00122 -0.00118 -0.00144
Cu8 0.00238 -0.00086 -0.00406
Cu9 0.00142 0.00245 0.00252

P2 moved by 0.01500 0.00000 0.00001; energy -112418.654627
B1 -0.00214 0.00050 0.00127
B2 0.00975 -0.00245 0.00108
Al1 0.00030 -0.00128 -0.00002
Al2 -0.00166 -0.00190 0.00184
Al3 -0.00221 0.00131 -0.00031
P1 0.00899 -0.00099 0.00047
P2 -0.47342 0.00137 0.00940
Cl1 -0.00148 -0.00218 0.00220
Cl2 0.00044 0.00125 -0.00207
Cl3 -0.00532 0.00431 0.00260
Cl4 -0.00281 -0.00252 -0.00034
Cl5 0.00011 0.00103 -0.00015
Cl6 0.00049 -0.00047 -0.00139
Cl7 0.00005 0.00022 0.00032
Cl8 0.00115 0.00002 0.00046
Cl9 -0.00182 0.00050 -0.00123
Cl10 -0.00096 -0.00238 -0.00174
Cl11 0.00027 -0.00213 -0.00082
Cl12 0.00020 0.00101 0.00074
Cl13 0.00247 -0.00140 0.00043
Cl14 0.00170 0.00042 -0.00008
Cl15 0.00228 -0.00345 -0.00034
Cl16 -0.00084 -0.00026 -0.00077
Cl17 0.05510 -0.06823 -0.00787
Cl18 0.05848 -0.02920 0.07197
Cl19 0.17802 -0.00832 -0.13416
Cl20 0.18025 0.10618 0.06087
Cl21 -0.00018 -0.00464 -0.00240
Cl22 0.00005 -0.00090 -0.00186
Cl23 -0.00292 0.00076 0.00154
Cl24 0.00061 -0.00022 0.00112
Cl25 0.00222 -0.00082 -0.00109
Cl26 0.00252 0.00148 -0.00077
Cl27 0.00071 0.00048 -0.00052
Cl28 0.00178 0.00146 0.00023
Cl29 -0.00058 0.00121 -0.00066
Cl30 -0.00038 -0.00084 0.00154
Cl31 -0.00130 0.00021 0.00050
Cl32 -0.00124 -0.00040 -0.00014
Cl33 -0.00303 0.00234 -0.00077
Cl34 -0.00334 -0.00061 -0.00175
Cl35 -0.00399 0.00004 0.00201
Cl36 -0.00448 -0.00139 -0.00151
Co1 0.00036 0.00341 -0.00072
Co2 -0.00029 0.00604 0.00226
Cu1 -0.00056 -0.00141 -0.00009
Cu2 0.00018 0.00104 0.00042
Cu3 0.00188 0.00086 0.00038
Cu4 0.00277 -0.00009 -0.00090
Cu5 -0.00016 0.00028 0.00224
Cu6 -0.00123 0.00058 0.00107
Cu7 -0.00064 -0.00116 -0.00068
Cu8 0.00260 -0.00064 -0.00336
Cu9 0.00124 0.00198 0.00157

P2 moved by -0.01500 0.00000 -0.00001; energy -112418.654632
B1 -0.00139 -0.00472 0.00347
B2 -0.00466 0.00321 0.00316
Al1 0.00134 0.00331 -0.00156
Al2 -0.00044 -0.00126 -0.00118
Al3 -0.00084 0.00068 -0.00096
P1 -0.00804 -0.00066 -0.00192
P2 0.47405 0.00665 0.00331
Cl1 -0.00140 -0.00307 0.00176
Cl2 0.00277 0.00001 0.00223
Cl3 0.00549 -0.00002 0.00037
Cl4 0.00072 0.00249 0.00086
Cl5 0.00027 -0.00152 -0.00049
Cl6 0.00095 -0.00197 -0.00014
Cl7 -0.00053 0.00046 0.00100
Cl8 0.00053 -0.00105 0.00030
Cl9 -0.00128 0.00010 -0.00072
Cl10 -0.00097 -0.00292 0.00020
Cl11 -0.00170 -0.00136 -0.00052
Cl12 0.00014 0.00100 -0.00001
Cl13 0.00126 0.00212 -0.00107
Cl14 0.00091 0.00253 -0.00255
Cl15 0.00198 0.00039 -0.00033
Cl16 -0.00059 0.00055 -0.00101
Cl17 -0.05531 0.06983 0.00941
Cl18 -0.05940 0.02824 -0.06946
Cl19 -0.16869 0.00645 0.12402
Cl20 -0.18949 -0.11441 -0.06409
Cl21 -0.00141 0.00086 -0.00025
Cl22 0.00129 0.00360 -0.00106
Cl23 -0.00189 0.00091 0.00209
Cl24 0.00018 0.00476 0.00018
Cl25 0.00085 -0.00020 -0.00130
Cl26 -0.00238 -0.00013 0.00026
Cl27 0.00029 0.00092 -0.00005
Cl28 0.00167 0.00125 0.00052
Cl29 0.00013 0.00048 -0.00029
Cl30 0.00068 0.00019 -0.00334
Cl31 -0.00022 -0.00096 -0.00050
Cl32 -0.00164 0.00002 -0.00051
Cl33 0.00148 -0.00311 -0.00044
Cl34 -0.00179 -0.00192 -0.00007
Cl35 0.00290 -0.00192 -0.00265
Cl36 0.00138 -0.00143 0.00000
Co1 0.00189 -0.00457 -0.00066
Co2 -0.00151 0.00139 -0.00021
Cu1 -0.00161 0.00020 0.00148
Cu2 -0.00025 0.00091 0.00075
Cu3 0.00189 -0.00006 0.00024
Cu4 0.00154 0.00072 -0.00042
Cu5 -0.00035 -0.00068 -0.00022
Cu6 -0.00091 0.00027 0.00169
Cu7 -0.00129 -0.00131 -0.00127
Cu8 0.00240 -0.00047 -0.00047
Cu9 0.00102 0.00521 0.00244

P2 moved by 0.00570 0.01387 0.00000; energy -112418.654687
B1 0.00151 0.00343 0.00037
B2 0.00553 -0.00156 -0.00065
Al1 0.00054 0.00100 -0.00362
Al2 -0.00054 -0.00199 0.00519
Al3 -0.00229 -0.00045 0.00290
P1 0.00156 -0.00128 -0.00410
P2 -0.17371 -0.43133 0.00319
Cl1 -0.00130 -0.00319 0.00187
Cl2 0.00271 0.00046 0.00238
Cl3 -0.00138 0.00358 0.00163
Cl4 -0.00073 0.00001 0.00056
Cl5 0.00043 0.00002 -0.00023
Cl6 0.00127 -0.00189 0.00062
Cl7 -0.00084 0.00024 0.00131
Cl8 0.00116 -0.00050 0.00098
Cl9 -0.00166 -0.00003 -0.00143
Cl10 -0.00145 -0.00164 -0.00273
Cl11 -0.00106 -0.00191 -0.00279
Cl12 0.00015 0.00098 -0.00173
Cl13 0.00146 -0.00349 0.00068
Cl14 0.00150 -0.00013 0.00029
Cl15 0.00142 -0.00397 0.00042
Cl16 -0.00309 -0.00126 -0.00141
Cl17 -0.04661 0.21340 0.02356
Cl18 -0.00425 0.04868 -0.04477
Cl19 0.05958 0.02696 -0.04221
Cl20 0.16428 0.14117 0.06328
Cl21 -0.00043 -0.00487 -0.00189
Cl22 -0.00172 -0.00166 -0.00190
Cl23 -0.00301 0.00045 0.00219
Cl24 -0.00141 0.00106 0.00321
Cl25 0.00136 0.00027 -0.00251
Cl26 0.00159 0.00116 -0.00296
Cl27 0.00071 0.00093 -0.00050
Cl28 0.00272 0.00158 -0.00051
Cl29 -0.00004 0.00085 -0.00031
Cl30 0.00027 -0.00031 -0.00070
Cl31 -0.00008 -0.00170 -0.00098
Cl32 -0.00116 -0.00069 -0.00058
Cl33 -0.00102 0.00079 -0.00049
Cl34 -0.00283 -0.00158 -0.00015
Cl35 -0.00244 -0.00003 0.00156
Cl36 -0.00272 -0.00155 -0.00068
Co1 0.00257 0.00460 -0.00223
Co2 -0.00063 0.00864 0.00334
Cu1 -0.00195 -0.00110 0.00088
Cu2 0.00009 0.00133 0.00071
Cu3 0.00278 0.00123 0.00126
Cu4 0.00299 0.00120 -0.00048
Cu5 0.00023 -0.00007 0.00147
Cu6 -0.00092 0.00030 -0.00019
Cu7 -0.00110 -0.00060 -0.00129
Cu8 0.00161 -0.00012 -0.00170
Cu9 0.00038 0.00457 0.00190

P2 moved by -0.00570 -0.01387 0.00000; energy -112418.654695
B1 -0.00507 -0.00763 0.00440
B2 -0.00049 0.00236 0.00487
Al1 0.00110 0.00105 0.00203
Al2 -0.00159 -0.00117 -0.00450
Al3 -0.00076 0.00245 -0.00415
P1 -0.00064 -0.00040 0.00267
P2 0.19116 0.42538 -0.00003
Cl1 -0.00159 -0.00206 0.00209
Cl2 0.00052 0.00081 -0.00223
Cl3 0.00159 0.00070 0.00136
Cl4 -0.00135 -0.00002 -0.00004
Cl5 -0.00005 -0.00052 -0.00041
Cl6 0.00018 -0.00057 -0.00213
Cl7 0.00037 0.00044 0.00002
Cl8 0.00053 -0.00053 -0.00021
Cl9 -0.00143 0.00062 -0.00053
Cl10 -0.00047 -0.00366 0.00118
Cl11 -0.00038 -0.00160 0.00141
Cl12 0.00020 0.00104 0.00242
Cl13 0.00227 0.00418 -0.00132
Cl14 0.00111 0.00307 -0.00293
Cl15 0.00286 0.00090 -0.00110
Cl16 0.00167 0.00155 -0.00037
Cl17 0.04035 -0.20053 -0.02035
Cl18 0.00395 -0.04837 0.04576
Cl19 -0.05904 -0.02897 0.04192
Cl20 -0.17614 -0.14777 -0.06694
Cl21 -0.00117 0.00110 -0.00074
Cl22 0.00305 0.00436 -0.00102
Cl23 -0.00181 0.00122 0.00145
Cl24 0.00218 0.00353 -0.00190
Cl25 0.00170 -0.00129 0.00010
Cl26 -0.00145 0.00015 0.00241
Cl27 0.00029 0.00046 -0.00007
Cl28 0.00072 0.00114 0.00126
Cl29 -0.00041 0.00084 -0.00065
Cl30 0.00003 -0.00033 -0.00111
Cl31 -0.00143 0.00094 0.00098
Cl32 -0.00173 0.00032 -0.00007
Cl33 -0.00049 -0.00159 -0.00072
Cl34 -0.00229 -0.00096 -0.00166
Cl35 0.00136 -0.00186 -0.00220
Cl36 -0.00035 -0.00130 -0.00082
Co1 -0.00031 -0.00576 0.00083
Co2 -0.00114 -0.00122 -0.00129
Cu1 -0.00022 -0.00011 0.00052
Cu2 -0.00017 0.00063 0.00046
Cu3 0.00100 -0.00043 -0.00062
Cu4 0.00131 -0.00055 -0.00084
Cu5 -0.00073 -0.00033 0.00055
Cu6 -0.00121 0.00054 0.00295
Cu7 -0.00083 -0.00186 -0.00067
Cu8 0.00339 -0.00100 -0.00212
Cu9 0.00188 0.00264 0.00212

P2 moved by 0.00584 0.00436 0.01311; energy -112418.654643
B1 -0.00042 -0.00215 0.00126
B2 0.00735 -0.00208 -0.00072
Al1 -0.00156 0.00179 -0.00072
Al2 -0.00126 0.00070 0.00688
Al3 0.00029 0.00319 0.00668
P1 0.00380 -0.00345 -0.00376
P2 -0.18043 -0.12836 -0.41643
Cl1 -0.00132 -0.00230 0.00262
Cl2 0.00188 0.00088 0.00134
Cl3 -0.00286 0.00396 0.00286
Cl4 -0.00122 0.00067 0.00069
Cl5 0.00072 -0.00092 -0.00068
Cl6 0.00113 -0.00145 -0.00001
Cl7 0.00057 0.00008 -0.00023
Cl8 0.00158 -0.00030 0.00044
Cl9 -0.00136 -0.00078 -0.00192
Cl10 -0.00148 -0.00212 -0.00324
Cl11 -0.00098 -0.00369 -0.00335
Cl12 0.00079 -0.00055 -0.00220
Cl13 0.00222 0.00071 0.00076
Cl14 0.00109 0.00072 -0.00101
Cl15 0.00158 -0.00190 0.00001
Cl16 -0.00089 0.00026 -0.00079
Cl17 -0.00706 0.07036 0.03647
Cl18 0.07905 -0.06530 0.21043
Cl19 -0.04399 0.01249 0.08265
Cl20 0.15299 0.11129 0.08840
Cl21 -0.00071 -0.00353 -0.00204
Cl22 0.00070 0.00114 -0.00050
Cl23 -0.00262 0.00066 0.00119
Cl24 0.00042 0.00297 0.00052
Cl25 0.00101 -0.00091 -0.00389
Cl26 0.00014 -0.00045 -0.00515
Cl27 -0.00122 -0.00073 -0.00191
Cl28 0.00267 0.00117 -0.00112
Cl29 -0.00137 0.00252 -0.00211
Cl30 0.00024 -0.00011 -0.00166
Cl31 -0.00085 -0.00030 0.00008
Cl32 -0.00136 -0.00018 -0.00042
Cl33 -0.00264 0.00134 0.00028
Cl34 -0.00282 -0.00132 -0.00042
Cl35 -0.00369 0.00012 0.00231
Cl36 -0.00365 -0.00108 -0.00055
Co1 0.00048 0.00057 -0.00131
Co2 -0.00065 0.00440 0.00076
Cu1 -0.00254 -0.00059 0.00200
Cu2 -0.00023 0.00116 0.00058
Cu3 0.00385 0.00084 0.00231
Cu4 0.00233 0.00046 -0.00059
Cu5 0.00015 0.00014 0.00241
Cu6 -0.00116 0.00001 0.00250
Cu7 -0.00009 -0.00125 -0.00006
Cu8 0.00286 -0.00199 -0.00121
Cu9 0.00055 0.00314 0.00158

P2 moved by -0.00584 -0.00436 -0.01311; energy -112418.654678
B1 -0.00312 -0.00208 0.00349
B2 -0.00227 0.00285 0.00494
Al1 0.00318 0.00025 -0.00085
Al2 -0.00088 -0.00383 -0.00617
Al3 -0.00331 -0.00122 -0.00791
P1 -0.00287 0.00178 0.00237
P2 0.18466 0.14111 0.40586
Cl1 -0.00156 -0.00295 0.00134
Cl2 0.00132 0.00039 -0.00123
Cl3 0.00305 0.00033 0.00009
Cl4 -0.00087 -0.00069 -0.00017
Cl5 -0.00033 0.00042 0.00004
Cl6 0.00032 -0.00099 -0.00151
Cl7 -0.00103 0.00060 0.00154
Cl8 0.00011 -0.00073 0.00031
Cl9 -0.00174 0.00136 -0.00003
Cl10 -0.00044 -0.00318 0.00168
Cl11 -0.00045 0.00017 0.00198
Cl12 -0.00043 0.00255 0.00290
Cl13 0.00153 0.00002 -0.00140
Cl14 0.00153 0.00222 -0.00162
Cl15 0.00270 -0.00114 -0.00068
Cl16 -0.00053 0.00003 -0.00099
Cl17 0.00585 -0.06964 -0.03562
Cl18 -0.07501 0.05814 -0.19651
Cl19 0.04605 -0.01358 -0.08275
Cl20 -0.16251 -0.11797 -0.08902
Cl21 -0.00089 -0.00024 -0.00061
Cl22 0.00067 0.00160 -0.00241
Cl23 -0.00220 0.00101 0.00244
Cl24 0.00036 0.00161 0.00074
Cl25 0.00204 -0.00011 0.00149
Cl26 -0.00001 0.00176 0.00457
Cl27 0.00220 0.00213 0.00133
Cl28 0.00077 0.00154 0.00186
Cl29 0.00092 -0.00082 0.00114
Cl30 0.00006 -0.00055 -0.00015
Cl31 -0.00067 -0.00045 -0.00007
Cl32 -0.00152 -0.00020 -0.00022
Cl33 0.00109 -0.00212 -0.00148
Cl34 -0.00230 -0.00121 -0.00140
Cl35 0.00259 -0.00200 -0.00295
Cl36 0.00054 -0.00174 -0.00095
Co1 0.00177 -0.00176 -0.00006
Co2 -0.00115 0.00300 0.00126
Cu1 0.00036 -0.00062 -0.00059
Cu2 0.00015 0.00079 0.00059
Cu3 -0.00006 -0.00003 -0.00169
Cu4 0.00197 0.00018 -0.00074
Cu5 -0.00066 -0.00055 -0.00038
Cu6 -0.00098 0.00084 0.00027
Cu7 -0.00184 -0.00122 -0.00188
Cu8 0.00214 0.00087 -0.00262
Cu9 0.00171 0.00406 0.00243

Cl1 moved by 0.01500 0.00000 0.00001; energy -112418.657416
B1 -0.00619 -0.00314 0.00567
B2 -0.00147 0.00003 0.00068
Al1 0.00049 -0.00049 0.00210
Al2 -0.00200 -0.00128 0.00088
Al3 -0.00148 0.00027 -0.00066
P1 -0.00164 -0.00170 -0.00174
P2 -0.00049 -0.00035 -0.00046
Cl1 -0.10088 -0.02684 0.03259
Cl2 0.00207 -0.00022 0.00023
Cl3 0.00126 0.00175 0.00129
Cl4 -0.00180 -0.00184 0.00048
Cl5 0.00010 0.00026 -0.00063
Cl6 0.01145 -0.00165 -0.00681
Cl7 0.00048 0.00042 -0.00006
Cl8 0.00231 -0.00021 -0.00323
Cl9 -0.00109 -0.00004 -0.00074
Cl10 -0.00082 -0.00272 -0.00087
Cl11 -0.00018 -0.00175 -0.00102
Cl12 0.00038 0.00095 0.00032
Cl13 0.00313 -0.00116 -0.00137
Cl14 0.00149 0.00168 -0.00208
Cl15 0.01125 -0.00465 -0.00832
Cl16 0.00041 0.00059 -0.00097
Cl17 -0.00059 0.00044 0.00066
Cl18 -0.00008 -0.00027 0.00077
Cl19 0.00059 -0.00077 -0.00019
Cl20 0.00019 0.00040 0.00087
Cl21 -0.00024 -0.00242 -0.00103
Cl22 0.00699 0.00586 -0.00038
Cl23 -0.00082 0.00145 0.00525
Cl24 0.00093 0.00240 0.00091
Cl25 0.00158 -0.00037 -0.00137
Cl26 0.00066 -0.00247 0.00315
Cl27 0.00053 0.00074 -0.00027
Cl28 0.00148 0.00158 0.00042
Cl29 -0.00046 0.00082 -0.00038
Cl30 -0.00012 -0.00018 -0.00102
Cl31 0.00433 -0.00120 0.00622
Cl32 -0.00214 0.00111 -0.00330
Cl33 -0.00023 0.00153 0.00010
Cl34 -0.00223 -0.00143 -0.00027
Cl35 -0.00010 -0.00092 -0.00029
Cl36 0.00655 0.00678 0.00367
Co1 -0.00050 0.00031 -0.00334
Co2 0.04296 0.02349 -0.03542
Cu1 -0.00089 -0.00080 0.00098
Cu2 0.00206 0.00172 -0.00029
Cu3 0.00150 0.00024 0.00076
Cu4 0.00131 0.00014 -0.00086
Cu5 -0.00053 -0.00019 0.00084
Cu6 -0.00094 0.00046 0.00138
Cu7 -0.00069 -0.00117 -0.00159
Cu8 0.00364 -0.00042 -0.00216
Cu9 0.01849 0.00526 0.01093

Cl1 moved by -0.01500 0.00000 -0.00001; energy -112418.657462
B1 0.00274 -0.00104 -0.00095
B2 0.00655 0.00080 0.00357
Al1 0.00112 0.00253 -0.00369
Al2 -0.00010 -0.00188 -0.00021
Al3 -0.00154 0.00172 -0.00057
P1 0.00257 0.00007 0.00039
P2 -0.00040 -0.00069 -0.00065
Cl1 0.09736 0.02193 -0.03251
Cl2 0.00113 0.00147 -0.00009
Cl3 -0.00112 0.00258 0.00166
Cl4 -0.00029 0.00181 0.00004
Cl5 0.00028 -0.00075 0.00000
Cl6 -0.00963 -0.00086 0.00513
Cl7 -0.00095 0.00026 0.00138
Cl8 -0.00062 -0.00080 0.00397
Cl9 -0.00201 0.00064 -0.00121
Cl10 -0.00111 -0.00258 -0.00068
Cl11 -0.00126 -0.00174 -0.00033
Cl12 -0.00004 0.00106 0.00039
Cl13 0.00058 0.00187 0.00075
Cl14 0.00112 0.00124 -0.00053
Cl15 -0.00708 0.00174 0.00778
Cl16 -0.00186 -0.00032 -0.00082
Cl17 -0.00019 0.00029 0.00080
Cl18 -0.00026 -0.00019 0.00062
Cl19 0.00025 -0.00051 0.00001
Cl20 0.00058 0.00028 0.00103
Cl21 -0.00135 -0.00137 -0.00160
Cl22 -0.00579 -0.00324 -0.00243
Cl23 -0.00402 0.00022 -0.00160
Cl24 -0.00015 0.00218 0.00039
Cl25 0.00148 -0.00066 -0.00104
Cl26 -0.00047 0.00378 -0.00374
Cl27 0.00046 0.00065 -0.00031
Cl28 0.00196 0.00113 0.00032
Cl29 0.00000 0.00087 -0.00059
Cl30 0.00043 -0.00047 -0.00078
Cl31 -0.00575 0.00041 -0.00611
Cl32 -0.00075 -0.00144 0.00270
Cl33 -0.00129 -0.00233 -0.00130
Cl34 -0.00290 -0.00110 -0.00156
Cl35 -0.00102 -0.00097 -0.00034
Cl36 -0.00959 -0.00948 -0.00510
Co1 0.00276 -0.00145 0.00188
Co2 -0.04661 -0.01736 0.03975
Cu1 -0.00129 -0.00042 0.00042
Cu2 -0.00212 0.00039 0.00167
Cu3 0.00229 0.00057 -0.00015
Cu4 0.00301 0.00051 -0.00045
Cu5 0.00002 -0.00021 0.00119
Cu6 -0.00119 0.00038 0.00138
Cu7 -0.00124 -0.00129 -0.00036
Cu8 0.00134 -0.00069 -0.00166
Cu9 -0.01405 0.00248 -0.00584

Cl1 moved by 0.00570 0.01387 0.00000; energy -112418.657504
B1 -0.00233 -0.00201 0.00205
B2 -0.00267 -0.00067 0.00037
Al1 0.00078 0.00014 0.00135
Al2 -0.00159 -0.00165 0.00034
Al3 -0.00134 0.00032 0.00049
P1 -0.00281 0.00838 0.00436
P2 -0.00005 -0.00120 -0.00012
Cl1 -0.06142 -0.06917 0.00418
Cl2 0.00139 0.00174 0.00044
Cl3 -0.00351 0.00425 0.00174
Cl4 0.00073 0.00275 -0.00037
Cl5 0.00004 0.00011 -0.00051
Cl6 0.00588 -0.00178 -0.00370
Cl7 0.00018 0.00042 0.00022
Cl8 0.00148 0.00013 -0.00106
Cl9 -0.00129 0.00017 -0.00066
Cl10 -0.00090 -0.00257 -0.00075
Cl11 -0.00046 -0.00176 -0.00083
Cl12 0.00037 0.00105 0.00039
Cl13 0.00208 0.00013 -0.00039
Cl14 0.00150 0.00132 -0.00118
Cl15 0.00157 -0.00245 0.00001
Cl16 -0.00067 0.00013 -0.00087
Cl17 -0.00058 0.00078 0.00072
Cl18 -0.00021 -0.00021 0.00045
Cl19 0.00041 -0.00080 -0.00015
Cl20 0.00030 0.00026 0.00090
Cl21 -0.00043 -0.00239 -0.00121
Cl22 0.00689 0.00414 -0.00067
Cl23 -0.00118 0.00164 0.00517
Cl24 0.00074 0.00229 0.00089
Cl25 0.00126 0.00044 -0.00168
Cl26 -0.00308 0.00472 -0.00623
Cl27 0.00026 0.00062 -0.00050
Cl28 0.00179 0.00155 0.00011
Cl29 -0.00027 0.00067 -0.00024
Cl30 0.00003 -0.00023 -0.00090
Cl31 0.00134 -0.00058 0.00200
Cl32 -0.00112 0.00040 -0.00416
Cl33 -0.00012 0.00192 0.00014
Cl34 -0.00219 -0.00138 -0.00011
Cl35 0.00029 -0.00083 -0.00052
Cl36 0.00866 0.01004 0.00498
Co1 0.00000 0.00061 -0.00248
Co2 0.03583 0.02357 -0.02975
Cu1 -0.00104 -0.00084 0.00086
Cu2 0.00199 0.01481 0.02227
Cu3 0.00146 0.00040 0.00076
Cu4 0.00173 0.00038 -0.00105
Cu5 -0.00031 -0.00033 0.00092
Cu6 -0.00103 0.00057 0.00120
Cu7 -0.00087 -0.00105 -0.00176
Cu8 0.00325 -0.00025 -0.00213
Cu9 0.00926 0.00134 0.00666

Cl1 moved by -0.00570 -0.01387 0.00000; energy -112418.657591
B1 -0.00117 -0.00222 0.00270
B2 0.00767 0.00146 0.00385
Al1 0.00085 0.00192 -0.00292
Al2 -0.00052 -0.00152 0.00034
Al3 -0.00169 0.00166 -0.00170
P1 0.00394 -0.01034 -0.00578
P2 -0.00084 0.00014 -0.00099
Cl1 0.05900 0.06430 -0.00085
Cl2 0.00181 -0.00052 -0.00033
Cl3 0.00368 0.00006 0.00121
Cl4 -0.00283 -0.00277 0.00089
Cl5 0.00034 -0.00060 -0.00013
Cl6 -0.00438 -0.00070 0.00216
Cl7 -0.00065 0.00026 0.00109
Cl8 0.00017 -0.00117 0.00185
Cl9 -0.00181 0.00042 -0.00129
Cl10 -0.00103 -0.00273 -0.00080
Cl11 -0.00097 -0.00173 -0.00052
Cl12 -0.00003 0.00097 0.00032
Cl13 0.00165 0.00055 -0.00024
Cl14 0.00112 0.00161 -0.00143
Cl15 0.00288 -0.00052 -0.00081
Cl16 -0.00078 0.00015 -0.00091
Cl17 -0.00021 -0.00005 0.00075
Cl18 -0.00013 -0.00024 0.00093
Cl19 0.00042 -0.00049 -0.00003
Cl20 0.00047 0.00042 0.00100
Cl21 -0.00116 -0.00141 -0.00142
Cl22 -0.00577 -0.00147 -0.00209
Cl23 -0.00367 0.00003 -0.00156
Cl24 0.00005 0.00229 0.00041
Cl25 0.00179 -0.00145 -0.00074
Cl26 0.00315 -0.00339 0.00554
Cl27 0.00072 0.00077 -0.00009
Cl28 0.00166 0.00117 0.00062
Cl29 -0.00018 0.00102 -0.00073
Cl30 0.00027 -0.00041 -0.00090
Cl31 -0.00285 -0.00018 -0.00204
Cl32 -0.00179 -0.00069 0.00360
Cl33 -0.00139 -0.00269 -0.00133
Cl34 -0.00294 -0.00114 -0.00169
Cl35 -0.00138 -0.00105 -0.00012
Cl36 -0.01150 -0.01255 -0.00630
Co1 0.00225 -0.00175 0.00101
Co2 -0.03900 -0.01626 0.03313
Cu1 -0.00114 -0.00039 0.00053
Cu2 -0.00197 -0.01310 -0.02218
Cu3 0.00234 0.00041 -0.00016
Cu4 0.00259 0.00026 -0.00027
Cu5 -0.00020 -0.00007 0.00110
Cu6 -0.00109 0.00027 0.00155
Cu7 -0.00106 -0.00141 -0.00019
Cu8 0.00173 -0.00087 -0.00170
Cu9 -0.00639 0.00576 -0.00233

Cl1 moved by 0.00584 0.00436 0.01311; energy -112418.657522
B1 -0.00013 -0.00185 -0.00021
B2 -0.00171 0.00031 0.00055
Al1 0.00261 0.00171 0.00059
Al2 -0.00109 -0.00164 -0.00052
Al3 -0.00166 0.00129 -0.00220
P1 0.00009 0.00343 0.00999
P2 -0.00013 -0.00088 0.00022
Cl1 -0.01970 -0.03860 -0.07918
Cl2 0.00188 -0.00062 -0.00105
Cl3 -0.00445 0.00470 0.00114
Cl4 0.00116 0.00393 -0.00108
Cl5 0.00007 -0.00041 -0.00041
Cl6 0.00327 -0.00122 -0.00237
Cl7 -0.00053 0.00029 0.00067
Cl8 -0.00198 0.00007 0.00446
Cl9 -0.00128 0.00033 -0.00029
Cl10 -0.00092 -0.00267 -0.00049
Cl11 -0.00093 -0.00177 -0.00041
Cl12 0.00021 0.00094 0.00058
Cl13 0.00136 0.00114 0.00037
Cl14 0.00133 0.00132 -0.00083
Cl15 -0.00296 -0.00039 0.00280
Cl16 -0.00130 -0.00007 -0.00069
Cl17 -0.00049 0.00060 0.00079
Cl18 -0.00027 -0.00021 0.00033
Cl19 0.00049 -0.00068 -0.00024
Cl20 0.00026 0.00023 0.00094
Cl21 -0.00062 -0.00208 -0.00148
Cl22 0.00312 0.00295 -0.00306
Cl23 0.00122 0.00276 0.00782
Cl24 0.00054 0.00230 0.00061
Cl25 0.00171 -0.00114 -0.00037
Cl26 0.00252 -0.00509 0.00499
Cl27 0.00057 0.00070 -0.00009
Cl28 0.00158 0.00124 0.00080
Cl29 -0.00008 0.00084 0.00015
Cl30 0.00023 -0.00029 -0.00053
Cl31 0.00498 -0.00219 0.00629
Cl32 -0.00247 -0.00260 0.00360
Cl33 -0.00012 0.00127 0.00000
Cl34 -0.00222 -0.00138 -0.00025
Cl35 0.00012 -0.00095 -0.00052
Cl36 0.00747 0.00832 0.00360
Co1 -0.00030 -0.00053 -0.00028
Co2 -0.00975 0.00079 0.01460
Cu1 -0.00107 -0.00057 0.00052
Cu2 -0.00077 0.02315 0.02584
Cu3 0.00223 0.00042 -0.00011
Cu4 0.00171 0.00014 -0.00125
Cu5 -0.00025 -0.00025 0.00102
Cu6 -0.00120 0.00048 0.00098
Cu7 -0.00106 -0.00122 -0.00256
Cu8 0.00233 -0.00068 -0.00298
Cu9 0.01636 0.00432 0.00921

Cl1 moved by -0.00584 -0.00436 -0.01311; energy -112418.657500
B1 -0.00336 -0.00236 0.00495
B2 0.00676 0.00049 0.00368
Al1 -0.00101 0.00036 -0.00220
Al2 -0.00102 -0.00152 0.00119
Al3 -0.00136 0.00071 0.00100
P1 0.00099 -0.00535 -0.01140
P2 -0.00075 -0.00018 -0.00133
Cl1 0.01466 0.03512 0.08589
Cl2 0.00127 0.00194 0.00113
Cl3 0.00463 -0.00038 0.00182
Cl4 -0.00328 -0.00395 0.00162
Cl5 0.00031 -0.00010 -0.00022
Cl6 -0.00181 -0.00124 0.00088
Cl7 0.00004 0.00038 0.00066
Cl8 0.00373 -0.00110 -0.00381
Cl9 -0.00182 0.00027 -0.00166
Cl10 -0.00101 -0.00263 -0.00106
Cl11 -0.00051 -0.00172 -0.00093
Cl12 0.00013 0.00107 0.00013
Cl13 0.00236 -0.00044 -0.00099
Cl14 0.00128 0.00161 -0.00179
Cl15 0.00728 -0.00260 -0.00354
Cl16 -0.00016 0.00034 -0.00109
Cl17 -0.00030 0.00013 0.00068
Cl18 -0.00007 -0.00025 0.00105
Cl19 0.00034 -0.00061 0.00006
Cl20 0.00051 0.00045 0.00096
Cl21 -0.00097 -0.00171 -0.00115
Cl22 -0.00182 -0.00023 0.00027
Cl23 -0.00620 -0.00115 -0.00437
Cl24 0.00024 0.00228 0.00071
Cl25 0.00135 0.00013 -0.00205
Cl26 -0.00240 0.00650 -0.00564
Cl27 0.00042 0.00069 -0.00050
Cl28 0.00187 0.00147 -0.00006
Cl29 -0.00038 0.00085 -0.00112
Cl30 0.00008 -0.00037 -0.00127
Cl31 -0.00636 0.00135 -0.00615
Cl32 -0.00046 0.00222 -0.00411
Cl33 -0.00140 -0.00206 -0.00120
Cl34 -0.00290 -0.00114 -0.00158
Cl35 -0.00122 -0.00094 -0.00012
Cl36 -0.01041 -0.01092 -0.00505
Co1 0.00256 -0.00060 -0.00123
Co2 0.00810 0.00658 -0.01302
Cu1 -0.00112 -0.00065 0.00087
Cu2 0.00101 -0.02325 -0.02733
Cu3 0.00156 0.00039 0.00072
Cu4 0.00260 0.00050 -0.00007
Cu5 -0.00025 -0.00015 0.00100
Cu6 -0.00092 0.00036 0.00178
Cu7 -0.00088 -0.00124 0.00063
Cu8 0.00265 -0.00044 -0.00086
Cu9 -0.01260 0.00311 -0.00478

Cl2 moved by 0.01500 0.00000 0.00001; energy -112418.657880
B1 -0.00164 -0.00214 0.00263
B2 0.00264 0.00097 0.00196
Al1 0.00225 0.00124 0.00019
Al2 -0.00052 -0.00176 -0.00020
Al3 -0.00126 0.00141 -0.00096
P1 0.03401 -0.00910 0.03579
P2 -0.00161 0.00116 -0.00026
Cl1 -0.00097 -0.00303 0.00226
Cl2 -0.04190 0.00049 -0.03613
Cl3 -0.00223 0.00348 -0.01762
Cl4 0.00582 0.00698 0.01600
Cl5 0.00004 -0.00029 -0.00037
Cl6 0.00045 -0.00105 -0.00128
Cl7 -0.00058 0.00034 0.00068
Cl8 -0.00070 -0.00222 0.00117
Cl9 -0.00165 0.00043 -0.00080
Cl10 -0.00119 -0.00261 -0.00062
Cl11 -0.00094 -0.00171 -0.00047
Cl12 0.00004 0.00104 0.00032
Cl13 0.00180 0.00038 -0.00035
Cl14 0.00112 0.00159 -0.00138
Cl15 0.00220 -0.00154 -0.00048
Cl16 -0.00078 0.00011 -0.00089
Cl17 0.00297 -0.00112 0.00044
Cl18 -0.00007 -0.00043 0.00084
Cl19 0.00065 -0.00089 -0.00042
Cl20 0.00078 0.00055 0.00102
Cl21 -0.00075 -0.00201 -0.00139
Cl22 0.00081 0.00131 -0.00165
Cl23 -0.00180 0.00050 0.00194
Cl24 0.00058 0.00240 0.00059
Cl25 0.00154 -0.00072 -0.00111
Cl26 0.00013 0.00044 -0.00012
Cl27 0.00036 0.00056 -0.00023
Cl28 0.00160 0.00137 0.00059
Cl29 -0.00020 0.00089 -0.00034
Cl30 0.00046 -0.00039 -0.00044
Cl31 0.00004 0.00126 0.00149
Cl32 -0.00105 -0.00067 -0.00214
Cl33 0.00117 0.00075 -0.00159
Cl34 -0.00252 -0.00133 -0.00071
Cl35 -0.00062 -0.00095 -0.00037
Cl36 -0.00169 -0.00167 -0.00077
Co1 0.00053 -0.00055 -0.00037
Co2 -0.00092 0.00354 0.00228
Cu1 -0.00123 -0.00072 0.00046
Cu2 -0.00063 0.00118 0.00280
Cu3 0.00214 0.00040 0.00015
Cu4 0.00192 0.00023 -0.00091
Cu5 -0.00018 -0.00023 0.00102
Cu6 -0.00120 0.00044 0.00133
Cu7 -0.00100 -0.00128 -0.00139
Cu8 0.00239 -0.00064 -0.00232
Cu9 0.00137 0.00360 0.00213

Cl2 moved by -0.01500 0.00000 -0.00001; energy -112418.657835
B1 -0.00190 -0.00206 0.00211
B2 0.00244 -0.00020 0.00228
Al1 -0.00061 0.00081 -0.00176
Al2 -0.00160 -0.00139 0.00088
Al3 -0.00176 0.00057 -0.00027
P1 -0.03262 0.00739 -0.03701
P2 0.00072 -0.00216 -0.00083
Cl1 -0.00190 -0.00220 0.00169
Cl2 0.04455 0.00104 0.03648
Cl3 0.00236 0.00077 0.02041
Cl4 -0.00793 -0.00717 -0.01583
Cl5 0.00034 -0.00021 -0.00027
Cl6 0.00100 -0.00139 -0.00026
Cl7 0.00010 0.00034 0.00064
Cl8 0.00238 0.00117 -0.00041
Cl9 -0.00144 0.00016 -0.00115
Cl10 -0.00073 -0.00270 -0.00093
Cl11 -0.00050 -0.00178 -0.00088
Cl12 0.00032 0.00098 0.00040
Cl13 0.00192 0.00031 -0.00027
Cl14 0.00149 0.00134 -0.00125
Cl15 0.00207 -0.00156 -0.00018
Cl16 -0.00065 0.00018 -0.00089
Cl17 -0.00359 0.00181 0.00102
Cl18 -0.00026 -0.00004 0.00056
Cl19 0.00019 -0.00041 0.00021
Cl20 -0.00001 0.00012 0.00087
Cl21 -0.00086 -0.00177 -0.00125
Cl22 0.00054 0.00142 -0.00128
Cl23 -0.00298 0.00116 0.00171
Cl24 0.00020 0.00218 0.00068
Cl25 0.00152 -0.00030 -0.00130
Cl26 0.00002 0.00086 -0.00047
Cl27 0.00062 0.00082 -0.00035
Cl28 0.00183 0.00135 0.00016
Cl29 -0.00026 0.00081 -0.00063
Cl30 -0.00016 -0.00026 -0.00136
Cl31 -0.00154 -0.00197 -0.00146
Cl32 -0.00184 0.00031 0.00152
Cl33 -0.00277 -0.00160 0.00043
Cl34 -0.00261 -0.00120 -0.00111
Cl35 -0.00049 -0.00093 -0.00027
Cl36 -0.00140 -0.00116 -0.00073
Co1 0.00172 -0.00061 -0.00100
Co2 -0.00089 0.00389 -0.00024
Cu1 -0.00095 -0.00051 0.00093
Cu2 0.00055 0.00084 -0.00166
Cu3 0.00164 0.00041 0.00048
Cu4 0.00238 0.00041 -0.00042
Cu5 -0.00033 -0.00018 0.00101
Cu6 -0.00093 0.00040 0.00143
Cu7 -0.00092 -0.00119 -0.00057
Cu8 0.00262 -0.00047 -0.00151
Cu9 0.00089 0.00359 0.00189

Cl2 moved by 0.00570 0.01387 0.00000; energy -112418.657940
B1 -0.00161 -0.00181 0.00240
B2 0.00240 0.00016 0.00233
Al1 0.00020 0.00025 -0.00099
Al2 -0.00084 -0.00148 0.00006
Al3 -0.00125 0.00076 -0.00052
P1 0.00526 0.02549 -0.01108
P2 -0.00031 -0.00029 -0.00029
Cl1 -0.00206 -0.00127 0.00058
Cl2 -0.01498 -0.02996 -0.00988
Cl3 -0.00071 -0.00222 0.00329
Cl4 0.01023 0.00106 0.02277
Cl5 0.00015 0.00012 -0.00025
Cl6 0.00078 -0.00107 -0.00072
Cl7 -0.00007 0.00042 0.00062
Cl8 0.00141 0.00020 0.00042
Cl9 -0.00156 0.00007 -0.00088
Cl10 -0.00110 -0.00260 -0.00074
Cl11 -0.00076 -0.00176 -0.00064
Cl12 0.00015 0.00103 0.00031
Cl13 0.00186 0.00017 -0.00035
Cl14 0.00132 0.00140 -0.00129
Cl15 0.00202 -0.00158 -0.00025
Cl16 -0.00088 0.00004 -0.00094
Cl17 0.00072 0.00012 0.00056
Cl18 -0.00020 -0.00026 0.00065
Cl19 0.00031 -0.00072 -0.00015
Cl20 0.00032 0.00032 0.00095
Cl21 -0.00086 -0.00176 -0.00128
Cl22 0.00062 0.00125 -0.00133
Cl23 -0.00409 0.00117 0.00108
Cl24 0.00026 0.00216 0.00062
Cl25 0.00148 -0.00039 -0.00121
Cl26 0.00000 0.00080 -0.00038
Cl27 0.00041 0.00076 -0.00032
Cl28 0.00161 0.00147 0.00049
Cl29 -0.00019 0.00069 -0.00055
Cl30 0.00050 -0.00051 -0.00042
Cl31 0.00069 0.00161 0.00217
Cl32 -0.00188 0.00001 0.00060
Cl33 0.00138 0.00132 -0.00167
Cl34 -0.00261 -0.00123 -0.00108
Cl35 -0.00022 -0.00053 -0.00046
Cl36 -0.00138 -0.00141 -0.00066
Co1 0.00156 -0.00050 -0.00112
Co2 -0.00053 0.00403 0.00045
Cu1 -0.00121 -0.00080 0.00062
Cu2 -0.00132 0.00165 -0.00290
Cu3 0.00187 0.00044 0.00038
Cu4 0.00227 0.00042 -0.00055
Cu5 -0.00022 -0.00035 0.00101
Cu6 -0.00108 0.00055 0.00141
Cu7 -0.00101 -0.00109 -0.00058
Cu8 0.00236 -0.00031 -0.00192
Cu9 0.00080 0.00397 0.00160

Cl2 moved by -0.00570 -0.01387 0.00000; energy -112418.657904
B1 -0.00192 -0.00239 0.00235
B2 0.00267 0.00063 0.00190
Al1 0.00145 0.00181 -0.00058
Al2 -0.00128 -0.00168 0.00062
Al3 -0.00177 0.00123 -0.00071
P1 -0.00400 -0.02730 0.01075
P2 -0.00057 -0.00073 -0.00080
Cl1 -0.00086 -0.00386 0.00334
Cl2 0.01837 0.03133 0.00912
Cl3 0.00078 0.00657 -0.00021
Cl4 -0.01260 -0.00121 -0.02267
Cl5 0.00023 -0.00063 -0.00039
Cl6 0.00068 -0.00136 -0.00082
Cl7 -0.00041 0.00026 0.00070
Cl8 0.00025 -0.00126 0.00036
Cl9 -0.00154 0.00052 -0.00108
Cl10 -0.00082 -0.00271 -0.00081
Cl11 -0.00068 -0.00173 -0.00070
Cl12 0.00021 0.00099 0.00040
Cl13 0.00186 0.00052 -0.00027
Cl14 0.00130 0.00154 -0.00135
Cl15 0.00225 -0.00152 -0.00041
Cl16 -0.00055 0.00024 -0.00085
Cl17 -0.00151 0.00059 0.00090
Cl18 -0.00014 -0.00020 0.00074
Cl19 0.00053 -0.00057 -0.00005
Cl20 0.00045 0.00035 0.00094
Cl21 -0.00074 -0.00202 -0.00137
Cl22 0.00073 0.00148 -0.00160
Cl23 -0.00071 0.00049 0.00256
Cl24 0.00053 0.00242 0.00065
Cl25 0.00157 -0.00063 -0.00120
Cl26 0.00015 0.00050 -0.00021
Cl27 0.00058 0.00063 -0.00026
Cl28 0.00183 0.00125 0.00026
Cl29 -0.00027 0.00101 -0.00042
Cl30 -0.00020 -0.00013 -0.00138
Cl31 -0.00216 -0.00230 -0.00210
Cl32 -0.00102 -0.00038 -0.00125
Cl33 -0.00299 -0.00217 0.00051
Cl34 -0.00252 -0.00131 -0.00074
Cl35 -0.00090 -0.00140 -0.00018
Cl36 -0.00171 -0.00143 -0.00085
Co1 0.00070 -0.00066 -0.00025
Co2 -0.00126 0.00338 0.00161
Cu1 -0.00097 -0.00042 0.00077
Cu2 0.00120 0.00036 0.00404
Cu3 0.00192 0.00036 0.00024
Cu4 0.00204 0.00023 -0.00077
Cu5 -0.00028 -0.00005 0.00101
Cu6 -0.00104 0.00029 0.00135
Cu7 -0.00092 -0.00138 -0.00137
Cu8 0.00263 -0.00081 -0.00190
Cu9 0.00145 0.00326 0.00241

Cl2 moved by 0.00584 0.00436 0.01311; energy -112418.656714
B1 -0.00214 -0.00134 0.00189
B2 0.00223 0.00287 0.00188
Al1 0.00352 0.00189 0.00119
Al2 -0.00138 -0.00281 -0.00189
Al3 -0.00077 0.00089 -0.00130
P1 0.04184 -0.01367 0.15570
P2 -0.00258 0.00298 0.00076
Cl1 -0.00135 -0.00205 0.00036
Cl2 -0.04555 -0.00568 -0.20035
Cl3 -0.01179 0.00477 0.01615
Cl4 0.01570 0.01258 0.02039
Cl5 -0.00007 -0.00042 -0.00042
Cl6 0.00022 -0.00108 -0.00197
Cl7 -0.00078 0.00034 0.00070
Cl8 -0.00130 -0.00336 0.00106
Cl9 -0.00130 0.00060 -0.00015
Cl10 -0.00096 -0.00232 -0.00005
Cl11 -0.00100 -0.00157 -0.00007
Cl12 0.00048 0.00156 0.00080
Cl13 0.00185 -0.00001 -0.00039
Cl14 0.00140 0.00139 -0.00075
Cl15 0.00211 -0.00152 -0.00024
Cl16 -0.00060 0.00010 -0.00067
Cl17 0.00090 -0.00223 0.00037
Cl18 -0.00001 -0.00054 0.00066
Cl19 0.00101 -0.00119 -0.00069
Cl20 0.00045 0.00062 0.00118
Cl21 -0.00072 -0.00213 -0.00156
Cl22 0.00044 0.00146 -0.00242
Cl23 0.00018 -0.00020 0.00278
Cl24 0.00051 0.00231 0.00038
Cl25 0.00132 -0.00019 -0.00071
Cl26 0.00006 0.00044 -0.00026
Cl27 0.00025 0.00057 -0.00010
Cl28 0.00137 0.00153 0.00066
Cl29 -0.00027 0.00107 -0.00005
Cl30 0.00070 -0.00038 0.00024
Cl31 0.00182 0.00420 0.00387
Cl32 -0.00429 0.00200 0.00262
Cl33 -0.00060 -0.00190 -0.00103
Cl34 -0.00229 -0.00145 -0.00010
Cl35 -0.00066 -0.00104 -0.00052
Cl36 -0.00193 -0.00220 -0.00097
Co1 0.00012 -0.00048 0.00084
Co2 0.00069 0.00170 0.00228
Cu1 -0.00115 -0.00083 0.00001
Cu2 -0.00102 0.00356 0.00271
Cu3 0.00278 0.00034 -0.00047
Cu4 0.00103 -0.00002 -0.00181
Cu5 -0.00001 -0.00046 0.00102
Cu6 -0.00120 0.00044 0.00109
Cu7 -0.00091 -0.00142 -0.00213
Cu8 0.00256 -0.00084 -0.00317
Cu9 0.00112 0.00315 0.00264

Cl2 moved by -0.00584 -0.00436 -0.01311; energy -112418.656621
B1 -0.00139 -0.00286 0.00287
B2 0.00285 -0.00212 0.00237
Al1 -0.00187 0.00018 -0.00277
Al2 -0.00075 -0.00034 0.00258
Al3 -0.00225 0.00112 0.00006
P1 -0.04342 0.01352 -0.17018
P2 0.00172 -0.00397 -0.00184
Cl1 -0.00151 -0.00325 0.00360
Cl2 0.05165 0.00564 0.21489
Cl3 0.01216 -0.00044 -0.01362
Cl4 -0.01846 -0.01304 -0.02085
Cl5 0.00046 -0.00010 -0.00022
Cl6 0.00123 -0.00137 0.00045
Cl7 0.00031 0.00034 0.00062
Cl8 0.00298 0.00232 -0.00030
Cl9 -0.00179 -0.00001 -0.00179
Cl10 -0.00096 -0.00299 -0.00149
Cl11 -0.00044 -0.00193 -0.00128
Cl12 -0.00012 0.00046 -0.00009
Cl13 0.00187 0.00070 -0.00023
Cl14 0.00121 0.00155 -0.00188
Cl15 0.00216 -0.00158 -0.00043
Cl16 -0.00082 0.00019 -0.00112
Cl17 -0.00170 0.00294 0.00109
Cl18 -0.00033 0.00007 0.00073
Cl19 -0.00016 -0.00011 0.00048
Cl20 0.00030 0.00004 0.00071
Cl21 -0.00088 -0.00166 -0.00108
Cl22 0.00092 0.00127 -0.00051
Cl23 -0.00497 0.00186 0.00086
Cl24 0.00028 0.00228 0.00090
Cl25 0.00175 -0.00085 -0.00171
Cl26 0.00008 0.00085 -0.00032
Cl27 0.00073 0.00082 -0.00048
Cl28 0.00207 0.00118 0.00010
Cl29 -0.00018 0.00064 -0.00091
Cl30 -0.00040 -0.00026 -0.00205
Cl31 -0.00324 -0.00478 -0.00376
Cl32 0.00134 -0.00233 -0.00324
Cl33 -0.00090 0.00114 -0.00019
Cl34 -0.00283 -0.00107 -0.00174
Cl35 -0.00044 -0.00084 -0.00013
Cl36 -0.00116 -0.00063 -0.00054
Co1 0.00213 -0.00068 -0.00222
Co2 -0.00250 0.00572 -0.00019
Cu1 -0.00103 -0.00039 0.00138
Cu2 0.00090 -0.00153 -0.00165
Cu3 0.00102 0.00047 0.00109
Cu4 0.00326 0.00065 0.00049
Cu5 -0.00049 0.00006 0.00100
Cu6 -0.00093 0.00040 0.00167
Cu7 -0.00102 -0.00105 0.00017
Cu8 0.00245 -0.00028 -0.00066
Cu9 0.00114 0.00404 0.00139

Cl3 moved by 0.01500 0.00000 0.00001; energy -112418.656953
B1 -0.00105 -0.00306 0.00463
B2 0.00297 -0.00037 0.00241
Al1 0.00290 0.00016 -0.00017
Al2 0.00102 -0.00162 0.00225
Al3 -0.00254 0.00398 -0.00060
P1 0.13296 -0.05090 -0.04717
P2 -0.00585 0.00011 -0.00175
Cl1 -0.00023 -0.00701 -0.00229
Cl2 -0.00068 0.00078 -0.01258
Cl3 -0.16236 0.04997 0.06350
Cl4 0.01970 0.00694 -0.00369
Cl5 -0.00021 -0.00003 -0.00028
Cl6 0.00020 -0.00031 -0.00068
Cl7 -0.00082 0.00027 0.00080
Cl8 -0.00015 -0.00059 -0.00002
Cl9 -0.00044 0.00119 0.00122
Cl10 -0.00139 -0.00130 -0.00047
Cl11 -0.00079 -0.00176 -0.00091
Cl12 -0.00040 0.00092 0.00016
Cl13 0.00177 0.00058 -0.00046
Cl14 0.00046 0.00205 -0.00255
Cl15 0.00288 -0.00187 -0.00134
Cl16 -0.00107 0.00005 -0.00125
Cl17 0.00138 -0.00079 0.00156
Cl18 0.00048 -0.00035 0.00145
Cl19 0.00073 -0.00075 -0.00064
Cl20 0.00339 -0.00007 0.00285
Cl21 -0.00046 -0.00239 -0.00133
Cl22 0.00151 0.00126 -0.00144
Cl23 0.00027 -0.00019 0.00317
Cl24 0.00334 0.00382 0.00050
Cl25 0.00414 -0.00440 -0.00358
Cl26 0.00041 -0.00005 0.00011
Cl27 0.00052 0.00007 -0.00038
Cl28 0.00239 0.00094 0.00003
Cl29 -0.00010 0.00073 -0.00033
Cl30 0.00047 -0.00038 -0.00050
Cl31 -0.00114 -0.00050 -0.00020
Cl32 -0.00096 -0.00019 -0.00131
Cl33 -0.00085 -0.00003 -0.00084
Cl34 -0.00261 -0.00112 -0.00111
Cl35 -0.00071 -0.00060 -0.00038
Cl36 -0.00184 -0.00144 -0.00080
Co1 -0.00141 -0.00059 -0.00067
Co2 -0.00286 0.00385 0.00320
Cu1 -0.00101 -0.00072 0.00044
Cu2 0.00237 0.00200 -0.00064
Cu3 0.00151 0.00051 0.00135
Cu4 0.00259 0.00018 -0.00032
Cu5 -0.00049 0.00036 0.00102
Cu6 -0.00168 0.00050 0.00176
Cu7 -0.00105 -0.00134 -0.00182
Cu8 0.00251 -0.00039 -0.00184
Cu9 0.00228 0.00389 0.00195

Cl3 moved by -0.01500 0.00000 -0.00001; energy -112418.656900
B1 -0.00247 -0.00115 0.00013
B2 0.00211 0.00117 0.00181
Al1 -0.00124 0.00190 -0.00140
Al2 -0.00313 -0.00155 -0.00163
Al3 -0.00049 -0.00193 -0.00063
P1 -0.14132 0.05320 0.05087
P2 0.00495 -0.00112 0.00061
Cl1 -0.00261 0.00174 0.00624
Cl2 0.00391 0.00051 0.01285
Cl3 0.17260 -0.04958 -0.06607
Cl4 -0.02271 -0.00709 0.00449
Cl5 0.00059 -0.00048 -0.00036
Cl6 0.00125 -0.00214 -0.00084
Cl7 0.00034 0.00042 0.00053
Cl8 0.00182 -0.00047 0.00078
Cl9 -0.00268 -0.00061 -0.00322
Cl10 -0.00051 -0.00396 -0.00106
Cl11 -0.00066 -0.00173 -0.00043
Cl12 0.00075 0.00110 0.00056
Cl13 0.00195 0.00012 -0.00016
Cl14 0.00214 0.00089 -0.00008
Cl15 0.00139 -0.00123 0.00068
Cl16 -0.00037 0.00023 -0.00054
Cl17 -0.00213 0.00152 -0.00004
Cl18 -0.00081 -0.00011 -0.00004
Cl19 0.00011 -0.00054 0.00045
Cl20 -0.00262 0.00070 -0.00092
Cl21 -0.00115 -0.00138 -0.00132
Cl22 -0.00015 0.00148 -0.00148
Cl23 -0.00505 0.00184 0.00046
Cl24 -0.00245 0.00082 0.00076
Cl25 -0.00101 0.00325 0.00107
Cl26 -0.00027 0.00134 -0.00070
Cl27 0.00045 0.00131 -0.00020
Cl28 0.00107 0.00176 0.00071
Cl29 -0.00035 0.00097 -0.00064
Cl30 -0.00016 -0.00027 -0.00130
Cl31 -0.00037 -0.00025 0.00020
Cl32 -0.00192 -0.00018 0.00066
Cl33 -0.00068 -0.00077 -0.00036
Cl34 -0.00252 -0.00141 -0.00070
Cl35 -0.00039 -0.00129 -0.00026
Cl36 -0.00125 -0.00140 -0.00070
Co1 0.00365 -0.00060 -0.00071
Co2 0.00105 0.00356 -0.00114
Cu1 -0.00118 -0.00050 0.00096
Cu2 -0.00258 0.00011 0.00187
Cu3 0.00228 0.00029 -0.00070
Cu4 0.00171 0.00048 -0.00101
Cu5 0.00000 -0.00078 0.00100
Cu6 -0.00045 0.00034 0.00101
Cu7 -0.00087 -0.00113 -0.00013
Cu8 0.00249 -0.00073 -0.00198
Cu9 -0.00003 0.00332 0.00206

Cl3 moved by 0.00570 0.01387 0.00000; energy -112418.657966
B1 -0.00165 -0.00199 0.00226
B2 0.00234 0.00003 0.00238
Al1 0.00019 0.00026 -0.00049
Al2 -0.00076 -0.00121 -0.00003
Al3 -0.00161 0.00188 -0.00046
P1 0.00088 0.02616 0.00053
P2 -0.00050 0.00033 -0.00018
Cl1 -0.00136 -0.00206 0.00245
Cl2 0.00200 -0.00423 -0.00101
Cl3 -0.01785 -0.02602 0.00213
Cl4 0.01823 -0.00576 -0.00462
Cl5 0.00016 -0.00002 -0.00035
Cl6 0.00110 0.00014 -0.00049
Cl7 0.00006 0.00048 0.00059
Cl8 0.00077 -0.00037 0.00074
Cl9 -0.00075 0.00002 0.00024
Cl10 0.00132 0.00379 0.00260
Cl11 -0.00087 -0.00178 -0.00063
Cl12 0.00027 0.00100 0.00046
Cl13 0.00185 0.00035 -0.00030
Cl14 0.00131 0.00151 -0.00161
Cl15 0.00205 -0.00152 -0.00028
Cl16 -0.00075 0.00012 -0.00085
Cl17 0.00020 0.00025 0.00131
Cl18 -0.00024 -0.00036 0.00052
Cl19 0.00033 -0.00078 -0.00030
Cl20 -0.00125 0.00163 -0.00081
Cl21 -0.00087 -0.00188 -0.00131
Cl22 0.00045 0.00119 -0.00151
Cl23 -0.00395 0.00107 0.00082
Cl24 0.00067 0.00215 0.00051
Cl25 0.00128 -0.00106 -0.00127
Cl26 0.00010 0.00060 -0.00025
Cl27 0.00033 0.00061 -0.00036
Cl28 0.00192 0.00126 0.00024
Cl29 -0.00024 0.00082 -0.00056
Cl30 0.00029 -0.00036 -0.00058
Cl31 -0.00073 -0.00043 0.00011
Cl32 -0.00131 -0.00021 -0.00036
Cl33 -0.00080 -0.00022 -0.00072
Cl34 -0.00258 -0.00115 -0.00107
Cl35 -0.00045 -0.00096 -0.00036
Cl36 -0.00142 -0.00130 -0.00071
Co1 0.00188 -0.00024 -0.00083
Co2 -0.00049 0.00386 0.00070
Cu1 -0.00118 -0.00074 0.00066
Cu2 -0.00389 0.00274 0.00191
Cu3 0.00199 0.00029 0.00058
Cu4 0.00210 0.00040 -0.00081
Cu5 -0.00005 -0.00056 0.00103
Cu6 -0.00100 0.00041 0.00126
Cu7 -0.00102 -0.00112 -0.00062
Cu8 0.00246 -0.00050 -0.00204
Cu9 0.00104 0.00348 0.00177

Cl3 moved by -0.00570 -0.01387 0.00000; energy -112418.657903
B1 -0.00187 -0.00222 0.00251
B2 0.00274 0.00076 0.00185
Al1 0.00144 0.00178 -0.00109
Al2 -0.00134 -0.00194 0.00071
Al3 -0.00143 0.00015 -0.00077
P1 0.00103 -0.02821 -0.00234
P2 -0.00040 -0.00137 -0.00094
Cl1 -0.00149 -0.00324 0.00146
Cl2 0.00124 0.00549 0.00100
Cl3 0.01748 0.03098 0.00146
Cl4 -0.02074 0.00570 0.00522
Cl5 0.00022 -0.00048 -0.00029
Cl6 0.00037 -0.00251 -0.00101
Cl7 -0.00054 0.00019 0.00073
Cl8 0.00091 -0.00062 0.00000
Cl9 -0.00234 0.00057 -0.00219
Cl10 -0.00335 -0.00940 -0.00431
Cl11 -0.00057 -0.00172 -0.00071
Cl12 0.00007 0.00101 0.00025
Cl13 0.00187 0.00034 -0.00032
Cl14 0.00130 0.00143 -0.00104
Cl15 0.00223 -0.00158 -0.00039
Cl16 -0.00068 0.00016 -0.00093
Cl17 -0.00098 0.00048 0.00016
Cl18 -0.00009 -0.00010 0.00088
Cl19 0.00050 -0.00050 0.00011
Cl20 0.00205 -0.00096 0.00274
Cl21 -0.00073 -0.00190 -0.00133
Cl22 0.00091 0.00154 -0.00142
Cl23 -0.00086 0.00059 0.00282
Cl24 0.00014 0.00244 0.00077
Cl25 0.00178 0.00001 -0.00114
Cl26 0.00004 0.00069 -0.00034
Cl27 0.00066 0.00077 -0.00022
Cl28 0.00153 0.00145 0.00050
Cl29 -0.00021 0.00087 -0.00040
Cl30 0.00002 -0.00029 -0.00122
Cl31 -0.00079 -0.00032 -0.00012
Cl32 -0.00157 -0.00016 -0.00030
Cl33 -0.00072 -0.00057 -0.00049
Cl34 -0.00255 -0.00138 -0.00076
Cl35 -0.00066 -0.00093 -0.00028
Cl36 -0.00168 -0.00154 -0.00079
Co1 0.00037 -0.00092 -0.00054
Co2 -0.00133 0.00356 0.00137
Cu1 -0.00100 -0.00048 0.00074
Cu2 0.00378 -0.00074 -0.00074
Cu3 0.00179 0.00051 0.00006
Cu4 0.00221 0.00025 -0.00051
Cu5 -0.00046 0.00017 0.00099
Cu6 -0.00114 0.00043 0.00150
Cu7 -0.00091 -0.00135 -0.00134
Cu8 0.00254 -0.00061 -0.00178
Cu9 0.00122 0.00372 0.00224

Cl3 moved by 0.00584 0.00436 0.01311; energy -112418.657876
B1 -0.00164 -0.00207 0.00263
B2 0.00251 0.00071 0.00211
Al1 0.00083 0.00108 -0.00046
Al2 -0.00049 -0.00195 -0.00017
Al3 -0.00145 0.00169 -0.00063
P1 -0.00367 0.00943 0.02577
P2 -0.00094 -0.00037 0.00030
Cl1 -0.00125 -0.00332 0.00059
Cl2 -0.01574 0.00766 0.01602
Cl3 0.00580 -0.01602 -0.04618
Cl4 0.00720 -0.00193 -0.00417
Cl5 0.00019 -0.00024 -0.00036
Cl6 0.00087 -0.00045 -0.00078
Cl7 -0.00011 0.00047 0.00066
Cl8 0.00109 -0.00047 0.00033
Cl9 0.00175 0.00052 0.00343
Cl10 0.00070 0.00263 0.00148
Cl11 -0.00096 -0.00173 -0.00051
Cl12 0.00032 0.00117 0.00051
Cl13 0.00183 0.00039 -0.00037
Cl14 0.00118 0.00139 -0.00101
Cl15 0.00212 -0.00154 -0.00036
Cl16 -0.00082 0.00010 -0.00090
Cl17 0.00095 0.00010 0.00225
Cl18 -0.00014 -0.00027 0.00069
Cl19 0.00051 -0.00072 -0.00035
Cl20 0.00188 -0.00155 0.00238
Cl21 -0.00085 -0.00192 -0.00135
Cl22 0.00051 0.00134 -0.00169
Cl23 -0.00331 0.00094 0.00145
Cl24 0.00031 0.00212 0.00061
Cl25 0.00069 -0.00038 -0.00063
Cl26 0.00010 0.00053 -0.00018
Cl27 0.00034 0.00060 -0.00030
Cl28 0.00175 0.00130 0.00038
Cl29 -0.00022 0.00090 -0.00048
Cl30 0.00020 -0.00027 -0.00081
Cl31 -0.00047 -0.00017 0.00033
Cl32 -0.00183 0.00021 -0.00002
Cl33 -0.00076 -0.00068 -0.00071
Cl34 -0.00254 -0.00123 -0.00077
Cl35 -0.00054 -0.00102 -0.00029
Cl36 -0.00163 -0.00156 -0.00080
Co1 0.00149 -0.00037 -0.00050
Co2 -0.00060 0.00318 0.00150
Cu1 -0.00119 -0.00068 0.00063
Cu2 0.00051 0.00008 0.00052
Cu3 0.00216 0.00035 0.00026
Cu4 0.00194 0.00046 -0.00120
Cu5 -0.00004 -0.00052 0.00102
Cu6 -0.00106 0.00033 0.00118
Cu7 -0.00103 -0.00118 -0.00097
Cu8 0.00236 -0.00065 -0.00209
Cu9 0.00119 0.00356 0.00204

Cl3 moved by -0.00584 -0.00436 -0.01311; energy -112418.657816
B1 -0.00189 -0.00215 0.00214
B2 0.00257 0.00008 0.00213
Al1 0.00081 0.00095 -0.00113
Al2 -0.00163 -0.00120 0.00085
Al3 -0.00160 0.00035 -0.00060
P1 0.00530 -0.01149 -0.02776
P2 0.00006 -0.00070 -0.00139
Cl1 -0.00161 -0.00197 0.00333
Cl2 0.01852 -0.00634 -0.01543
Cl3 -0.00587 0.02093 0.04937
Cl4 -0.00929 0.00192 0.00477
Cl5 0.00019 -0.00026 -0.00028
Cl6 0.00058 -0.00198 -0.00074
Cl7 -0.00037 0.00021 0.00066
Cl8 0.00060 -0.00056 0.00043
Cl9 -0.00501 0.00006 -0.00558
Cl10 -0.00268 -0.00813 -0.00309
Cl11 -0.00048 -0.00177 -0.00084
Cl12 0.00003 0.00083 0.00020
Cl13 0.00190 0.00031 -0.00025
Cl14 0.00143 0.00156 -0.00165
Cl15 0.00216 -0.00156 -0.00031
Cl16 -0.00061 0.00018 -0.00088
Cl17 -0.00167 0.00065 -0.00070
Cl18 -0.00019 -0.00019 0.00070
Cl19 0.00033 -0.00057 0.00015
Cl20 -0.00109 0.00219 -0.00048
Cl21 -0.00075 -0.00187 -0.00130
Cl22 0.00085 0.00139 -0.00123
Cl23 -0.00147 0.00072 0.00221
Cl24 0.00049 0.00248 0.00067
Cl25 0.00240 -0.00069 -0.00180
Cl26 0.00004 0.00076 -0.00040
Cl27 0.00065 0.00078 -0.00028
Cl28 0.00170 0.00140 0.00036
Cl29 -0.00023 0.00080 -0.00048
Cl30 0.00011 -0.00038 -0.00099
Cl31 -0.00105 -0.00058 -0.00034
Cl32 -0.00106 -0.00058 -0.00064
Cl33 -0.00077 -0.00012 -0.00049
Cl34 -0.00259 -0.00130 -0.00105
Cl35 -0.00057 -0.00087 -0.00035
Cl36 -0.00146 -0.00128 -0.00070
Co1 0.00074 -0.00080 -0.00087
Co2 -0.00121 0.00424 0.00057
Cu1 -0.00099 -0.00054 0.00077
Cu2 -0.00057 0.00191 0.00063
Cu3 0.00162 0.00045 0.00038
Cu4 0.00238 0.00017 -0.00011
Cu5 -0.00048 0.00013 0.00101
Cu6 -0.00108 0.00051 0.00158
Cu7 -0.00089 -0.00129 -0.00099
Cu8 0.00264 -0.00046 -0.00173
Cu9 0.00107 0.00364 0.00198

Cl4 moved by 0.01500 0.00000 0.00001; energy -112418.657268
B1 -0.00109 -0.00226 0.00270
B2 0.00104 -0.00138 0.00382
Al1 0.00039 -0.00203 -0.00090
Al2 -0.00062 -0.00146 -0.00179
Al3 -0.00155 0.00147 -0.00020
P1 0.08828 0.08453 0.00963
P2 -0.00218 0.00054 -0.00033
Cl1 -0.00218 -0.00041 0.00409
Cl2 0.00850 0.01029 0.01351
Cl3 0.02172 0.01476 -0.00272
Cl4 -0.12149 -0.10593 -0.01717
Cl5 0.00016 0.00227 0.00034
Cl6 0.00079 -0.00057 -0.00100
Cl7 -0.00006 0.00067 0.00064
Cl8 0.00158 0.00109 0.00038
Cl9 -0.00151 0.00009 -0.00161
Cl10 0.00075 -0.00543 -0.00294
Cl11 -0.00097 -0.00178 -0.00034
Cl12 0.00025 0.00112 0.00071
Cl13 0.00173 0.00049 -0.00039
Cl14 0.00101 0.00160 -0.00149
Cl15 0.00191 -0.00154 -0.00028
Cl16 -0.00101 0.00008 -0.00097
Cl17 -0.00032 -0.00039 0.00053
Cl18 -0.00003 -0.00041 0.00085
Cl19 0.00035 -0.00100 -0.00058
Cl20 0.00104 0.00061 0.00097
Cl21 -0.00083 -0.00163 -0.00129
Cl22 0.00091 0.00009 -0.00197
Cl23 -0.00287 0.00093 0.00159
Cl24 0.00109 0.00264 0.00065
Cl25 0.00152 -0.00089 -0.00123
Cl26 0.00008 0.00067 -0.00046
Cl27 0.00035 0.00067 -0.00037
Cl28 0.00189 0.00138 0.00028
Cl29 -0.00020 0.00078 -0.00044
Cl30 0.00263 -0.00062 0.00219
Cl31 -0.00045 0.00020 0.00064
Cl32 -0.00158 -0.00018 0.00006
Cl33 -0.00043 0.00061 -0.00229
Cl34 -0.00246 -0.00065 -0.00171
Cl35 -0.00006 -0.00155 -0.00060
Cl36 -0.00099 -0.00105 -0.00056
Co1 0.00069 -0.00051 -0.00143
Co2 0.00069 0.00433 0.00067
Cu1 -0.00121 -0.00081 0.00010
Cu2 0.00020 -0.00162 0.00071
Cu3 0.00207 0.00057 0.00036
Cu4 0.00183 0.00013 -0.00105
Cu5 -0.00021 -0.00060 0.00096
Cu6 -0.00127 0.00069 0.00147
Cu7 -0.00113 -0.00130 -0.00072
Cu8 0.00257 -0.00031 -0.00272
Cu9 0.00073 0.00299 0.00172

Cl4 moved by -0.01500 0.00000 -0.00001; energy -112418.657320
B1 -0.00244 -0.00195 0.00206
B2 0.00400 0.00221 0.00041
Al1 0.00125 0.00414 -0.00067
Al2 -0.00152 -0.00168 0.00243
Al3 -0.00147 0.00053 -0.00103
P1 -0.08405 -0.08080 -0.01014
P2 0.00135 -0.00159 -0.00080
Cl1 -0.00067 -0.00488 -0.00018
Cl2 -0.00524 -0.00875 -0.01314
Cl3 -0.02069 -0.00993 0.00552
Cl4 0.11533 0.09980 0.01683
Cl5 0.00024 -0.00285 -0.00100
Cl6 0.00066 -0.00189 -0.00052
Cl7 -0.00041 0.00001 0.00068
Cl8 0.00008 -0.00217 0.00040
Cl9 -0.00160 0.00048 -0.00031
Cl10 -0.00266 0.00007 0.00136
Cl11 -0.00047 -0.00171 -0.00100
Cl12 0.00011 0.00089 0.00000
Cl13 0.00199 0.00021 -0.00023
Cl14 0.00160 0.00133 -0.00115
Cl15 0.00237 -0.00156 -0.00039
Cl16 -0.00042 0.00021 -0.00081
Cl17 -0.00049 0.00114 0.00094
Cl18 -0.00031 -0.00005 0.00054
Cl19 0.00048 -0.00028 0.00041
Cl20 -0.00029 0.00005 0.00092
Cl21 -0.00078 -0.00214 -0.00135
Cl22 0.00044 0.00268 -0.00094
Cl23 -0.00195 0.00076 0.00203
Cl24 -0.00030 0.00195 0.00063
Cl25 0.00153 -0.00014 -0.00118
Cl26 0.00006 0.00063 -0.00013
Cl27 0.00063 0.00072 -0.00020
Cl28 0.00154 0.00133 0.00047
Cl29 -0.00025 0.00092 -0.00053
Cl30 -0.00240 -0.00001 -0.00410
Cl31 -0.00106 -0.00096 -0.00065
Cl32 -0.00130 -0.00019 -0.00072
Cl33 -0.00108 -0.00143 0.00111
Cl34 -0.00266 -0.00189 -0.00011
Cl35 -0.00103 -0.00032 -0.00007
Cl36 -0.00210 -0.00179 -0.00094
Co1 0.00157 -0.00068 0.00007
Co2 -0.00252 0.00307 0.00139
Cu1 -0.00097 -0.00041 0.00131
Cu2 -0.00032 0.00361 0.00046
Cu3 0.00172 0.00024 0.00027
Cu4 0.00248 0.00052 -0.00027
Cu5 -0.00029 0.00018 0.00106
Cu6 -0.00085 0.00014 0.00129
Cu7 -0.00080 -0.00117 -0.00123
Cu8 0.00242 -0.00081 -0.00108
Cu9 0.00153 0.00422 0.00230

Cl4 moved by 0.00570 0.01387 0.00000; energy -112418.656471
B1 -0.00070 -0.00195 0.00249
B2 0.00007 -0.00231 0.00447
Al1 -0.00207 -0.00340 -0.00153
Al2 -0.00083 -0.00127 -0.00301
Al3 -0.00115 0.00118 0.00023
P1 0.12034 0.17398 0.01631
P2 -0.00342 0.00085 0.00096
Cl1 -0.00341 0.00166 0.00656
Cl2 0.01085 0.00274 0.01644
Cl3 0.01476 -0.00153 -0.00224
Cl4 -0.14696 -0.18867 -0.02887
Cl5 0.00060 0.00337 0.00052
Cl6 0.00119 -0.00042 -0.00078
Cl7 0.00070 0.00085 0.00040
Cl8 0.00362 0.00378 -0.00126
Cl9 -0.00114 -0.00048 -0.00166
Cl10 -0.00413 0.00011 0.00258
Cl11 -0.00113 -0.00187 -0.00008
Cl12 0.00040 0.00125 0.00084
Cl13 0.00170 0.00044 -0.00044
Cl14 0.00099 0.00151 -0.00141
Cl15 0.00157 -0.00150 -0.00001
Cl16 -0.00126 -0.00001 -0.00095
Cl17 -0.00020 -0.00063 0.00035
Cl18 0.00002 -0.00044 0.00066
Cl19 0.00019 -0.00136 -0.00135
Cl20 0.00163 0.00061 0.00098
Cl21 -0.00088 -0.00142 -0.00128
Cl22 -0.00019 0.00044 -0.00148
Cl23 -0.00276 0.00062 0.00179
Cl24 0.00085 0.00228 0.00061
Cl25 0.00157 -0.00090 -0.00132
Cl26 -0.00007 0.00092 -0.00067
Cl27 0.00002 0.00085 -0.00035
Cl28 0.00185 0.00153 0.00020
Cl29 -0.00015 0.00064 -0.00039
Cl30 0.00219 -0.00136 0.00258
Cl31 -0.00037 0.00021 0.00107
Cl32 -0.00143 -0.00035 0.00051
Cl33 -0.00055 0.00118 -0.00246
Cl34 -0.00240 -0.00030 -0.00227
Cl35 -0.00006 0.00236 -0.00442
Cl36 -0.00060 -0.00076 -0.00036
Co1 0.00141 -0.00033 -0.00168
Co2 0.00190 0.00500 -0.00046
Cu1 -0.00120 -0.00144 0.00008
Cu2 0.00498 0.00251 0.00127
Cu3 0.00216 0.00068 0.00033
Cu4 0.00167 0.00017 -0.00136
Cu5 -0.00016 -0.00138 0.00103
Cu6 -0.00138 0.00098 0.00138
Cu7 -0.00121 -0.00122 -0.00026
Cu8 0.00252 0.00000 -0.00346
Cu9 0.00009 0.00257 0.00120

Cl4 moved by -0.00570 -0.01387 0.00000; energy -112418.656562
B1 -0.00283 -0.00225 0.00227
B2 0.00504 0.00309 -0.00029
Al1 0.00369 0.00548 -0.00004
Al2 -0.00128 -0.00192 0.00371
Al3 -0.00187 0.00082 -0.00146
P1 -0.10868 -0.16375 -0.01560
P2 0.00256 -0.00190 -0.00208
Cl1 0.00053 -0.00693 -0.00260
Cl2 -0.00744 -0.00139 -0.01600
Cl3 -0.01435 0.00587 0.00516
Cl4 0.13347 0.17650 0.02694
Cl5 -0.00026 -0.00400 -0.00120
Cl6 0.00027 -0.00204 -0.00074
Cl7 -0.00116 -0.00017 0.00092
Cl8 -0.00193 -0.00483 0.00199
Cl9 -0.00197 0.00106 -0.00025
Cl10 0.00224 -0.00541 -0.00416
Cl11 -0.00031 -0.00162 -0.00127
Cl12 -0.00005 0.00077 -0.00013
Cl13 0.00202 0.00025 -0.00018
Cl14 0.00162 0.00143 -0.00123
Cl15 0.00271 -0.00161 -0.00066
Cl16 -0.00017 0.00029 -0.00083
Cl17 -0.00061 0.00137 0.00111
Cl18 -0.00035 -0.00002 0.00074
Cl19 0.00066 0.00007 0.00117
Cl20 -0.00088 0.00006 0.00091
Cl21 -0.00072 -0.00237 -0.00137
Cl22 0.00156 0.00226 -0.00146
Cl23 -0.00203 0.00104 0.00186
Cl24 -0.00005 0.00231 0.00068
Cl25 0.00149 -0.00013 -0.00110
Cl26 0.00021 0.00037 0.00008
Cl27 0.00097 0.00053 -0.00023
Cl28 0.00159 0.00118 0.00055
Cl29 -0.00031 0.00106 -0.00057
Cl30 -0.00188 0.00075 -0.00440
Cl31 -0.00114 -0.00096 -0.00108
Cl32 -0.00146 -0.00002 -0.00116
Cl33 -0.00097 -0.00195 0.00126
Cl34 -0.00273 -0.00223 0.00047
Cl35 -0.00103 -0.00432 0.00389
Cl36 -0.00249 -0.00208 -0.00114
Co1 0.00081 -0.00082 0.00030
Co2 -0.00369 0.00244 0.00253
Cu1 -0.00097 0.00021 0.00133
Cu2 -0.00491 -0.00021 -0.00008
Cu3 0.00163 0.00012 0.00030
Cu4 0.00263 0.00049 0.00003
Cu5 -0.00035 0.00098 0.00099
Cu6 -0.00075 -0.00015 0.00138
Cu7 -0.00072 -0.00125 -0.00170
Cu8 0.00248 -0.00111 -0.00035
Cu9 0.00216 0.00464 0.00281

Cl4 moved by 0.00584 0.00436 0.01311; energy -112418.657328
B1 -0.00119 -0.00202 0.00258
B2 0.00138 -0.00122 0.00412
Al1 -0.00037 -0.00099 -0.00103
Al2 -0.00144 -0.00200 -0.00122
Al3 -0.00114 0.00126 -0.00036
P1 0.06950 0.08641 0.02707
P2 -0.00236 0.00070 0.00047
Cl1 -0.00206 -0.00137 0.00276
Cl2 0.02064 0.01999 0.01833
Cl3 0.00678 0.00116 -0.00264
Cl4 -0.09381 -0.10760 -0.05303
Cl5 0.00056 0.00189 0.00017
Cl6 0.00087 -0.00083 -0.00084
Cl7 0.00018 0.00060 0.00055
Cl8 0.00232 0.00159 -0.00043
Cl9 -0.00230 -0.00094 0.00395
Cl10 -0.00394 0.00042 0.00196
Cl11 -0.00098 -0.00173 -0.00030
Cl12 0.00049 0.00124 0.00064
Cl13 0.00177 0.00037 -0.00041
Cl14 0.00110 0.00154 -0.00142
Cl15 0.00191 -0.00153 -0.00026
Cl16 -0.00108 0.00002 -0.00079
Cl17 -0.00036 -0.00049 0.00049
Cl18 -0.00003 -0.00042 0.00076
Cl19 0.00040 -0.00104 -0.00112
Cl20 0.00105 0.00049 0.00095
Cl21 -0.00084 -0.00162 -0.00128
Cl22 0.00016 0.00100 -0.00151
Cl23 -0.00297 0.00096 0.00174
Cl24 0.00064 0.00238 0.00068
Cl25 0.00151 -0.00077 -0.00123
Cl26 -0.00001 0.00072 -0.00040
Cl27 0.00014 0.00077 -0.00027
Cl28 0.00167 0.00139 0.00035
Cl29 -0.00026 0.00089 -0.00051
Cl30 0.00267 -0.00040 0.00210
Cl31 -0.00022 0.00054 0.00092
Cl32 -0.00167 -0.00015 0.00004
Cl33 -0.00126 -0.00024 0.00036
Cl34 -0.00243 -0.00065 -0.00158
Cl35 0.00013 -0.00250 -0.00003
Cl36 -0.00110 -0.00102 -0.00070
Co1 0.00106 -0.00051 -0.00117
Co2 0.00051 0.00390 0.00072
Cu1 -0.00118 -0.00086 0.00032
Cu2 0.00097 -0.00094 0.00071
Cu3 0.00216 0.00053 0.00027
Cu4 0.00148 0.00025 -0.00141
Cu5 -0.00017 -0.00093 0.00102
Cu6 -0.00115 0.00056 0.00139
Cu7 -0.00111 -0.00132 -0.00069
Cu8 0.00261 -0.00044 -0.00257
Cu9 0.00078 0.00293 0.00178

Cl4 moved by -0.00584 -0.00436 -0.01311; energy -112418.657348
B1 -0.00235 -0.00220 0.00218
B2 0.00369 0.00195 0.00013
Al1 0.00200 0.00309 -0.00056
Al2 -0.00068 -0.00112 0.00194
Al3 -0.00189 0.00074 -0.00086
P1 -0.06540 -0.08422 -0.02896
P2 0.00151 -0.00174 -0.00159
Cl1 -0.00080 -0.00392 0.00115
Cl2 -0.01663 -0.01798 -0.01742
Cl3 -0.00666 0.00318 0.00555
Cl4 0.08783 0.10308 0.05356
Cl5 -0.00019 -0.00250 -0.00082
Cl6 0.00058 -0.00163 -0.00067
Cl7 -0.00066 0.00007 0.00077
Cl8 -0.00065 -0.00266 0.00120
Cl9 -0.00076 0.00158 -0.00605
Cl10 0.00209 -0.00579 -0.00353
Cl11 -0.00045 -0.00176 -0.00106
Cl12 -0.00014 0.00077 0.00006
Cl13 0.00196 0.00032 -0.00020
Cl14 0.00151 0.00140 -0.00122
Cl15 0.00237 -0.00158 -0.00041
Cl16 -0.00034 0.00027 -0.00100
Cl17 -0.00044 0.00123 0.00097
Cl18 -0.00031 -0.00004 0.00064
Cl19 0.00044 -0.00025 0.00093
Cl20 -0.00030 0.00017 0.00094
Cl21 -0.00076 -0.00217 -0.00136
Cl22 0.00120 0.00172 -0.00142
Cl23 -0.00185 0.00072 0.00189
Cl24 0.00014 0.00221 0.00060
Cl25 0.00156 -0.00025 -0.00119
Cl26 0.00015 0.00058 -0.00019
Cl27 0.00086 0.00062 -0.00032
Cl28 0.00177 0.00132 0.00040
Cl29 -0.00020 0.00081 -0.00046
Cl30 -0.00249 -0.00023 -0.00402
Cl31 -0.00129 -0.00129 -0.00093
Cl32 -0.00122 -0.00022 -0.00070
Cl33 -0.00028 -0.00053 -0.00154
Cl34 -0.00270 -0.00187 -0.00025
Cl35 -0.00123 0.00060 -0.00062
Cl36 -0.00199 -0.00181 -0.00080
Co1 0.00119 -0.00066 -0.00022
Co2 -0.00232 0.00351 0.00135
Cu1 -0.00099 -0.00035 0.00109
Cu2 -0.00107 0.00291 0.00044
Cu3 0.00162 0.00027 0.00036
Cu4 0.00284 0.00038 0.00010
Cu5 -0.00034 0.00055 0.00101
Cu6 -0.00098 0.00027 0.00136
Cu7 -0.00082 -0.00115 -0.00126
Cu8 0.00240 -0.00069 -0.00123
Cu9 0.00148 0.00427 0.00224

Cl5 moved by 0.01500 0.00000 0.00001; energy -112418.657901
B1 -0.00188 -0.00209 0.00247
B2 0.00314 0.00017 0.00176
Al1 0.01841 -0.03266 -0.00606
Al2 -0.00016 -0.00245 0.00124
Al3 -0.00372 0.00156 -0.00083
P1 0.00152 -0.00065 -0.00063
P2 -0.00052 -0.00024 -0.00001
Cl1 -0.00153 -0.00275 0.00193
Cl2 0.00144 0.00066 -0.00017
Cl3 -0.00032 0.00229 0.00161
Cl4 -0.00109 0.00047 0.00055
Cl5 -0.03757 0.04195 -0.00235
Cl6 0.00000 -0.00645 0.00206
Cl7 0.00498 -0.00661 -0.00445
Cl8 0.00085 0.00513 0.00227
Cl9 -0.00173 0.00062 -0.00096
Cl10 0.00380 -0.00021 -0.00316
Cl11 -0.00061 -0.00168 -0.00091
Cl12 0.00070 0.00085 -0.00048
Cl13 0.00186 0.00028 -0.00036
Cl14 0.00133 0.00144 -0.00132
Cl15 0.00222 -0.00159 -0.00033
Cl16 -0.00074 0.00016 -0.00091
Cl17 -0.00034 0.00021 0.00056
Cl18 -0.00032 -0.00018 0.00063
Cl19 0.00044 -0.00061 -0.00020
Cl20 0.00033 0.00029 0.00088
Cl21 -0.00042 -0.00199 -0.00124
Cl22 0.00082 0.00132 -0.00138
Cl23 -0.00218 0.00079 0.00170
Cl24 0.00063 0.00203 0.00064
Cl25 0.00195 -0.00091 -0.00118
Cl26 0.00486 0.00088 0.00006
Cl27 0.00137 0.00108 -0.00007
Cl28 0.00660 0.00212 0.00388
Cl29 0.00014 0.00036 -0.00035
Cl30 0.00091 -0.00398 0.00135
Cl31 -0.00083 -0.00038 0.00027
Cl32 -0.00136 -0.00026 -0.00025
Cl33 -0.00080 -0.00015 -0.00046
Cl34 -0.00264 -0.00128 -0.00088
Cl35 -0.00051 -0.00068 0.00054
Cl36 -0.00170 -0.00138 -0.00151
Co1 0.00052 -0.00017 -0.00062
Co2 -0.00115 0.00377 0.00099
Cu1 -0.00001 -0.00306 0.00526
Cu2 -0.00046 0.00070 0.00097
Cu3 0.00171 0.00045 0.00025
Cu4 0.00220 0.00025 -0.00074
Cu5 -0.00163 -0.00044 0.00073
Cu6 -0.00156 0.00107 0.00134
Cu7 -0.00111 -0.00119 -0.00103
Cu8 0.00244 -0.00039 -0.00252
Cu9 0.00170 0.00350 0.00143

Cl5 moved by -0.01500 0.00000 -0.00001; energy -112418.657893
B1 -0.00165 -0.00212 0.00228
B2 0.00193 0.00061 0.00247
Al1 -0.01730 0.03483 0.00454
Al2 -0.00193 -0.00068 -0.00055
Al3 0.00068 0.00042 -0.00039
P1 -0.00056 -0.00102 -0.00080
P2 -0.00035 -0.00082 -0.00109
Cl1 -0.00135 -0.00250 0.00203
Cl2 0.00175 0.00062 0.00031
Cl3 0.00048 0.00203 0.00134
Cl4 -0.00101 -0.00049 -0.00003
Cl5 0.03841 -0.04268 0.00192
Cl6 0.00141 0.00399 -0.00358
Cl7 -0.00542 0.00720 0.00569
Cl8 0.00087 -0.00614 -0.00151
Cl9 -0.00137 -0.00004 -0.00099
Cl10 -0.00553 -0.00501 0.00153
Cl11 -0.00084 -0.00182 -0.00043
Cl12 -0.00040 0.00115 0.00123
Cl13 0.00186 0.00042 -0.00026
Cl14 0.00128 0.00149 -0.00132
Cl15 0.00205 -0.00151 -0.00032
Cl16 -0.00069 0.00012 -0.00087
Cl17 -0.00046 0.00054 0.00090
Cl18 -0.00001 -0.00028 0.00077
Cl19 0.00040 -0.00068 0.00000
Cl20 0.00043 0.00039 0.00101
Cl21 -0.00119 -0.00179 -0.00141
Cl22 0.00054 0.00141 -0.00155
Cl23 -0.00264 0.00089 0.00194
Cl24 0.00015 0.00255 0.00064
Cl25 0.00111 -0.00011 -0.00123
Cl26 -0.00493 0.00040 -0.00065
Cl27 -0.00039 0.00030 -0.00051
Cl28 -0.00320 0.00057 -0.00319
Cl29 -0.00060 0.00134 -0.00062
Cl30 -0.00060 0.00337 -0.00316
Cl31 -0.00068 -0.00037 -0.00027
Cl32 -0.00153 -0.00011 -0.00040
Cl33 -0.00073 -0.00065 -0.00075
Cl34 -0.00249 -0.00125 -0.00094
Cl35 -0.00058 -0.00121 -0.00116
Cl36 -0.00138 -0.00146 0.00000
Co1 0.00175 -0.00099 -0.00076
Co2 -0.00064 0.00365 0.00106
Cu1 -0.00205 0.00194 -0.00400
Cu2 0.00037 0.00125 0.00021
Cu3 0.00207 0.00035 0.00038
Cu4 0.00211 0.00040 -0.00058
Cu5 0.00113 0.00003 0.00129
Cu6 -0.00057 -0.00023 0.00142
Cu7 -0.00082 -0.00128 -0.00092
Cu8 0.00256 -0.00072 -0.00129
Cu9 0.00055 0.00370 0.00259

Cl5 moved by 0.00570 0.01387 0.00000; energy -112418.657196
B1 -0.00169 -0.00236 0.00204
B2 0.00261 0.00060 0.00126
Al1 -0.02343 0.11760 0.01710
Al2 -0.00241 -0.00358 0.00080
Al3 -0.00039 0.00176 -0.00078
P1 -0.00055 -0.00361 -0.00034
P2 0.00072 -0.00063 -0.00151
Cl1 -0.00100 -0.00251 0.00154
Cl2 0.00151 0.00104 -0.00030
Cl3 0.00013 0.00235 0.00139
Cl4 0.00134 0.00293 0.00075
Cl5 0.02352 -0.15070 -0.01474
Cl6 -0.00327 0.00687 -0.00661
Cl7 -0.00524 0.00230 0.00359
Cl8 0.00649 0.01427 0.00527
Cl9 -0.00162 0.00108 -0.00094
Cl10 0.00327 -0.00158 -0.00226
Cl11 -0.00019 -0.00148 -0.00100
Cl12 0.00266 0.00196 -0.00380
Cl13 0.00181 0.00051 -0.00012
Cl14 0.00125 0.00161 -0.00129
Cl15 0.00208 -0.00150 -0.00029
Cl16 -0.00061 0.00017 -0.00081
Cl17 -0.00064 0.00062 0.00116
Cl18 -0.00015 -0.00027 0.00089
Cl19 0.00029 -0.00121 0.00011
Cl20 0.00002 0.00028 0.00091
Cl21 -0.00112 -0.00207 -0.00135
Cl22 0.00075 0.00153 -0.00158
Cl23 -0.00171 0.00102 0.00201
Cl24 0.00005 0.00278 0.00106
Cl25 0.00152 -0.00046 -0.00124
Cl26 0.00161 0.00012 -0.00018
Cl27 0.00010 0.00033 -0.00032
Cl28 0.00196 0.00197 0.00037
Cl29 -0.00074 0.00169 -0.00093
Cl30 -0.00321 0.00796 -0.00479
Cl31 -0.00063 -0.00027 -0.00068
Cl32 -0.00159 -0.00001 -0.00067
Cl33 -0.00077 -0.00062 -0.00061
Cl34 -0.00255 -0.00147 -0.00051
Cl35 -0.00045 -0.00087 0.00030
Cl36 -0.00144 -0.00169 -0.00081
Co1 0.00130 -0.00093 -0.00062
Co2 -0.00123 0.00330 0.00170
Cu1 -0.00207 -0.00181 0.00066
Cu2 -0.00224 0.00057 0.00203
Cu3 0.00189 0.00001 0.00037
Cu4 0.00205 0.00024 -0.00044
Cu5 0.00021 0.00103 0.00107
Cu6 -0.00030 -0.00061 0.00144
Cu7 -0.00097 -0.00147 -0.00118
Cu8 0.00266 -0.00095 -0.00037
Cu9 0.00040 0.00419 0.00326

Cl5 moved by -0.00570 -0.01387 0.00000; energy -112418.657175
B1 -0.00184 -0.00185 0.00271
B2 0.00248 0.00019 0.00298
Al1 0.02787 -0.12231 -0.01994
Al2 0.00032 0.00046 -0.00010
Al3 -0.00268 0.00025 -0.00045
P1 0.00149 0.00197 -0.00109
P2 -0.00158 -0.00042 0.00040
Cl1 -0.00187 -0.00274 0.00243
Cl2 0.00169 0.00024 0.00045
Cl3 0.00003 0.00196 0.00156
Cl4 -0.00336 -0.00287 -0.00020
Cl5 -0.02599 0.15707 0.01561
Cl6 0.00480 -0.00943 0.00517
Cl7 0.00476 -0.00156 -0.00224
Cl8 -0.00491 -0.01564 -0.00466
Cl9 -0.00148 -0.00050 -0.00101
Cl10 -0.00509 -0.00371 0.00067
Cl11 -0.00125 -0.00202 -0.00035
Cl12 -0.00232 0.00002 0.00450
Cl13 0.00191 0.00018 -0.00050
Cl14 0.00136 0.00133 -0.00135
Cl15 0.00219 -0.00160 -0.00037
Cl16 -0.00082 0.00011 -0.00097
Cl17 -0.00017 0.00013 0.00031
Cl18 -0.00019 -0.00020 0.00051
Cl19 0.00056 -0.00009 -0.00031
Cl20 0.00073 0.00039 0.00098
Cl21 -0.00048 -0.00171 -0.00129
Cl22 0.00060 0.00120 -0.00134
Cl23 -0.00312 0.00066 0.00163
Cl24 0.00073 0.00181 0.00021
Cl25 0.00155 -0.00057 -0.00118
Cl26 -0.00146 0.00118 -0.00040
Cl27 0.00090 0.00107 -0.00025
Cl28 0.00157 0.00076 0.00042
Cl29 0.00028 0.00002 -0.00004
Cl30 0.00345 -0.00848 0.00296
Cl31 -0.00088 -0.00048 0.00068
Cl32 -0.00130 -0.00036 0.00002
Cl33 -0.00075 -0.00017 -0.00059
Cl34 -0.00258 -0.00106 -0.00132
Cl35 -0.00066 -0.00102 -0.00093
Cl36 -0.00165 -0.00116 -0.00071
Co1 0.00097 -0.00025 -0.00076
Co2 -0.00056 0.00412 0.00035
Cu1 -0.00025 0.00062 0.00052
Cu2 0.00218 0.00139 -0.00088
Cu3 0.00188 0.00079 0.00025
Cu4 0.00225 0.00041 -0.00088
Cu5 -0.00072 -0.00142 0.00096
Cu6 -0.00182 0.00144 0.00132
Cu7 -0.00095 -0.00100 -0.00077
Cu8 0.00234 -0.00016 -0.00344
Cu9 0.00186 0.00300 0.00075

Cl5 moved by 0.00584 0.00436 0.01311; energy -112418.657679
B1 -0.00184 -0.00251 0.00189
B2 0.00236 -0.00059 0.00046
Al1 -0.00854 0.05433 0.01808
Al2 0.00002 -0.00140 0.00186
Al3 -0.00242 0.00143 0.00102
P1 0.00029 -0.00203 -0.00050
P2 0.00006 -0.00046 -0.00115
Cl1 -0.00160 -0.00269 0.00188
Cl2 0.00148 0.00085 -0.00021
Cl3 0.00002 0.00221 0.00145
Cl4 0.00029 0.00162 0.00053
Cl5 -0.00410 -0.05102 -0.05765
Cl6 0.00143 -0.00745 0.00038
Cl7 -0.00494 0.00354 0.00162
Cl8 0.00442 0.01000 0.00158
Cl9 -0.00162 0.00035 -0.00104
Cl10 0.00028 -0.00217 -0.00208
Cl11 -0.00088 -0.00174 -0.00084
Cl12 -0.00335 -0.00086 0.00581
Cl13 0.00183 0.00059 -0.00019
Cl14 0.00132 0.00151 -0.00115
Cl15 0.00203 -0.00146 -0.00018
Cl16 -0.00054 0.00030 -0.00079
Cl17 -0.00056 0.00057 0.00073
Cl18 -0.00006 -0.00033 0.00081
Cl19 0.00033 -0.00101 0.00009
Cl20 0.00023 0.00030 0.00097
Cl21 -0.00084 -0.00202 -0.00153
Cl22 0.00069 0.00138 -0.00148
Cl23 -0.00200 0.00089 0.00172
Cl24 0.00039 0.00243 0.00041
Cl25 0.00166 -0.00067 -0.00137
Cl26 0.00126 0.00061 -0.00093
Cl27 0.00056 0.00068 -0.00044
Cl28 0.00845 0.00206 0.00498
Cl29 -0.00032 0.00079 -0.00022
Cl30 0.00045 -0.00082 0.00080
Cl31 -0.00076 -0.00038 0.00010
Cl32 -0.00151 -0.00020 -0.00027
Cl33 -0.00081 0.00011 -0.00035
Cl34 -0.00245 -0.00153 -0.00011
Cl35 -0.00027 -0.00045 0.00141
Cl36 -0.00165 -0.00123 0.00279
Co1 0.00097 -0.00052 -0.00042
Co2 -0.00083 0.00367 0.00082
Cu1 0.00567 -0.01085 0.01791
Cu2 -0.00114 0.00103 0.00187
Cu3 0.00193 0.00032 0.00033
Cu4 0.00203 0.00034 -0.00080
Cu5 0.00012 0.00043 0.00134
Cu6 -0.00088 0.00020 0.00144
Cu7 -0.00092 -0.00129 -0.00115
Cu8 0.00265 -0.00079 -0.00184
Cu9 0.00165 0.00394 0.00164

Cl5 moved by -0.00584 -0.00436 -0.01311; energy -112418.657684
B1 -0.00170 -0.00169 0.00286
B2 0.00272 0.00135 0.00374
Al1 0.01058 -0.05248 -0.01913
Al2 -0.00210 -0.00172 -0.00115
Al3 -0.00064 0.00056 -0.00224
P1 0.00064 0.00036 -0.00093
P2 -0.00092 -0.00059 0.00003
Cl1 -0.00127 -0.00256 0.00209
Cl2 0.00171 0.00042 0.00036
Cl3 0.00014 0.00210 0.00150
Cl4 -0.00234 -0.00161 -0.00001
Cl5 0.00458 0.04987 0.05772
Cl6 0.00000 0.00499 -0.00192
Cl7 0.00452 -0.00286 -0.00028
Cl8 -0.00279 -0.01122 -0.00081
Cl9 -0.00148 0.00023 -0.00091
Cl10 -0.00222 -0.00314 0.00051
Cl11 -0.00056 -0.00176 -0.00051
Cl12 0.00375 0.00289 -0.00519
Cl13 0.00189 0.00010 -0.00042
Cl14 0.00129 0.00143 -0.00148
Cl15 0.00224 -0.00164 -0.00047
Cl16 -0.00089 -0.00002 -0.00099
Cl17 -0.00024 0.00017 0.00073
Cl18 -0.00027 -0.00013 0.00058
Cl19 0.00050 -0.00029 -0.00027
Cl20 0.00053 0.00038 0.00093
Cl21 -0.00076 -0.00176 -0.00112
Cl22 0.00067 0.00135 -0.00144
Cl23 -0.00282 0.00078 0.00191
Cl24 0.00040 0.00215 0.00086
Cl25 0.00140 -0.00035 -0.00104
Cl26 -0.00112 0.00069 0.00033
Cl27 0.00043 0.00071 -0.00014
Cl28 -0.00515 0.00062 -0.00436
Cl29 -0.00013 0.00090 -0.00074
Cl30 -0.00014 0.00015 -0.00260
Cl31 -0.00075 -0.00038 -0.00010
Cl32 -0.00137 -0.00017 -0.00038
Cl33 -0.00072 -0.00090 -0.00085
Cl34 -0.00268 -0.00101 -0.00169
Cl35 -0.00081 -0.00142 -0.00197
Cl36 -0.00146 -0.00161 -0.00416
Co1 0.00130 -0.00064 -0.00096
Co2 -0.00096 0.00376 0.00122
Cu1 -0.00826 0.01063 -0.01774
Cu2 0.00107 0.00092 -0.00071
Cu3 0.00185 0.00049 0.00029
Cu4 0.00228 0.00031 -0.00052
Cu5 -0.00063 -0.00083 0.00068
Cu6 -0.00125 0.00065 0.00132
Cu7 -0.00101 -0.00118 -0.00079
Cu8 0.00235 -0.00031 -0.00199
Cu9 0.00060 0.00327 0.00237

Cl6 moved by 0.01500 0.00000 0.00001; energy -112418.657761
B1 -0.00224 -0.00251 0.00244
B2 0.00346 0.00059 0.00151
Al1 0.02238 -0.01718 0.03395
Al2 -0.00080 -0.00184 0.00044
Al3 -0.00233 0.00105 -0.00070
P1 0.00164 -0.00215 -0.00004
P2 -0.00067 0.00017 -0.00021
Cl1 0.00896 -0.00141 -0.00018
Cl2 0.00132 0.00080 -0.00043
Cl3 -0.00045 0.00277 0.00168
Cl4 -0.00098 0.00045 0.00024
Cl5 -0.00049 -0.00433 0.00217
Cl6 -0.05695 0.03029 -0.01566
Cl7 0.00005 0.00188 -0.00492
Cl8 0.00580 0.00027 0.00889
Cl9 -0.00162 0.00046 -0.00094
Cl10 -0.00112 -0.00244 -0.00090
Cl11 -0.00073 -0.00172 -0.00067
Cl12 0.00001 0.00100 0.00052
Cl13 0.00184 0.00036 -0.00029
Cl14 0.00138 0.00153 -0.00129
Cl15 0.00250 -0.00166 -0.00060
Cl16 -0.00048 0.00034 -0.00092
Cl17 -0.00032 0.00012 0.00032
Cl18 -0.00015 -0.00039 0.00085
Cl19 0.00046 -0.00061 -0.00019
Cl20 0.00032 0.00013 0.00085
Cl21 0.00413 -0.00065 -0.00207
Cl22 0.00123 0.00158 -0.00116
Cl23 -0.00184 0.00081 0.00169
Cl24 0.00315 0.00009 -0.00146
Cl25 0.00164 -0.00060 -0.00121
Cl26 0.00042 0.00058 -0.00024
Cl27 0.00078 0.00084 -0.00023
Cl28 0.00197 0.00121 0.00032
Cl29 -0.00022 0.00078 -0.00038
Cl30 0.00041 -0.00086 -0.00082
Cl31 -0.00005 -0.00100 -0.00188
Cl32 -0.00152 -0.00011 -0.00056
Cl33 -0.00095 -0.00035 -0.00047
Cl34 -0.00261 -0.00131 -0.00074
Cl35 -0.00082 -0.00063 0.00005
Cl36 -0.00042 -0.00412 -0.00287
Co1 -0.00046 0.00020 -0.00072
Co2 -0.00180 0.00304 0.00236
Cu1 -0.00124 -0.00022 0.00021
Cu2 -0.00072 0.00066 0.00094
Cu3 0.00183 0.00038 0.00033
Cu4 0.00206 0.00023 -0.00090
Cu5 -0.00070 -0.00093 0.00141
Cu6 -0.00123 0.00054 0.00173
Cu7 -0.00105 -0.00125 -0.00109
Cu8 0.00257 -0.00040 -0.00217
Cu9 0.01464 -0.00451 -0.01599

Cl6 moved by -0.01500 0.00000 -0.00001; energy -112418.657739
B1 -0.00129 -0.00170 0.00231
B2 0.00166 0.00021 0.00273
Al1 -0.02016 0.01919 -0.03545
Al2 -0.00130 -0.00130 0.00025
Al3 -0.00070 0.00094 -0.00051
P1 -0.00068 0.00049 -0.00140
P2 -0.00021 -0.00120 -0.00089
Cl1 -0.01210 -0.00385 0.00420
Cl2 0.00187 0.00047 0.00058
Cl3 0.00060 0.00155 0.00128
Cl4 -0.00112 -0.00049 0.00028
Cl5 0.00091 0.00382 -0.00280
Cl6 0.05828 -0.03318 0.01312
Cl7 -0.00054 -0.00120 0.00622
Cl8 -0.00415 -0.00132 -0.00829
Cl9 -0.00148 0.00013 -0.00102
Cl10 -0.00081 -0.00287 -0.00065
Cl11 -0.00071 -0.00178 -0.00068
Cl12 0.00033 0.00101 0.00019
Cl13 0.00188 0.00033 -0.00033
Cl14 0.00123 0.00141 -0.00134
Cl15 0.00177 -0.00144 -0.00005
Cl16 -0.00095 -0.00005 -0.00086
Cl17 -0.00048 0.00061 0.00113
Cl18 -0.00018 -0.00008 0.00055
Cl19 0.00037 -0.00068 0.00000
Cl20 0.00045 0.00054 0.00104
Cl21 -0.00554 -0.00305 -0.00061
Cl22 0.00012 0.00115 -0.00176
Cl23 -0.00298 0.00086 0.00194
Cl24 -0.00230 0.00442 0.00267
Cl25 0.00142 -0.00042 -0.00121
Cl26 -0.00027 0.00073 -0.00036
Cl27 0.00021 0.00055 -0.00035
Cl28 0.00148 0.00150 0.00042
Cl29 -0.00023 0.00092 -0.00059
Cl30 -0.00010 0.00021 -0.00099
Cl31 -0.00146 0.00025 0.00187
Cl32 -0.00136 -0.00026 -0.00009
Cl33 -0.00058 -0.00045 -0.00074
Cl34 -0.00252 -0.00122 -0.00109
Cl35 -0.00030 -0.00126 -0.00069
Cl36 -0.00269 0.00131 0.00138
Co1 0.00271 -0.00136 -0.00065
Co2 -0.00001 0.00439 -0.00033
Cu1 -0.00094 -0.00100 0.00118
Cu2 0.00061 0.00128 0.00022
Cu3 0.00194 0.00042 0.00030
Cu4 0.00226 0.00042 -0.00041
Cu5 0.00020 0.00052 0.00062
Cu6 -0.00090 0.00030 0.00104
Cu7 -0.00087 -0.00121 -0.00085
Cu8 0.00242 -0.00071 -0.00165
Cu9 -0.01281 0.01215 0.02113

Cl6 moved by 0.00570 0.01387 0.00000; energy -112418.657933
B1 -0.00163 -0.00162 0.00261
B2 0.00235 0.00011 0.00130
Al1 -0.00626 0.02684 -0.03482
Al2 -0.00148 -0.00254 0.00067
Al3 -0.00118 0.00073 -0.00081
P1 -0.00101 -0.00217 -0.00031
P2 0.00017 -0.00120 -0.00066
Cl1 0.00221 -0.00254 0.00145
Cl2 0.00164 0.00078 -0.00007
Cl3 0.00071 0.00333 0.00165
Cl4 -0.00042 0.00072 0.00022
Cl5 -0.00495 0.00839 -0.00723
Cl6 0.00821 -0.03833 0.03740
Cl7 0.00084 -0.00043 -0.00353
Cl8 0.00340 -0.00246 0.00467
Cl9 -0.00165 0.00066 -0.00108
Cl10 -0.00089 -0.00236 -0.00089
Cl11 -0.00054 -0.00164 -0.00081
Cl12 0.00048 0.00138 0.00006
Cl13 0.00185 0.00004 -0.00038
Cl14 0.00127 0.00142 -0.00146
Cl15 0.00226 -0.00167 -0.00046
Cl16 -0.00089 -0.00007 -0.00094
Cl17 -0.00050 0.00078 0.00106
Cl18 -0.00039 0.00003 0.00049
Cl19 0.00029 -0.00073 0.00001
Cl20 0.00031 0.00034 0.00095
Cl21 0.00230 -0.00171 -0.00155
Cl22 0.00086 0.00143 -0.00140
Cl23 -0.00219 0.00078 0.00197
Cl24 -0.00091 0.00292 0.00171
Cl25 0.00147 -0.00029 -0.00122
Cl26 -0.00003 0.00061 -0.00022
Cl27 0.00050 0.00071 -0.00023
Cl28 0.00135 0.00139 0.00028
Cl29 -0.00019 0.00085 -0.00060
Cl30 -0.00014 0.00074 -0.00157
Cl31 -0.00079 0.00007 -0.00346
Cl32 -0.00145 -0.00010 -0.00058
Cl33 -0.00072 -0.00011 -0.00051
Cl34 -0.00253 -0.00143 -0.00060
Cl35 -0.00052 -0.00016 0.00028
Cl36 -0.00274 0.00215 0.00059
Co1 0.00113 0.00016 -0.00079
Co2 -0.00141 0.00342 0.00180
Cu1 -0.00054 -0.00164 0.00237
Cu2 -0.00023 0.00099 0.00039
Cu3 0.00185 0.00031 0.00037
Cu4 0.00229 0.00049 -0.00038
Cu5 -0.00072 -0.00057 0.00097
Cu6 -0.00108 0.00050 0.00123
Cu7 -0.00101 -0.00116 -0.00110
Cu8 0.00226 -0.00051 -0.00132
Cu9 -0.00102 0.00236 0.00450

Cl6 moved by -0.00570 -0.01387 0.00000; energy -112418.657956
B1 -0.00191 -0.00259 0.00214
B2 0.00273 0.00068 0.00294
Al1 0.00763 -0.02524 0.03298
Al2 -0.00063 -0.00060 0.00001
Al3 -0.00185 0.00127 -0.00041
P1 0.00199 0.00050 -0.00111
P2 -0.00105 0.00017 -0.00044
Cl1 -0.00507 -0.00269 0.00251
Cl2 0.00154 0.00049 0.00021
Cl3 -0.00058 0.00092 0.00128
Cl4 -0.00168 -0.00076 0.00030
Cl5 0.00524 -0.00878 0.00648
Cl6 -0.00666 0.03640 -0.03841
Cl7 -0.00134 0.00109 0.00488
Cl8 -0.00167 0.00147 -0.00389
Cl9 -0.00145 -0.00008 -0.00088
Cl10 -0.00104 -0.00295 -0.00066
Cl11 -0.00090 -0.00186 -0.00053
Cl12 -0.00014 0.00063 0.00065
Cl13 0.00187 0.00066 -0.00024
Cl14 0.00134 0.00151 -0.00117
Cl15 0.00201 -0.00143 -0.00020
Cl16 -0.00053 0.00035 -0.00084
Cl17 -0.00029 -0.00006 0.00039
Cl18 0.00006 -0.00050 0.00091
Cl19 0.00055 -0.00055 -0.00021
Cl20 0.00045 0.00033 0.00094
Cl21 -0.00383 -0.00206 -0.00110
Cl22 0.00050 0.00130 -0.00153
Cl23 -0.00264 0.00089 0.00166
Cl24 0.00171 0.00167 -0.00045
Cl25 0.00159 -0.00074 -0.00120
Cl26 0.00018 0.00069 -0.00037
Cl27 0.00048 0.00068 -0.00035
Cl28 0.00209 0.00132 0.00046
Cl29 -0.00027 0.00085 -0.00037
Cl30 0.00044 -0.00139 -0.00023
Cl31 -0.00071 -0.00082 0.00346
Cl32 -0.00144 -0.00027 -0.00007
Cl33 -0.00081 -0.00068 -0.00070
Cl34 -0.00260 -0.00110 -0.00122
Cl35 -0.00057 -0.00170 -0.00090
Cl36 -0.00034 -0.00501 -0.00210
Co1 0.00114 -0.00134 -0.00058
Co2 -0.00038 0.00400 0.00025
Cu1 -0.00164 0.00042 -0.00095
Cu2 0.00013 0.00096 0.00079
Cu3 0.00193 0.00049 0.00026
Cu4 0.00202 0.00015 -0.00094
Cu5 0.00023 0.00018 0.00105
Cu6 -0.00104 0.00034 0.00153
Cu7 -0.00092 -0.00131 -0.00084
Cu8 0.00275 -0.00061 -0.00250
Cu9 0.00341 0.00470 -0.00068

Cl6 moved by 0.00584 0.00436 0.01311; energy -112418.657303
B1 -0.00237 -0.00333 0.00121
B2 0.00136 -0.00089 0.00021
Al1 0.02971 -0.03640 0.09142
Al2 -0.00083 -0.00082 -0.00034
Al3 -0.00197 0.00157 -0.00034
P1 0.00154 -0.00210 0.00115
P2 -0.00086 0.00097 0.00000
Cl1 -0.00262 -0.00289 0.00213
Cl2 0.00109 0.00096 -0.00119
Cl3 0.00021 0.00291 0.00146
Cl4 -0.00104 0.00041 0.00023
Cl5 0.00088 -0.00525 0.00047
Cl6 -0.02405 0.03483 -0.13348
Cl7 -0.00466 -0.00241 0.00858
Cl8 0.01184 0.00005 0.01152
Cl9 -0.00136 0.00004 -0.00063
Cl10 -0.00107 -0.00306 -0.00057
Cl11 -0.00087 -0.00178 -0.00043
Cl12 0.00008 0.00062 0.00067
Cl13 0.00178 0.00102 0.00005
Cl14 0.00149 0.00149 -0.00085
Cl15 0.00198 -0.00133 -0.00004
Cl16 -0.00006 0.00079 -0.00064
Cl17 -0.00047 0.00037 -0.00007
Cl18 0.00023 -0.00072 0.00087
Cl19 0.00072 -0.00077 -0.00030
Cl20 0.00009 -0.00009 0.00084
Cl21 0.00104 -0.00135 -0.00235
Cl22 0.00060 0.00132 -0.00165
Cl23 -0.00179 0.00088 0.00165
Cl24 -0.00090 0.00331 0.00054
Cl25 0.00159 -0.00073 -0.00118
Cl26 0.00034 0.00050 -0.00058
Cl27 0.00027 0.00059 -0.00030
Cl28 0.00196 0.00106 0.00038
Cl29 -0.00038 0.00096 -0.00022
Cl30 0.00015 -0.00096 -0.00004
Cl31 -0.00356 -0.00215 0.01035
Cl32 -0.00166 -0.00019 -0.00016
Cl33 -0.00067 0.00034 -0.00033
Cl34 -0.00238 -0.00148 -0.00009
Cl35 -0.00027 -0.00002 0.00029
Cl36 -0.00378 0.00272 0.00243
Co1 0.00059 -0.00033 0.00027
Co2 -0.00068 0.00375 0.00055
Cu1 -0.00126 0.00004 0.00021
Cu2 -0.00170 0.00093 0.00277
Cu3 0.00199 0.00027 0.00015
Cu4 0.00146 -0.00012 -0.00144
Cu5 0.00094 0.00040 0.00167
Cu6 -0.00079 0.00007 0.00127
Cu7 -0.00091 -0.00150 -0.00138
Cu8 0.00352 -0.00096 -0.00283
Cu9 -0.00445 0.00845 0.00809

Cl6 moved by -0.00584 -0.00436 -0.01311; energy -112418.657306
B1 -0.00119 -0.00088 0.00355
B2 0.00375 0.00166 0.00403
Al1 -0.02920 0.04171 -0.09787
Al2 -0.00127 -0.00231 0.00102
Al3 -0.00106 0.00042 -0.00088
P1 -0.00061 0.00043 -0.00258
P2 -0.00002 -0.00202 -0.00109
Cl1 -0.00017 -0.00234 0.00183
Cl2 0.00210 0.00032 0.00133
Cl3 -0.00006 0.00139 0.00149
Cl4 -0.00105 -0.00044 0.00029
Cl5 -0.00047 0.00471 -0.00105
Cl6 0.02748 -0.04081 0.13647
Cl7 0.00427 0.00316 -0.00737
Cl8 -0.01044 -0.00106 -0.01105
Cl9 -0.00174 0.00054 -0.00132
Cl10 -0.00086 -0.00225 -0.00098
Cl11 -0.00057 -0.00172 -0.00092
Cl12 0.00027 0.00139 0.00004
Cl13 0.00194 -0.00033 -0.00067
Cl14 0.00113 0.00145 -0.00179
Cl15 0.00230 -0.00178 -0.00063
Cl16 -0.00135 -0.00050 -0.00113
Cl17 -0.00033 0.00040 0.00152
Cl18 -0.00056 0.00026 0.00053
Cl19 0.00012 -0.00052 0.00009
Cl20 0.00067 0.00075 0.00105
Cl21 -0.00263 -0.00243 -0.00031
Cl22 0.00076 0.00141 -0.00128
Cl23 -0.00304 0.00079 0.00198
Cl24 0.00169 0.00127 0.00075
Cl25 0.00147 -0.00029 -0.00123
Cl26 -0.00019 0.00080 -0.00002
Cl27 0.00072 0.00080 -0.00027
Cl28 0.00149 0.00166 0.00037
Cl29 -0.00007 0.00073 -0.00075
Cl30 0.00016 0.00030 -0.00176
Cl31 0.00201 0.00133 -0.01019
Cl32 -0.00122 -0.00018 -0.00049
Cl33 -0.00086 -0.00113 -0.00087
Cl34 -0.00275 -0.00104 -0.00174
Cl35 -0.00084 -0.00184 -0.00092
Cl36 0.00064 -0.00550 -0.00394
Co1 0.00168 -0.00084 -0.00165
Co2 -0.00113 0.00367 0.00151
Cu1 -0.00092 -0.00125 0.00118
Cu2 0.00162 0.00101 -0.00163
Cu3 0.00178 0.00054 0.00047
Cu4 0.00286 0.00076 0.00012
Cu5 -0.00145 -0.00081 0.00034
Cu6 -0.00135 0.00078 0.00148
Cu7 -0.00101 -0.00096 -0.00057
Cu8 0.00149 -0.00016 -0.00100
Cu9 0.00601 -0.00105 -0.00354

Cl7 moved by 0.01500 0.00000 0.00001; energy -112418.657167
B1 -0.00120 -0.00274 0.00217
B2 0.00293 0.00108 0.00257
Al1 0.07952 -0.00787 -0.06212
Al2 0.00086 -0.00313 0.00241
Al3 -0.00524 -0.00073 -0.00280
P1 0.00184 -0.00317 -0.00045
P2 -0.00014 -0.00130 0.00050
Cl1 -0.00072 -0.00247 0.00129
Cl2 0.00126 0.00096 -0.00051
Cl3 -0.00050 0.00271 0.00170
Cl4 -0.00088 0.00091 0.00035
Cl5 0.00538 -0.00774 -0.00550
Cl6 0.00105 -0.00017 -0.00635
Cl7 -0.13473 -0.00746 0.05678
Cl8 0.01724 0.00520 -0.00489
Cl9 -0.00197 0.00101 -0.00114
Cl10 -0.00069 0.00442 -0.00059
Cl11 -0.00081 -0.00153 -0.00087
Cl12 -0.00051 0.00009 0.00074
Cl13 0.00287 0.00146 0.00189
Cl14 0.00137 0.00218 -0.00105
Cl15 0.00208 -0.00155 0.00004
Cl16 -0.00075 0.00026 -0.00082
Cl17 -0.00034 0.00058 0.00075
Cl18 -0.00070 0.00009 0.00067
Cl19 0.00044 -0.00035 -0.00043
Cl20 0.00035 0.00017 0.00070
Cl21 0.00575 -0.00145 0.00702
Cl22 0.00113 0.00121 -0.00113
Cl23 -0.00044 0.00084 0.00164
Cl24 0.00100 0.00008 0.00277
Cl25 0.00175 -0.00021 -0.00108
Cl26 0.00091 0.00049 0.00027
Cl27 0.01059 0.00518 -0.00046
Cl28 0.00352 0.00150 0.00022
Cl29 0.00115 -0.00027 -0.00170
Cl30 0.00056 -0.00109 -0.00045
Cl31 -0.00055 -0.00043 -0.00077
Cl32 -0.00139 -0.00019 -0.00049
Cl33 -0.00072 -0.00075 -0.00075
Cl34 -0.00260 -0.00131 -0.00114
Cl35 -0.00059 -0.00111 -0.00048
Cl36 -0.00174 -0.00159 -0.00111
Co1 -0.00067 0.00157 -0.00053
Co2 -0.00185 0.00361 0.00148
Cu1 -0.00170 0.00035 -0.00064
Cu2 -0.00271 0.00062 0.00255
Cu3 0.00181 0.00017 0.00043
Cu4 0.00230 0.00033 -0.00051
Cu5 0.01685 0.00784 0.00907
Cu6 -0.00154 0.00097 0.00088
Cu7 -0.00159 -0.00093 -0.00119
Cu8 0.00207 0.00003 -0.00191
Cu9 0.00070 0.00363 0.00299

Cl7 moved by -0.01500 0.00000 -0.00001; energy -112418.657163
B1 -0.00233 -0.00148 0.00257
B2 0.00214 -0.00029 0.00167
Al1 -0.08180 0.01051 0.06511
Al2 -0.00297 0.00001 -0.00175
Al3 0.00222 0.00271 0.00154
P1 -0.00089 0.00153 -0.00098
P2 -0.00072 0.00024 -0.00159
Cl1 -0.00215 -0.00278 0.00268
Cl2 0.00194 0.00031 0.00066
Cl3 0.00066 0.00160 0.00125
Cl4 -0.00122 -0.00096 0.00016
Cl5 -0.00502 0.00734 0.00494
Cl6 0.00045 -0.00228 0.00482
Cl7 0.13649 0.00625 -0.06126
Cl8 -0.01603 -0.00640 0.00581
Cl9 -0.00113 -0.00044 -0.00081
Cl10 -0.00125 -0.00970 -0.00093
Cl11 -0.00063 -0.00197 -0.00047
Cl12 0.00087 0.00191 -0.00002
Cl13 0.00083 -0.00078 -0.00255
Cl14 0.00124 0.00076 -0.00159
Cl15 0.00219 -0.00155 -0.00069
Cl16 -0.00067 0.00003 -0.00096
Cl17 -0.00046 0.00017 0.00071
Cl18 0.00036 -0.00055 0.00074
Cl19 0.00040 -0.00093 0.00022
Cl20 0.00041 0.00050 0.00120
Cl21 -0.00730 -0.00229 -0.00951
Cl22 0.00022 0.00152 -0.00180
Cl23 -0.00441 0.00083 0.00199
Cl24 -0.00023 0.00449 -0.00146
Cl25 0.00130 -0.00081 -0.00134
Cl26 -0.00077 0.00082 -0.00086
Cl27 -0.00935 -0.00369 -0.00019
Cl28 -0.00007 0.00121 0.00052
Cl29 -0.00156 0.00193 0.00069
Cl30 -0.00025 0.00044 -0.00135
Cl31 -0.00096 -0.00033 0.00076
Cl32 -0.00150 -0.00018 -0.00016
Cl33 -0.00081 -0.00004 -0.00046
Cl34 -0.00252 -0.00121 -0.00069
Cl35 -0.00051 -0.00079 -0.00016
Cl36 -0.00135 -0.00125 -0.00040
Co1 0.00295 -0.00277 -0.00086
Co2 0.00006 0.00381 0.00057
Cu1 -0.00049 -0.00157 0.00204
Cu2 0.00266 0.00134 -0.00142
Cu3 0.00197 0.00063 0.00020
Cu4 0.00201 0.00032 -0.00080
Cu5 -0.01556 -0.00700 -0.00604
Cu6 -0.00059 -0.00010 0.00187
Cu7 -0.00034 -0.00153 -0.00076
Cu8 0.00292 -0.00113 -0.00191
Cu9 0.00155 0.00357 0.00103

Cl7 moved by 0.00570 0.01387 0.00000; energy -112418.657743
B1 -0.00164 -0.00244 0.00169
B2 0.00275 0.00072 0.00203
Al1 0.02139 0.00835 -0.01522
Al2 -0.00029 -0.00337 0.00322
Al3 -0.00269 0.00014 -0.00174
P1 0.00086 -0.00271 -0.00062
P2 -0.00043 -0.00088 -0.00035
Cl1 -0.00109 -0.00252 0.00162
Cl2 0.00146 0.00084 -0.00017
Cl3 -0.00021 0.00255 0.00167
Cl4 -0.00067 0.00072 0.00031
Cl5 -0.00422 0.00143 0.00241
Cl6 0.00227 -0.00216 -0.00601
Cl7 -0.05917 -0.03958 0.00283
Cl8 0.01211 0.00131 -0.00293
Cl9 -0.00192 0.00124 -0.00126
Cl10 0.00026 0.00994 -0.00037
Cl11 -0.00036 -0.00152 -0.00113
Cl12 -0.00079 0.00325 -0.00108
Cl13 0.00284 0.00101 0.00146
Cl14 0.00196 0.00341 -0.00012
Cl15 0.00204 -0.00153 -0.00005
Cl16 -0.00048 0.00029 -0.00072
Cl17 -0.00040 0.00047 0.00085
Cl18 -0.00025 -0.00010 0.00067
Cl19 0.00050 -0.00068 -0.00019
Cl20 0.00039 0.00031 0.00083
Cl21 0.00389 -0.00209 0.00353
Cl22 0.00074 0.00127 -0.00147
Cl23 -0.00151 0.00084 0.00176
Cl24 -0.00140 0.00453 -0.00160
Cl25 0.00161 -0.00026 -0.00117
Cl26 0.00019 0.00051 -0.00011
Cl27 0.00627 0.00284 0.00006
Cl28 0.00233 0.00143 0.00027
Cl29 -0.00039 0.00080 0.00000
Cl30 0.00008 -0.00006 -0.00102
Cl31 -0.00066 -0.00026 -0.00067
Cl32 -0.00146 -0.00010 -0.00044
Cl33 -0.00077 -0.00058 -0.00064
Cl34 -0.00257 -0.00137 -0.00087
Cl35 -0.00065 -0.00100 -0.00027
Cl36 -0.00156 -0.00151 -0.00082
Co1 0.00107 0.00114 -0.00031
Co2 -0.00123 0.00361 0.00124
Cu1 -0.00056 -0.00098 0.00086
Cu2 -0.00142 0.00073 0.00172
Cu3 0.00185 -0.00005 0.00040
Cu4 0.00222 0.00025 -0.00039
Cu5 0.01914 0.00864 0.01095
Cu6 -0.00132 0.00093 0.00141
Cu7 -0.00110 -0.00106 -0.00112
Cu8 0.00243 -0.00050 -0.00176
Cu9 0.00057 0.00377 0.00286

Cl7 moved by -0.00570 -0.01387 0.00000; energy -112418.657745
B1 -0.00189 -0.00176 0.00307
B2 0.00233 0.00007 0.00221
Al1 -0.01930 -0.00613 0.01330
Al2 -0.00181 0.00025 -0.00252
Al3 -0.00032 0.00186 0.00050
P1 0.00010 0.00105 -0.00081
P2 -0.00043 -0.00018 -0.00073
Cl1 -0.00178 -0.00273 0.00234
Cl2 0.00173 0.00043 0.00031
Cl3 0.00036 0.00177 0.00128
Cl4 -0.00142 -0.00075 0.00021
Cl5 0.00459 -0.00194 -0.00305
Cl6 -0.00081 -0.00026 0.00451
Cl7 0.05662 0.03921 -0.00209
Cl8 -0.01063 -0.00233 0.00374
Cl9 -0.00118 -0.00066 -0.00069
Cl10 -0.00214 -0.01489 -0.00112
Cl11 -0.00108 -0.00198 -0.00022
Cl12 0.00110 -0.00118 0.00176
Cl13 0.00087 -0.00032 -0.00210
Cl14 0.00061 -0.00058 -0.00258
Cl15 0.00223 -0.00158 -0.00061
Cl16 -0.00096 -0.00001 -0.00107
Cl17 -0.00040 0.00027 0.00061
Cl18 -0.00010 -0.00036 0.00073
Cl19 0.00034 -0.00060 -0.00001
Cl20 0.00037 0.00036 0.00106
Cl21 -0.00547 -0.00168 -0.00614
Cl22 0.00062 0.00147 -0.00145
Cl23 -0.00332 0.00083 0.00188
Cl24 0.00224 0.00001 0.00293
Cl25 0.00145 -0.00077 -0.00125
Cl26 -0.00005 0.00079 -0.00049
Cl27 -0.00517 -0.00144 -0.00066
Cl28 0.00112 0.00128 0.00047
Cl29 -0.00005 0.00089 -0.00097
Cl30 0.00022 -0.00059 -0.00078
Cl31 -0.00085 -0.00049 0.00066
Cl32 -0.00143 -0.00027 -0.00021
Cl33 -0.00076 -0.00021 -0.00057
Cl34 -0.00256 -0.00116 -0.00095
Cl35 -0.00045 -0.00089 -0.00037
Cl36 -0.00153 -0.00133 -0.00068
Co1 0.00120 -0.00234 -0.00108
Co2 -0.00056 0.00381 0.00081
Cu1 -0.00162 -0.00024 0.00053
Cu2 0.00135 0.00123 -0.00056
Cu3 0.00193 0.00086 0.00022
Cu4 0.00209 0.00039 -0.00092
Cu5 -0.01800 -0.00849 -0.00806
Cu6 -0.00080 -0.00009 0.00135
Cu7 -0.00083 -0.00141 -0.00083
Cu8 0.00256 -0.00061 -0.00206
Cu9 0.00168 0.00342 0.00115

Cl7 moved by 0.00584 0.00436 0.01311; energy -112418.657619
B1 -0.00151 -0.00369 0.00118
B2 0.00231 0.00019 0.00149
Al1 -0.03247 0.00916 0.04164
Al2 0.00000 -0.00139 0.00214
Al3 -0.00114 0.00104 -0.00040
P1 0.00088 -0.00160 -0.00062
P2 -0.00065 -0.00012 -0.00119
Cl1 -0.00176 -0.00270 0.00201
Cl2 0.00148 0.00074 -0.00012
Cl3 -0.00005 0.00232 0.00158
Cl4 -0.00090 0.00023 0.00027
Cl5 -0.00423 0.00282 0.00052
Cl6 -0.00363 -0.00323 0.00695
Cl7 -0.00403 -0.03322 -0.07400
Cl8 0.00693 0.00114 -0.00351
Cl9 -0.00166 0.00036 -0.00113
Cl10 -0.00005 0.00483 -0.00093
Cl11 -0.00065 -0.00164 -0.00083
Cl12 0.00035 -0.00058 0.00049
Cl13 0.00425 0.00246 0.00346
Cl14 0.00181 0.00317 -0.00024
Cl15 0.00185 -0.00135 0.00020
Cl16 -0.00021 0.00074 -0.00055
Cl17 -0.00040 0.00039 0.00064
Cl18 0.00022 -0.00042 0.00079
Cl19 0.00037 -0.00078 0.00011
Cl20 0.00042 0.00021 0.00095
Cl21 0.00642 -0.00253 0.00817
Cl22 0.00073 0.00121 -0.00134
Cl23 -0.00196 0.00085 0.00155
Cl24 0.00077 0.00129 0.00038
Cl25 0.00148 -0.00050 -0.00126
Cl26 -0.00010 0.00064 -0.00058
Cl27 0.00175 0.00161 0.00078
Cl28 0.00179 0.00139 0.00019
Cl29 -0.00104 0.00148 0.00035
Cl30 0.00002 0.00003 -0.00108
Cl31 -0.00094 -0.00045 0.00088
Cl32 -0.00150 -0.00013 -0.00020
Cl33 -0.00078 -0.00023 -0.00048
Cl34 -0.00255 -0.00135 -0.00064
Cl35 -0.00057 -0.00091 -0.00012
Cl36 -0.00138 -0.00135 -0.00047
Co1 0.00068 0.00079 0.00014
Co2 -0.00090 0.00368 0.00052
Cu1 -0.00114 -0.00091 0.00138
Cu2 -0.00068 0.00095 0.00160
Cu3 0.00202 0.00004 0.00036
Cu4 0.00197 0.00023 -0.00075
Cu5 0.02487 0.01447 0.01036
Cu6 -0.00036 -0.00066 0.00138
Cu7 -0.00076 -0.00132 -0.00097
Cu8 0.00278 -0.00082 -0.00195
Cu9 0.00185 0.00341 0.00091

Cl7 moved by -0.00584 -0.00436 -0.01311; energy -112418.657606
B1 -0.00202 -0.00048 0.00359
B2 0.00277 0.00058 0.00274
Al1 0.03354 -0.00726 -0.04356
Al2 -0.00213 -0.00174 -0.00150
Al3 -0.00183 0.00098 -0.00082
P1 0.00009 -0.00006 -0.00081
P2 -0.00021 -0.00094 0.00012
Cl1 -0.00111 -0.00255 0.00195
Cl2 0.00171 0.00053 0.00026
Cl3 0.00020 0.00200 0.00137
Cl4 -0.00119 -0.00027 0.00024
Cl5 0.00458 -0.00331 -0.00118
Cl6 0.00499 0.00073 -0.00833
Cl7 0.00241 0.03301 0.07504
Cl8 -0.00524 -0.00217 0.00430
Cl9 -0.00143 0.00022 -0.00082
Cl10 -0.00186 -0.01002 -0.00060
Cl11 -0.00079 -0.00186 -0.00051
Cl12 0.00000 0.00261 0.00023
Cl13 -0.00067 -0.00184 -0.00426
Cl14 0.00078 -0.00030 -0.00242
Cl15 0.00242 -0.00176 -0.00086
Cl16 -0.00123 -0.00047 -0.00124
Cl17 -0.00040 0.00036 0.00082
Cl18 -0.00058 -0.00003 0.00060
Cl19 0.00047 -0.00051 -0.00032
Cl20 0.00033 0.00046 0.00095
Cl21 -0.00787 -0.00126 -0.01059
Cl22 0.00062 0.00152 -0.00159
Cl23 -0.00287 0.00082 0.00209
Cl24 0.00002 0.00329 0.00089
Cl25 0.00158 -0.00054 -0.00116
Cl26 0.00023 0.00066 -0.00002
Cl27 -0.00078 -0.00023 -0.00135
Cl28 0.00164 0.00132 0.00056
Cl29 0.00062 0.00020 -0.00133
Cl30 0.00028 -0.00068 -0.00072
Cl31 -0.00058 -0.00030 -0.00088
Cl32 -0.00138 -0.00025 -0.00045
Cl33 -0.00074 -0.00055 -0.00072
Cl34 -0.00258 -0.00118 -0.00118
Cl35 -0.00053 -0.00098 -0.00052
Cl36 -0.00171 -0.00149 -0.00103
Co1 0.00160 -0.00199 -0.00151
Co2 -0.00090 0.00376 0.00154
Cu1 -0.00104 -0.00031 0.00002
Cu2 0.00060 0.00101 -0.00043
Cu3 0.00176 0.00078 0.00026
Cu4 0.00234 0.00041 -0.00057
Cu5 -0.02356 -0.01380 -0.00789
Cu6 -0.00180 0.00153 0.00137
Cu7 -0.00118 -0.00116 -0.00099
Cu8 0.00221 -0.00028 -0.00187
Cu9 0.00041 0.00378 0.00310

Cl8 moved by 0.01500 0.00000 0.00001; energy -112418.657188
B1 -0.00201 -0.00198 0.00243
B2 0.00239 0.00042 0.00061
Al1 0.08942 0.05275 0.04183
Al2 -0.00099 -0.00363 0.00078
Al3 -0.00285 0.00128 -0.00189
P1 0.00554 -0.00582 -0.00265
P2 -0.00012 -0.00032 0.00009
Cl1 0.00003 -0.00251 -0.00196
Cl2 0.00006 0.00189 -0.00211
Cl3 -0.00091 0.00249 0.00209
Cl4 -0.00029 0.00269 0.00072
Cl5 0.00015 0.00590 0.00175
Cl6 0.00571 -0.00052 0.00961
Cl7 0.01662 0.00588 -0.00163
Cl8 -0.13406 -0.07490 -0.02890
Cl9 -0.00177 0.00161 -0.00068
Cl10 -0.00095 -0.00175 -0.00110
Cl11 -0.00062 -0.00157 -0.00074
Cl12 0.00037 0.00152 0.00026
Cl13 0.00221 -0.00006 -0.00181
Cl14 0.00200 0.00070 -0.00204
Cl15 0.00253 -0.00173 -0.00053
Cl16 -0.00072 0.00018 -0.00093
Cl17 -0.00042 0.00048 0.00053
Cl18 -0.00038 -0.00018 0.00070
Cl19 0.00049 -0.00077 -0.00027
Cl20 0.00017 0.00012 0.00078
Cl21 0.00016 -0.00248 -0.00123
Cl22 0.00099 0.00130 -0.00161
Cl23 0.01207 0.00348 0.00036
Cl24 0.00128 0.00236 0.00068
Cl25 0.00168 -0.00054 -0.00109
Cl26 0.00128 -0.00086 -0.00044
Cl27 0.00187 0.00120 -0.00018
Cl28 0.00197 0.00015 0.00104
Cl29 -0.00003 0.00071 -0.00046
Cl30 0.00009 0.00000 -0.00100
Cl31 -0.00102 -0.00040 0.00054
Cl32 -0.00143 -0.00013 -0.00067
Cl33 -0.00073 -0.00030 -0.00049
Cl34 -0.00217 -0.00167 0.00046
Cl35 -0.00079 -0.00080 0.00005
Cl36 -0.00133 -0.00122 -0.00025
Co1 -0.00132 0.00081 0.00096
Co2 -0.00185 0.00354 0.00166
Cu1 -0.00040 -0.00106 0.00146
Cu2 0.00460 0.01215 -0.01265
Cu3 0.00173 0.00044 0.00029
Cu4 0.00201 0.00015 -0.00111
Cu5 -0.00236 -0.00174 0.00027
Cu6 -0.00164 0.00085 0.00138
Cu7 -0.00163 -0.00135 -0.00201
Cu8 0.00265 -0.00051 -0.00184
Cu9 0.00274 0.00373 0.00096

Cl8 moved by -0.01500 0.00000 -0.00001; energy -112418.657183
B1 -0.00153 -0.00224 0.00231
B2 0.00269 0.00035 0.00365
Al1 -0.08331 -0.04695 -0.04049
Al2 -0.00112 0.00049 -0.00009
Al3 -0.00019 0.00069 0.00067
P1 -0.00453 0.00415 0.00124
P2 -0.00074 -0.00074 -0.00118
Cl1 -0.00289 -0.00273 0.00594
Cl2 0.00313 -0.00062 0.00225
Cl3 0.00106 0.00183 0.00087
Cl4 -0.00179 -0.00269 -0.00022
Cl5 0.00018 -0.00644 -0.00240
Cl6 -0.00424 -0.00191 -0.01100
Cl7 -0.01664 -0.00503 0.00289
Cl8 0.13172 0.07065 0.02566
Cl9 -0.00132 -0.00104 -0.00128
Cl10 -0.00097 -0.00356 -0.00045
Cl11 -0.00082 -0.00193 -0.00061
Cl12 -0.00002 0.00049 0.00045
Cl13 0.00150 0.00075 0.00120
Cl14 0.00062 0.00222 -0.00060
Cl15 0.00174 -0.00136 -0.00012
Cl16 -0.00070 0.00011 -0.00085
Cl17 -0.00038 0.00026 0.00093
Cl18 0.00004 -0.00028 0.00069
Cl19 0.00034 -0.00051 0.00007
Cl20 0.00059 0.00055 0.00111
Cl21 -0.00177 -0.00130 -0.00141
Cl22 0.00037 0.00143 -0.00131
Cl23 -0.01731 -0.00191 0.00330
Cl24 -0.00051 0.00222 0.00061
Cl25 0.00138 -0.00048 -0.00133
Cl26 -0.00116 0.00219 -0.00013
Cl27 -0.00087 0.00020 -0.00039
Cl28 0.00149 0.00257 -0.00030
Cl29 -0.00042 0.00098 -0.00051
Cl30 0.00021 -0.00065 -0.00080
Cl31 -0.00049 -0.00036 -0.00055
Cl32 -0.00145 -0.00024 0.00002
Cl33 -0.00079 -0.00049 -0.00072
Cl34 -0.00297 -0.00085 -0.00232
Cl35 -0.00031 -0.00109 -0.00070
Cl36 -0.00176 -0.00162 -0.00126
Co1 0.00359 -0.00198 -0.00237
Co2 0.00004 0.00388 0.00039
Cu1 -0.00178 -0.00015 -0.00006
Cu2 -0.00517 -0.01083 0.01482
Cu3 0.00205 0.00036 0.00034
Cu4 0.00230 0.00050 -0.00021
Cu5 0.00183 0.00131 0.00173
Cu6 -0.00048 0.00000 0.00138
Cu7 -0.00029 -0.00112 0.00007
Cu8 0.00235 -0.00060 -0.00198
Cu9 -0.00047 0.00347 0.00306

Cl8 moved by 0.00570 0.01387 0.00000; energy -112418.657211
B1 -0.00214 -0.00147 0.00189
B2 0.00222 0.00037 0.00053
Al1 0.08129 0.05829 0.03970
Al2 -0.00139 -0.00368 0.00074
Al3 -0.00149 0.00098 -0.00113
P1 0.00572 -0.00293 -0.00521
P2 0.00018 -0.00063 -0.00024
Cl1 -0.00060 -0.00204 0.00077
Cl2 -0.00054 0.00248 -0.00349
Cl3 -0.00036 0.00244 0.00173
Cl4 0.00074 0.00467 0.00078
Cl5 0.00546 0.01509 0.00520
Cl6 0.00332 -0.00325 0.00415
Cl7 0.01154 0.00202 -0.00071
Cl8 -0.11906 -0.09146 -0.02520
Cl9 -0.00164 0.00188 -0.00059
Cl10 -0.00080 -0.00194 -0.00109
Cl11 -0.00051 -0.00153 -0.00080
Cl12 0.00062 0.00154 0.00013
Cl13 0.00211 -0.00035 -0.00116
Cl14 0.00091 0.00202 -0.00052
Cl15 0.00233 -0.00176 -0.00031
Cl16 -0.00068 0.00012 -0.00088
Cl17 -0.00048 0.00065 0.00066
Cl18 -0.00036 -0.00017 0.00071
Cl19 0.00038 -0.00088 -0.00018
Cl20 0.00017 0.00013 0.00082
Cl21 -0.00009 -0.00253 -0.00121
Cl22 0.00094 0.00125 -0.00166
Cl23 0.00865 0.00226 0.00032
Cl24 0.00109 0.00232 0.00074
Cl25 0.00149 -0.00017 -0.00118
Cl26 -0.00046 0.00076 -0.00014
Cl27 0.00127 0.00089 -0.00029
Cl28 0.00060 0.00266 -0.00034
Cl29 -0.00011 0.00079 -0.00050
Cl30 0.00002 0.00030 -0.00121
Cl31 -0.00091 -0.00038 0.00023
Cl32 -0.00153 -0.00008 -0.00065
Cl33 -0.00072 -0.00030 -0.00050
Cl34 -0.00229 -0.00167 0.00028
Cl35 -0.00073 -0.00080 0.00007
Cl36 -0.00117 -0.00121 -0.00024
Co1 -0.00089 0.00071 0.00075
Co2 -0.00141 0.00380 0.00154
Cu1 -0.00047 -0.00197 0.00241
Cu2 0.00604 0.01125 -0.01376
Cu3 0.00183 0.00017 0.00038
Cu4 0.00201 0.00016 -0.00100
Cu5 -0.00174 -0.00130 0.00051
Cu6 -0.00138 0.00064 0.00134
Cu7 -0.00154 -0.00133 -0.00188
Cu8 0.00262 -0.00061 -0.00164
Cu9 0.00194 0.00381 0.00133

Cl8 moved by -0.00570 -0.01387 0.00000; energy -112418.657233
B1 -0.00140 -0.00274 0.00287
B2 0.00287 0.00041 0.00372
Al1 -0.07469 -0.05403 -0.03860
Al2 -0.00073 0.00055 -0.00005
Al3 -0.00157 0.00103 -0.00011
P1 -0.00475 0.00112 0.00394
P2 -0.00105 -0.00042 -0.00086
Cl1 -0.00225 -0.00321 0.00312
Cl2 0.00376 -0.00122 0.00369
Cl3 0.00050 0.00189 0.00122
Cl4 -0.00285 -0.00474 -0.00028
Cl5 -0.00495 -0.01523 -0.00568
Cl6 -0.00193 0.00076 -0.00572
Cl7 -0.01184 -0.00135 0.00203
Cl8 0.11656 0.08848 0.02188
Cl9 -0.00146 -0.00135 -0.00138
Cl10 -0.00112 -0.00337 -0.00046
Cl11 -0.00092 -0.00197 -0.00055
Cl12 -0.00027 0.00046 0.00058
Cl13 0.00160 0.00104 0.00056
Cl14 0.00171 0.00092 -0.00213
Cl15 0.00195 -0.00134 -0.00036
Cl16 -0.00074 0.00017 -0.00090
Cl17 -0.00033 0.00010 0.00080
Cl18 0.00002 -0.00029 0.00069
Cl19 0.00046 -0.00040 -0.00002
Cl20 0.00058 0.00054 0.00107
Cl21 -0.00151 -0.00125 -0.00143
Cl22 0.00041 0.00148 -0.00126
Cl23 -0.01366 -0.00059 0.00334
Cl24 -0.00031 0.00226 0.00054
Cl25 0.00158 -0.00085 -0.00124
Cl26 0.00061 0.00053 -0.00045
Cl27 -0.00027 0.00051 -0.00028
Cl28 0.00282 0.00007 0.00107
Cl29 -0.00035 0.00091 -0.00046
Cl30 0.00028 -0.00095 -0.00060
Cl31 -0.00060 -0.00037 -0.00024
Cl32 -0.00135 -0.00028 0.00000
Cl33 -0.00081 -0.00048 -0.00071
Cl34 -0.00284 -0.00086 -0.00212
Cl35 -0.00038 -0.00109 -0.00072
Cl36 -0.00192 -0.00163 -0.00126
Co1 0.00316 -0.00188 -0.00215
Co2 -0.00040 0.00361 0.00052
Cu1 -0.00170 0.00075 -0.00099
Cu2 -0.00695 -0.00962 0.01608
Cu3 0.00195 0.00064 0.00024
Cu4 0.00230 0.00048 -0.00031
Cu5 0.00122 0.00089 0.00150
Cu6 -0.00074 0.00020 0.00141
Cu7 -0.00038 -0.00114 -0.00007
Cu8 0.00238 -0.00050 -0.00217
Cu9 0.00032 0.00339 0.00269

Cl8 moved by 0.00584 0.00436 0.01311; energy -112418.657150
B1 -0.00176 -0.00318 0.00107
B2 0.00207 0.00040 0.00022
Al1 0.09304 0.05998 0.05642
Al2 -0.00104 -0.00315 0.00068
Al3 -0.00243 0.00150 -0.00030
P1 0.00023 -0.00614 0.00085
P2 -0.00009 0.00003 -0.00042
Cl1 -0.00393 -0.00249 0.00611
Cl2 0.00119 0.00131 -0.00121
Cl3 -0.00069 0.00284 0.00166
Cl4 -0.00028 0.00068 0.00025
Cl5 0.00350 0.01025 0.00107
Cl6 0.01053 -0.00070 0.01133
Cl7 0.00322 0.00110 -0.00179
Cl8 -0.09868 -0.06262 -0.09415
Cl9 -0.00167 0.00156 -0.00063
Cl10 -0.00088 -0.00225 -0.00110
Cl11 -0.00064 -0.00154 -0.00068
Cl12 0.00043 0.00141 0.00017
Cl13 0.00045 0.00079 0.00311
Cl14 0.00078 0.00230 -0.00038
Cl15 0.00163 -0.00126 0.00022
Cl16 -0.00040 0.00046 -0.00072
Cl17 -0.00044 0.00041 0.00051
Cl18 -0.00020 -0.00032 0.00079
Cl19 0.00043 -0.00083 -0.00011
Cl20 0.00014 0.00011 0.00082
Cl21 -0.00022 -0.00224 -0.00154
Cl22 0.00071 0.00130 -0.00167
Cl23 0.00432 0.00146 0.00098
Cl24 0.00092 0.00237 0.00045
Cl25 0.00161 -0.00049 -0.00124
Cl26 -0.00008 0.00055 -0.00064
Cl27 0.00096 0.00078 -0.00033
Cl28 0.00214 -0.00004 0.00066
Cl29 -0.00020 0.00087 -0.00040
Cl30 0.00000 0.00012 -0.00113
Cl31 -0.00094 -0.00031 0.00070
Cl32 -0.00159 -0.00025 -0.00009
Cl33 -0.00070 -0.00025 -0.00041
Cl34 -0.00206 -0.00174 0.00081
Cl35 -0.00072 -0.00080 0.00012
Cl36 -0.00108 -0.00108 -0.00013
Co1 -0.00055 0.00016 0.00063
Co2 -0.00030 0.00408 0.00059
Cu1 -0.00032 -0.00118 0.00193
Cu2 -0.01153 -0.00530 0.01889
Cu3 0.00195 0.00005 0.00030
Cu4 0.00177 0.00007 -0.00123
Cu5 -0.00079 -0.00046 0.00111
Cu6 -0.00120 0.00048 0.00146
Cu7 -0.00148 -0.00149 -0.00175
Cu8 0.00270 -0.00065 -0.00192
Cu9 0.00216 0.00334 0.00006

Cl8 moved by -0.00584 -0.00436 -0.01311; energy -112418.657159
B1 -0.00179 -0.00100 0.00370
B2 0.00301 0.00036 0.00406
Al1 -0.08575 -0.05441 -0.05616
Al2 -0.00109 0.00004 0.00000
Al3 -0.00058 0.00049 -0.00095
P1 0.00083 0.00435 -0.00228
P2 -0.00078 -0.00109 -0.00067
Cl1 0.00105 -0.00275 -0.00213
Cl2 0.00198 -0.00001 0.00131
Cl3 0.00082 0.00149 0.00129
Cl4 -0.00180 -0.00067 0.00027
Cl5 -0.00307 -0.01062 -0.00173
Cl6 -0.00882 -0.00174 -0.01256
Cl7 -0.00376 -0.00044 0.00311
Cl8 0.09473 0.05815 0.09303
Cl9 -0.00142 -0.00102 -0.00133
Cl10 -0.00105 -0.00306 -0.00044
Cl11 -0.00079 -0.00196 -0.00067
Cl12 -0.00008 0.00059 0.00054
Cl13 0.00333 -0.00010 -0.00384
Cl14 0.00185 0.00062 -0.00226
Cl15 0.00265 -0.00185 -0.00089
Cl16 -0.00103 -0.00018 -0.00106
Cl17 -0.00036 0.00034 0.00096
Cl18 -0.00014 -0.00014 0.00060
Cl19 0.00041 -0.00045 -0.00009
Cl20 0.00062 0.00056 0.00107
Cl21 -0.00139 -0.00154 -0.00110
Cl22 0.00065 0.00142 -0.00126
Cl23 -0.00913 0.00022 0.00269
Cl24 -0.00014 0.00221 0.00082
Cl25 0.00145 -0.00054 -0.00117
Cl26 0.00024 0.00074 0.00005
Cl27 0.00003 0.00061 -0.00024
Cl28 0.00130 0.00277 0.00009
Cl29 -0.00026 0.00082 -0.00056
Cl30 0.00030 -0.00076 -0.00067
Cl31 -0.00058 -0.00044 -0.00070
Cl32 -0.00130 -0.00012 -0.00057
Cl33 -0.00083 -0.00053 -0.00080
Cl34 -0.00310 -0.00077 -0.00270
Cl35 -0.00038 -0.00109 -0.00077
Cl36 -0.00202 -0.00176 -0.00138
Co1 0.00282 -0.00133 -0.00202
Co2 -0.00151 0.00334 0.00147
Cu1 -0.00186 -0.00004 -0.00053
Cu2 0.01107 0.00709 -0.01780
Cu3 0.00183 0.00076 0.00033
Cu4 0.00255 0.00059 -0.00009
Cu5 0.00028 0.00006 0.00091
Cu6 -0.00093 0.00036 0.00130
Cu7 -0.00043 -0.00098 -0.00021
Cu8 0.00231 -0.00046 -0.00190
Cu9 0.00011 0.00386 0.00394

Cl9 moved by 0.01500 0.00000 0.00001; energy -112418.657848
B1 -0.00127 -0.00302 0.00338
B2 0.00262 0.00082 0.00075
Al1 0.00150 0.00119 -0.00117
Al2 0.01432 -0.02892 -0.00339
Al3 -0.00256 0.00130 -0.00060
P1 0.00162 -0.00153 -0.00133
P2 -0.00071 -0.00054 -0.00021
Cl1 -0.00097 -0.00253 0.00205
Cl2 0.00149 0.00067 0.00039
Cl3 0.00122 0.00256 0.00476
Cl4 -0.00100 0.00041 -0.00079
Cl5 0.00001 -0.00025 -0.00032
Cl6 0.00066 -0.00130 -0.00049
Cl7 -0.00065 0.00011 0.00079
Cl8 0.00062 -0.00052 0.00034
Cl9 -0.04292 0.03789 -0.00629
Cl10 -0.00051 -0.00881 0.00199
Cl11 0.00373 -0.00817 -0.00594
Cl12 -0.00021 0.00532 0.00150
Cl13 0.00167 0.00078 -0.00034
Cl14 0.00601 0.00383 -0.00335
Cl15 0.00226 -0.00157 -0.00061
Cl16 -0.00029 0.00087 -0.00274
Cl17 -0.00012 0.00013 0.00065
Cl18 -0.00019 0.00000 0.00041
Cl19 0.00040 -0.00066 0.00011
Cl20 0.00053 0.00042 0.00087
Cl21 -0.00060 -0.00243 -0.00118
Cl22 0.00077 0.00145 -0.00164
Cl23 -0.00180 0.00028 0.00121
Cl24 0.00042 0.00216 0.00051
Cl25 0.00188 -0.00070 -0.00108
Cl26 0.00025 0.00055 -0.00020
Cl27 0.00084 0.00047 -0.00026
Cl28 0.00204 0.00135 0.00023
Cl29 -0.00007 0.00072 -0.00048
Cl30 0.00566 0.00108 -0.00261
Cl31 0.00410 0.00151 0.00670
Cl32 -0.00089 -0.00003 -0.00017
Cl33 -0.00060 -0.00109 -0.00036
Cl34 -0.00212 -0.00171 0.00190
Cl35 -0.00084 -0.00093 -0.00005
Cl36 -0.00154 -0.00151 -0.00060
Co1 0.00094 -0.00017 -0.00028
Co2 -0.00146 0.00365 0.00133
Cu1 -0.00113 -0.00100 0.00109
Cu2 -0.00011 0.00100 0.00067
Cu3 0.00066 0.00012 -0.00011
Cu4 0.00406 -0.00691 0.00366
Cu5 -0.00055 0.00081 0.00107
Cu6 -0.00159 0.00069 0.00136
Cu7 -0.00028 -0.00153 -0.00090
Cu8 0.00367 -0.00035 -0.00162
Cu9 0.00102 0.00401 0.00144

Cl9 moved by -0.01500 0.00000 -0.00001; energy -112418.657892
B1 -0.00223 -0.00118 0.00139
B2 0.00246 -0.00004 0.00350
Al1 0.00012 0.00083 -0.00042
Al2 -0.01685 0.02599 0.00417
Al3 -0.00047 0.00069 -0.00062
P1 -0.00066 -0.00012 -0.00011
P2 -0.00016 -0.00052 -0.00089
Cl1 -0.00190 -0.00271 0.00191
Cl2 0.00170 0.00060 -0.00024
Cl3 -0.00102 0.00175 -0.00172
Cl4 -0.00109 -0.00045 0.00129
Cl5 0.00037 -0.00025 -0.00032
Cl6 0.00080 -0.00115 -0.00103
Cl7 0.00019 0.00057 0.00053
Cl8 0.00107 -0.00051 0.00042
Cl9 0.04027 -0.03766 0.00455
Cl10 -0.00145 0.00347 -0.00354
Cl11 -0.00514 0.00459 0.00451
Cl12 0.00058 -0.00329 -0.00079
Cl13 0.00205 -0.00008 -0.00028
Cl14 -0.00320 -0.00080 0.00065
Cl15 0.00200 -0.00153 -0.00005
Cl16 -0.00118 -0.00059 0.00097
Cl17 -0.00069 0.00061 0.00081
Cl18 -0.00014 -0.00046 0.00099
Cl19 0.00043 -0.00063 -0.00031
Cl20 0.00024 0.00025 0.00103
Cl21 -0.00100 -0.00135 -0.00146
Cl22 0.00058 0.00128 -0.00129
Cl23 -0.00304 0.00141 0.00244
Cl24 0.00036 0.00243 0.00077
Cl25 0.00118 -0.00033 -0.00134
Cl26 -0.00010 0.00075 -0.00039
Cl27 0.00014 0.00092 -0.00032
Cl28 0.00141 0.00137 0.00051
Cl29 -0.00038 0.00097 -0.00049
Cl30 -0.00560 -0.00181 0.00089
Cl31 -0.00564 -0.00230 -0.00680
Cl32 -0.00200 -0.00035 -0.00047
Cl33 -0.00093 0.00030 -0.00084
Cl34 -0.00300 -0.00079 -0.00375
Cl35 -0.00026 -0.00096 -0.00059
Cl36 -0.00155 -0.00133 -0.00091
Co1 0.00134 -0.00100 -0.00111
Co2 -0.00033 0.00377 0.00071
Cu1 -0.00107 -0.00022 0.00031
Cu2 0.00003 0.00095 0.00049
Cu3 0.00313 0.00069 0.00073
Cu4 0.00032 0.00775 -0.00519
Cu5 0.00005 -0.00121 0.00095
Cu6 -0.00054 0.00014 0.00140
Cu7 -0.00165 -0.00093 -0.00105
Cu8 0.00128 -0.00075 -0.00221
Cu9 0.00123 0.00318 0.00258

Cl9 moved by 0.00570 0.01387 0.00000; energy -112418.657280
B1 -0.00352 -0.00438 0.00229
B2 0.00300 -0.00028 0.00553
Al1 -0.00073 -0.00071 -0.00021
Al2 -0.02148 0.10344 0.01901
Al3 -0.00119 0.00074 -0.00008
P1 0.00038 0.00028 -0.00204
P2 -0.00035 -0.00093 -0.00150
Cl1 -0.00158 -0.00258 0.00218
Cl2 0.00168 0.00037 0.00056
Cl3 0.00133 0.00169 0.00278
Cl4 -0.00121 -0.00055 -0.00117
Cl5 0.00043 0.00042 -0.00061
Cl6 0.00085 -0.00095 -0.00109
Cl7 0.00028 0.00093 0.00026
Cl8 0.00200 0.00062 0.00082
Cl9 0.01639 -0.13552 -0.01383
Cl10 -0.00597 0.00644 -0.00597
Cl11 -0.00572 0.00041 0.00269
Cl12 0.00458 0.01293 0.00451
Cl13 0.00179 0.00110 -0.00019
Cl14 0.00547 0.00266 -0.00251
Cl15 0.00293 -0.00146 -0.00078
Cl16 0.00342 0.00141 -0.00609
Cl17 -0.00058 0.00083 0.00071
Cl18 0.00002 -0.00058 0.00098
Cl19 0.00038 -0.00059 0.00007
Cl20 0.00046 0.00037 0.00123
Cl21 -0.00129 -0.00077 -0.00181
Cl22 0.00054 0.00122 -0.00129
Cl23 -0.00371 0.00156 0.00301
Cl24 0.00032 0.00227 0.00067
Cl25 0.00129 -0.00064 -0.00128
Cl26 -0.00001 0.00086 -0.00058
Cl27 0.00008 0.00122 -0.00021
Cl28 0.00209 0.00140 0.00016
Cl29 -0.00012 0.00087 -0.00040
Cl30 0.00311 -0.00074 -0.00155
Cl31 -0.00049 -0.00039 -0.00008
Cl32 -0.00184 -0.00053 -0.00021
Cl33 -0.00124 0.00096 -0.00121
Cl34 -0.00456 0.00190 -0.00606
Cl35 -0.00017 -0.00096 -0.00082
Cl36 -0.00187 -0.00144 -0.00111
Co1 0.00212 -0.00121 -0.00134
Co2 -0.00080 0.00428 0.00076
Cu1 -0.00241 -0.00034 0.00209
Cu2 -0.00026 0.00082 0.00019
Cu3 0.00251 0.00164 0.00045
Cu4 0.00128 0.00152 0.00150
Cu5 0.00038 -0.00203 0.00112
Cu6 -0.00094 0.00054 0.00120
Cu7 -0.00108 -0.00162 -0.00091
Cu8 0.00282 -0.00015 -0.00193
Cu9 0.00117 0.00367 0.00208

Cl9 moved by -0.00570 -0.01387 0.00000; energy -112418.657265
B1 -0.00001 0.00019 0.00248
B2 0.00209 0.00107 -0.00126
Al1 0.00233 0.00275 -0.00140
Al2 0.02187 -0.11293 -0.01963
Al3 -0.00183 0.00124 -0.00115
P1 0.00058 -0.00189 0.00061
P2 -0.00052 -0.00013 0.00041
Cl1 -0.00129 -0.00266 0.00179
Cl2 0.00152 0.00089 -0.00040
Cl3 -0.00118 0.00261 0.00016
Cl4 -0.00088 0.00051 0.00167
Cl5 -0.00004 -0.00091 -0.00003
Cl6 0.00060 -0.00151 -0.00042
Cl7 -0.00075 -0.00025 0.00106
Cl8 -0.00028 -0.00159 -0.00004
Cl9 -0.02198 0.14257 0.01343
Cl10 0.00414 -0.01189 0.00449
Cl11 0.00428 -0.00385 -0.00403
Cl12 -0.00432 -0.01121 -0.00392
Cl13 0.00193 -0.00042 -0.00043
Cl14 -0.00274 0.00029 -0.00016
Cl15 0.00133 -0.00164 0.00012
Cl16 -0.00485 -0.00116 0.00428
Cl17 -0.00022 -0.00008 0.00075
Cl18 -0.00036 0.00012 0.00041
Cl19 0.00045 -0.00070 -0.00027
Cl20 0.00030 0.00031 0.00066
Cl21 -0.00032 -0.00301 -0.00083
Cl22 0.00081 0.00151 -0.00163
Cl23 -0.00114 0.00012 0.00064
Cl24 0.00046 0.00231 0.00060
Cl25 0.00177 -0.00038 -0.00113
Cl26 0.00015 0.00044 -0.00001
Cl27 0.00090 0.00017 -0.00037
Cl28 0.00135 0.00132 0.00059
Cl29 -0.00033 0.00082 -0.00057
Cl30 -0.00284 0.00011 -0.00024
Cl31 -0.00094 -0.00031 0.00016
Cl32 -0.00104 0.00016 -0.00043
Cl33 -0.00029 -0.00174 0.00000
Cl34 -0.00060 -0.00431 0.00419
Cl35 -0.00094 -0.00093 0.00018
Cl36 -0.00122 -0.00140 -0.00040
Co1 0.00016 0.00005 -0.00005
Co2 -0.00100 0.00315 0.00128
Cu1 0.00023 -0.00090 -0.00071
Cu2 0.00018 0.00113 0.00097
Cu3 0.00127 -0.00083 0.00017
Cu4 0.00284 -0.00089 -0.00303
Cu5 -0.00089 0.00164 0.00091
Cu6 -0.00119 0.00030 0.00155
Cu7 -0.00083 -0.00086 -0.00103
Cu8 0.00218 -0.00095 -0.00190
Cu9 0.00108 0.00354 0.00192

Cl9 moved by 0.00584 0.00436 0.01311; energy -112418.657596
B1 -0.00004 -0.00195 0.00425
B2 0.00299 0.00018 0.00241
Al1 0.00031 0.00062 -0.00109
Al2 -0.00821 0.04917 0.02078
Al3 -0.00193 0.00094 -0.00027
P1 0.00084 -0.00258 -0.00252
P2 -0.00071 -0.00099 -0.00150
Cl1 -0.00115 -0.00237 0.00259
Cl2 0.00174 0.00060 0.00105
Cl3 0.00279 0.00247 0.00639
Cl4 -0.00168 -0.00052 0.00500
Cl5 0.00023 -0.00001 -0.00049
Cl6 0.00079 -0.00127 -0.00043
Cl7 -0.00033 0.00026 0.00055
Cl8 0.00142 0.00012 0.00066
Cl9 -0.01145 -0.04431 -0.06795
Cl10 0.00038 -0.00881 -0.00010
Cl11 -0.00575 0.00183 0.00076
Cl12 0.00276 0.00980 0.00152
Cl13 0.00167 0.00032 -0.00047
Cl14 0.00265 0.00219 -0.00275
Cl15 0.00170 -0.00155 -0.00052
Cl16 -0.00521 -0.00207 0.00421
Cl17 -0.00042 0.00053 0.00060
Cl18 0.00000 -0.00038 0.00100
Cl19 0.00036 -0.00056 0.00012
Cl20 0.00058 0.00056 0.00104
Cl21 -0.00072 -0.00216 -0.00108
Cl22 0.00069 0.00134 -0.00116
Cl23 -0.00314 0.00126 0.00228
Cl24 0.00035 0.00223 0.00064
Cl25 0.00147 -0.00058 -0.00143
Cl26 0.00012 0.00071 -0.00035
Cl27 0.00071 0.00075 -0.00044
Cl28 0.00211 0.00140 0.00017
Cl29 -0.00027 0.00076 -0.00059
Cl30 0.00115 -0.00041 -0.00166
Cl31 0.00758 0.00182 0.00922
Cl32 -0.00149 -0.00029 -0.00023
Cl33 -0.00083 -0.00038 -0.00059
Cl34 -0.00221 0.00024 0.00024
Cl35 -0.00067 -0.00094 -0.00030
Cl36 -0.00168 -0.00146 -0.00077
Co1 0.00140 -0.00039 -0.00111
Co2 -0.00085 0.00371 0.00072
Cu1 -0.00196 -0.00061 0.00169
Cu2 -0.00012 0.00103 0.00032
Cu3 0.00239 0.00103 0.00070
Cu4 0.00907 -0.01484 0.01710
Cu5 -0.00054 0.00073 0.00116
Cu6 -0.00113 0.00054 0.00144
Cu7 -0.00031 -0.00167 -0.00099
Cu8 0.00350 -0.00020 -0.00113
Cu9 0.00104 0.00416 0.00134

Cl9 moved by -0.00584 -0.00436 -0.01311; energy -112418.657636
B1 -0.00347 -0.00225 0.00052
B2 0.00208 0.00063 0.00179
Al1 0.00129 0.00140 -0.00051
Al2 0.00653 -0.05270 -0.01960
Al3 -0.00110 0.00106 -0.00094
P1 0.00014 0.00090 0.00109
P2 -0.00017 -0.00006 0.00039
Cl1 -0.00172 -0.00287 0.00138
Cl2 0.00145 0.00067 -0.00090
Cl3 -0.00248 0.00184 -0.00323
Cl4 -0.00046 0.00044 -0.00434
Cl5 0.00015 -0.00048 -0.00014
Cl6 0.00067 -0.00118 -0.00109
Cl7 -0.00013 0.00043 0.00077
Cl8 0.00030 -0.00111 0.00012
Cl9 0.00842 0.04443 0.06645
Cl10 -0.00233 0.00350 -0.00147
Cl11 0.00435 -0.00533 -0.00207
Cl12 -0.00245 -0.00794 -0.00080
Cl13 0.00205 0.00037 -0.00016
Cl14 -0.00005 0.00075 0.00009
Cl15 0.00257 -0.00155 -0.00014
Cl16 0.00383 0.00238 -0.00606
Cl17 -0.00037 0.00021 0.00086
Cl18 -0.00034 -0.00008 0.00039
Cl19 0.00048 -0.00072 -0.00032
Cl20 0.00018 0.00011 0.00086
Cl21 -0.00089 -0.00161 -0.00156
Cl22 0.00066 0.00139 -0.00177
Cl23 -0.00170 0.00042 0.00136
Cl24 0.00043 0.00235 0.00063
Cl25 0.00159 -0.00045 -0.00099
Cl26 0.00002 0.00059 -0.00024
Cl27 0.00028 0.00064 -0.00014
Cl28 0.00133 0.00131 0.00058
Cl29 -0.00017 0.00093 -0.00037
Cl30 -0.00083 -0.00023 -0.00014
Cl31 -0.00929 -0.00261 -0.00944
Cl32 -0.00139 -0.00008 -0.00041
Cl33 -0.00069 -0.00042 -0.00061
Cl34 -0.00291 -0.00276 -0.00202
Cl35 -0.00045 -0.00096 -0.00033
Cl36 -0.00140 -0.00138 -0.00073
Co1 0.00088 -0.00078 -0.00027
Co2 -0.00094 0.00371 0.00132
Cu1 -0.00022 -0.00061 -0.00029
Cu2 0.00004 0.00093 0.00085
Cu3 0.00139 -0.00022 -0.00007
Cu4 -0.00522 0.01652 -0.01949
Cu5 0.00003 -0.00113 0.00086
Cu6 -0.00100 0.00030 0.00132
Cu7 -0.00162 -0.00079 -0.00094
Cu8 0.00147 -0.00092 -0.00269
Cu9 0.00120 0.00302 0.00267

Cl10 moved by 0.01500 0.00000 0.00001; energy -112418.657812
B1 -0.00138 -0.00234 0.00237
B2 0.00301 0.00061 0.00177
Al1 0.00183 -0.00004 -0.00074
Al2 0.02057 -0.01767 0.03691
Al3 -0.00420 0.00121 -0.00103
P1 0.00245 -0.00027 -0.00117
P2 -0.00043 -0.00107 -0.00098
Cl1 -0.00129 -0.00262 0.00196
Cl2 0.00136 0.00058 0.00019
Cl3 -0.00037 0.00487 0.00271
Cl4 0.00064 -0.00412 -0.00254
Cl5 0.00476 0.00230 -0.00180
Cl6 0.00057 -0.00108 -0.00086
Cl7 0.00006 0.00154 0.00118
Cl8 0.00086 -0.00034 0.00042
Cl9 -0.00106 -0.00536 0.00224
Cl10 -0.04844 0.02525 -0.03993
Cl11 -0.00167 -0.00067 -0.00517
Cl12 0.00657 0.00184 0.00979
Cl13 0.00173 0.00057 -0.00030
Cl14 0.00116 0.00156 -0.00142
Cl15 0.00197 -0.00149 -0.00022
Cl16 -0.00094 0.00016 -0.00070
Cl17 -0.00037 0.00061 0.00068
Cl18 0.00002 -0.00016 0.00082
Cl19 0.00025 -0.00055 0.00006
Cl20 0.00041 0.00043 0.00079
Cl21 0.00013 -0.00555 0.00049
Cl22 0.00089 0.00121 -0.00136
Cl23 -0.00212 0.00067 0.00164
Cl24 0.00028 0.00209 0.00049
Cl25 0.00825 0.00129 -0.00255
Cl26 0.00045 0.00060 0.00003
Cl27 0.00721 -0.00315 -0.00457
Cl28 0.00286 0.00133 -0.00007
Cl29 -0.00016 0.00063 -0.00043
Cl30 0.00065 -0.00059 -0.00097
Cl31 -0.00057 -0.00062 0.00020
Cl32 -0.00134 -0.00011 -0.00034
Cl33 -0.00076 -0.00055 -0.00060
Cl34 -0.00243 -0.00154 -0.00060
Cl35 -0.00088 -0.00090 -0.00017
Cl36 -0.00169 -0.00155 -0.00075
Co1 0.00079 0.00064 -0.00019
Co2 -0.00116 0.00358 0.00103
Cu1 -0.00230 -0.00026 0.00133
Cu2 -0.00025 0.00095 0.00068
Cu3 0.00174 -0.00032 0.00090
Cu4 0.00182 0.00078 -0.00165
Cu5 -0.00043 -0.00556 0.00209
Cu6 -0.00119 0.00054 0.00141
Cu7 -0.00110 -0.00066 -0.00086
Cu8 0.00217 -0.00037 -0.00201
Cu9 0.00106 0.00370 0.00180

Cl10 moved by -0.01500 0.00000 -0.00001; energy -112418.657843
B1 -0.00215 -0.00186 0.00237
B2 0.00207 0.00018 0.00246
Al1 -0.00023 0.00207 -0.00084
Al2 -0.02219 0.01469 -0.03643
Al3 0.00118 0.00079 -0.00019
P1 -0.00149 -0.00139 -0.00026
P2 -0.00045 0.00000 -0.00013
Cl1 -0.00159 -0.00263 0.00200
Cl2 0.00183 0.00069 -0.00005
Cl3 0.00051 -0.00055 0.00025
Cl4 -0.00277 0.00417 0.00313
Cl5 -0.00457 -0.00290 0.00123
Cl6 0.00088 -0.00137 -0.00066
Cl7 -0.00049 -0.00083 0.00015
Cl8 0.00084 -0.00068 0.00034
Cl9 -0.00200 0.00596 -0.00420
Cl10 0.04606 -0.03059 0.03865
Cl11 0.00020 -0.00284 0.00387
Cl12 -0.00628 0.00015 -0.00924
Cl13 0.00199 0.00012 -0.00032
Cl14 0.00145 0.00138 -0.00121
Cl15 0.00230 -0.00161 -0.00044
Cl16 -0.00048 0.00012 -0.00108
Cl17 -0.00043 0.00014 0.00079
Cl18 -0.00035 -0.00030 0.00058
Cl19 0.00059 -0.00073 -0.00026
Cl20 0.00035 0.00024 0.00110
Cl21 -0.00174 0.00175 -0.00311
Cl22 0.00047 0.00152 -0.00156
Cl23 -0.00270 0.00100 0.00199
Cl24 0.00050 0.00249 0.00079
Cl25 -0.00491 -0.00221 0.00007
Cl26 -0.00031 0.00071 -0.00063
Cl27 -0.00615 0.00447 0.00391
Cl28 0.00059 0.00138 0.00082
Cl29 -0.00030 0.00107 -0.00054
Cl30 -0.00034 -0.00006 -0.00084
Cl31 -0.00094 -0.00013 -0.00020
Cl32 -0.00155 -0.00026 -0.00030
Cl33 -0.00077 -0.00024 -0.00061
Cl34 -0.00270 -0.00099 -0.00122
Cl35 -0.00023 -0.00099 -0.00047
Cl36 -0.00141 -0.00129 -0.00075
Co1 0.00147 -0.00179 -0.00119
Co2 -0.00064 0.00385 0.00101
Cu1 0.00011 -0.00096 0.00006
Cu2 0.00017 0.00100 0.00049
Cu3 0.00205 0.00112 -0.00026
Cu4 0.00249 -0.00013 0.00033
Cu5 -0.00019 0.00503 -0.00003
Cu6 -0.00094 0.00029 0.00135
Cu7 -0.00082 -0.00181 -0.00108
Cu8 0.00283 -0.00074 -0.00180
Cu9 0.00119 0.00350 0.00221

Cl10 moved by 0.00570 0.01387 0.00000; energy -112418.657666
B1 -0.00215 -0.00297 0.00252
B2 0.00252 0.00050 0.00273
Al1 -0.00155 0.00053 0.00132
Al2 -0.00722 0.01965 -0.02632
Al3 -0.00059 0.00348 -0.00021
P1 0.00170 -0.00197 -0.00187
P2 -0.00019 0.00018 -0.00056
Cl1 -0.00145 -0.00251 0.00195
Cl2 0.00155 0.00065 0.00044
Cl3 0.00117 0.00943 0.00514
Cl4 -0.00295 0.00221 0.00234
Cl5 0.00413 0.00088 -0.00141
Cl6 0.00087 -0.00096 -0.00138
Cl7 0.00631 0.01036 0.00252
Cl8 0.00168 -0.00007 0.00033
Cl9 -0.00711 0.00972 -0.00762
Cl10 0.00663 -0.07384 0.02576
Cl11 -0.00002 -0.00247 -0.00596
Cl12 0.00337 -0.00071 0.00485
Cl13 0.00186 0.00081 -0.00025
Cl14 0.00131 0.00175 -0.00140
Cl15 0.00230 -0.00145 -0.00049
Cl16 -0.00026 0.00044 -0.00101
Cl17 -0.00038 0.00012 0.00073
Cl18 -0.00015 -0.00035 0.00058
Cl19 0.00037 -0.00064 -0.00010
Cl20 0.00025 0.00019 0.00108
Cl21 -0.00333 0.00345 -0.00364
Cl22 0.00043 0.00173 -0.00193
Cl23 -0.00276 0.00100 0.00202
Cl24 0.00046 0.00259 0.00069
Cl25 0.00583 -0.00052 -0.00181
Cl26 0.00001 0.00041 -0.00029
Cl27 -0.00519 0.00318 0.00248
Cl28 0.00161 0.00105 0.00036
Cl29 -0.00032 0.00104 -0.00046
Cl30 0.00008 -0.00043 -0.00085
Cl31 -0.00102 -0.00048 -0.00043
Cl32 -0.00144 -0.00006 -0.00037
Cl33 -0.00084 -0.00034 -0.00063
Cl34 -0.00281 -0.00105 -0.00153
Cl35 -0.00036 -0.00100 -0.00044
Cl36 -0.00160 -0.00145 -0.00086
Co1 0.00176 -0.00216 -0.00121
Co2 -0.00079 0.00351 0.00137
Cu1 -0.00164 -0.00009 0.00068
Cu2 -0.00016 0.00093 0.00064
Cu3 0.00136 -0.00018 0.00033
Cu4 0.00289 -0.00040 0.00153
Cu5 -0.00619 0.01516 0.00008
Cu6 -0.00086 0.00004 0.00133
Cu7 -0.00081 -0.00170 -0.00106
Cu8 0.00260 -0.00067 -0.00194
Cu9 0.00107 0.00351 0.00227

Cl10 moved by -0.00570 -0.01387 0.00000; energy -112418.657743
B1 -0.00138 -0.00123 0.00223
B2 0.00257 0.00028 0.00150
Al1 0.00316 0.00149 -0.00292
Al2 0.00502 -0.02324 0.02717
Al3 -0.00242 -0.00147 -0.00100
P1 -0.00071 0.00032 0.00043
P2 -0.00069 -0.00123 -0.00054
Cl1 -0.00143 -0.00273 0.00201
Cl2 0.00164 0.00062 -0.00029
Cl3 -0.00094 -0.00482 -0.00203
Cl4 0.00084 -0.00225 -0.00181
Cl5 -0.00386 -0.00140 0.00080
Cl6 0.00059 -0.00149 -0.00013
Cl7 -0.00696 -0.00999 -0.00130
Cl8 0.00000 -0.00095 0.00044
Cl9 0.00389 -0.00898 0.00555
Cl10 -0.00911 0.07041 -0.02753
Cl11 -0.00142 -0.00107 0.00462
Cl12 -0.00302 0.00275 -0.00413
Cl13 0.00186 -0.00012 -0.00037
Cl14 0.00130 0.00118 -0.00123
Cl15 0.00197 -0.00165 -0.00017
Cl16 -0.00116 -0.00016 -0.00078
Cl17 -0.00042 0.00063 0.00073
Cl18 -0.00018 -0.00011 0.00081
Cl19 0.00046 -0.00065 -0.00010
Cl20 0.00051 0.00048 0.00082
Cl21 0.00178 -0.00730 0.00105
Cl22 0.00092 0.00100 -0.00100
Cl23 -0.00207 0.00067 0.00162
Cl24 0.00032 0.00200 0.00059
Cl25 -0.00267 -0.00051 -0.00062
Cl26 0.00012 0.00089 -0.00031
Cl27 0.00622 -0.00181 -0.00309
Cl28 0.00183 0.00166 0.00039
Cl29 -0.00013 0.00066 -0.00050
Cl30 0.00022 -0.00021 -0.00095
Cl31 -0.00050 -0.00028 0.00042
Cl32 -0.00145 -0.00031 -0.00028
Cl33 -0.00069 -0.00045 -0.00057
Cl34 -0.00232 -0.00148 -0.00029
Cl35 -0.00076 -0.00089 -0.00019
Cl36 -0.00149 -0.00138 -0.00064
Co1 0.00051 0.00098 -0.00015
Co2 -0.00101 0.00391 0.00067
Cu1 -0.00054 -0.00113 0.00072
Cu2 0.00008 0.00103 0.00054
Cu3 0.00243 0.00099 0.00029
Cu4 0.00142 0.00104 -0.00283
Cu5 0.00647 -0.01697 0.00199
Cu6 -0.00127 0.00080 0.00143
Cu7 -0.00111 -0.00078 -0.00089
Cu8 0.00240 -0.00044 -0.00188
Cu9 0.00119 0.00370 0.00174

Cl10 moved by 0.00584 0.00436 0.01311; energy -112418.657185
B1 -0.00115 -0.00200 0.00198
B2 0.00333 0.00026 0.00125
Al1 0.00145 0.00147 -0.00021
Al2 0.03568 -0.04002 0.10726
Al3 -0.00357 0.00159 0.00063
P1 0.00130 -0.00260 -0.00230
P2 -0.00122 -0.00196 -0.00225
Cl1 -0.00148 -0.00253 0.00227
Cl2 0.00165 0.00060 0.00089
Cl3 0.00056 0.00838 0.00408
Cl4 -0.00308 0.00354 0.00242
Cl5 0.00068 0.00027 -0.00128
Cl6 0.00062 -0.00116 -0.00071
Cl7 0.00209 0.00415 0.00108
Cl8 0.00083 -0.00051 0.00023
Cl9 -0.00072 -0.00425 -0.00057
Cl10 -0.04464 0.01956 -0.13582
Cl11 -0.00502 -0.00510 0.00857
Cl12 0.01139 0.00152 0.01155
Cl13 0.00170 0.00034 -0.00029
Cl14 0.00111 0.00122 -0.00127
Cl15 0.00186 -0.00152 -0.00004
Cl16 -0.00092 -0.00001 -0.00078
Cl17 -0.00053 0.00103 0.00063
Cl18 0.00026 -0.00045 0.00132
Cl19 0.00032 -0.00051 0.00025
Cl20 0.00068 0.00084 0.00061
Cl21 0.00106 -0.00670 0.00194
Cl22 0.00087 0.00095 -0.00067
Cl23 -0.00211 0.00066 0.00144
Cl24 0.00019 0.00189 0.00044
Cl25 0.00429 0.00028 -0.00272
Cl26 0.00033 0.00071 -0.00049
Cl27 -0.00114 0.00138 -0.00001
Cl28 0.00272 0.00129 -0.00023
Cl29 -0.00017 0.00063 -0.00049
Cl30 0.00063 -0.00064 -0.00122
Cl31 -0.00059 -0.00072 0.00031
Cl32 -0.00170 -0.00034 -0.00020
Cl33 -0.00083 -0.00029 -0.00050
Cl34 -0.00255 -0.00149 -0.00039
Cl35 -0.00121 -0.00076 -0.00005
Cl36 -0.00167 -0.00149 -0.00067
Co1 0.00038 0.00181 -0.00041
Co2 -0.00085 0.00388 0.00029
Cu1 -0.00255 -0.00057 0.00231
Cu2 -0.00017 0.00100 0.00058
Cu3 0.00324 0.00088 0.00140
Cu4 0.00192 0.00073 -0.00128
Cu5 -0.00449 0.01158 0.00065
Cu6 -0.00112 0.00067 0.00154
Cu7 -0.00102 -0.00091 -0.00071
Cu8 0.00227 -0.00032 -0.00189
Cu9 0.00108 0.00371 0.00155

Cl10 moved by -0.00584 -0.00436 -0.01311; energy -112418.657217
B1 -0.00238 -0.00220 0.00277
B2 0.00177 0.00052 0.00296
Al1 0.00013 0.00055 -0.00135
Al2 -0.03953 0.04052 -0.11210
Al3 0.00056 0.00044 -0.00183
P1 -0.00031 0.00093 0.00086
P2 0.00032 0.00089 0.00115
Cl1 -0.00139 -0.00271 0.00169
Cl2 0.00154 0.00067 -0.00074
Cl3 -0.00038 -0.00388 -0.00108
Cl4 0.00094 -0.00354 -0.00189
Cl5 -0.00026 -0.00076 0.00064
Cl6 0.00084 -0.00128 -0.00082
Cl7 -0.00253 -0.00347 0.00025
Cl8 0.00087 -0.00051 0.00053
Cl9 -0.00235 0.00479 -0.00134
Cl10 0.04455 -0.02882 0.13988
Cl11 0.00365 0.00167 -0.01000
Cl12 -0.01132 0.00050 -0.01110
Cl13 0.00202 0.00035 -0.00033
Cl14 0.00151 0.00172 -0.00136
Cl15 0.00241 -0.00159 -0.00062
Cl16 -0.00051 0.00030 -0.00100
Cl17 -0.00026 -0.00029 0.00083
Cl18 -0.00059 -0.00001 0.00008
Cl19 0.00052 -0.00077 -0.00045
Cl20 0.00009 -0.00016 0.00127
Cl21 -0.00266 0.00289 -0.00456
Cl22 0.00049 0.00178 -0.00226
Cl23 -0.00272 0.00102 0.00219
Cl24 0.00059 0.00269 0.00083
Cl25 -0.00122 -0.00131 0.00028
Cl26 -0.00019 0.00059 -0.00011
Cl27 0.00206 0.00004 -0.00053
Cl28 0.00071 0.00141 0.00098
Cl29 -0.00029 0.00107 -0.00048
Cl30 -0.00033 -0.00001 -0.00058
Cl31 -0.00092 -0.00004 -0.00031
Cl32 -0.00119 -0.00003 -0.00044
Cl33 -0.00070 -0.00050 -0.00070
Cl34 -0.00258 -0.00104 -0.00142
Cl35 0.00009 -0.00113 -0.00058
Cl36 -0.00143 -0.00135 -0.00083
Co1 0.00189 -0.00298 -0.00096
Co2 -0.00095 0.00354 0.00175
Cu1 0.00038 -0.00064 -0.00093
Cu2 0.00009 0.00096 0.00059
Cu3 0.00054 -0.00008 -0.00078
Cu4 0.00238 -0.00009 -0.00005
Cu5 0.00407 -0.01196 0.00148
Cu6 -0.00101 0.00017 0.00122
Cu7 -0.00090 -0.00156 -0.00123
Cu8 0.00273 -0.00080 -0.00193
Cu9 0.00117 0.00349 0.00246

Cl11 moved by 0.01500 0.00000 0.00001; energy -112418.657197
B1 0.00007 -0.00395 0.00469
B2 0.00225 0.00138 0.00196
Al1 0.00082 -0.00020 -0.00051
Al2 0.07492 -0.00682 -0.06006
Al3 -0.00384 0.00417 -0.00007
P1 0.00100 -0.00022 -0.00012
P2 0.00055 -0.00131 -0.00105
Cl1 -0.00090 -0.00257 0.00148
Cl2 0.00137 0.00068 -0.00017
Cl3 0.00002 0.00202 0.00127
Cl4 -0.00129 -0.00036 0.00018
Cl5 0.00031 0.00028 -0.00073
Cl6 0.00071 -0.00103 -0.00099
Cl7 -0.00033 0.00076 0.00064
Cl8 0.00094 -0.00033 0.00036
Cl9 0.00288 -0.00690 -0.00629
Cl10 -0.00187 -0.00151 -0.00571
Cl11 -0.13040 -0.01560 0.05878
Cl12 0.01664 0.00611 -0.00496
Cl13 0.00134 0.00129 -0.00060
Cl14 0.00289 0.00850 -0.00034
Cl15 0.00190 -0.00123 -0.00051
Cl16 -0.00184 -0.00111 -0.00062
Cl17 0.00061 0.00166 0.00239
Cl18 0.00012 0.00048 0.00115
Cl19 -0.00003 -0.00053 0.00031
Cl20 0.00052 0.00047 0.00100
Cl21 -0.00106 -0.00141 -0.00146
Cl22 0.00099 0.00206 -0.00372
Cl23 -0.00206 0.00072 0.00153
Cl24 0.00045 0.00232 0.00053
Cl25 0.00731 -0.00190 0.00659
Cl26 0.00042 0.00012 -0.00005
Cl27 0.00108 -0.00132 0.00092
Cl28 0.00370 0.00128 -0.00025
Cl29 -0.00001 0.00084 -0.00033
Cl30 0.00105 -0.00067 -0.00093
Cl31 0.00009 -0.00047 0.00007
Cl32 0.00820 0.00341 -0.00179
Cl33 -0.00067 -0.00111 -0.00051
Cl34 -0.00249 -0.00131 -0.00059
Cl35 -0.00031 -0.00114 -0.00048
Cl36 -0.00152 -0.00159 -0.00076
Co1 0.00149 -0.00127 0.00024
Co2 -0.00146 0.00240 0.00290
Cu1 -0.00328 -0.00051 0.00219
Cu2 -0.00018 0.00105 0.00094
Cu3 0.01728 0.01174 0.00512
Cu4 0.00179 0.00117 -0.00200
Cu5 0.00049 -0.00089 0.00090
Cu6 -0.00153 0.00038 0.00120
Cu7 -0.00122 -0.00101 -0.00100
Cu8 0.00118 -0.00074 -0.00262
Cu9 0.00089 0.00368 0.00187

Cl11 moved by -0.01500 0.00000 -0.00001; energy -112418.657208
B1 -0.00360 -0.00024 0.00004
B2 0.00283 -0.00058 0.00228
Al1 0.00079 0.00224 -0.00109
Al2 -0.08054 0.00409 0.06514
Al3 0.00082 -0.00219 -0.00116
P1 -0.00004 -0.00143 -0.00131
P2 -0.00142 0.00024 -0.00008
Cl1 -0.00197 -0.00268 0.00248
Cl2 0.00182 0.00059 0.00030
Cl3 0.00014 0.00229 0.00168
Cl4 -0.00080 0.00032 0.00033
Cl5 0.00008 -0.00078 0.00010
Cl6 0.00074 -0.00142 -0.00053
Cl7 -0.00014 -0.00008 0.00068
Cl8 0.00075 -0.00070 0.00040
Cl9 -0.00599 0.00756 0.00441
Cl10 0.00000 -0.00379 0.00411
Cl11 0.13093 0.01030 -0.06554
Cl12 -0.01678 -0.00426 0.00585
Cl13 0.00238 -0.00062 -0.00001
Cl14 -0.00027 -0.00553 -0.00226
Cl15 0.00237 -0.00187 -0.00014
Cl16 0.00042 0.00137 -0.00115
Cl17 -0.00144 -0.00092 -0.00097
Cl18 -0.00044 -0.00094 0.00026
Cl19 0.00086 -0.00076 -0.00051
Cl20 0.00024 0.00020 0.00089
Cl21 -0.00055 -0.00237 -0.00119
Cl22 0.00036 0.00068 0.00075
Cl23 -0.00276 0.00096 0.00211
Cl24 0.00033 0.00226 0.00075
Cl25 -0.00417 0.00087 -0.00884
Cl26 -0.00028 0.00119 -0.00054
Cl27 -0.00010 0.00269 -0.00149
Cl28 -0.00028 0.00143 0.00100
Cl29 -0.00045 0.00085 -0.00064
Cl30 -0.00075 0.00003 -0.00086
Cl31 -0.00159 -0.00028 -0.00008
Cl32 -0.01081 -0.00372 0.00107
Cl33 -0.00086 0.00030 -0.00070
Cl34 -0.00264 -0.00122 -0.00124
Cl35 -0.00079 -0.00076 -0.00017
Cl36 -0.00157 -0.00125 -0.00075
Co1 0.00079 0.00010 -0.00161
Co2 -0.00034 0.00501 -0.00086
Cu1 0.00113 -0.00073 -0.00083
Cu2 0.00010 0.00090 0.00023
Cu3 -0.01190 -0.00947 -0.00371
Cu4 0.00251 -0.00053 0.00069
Cu5 -0.00099 0.00048 0.00112
Cu6 -0.00059 0.00046 0.00156
Cu7 -0.00070 -0.00146 -0.00094
Cu8 0.00382 -0.00038 -0.00121
Cu9 0.00137 0.00352 0.00215

Cl11 moved by 0.00570 0.01387 0.00000; energy -112418.657664
B1 -0.00119 -0.00451 0.00512
B2 0.00265 0.00058 0.00231
Al1 0.00048 -0.00007 -0.00064
Al2 0.02065 0.00744 -0.01445
Al3 -0.00183 0.00348 0.00011
P1 0.00068 -0.00052 -0.00094
P2 -0.00041 -0.00083 -0.00259
Cl1 -0.00124 -0.00262 0.00177
Cl2 0.00154 0.00063 0.00016
Cl3 0.00004 0.00208 0.00143
Cl4 -0.00117 -0.00026 0.00030
Cl5 0.00030 0.00019 -0.00057
Cl6 0.00075 -0.00105 -0.00092
Cl7 -0.00007 0.00065 0.00063
Cl8 0.00105 -0.00029 0.00048
Cl9 -0.00577 0.00209 0.00189
Cl10 -0.00030 -0.00332 -0.00631
Cl11 -0.06350 -0.04702 0.00549
Cl12 0.01270 0.00236 -0.00356
Cl13 0.00151 0.00165 -0.00066
Cl14 0.00305 0.01417 0.00060
Cl15 0.00248 -0.00149 -0.00090
Cl16 -0.00193 0.00443 -0.00266
Cl17 0.00031 0.00140 0.00217
Cl18 0.00097 0.00176 0.00297
Cl19 0.00013 -0.00060 0.00022
Cl20 0.00076 0.00046 0.00129
Cl21 -0.00090 -0.00161 -0.00142
Cl22 0.00081 0.00145 -0.00239
Cl23 -0.00248 0.00092 0.00180
Cl24 0.00046 0.00232 0.00071
Cl25 0.00541 -0.00161 0.00336
Cl26 0.00009 0.00034 -0.00038
Cl27 -0.00107 0.00228 -0.00179
Cl28 0.00279 0.00129 0.00004
Cl29 -0.00009 0.00094 -0.00042
Cl30 0.00044 -0.00072 -0.00088
Cl31 -0.00046 -0.00054 -0.00018
Cl32 0.00408 0.00199 -0.00022
Cl33 -0.00075 -0.00047 -0.00060
Cl34 -0.00263 -0.00120 -0.00103
Cl35 -0.00055 -0.00096 -0.00042
Cl36 -0.00162 -0.00149 -0.00082
Co1 0.00133 -0.00092 -0.00051
Co2 -0.00099 0.00356 0.00199
Cu1 -0.00259 -0.00043 0.00193
Cu2 -0.00005 0.00097 0.00064
Cu3 0.02280 0.01223 0.00703
Cu4 0.00283 0.00009 -0.00049
Cu5 -0.00019 -0.00105 0.00142
Cu6 -0.00141 0.00040 0.00119
Cu7 -0.00095 -0.00150 -0.00105
Cu8 0.00198 -0.00063 -0.00230
Cu9 0.00105 0.00357 0.00204

Cl11 moved by -0.00570 -0.01387 0.00000; energy -112418.657732
B1 -0.00233 0.00031 -0.00035
B2 0.00243 0.00022 0.00192
Al1 0.00114 0.00210 -0.00096
Al2 -0.02237 -0.01035 0.01486
Al3 -0.00119 -0.00152 -0.00134
P1 0.00028 -0.00113 -0.00049
P2 -0.00045 -0.00023 0.00153
Cl1 -0.00163 -0.00263 0.00219
Cl2 0.00165 0.00064 -0.00002
Cl3 0.00011 0.00224 0.00152
Cl4 -0.00092 0.00023 0.00022
Cl5 0.00008 -0.00069 -0.00006
Cl6 0.00070 -0.00139 -0.00060
Cl7 -0.00040 0.00003 0.00069
Cl8 0.00064 -0.00073 0.00029
Cl9 0.00265 -0.00152 -0.00385
Cl10 -0.00160 -0.00196 0.00476
Cl11 0.05981 0.04202 -0.00742
Cl12 -0.01259 -0.00033 0.00434
Cl13 0.00221 -0.00096 0.00004
Cl14 -0.00041 -0.01089 -0.00315
Cl15 0.00179 -0.00161 0.00024
Cl16 0.00045 -0.00402 0.00082
Cl17 -0.00111 -0.00066 -0.00073
Cl18 -0.00135 -0.00235 -0.00168
Cl19 0.00071 -0.00069 -0.00042
Cl20 -0.00001 0.00021 0.00060
Cl21 -0.00071 -0.00216 -0.00122
Cl22 0.00055 0.00129 -0.00055
Cl23 -0.00234 0.00075 0.00183
Cl24 0.00032 0.00226 0.00057
Cl25 -0.00233 0.00060 -0.00573
Cl26 0.00005 0.00096 -0.00022
Cl27 0.00209 -0.00092 0.00125
Cl28 0.00064 0.00143 0.00071
Cl29 -0.00036 0.00076 -0.00055
Cl30 -0.00014 0.00007 -0.00092
Cl31 -0.00105 -0.00021 0.00017
Cl32 -0.00685 -0.00236 -0.00043
Cl33 -0.00077 -0.00033 -0.00061
Cl34 -0.00250 -0.00133 -0.00079
Cl35 -0.00056 -0.00093 -0.00022
Cl36 -0.00147 -0.00135 -0.00068
Co1 0.00094 -0.00025 -0.00086
Co2 -0.00081 0.00386 0.00002
Cu1 0.00042 -0.00079 -0.00055
Cu2 -0.00003 0.00098 0.00053
Cu3 -0.01707 -0.01049 -0.00558
Cu4 0.00148 0.00056 -0.00084
Cu5 -0.00032 0.00064 0.00060
Cu6 -0.00071 0.00045 0.00157
Cu7 -0.00098 -0.00097 -0.00089
Cu8 0.00302 -0.00048 -0.00152
Cu9 0.00120 0.00363 0.00197

Cl11 moved by 0.00584 0.00436 0.01311; energy -112418.657588
B1 -0.00026 -0.00263 0.00456
B2 0.00294 -0.00021 0.00231
Al1 0.00093 0.00102 -0.00110
Al2 -0.03274 0.00633 0.04477
Al3 -0.00234 0.00321 0.00037
P1 0.00049 -0.00130 -0.00161
P2 -0.00030 -0.00273 -0.00327
Cl1 -0.00153 -0.00263 0.00218
Cl2 0.00170 0.00060 0.00058
Cl3 -0.00016 0.00222 0.00163
Cl4 -0.00086 0.00026 0.00035
Cl5 0.00005 -0.00019 -0.00051
Cl6 0.00073 -0.00125 -0.00059
Cl7 -0.00039 0.00019 0.00068
Cl8 0.00088 -0.00049 0.00046
Cl9 -0.00626 0.00397 0.00024
Cl10 -0.00501 -0.00597 0.00840
Cl11 -0.00146 -0.03593 -0.07659
Cl12 0.00649 0.00213 -0.00395
Cl13 0.00152 0.00045 -0.00072
Cl14 0.00260 0.00981 -0.00062
Cl15 0.00222 -0.00153 -0.00059
Cl16 -0.00108 -0.00142 -0.00126
Cl17 0.00095 0.00290 0.00375
Cl18 0.00079 0.00136 0.00292
Cl19 0.00001 -0.00053 0.00023
Cl20 0.00093 0.00097 0.00119
Cl21 -0.00062 -0.00232 -0.00117
Cl22 0.00008 0.00080 0.00036
Cl23 -0.00254 0.00082 0.00199
Cl24 0.00043 0.00225 0.00079
Cl25 0.00817 -0.00220 0.00719
Cl26 0.00019 0.00026 -0.00011
Cl27 0.00114 -0.00067 -0.00012
Cl28 0.00247 0.00127 -0.00002
Cl29 -0.00022 0.00083 -0.00055
Cl30 0.00022 -0.00043 -0.00101
Cl31 -0.00072 -0.00051 -0.00025
Cl32 -0.00006 0.00125 0.00037
Cl33 -0.00081 0.00007 -0.00064
Cl34 -0.00261 -0.00120 -0.00120
Cl35 -0.00082 -0.00082 -0.00025
Cl36 -0.00162 -0.00137 -0.00078
Co1 0.00096 -0.00001 -0.00120
Co2 -0.00066 0.00406 0.00087
Cu1 -0.00189 -0.00049 0.00157
Cu2 -0.00002 0.00095 0.00042
Cu3 0.02504 0.01536 0.00812
Cu4 0.00220 0.00018 0.00026
Cu5 -0.00061 0.00098 0.00095
Cu6 -0.00114 0.00047 0.00137
Cu7 -0.00095 -0.00122 -0.00089
Cu8 0.00249 -0.00050 -0.00179
Cu9 0.00112 0.00358 0.00192

Cl11 moved by -0.00584 -0.00436 -0.01311; energy -112418.657634
B1 -0.00329 -0.00156 0.00015
B2 0.00214 0.00101 0.00192
Al1 0.00069 0.00102 -0.00049
Al2 0.02991 -0.00959 -0.04427
Al3 -0.00067 -0.00123 -0.00157
P1 0.00047 -0.00036 0.00018
P2 -0.00058 0.00174 0.00222
Cl1 -0.00134 -0.00262 0.00178
Cl2 0.00149 0.00067 -0.00044
Cl3 0.00031 0.00210 0.00133
Cl4 -0.00123 -0.00029 0.00016
Cl5 0.00034 -0.00031 -0.00013
Cl6 0.00072 -0.00120 -0.00093
Cl7 -0.00008 0.00049 0.00064
Cl8 0.00081 -0.00054 0.00030
Cl9 0.00312 -0.00337 -0.00221
Cl10 0.00300 0.00058 -0.00981
Cl11 -0.00083 0.03151 0.07498
Cl12 -0.00613 -0.00011 0.00469
Cl13 0.00221 0.00023 0.00011
Cl14 0.00003 -0.00676 -0.00199
Cl15 0.00205 -0.00157 -0.00006
Cl16 -0.00033 0.00170 -0.00049
Cl17 -0.00185 -0.00226 -0.00246
Cl18 -0.00115 -0.00190 -0.00159
Cl19 0.00083 -0.00076 -0.00044
Cl20 -0.00018 -0.00032 0.00069
Cl21 -0.00098 -0.00146 -0.00148
Cl22 0.00131 0.00196 -0.00333
Cl23 -0.00229 0.00085 0.00164
Cl24 0.00035 0.00233 0.00048
Cl25 -0.00494 0.00115 -0.00939
Cl26 -0.00005 0.00104 -0.00049
Cl27 -0.00016 0.00206 -0.00047
Cl28 0.00098 0.00145 0.00076
Cl29 -0.00024 0.00086 -0.00041
Cl30 0.00008 -0.00021 -0.00080
Cl31 -0.00080 -0.00025 0.00025
Cl32 -0.00283 -0.00163 -0.00100
Cl33 -0.00072 -0.00088 -0.00056
Cl34 -0.00252 -0.00134 -0.00061
Cl35 -0.00028 -0.00107 -0.00040
Cl36 -0.00147 -0.00147 -0.00072
Co1 0.00131 -0.00116 -0.00016
Co2 -0.00117 0.00336 0.00112
Cu1 -0.00029 -0.00073 -0.00018
Cu2 -0.00006 0.00100 0.00075
Cu3 -0.01963 -0.01342 -0.00718
Cu4 0.00211 0.00046 -0.00158
Cu5 0.00010 -0.00137 0.00108
Cu6 -0.00098 0.00038 0.00140
Cu7 -0.00097 -0.00125 -0.00106
Cu8 0.00253 -0.00060 -0.00203
Cu9 0.00114 0.00363 0.00209

Cl12 moved by 0.01500 0.00000 0.00001; energy -112418.657150
B1 -0.00150 -0.00412 0.00288
B2 0.00295 0.00068 0.00224
Al1 0.00205 -0.00167 -0.00095
Al2 0.09089 0.05590 0.04009
Al3 -0.00595 0.00260 0.00215
P1 0.00109 -0.00148 -0.00199
P2 -0.00041 -0.00058 0.00014
Cl1 -0.00123 -0.00249 0.00189
Cl2 0.00146 0.00066 0.00046
Cl3 -0.00050 0.00250 0.00178
Cl4 -0.00098 0.00020 0.00051
Cl5 0.00075 0.00222 -0.00543
Cl6 0.00057 -0.00082 -0.00094
Cl7 -0.00093 -0.00039 0.00140
Cl8 0.00104 -0.00011 0.00046
Cl9 -0.00197 0.00525 0.00053
Cl10 0.00548 -0.00183 0.00915
Cl11 0.01623 0.00517 -0.00320
Cl12 -0.13834 -0.06293 -0.02960
Cl13 0.00143 0.00164 -0.00033
Cl14 0.00137 0.00224 -0.00171
Cl15 0.00215 -0.00131 -0.00038
Cl16 -0.00050 0.00074 -0.00084
Cl17 0.00016 0.00011 -0.00006
Cl18 0.00032 -0.00026 -0.00043
Cl19 0.00045 -0.00062 0.00010
Cl20 0.00044 0.00039 0.00067
Cl21 -0.00067 -0.00232 -0.00133
Cl22 0.00071 0.00149 -0.00186
Cl23 -0.00235 0.00074 0.00167
Cl24 0.00051 0.00192 0.00027
Cl25 0.00257 -0.00136 -0.00110
Cl26 0.00055 0.00056 -0.00071
Cl27 0.00228 0.00093 -0.00046
Cl28 0.01423 0.00367 -0.00285
Cl29 -0.00001 0.00066 -0.00033
Cl30 0.00484 -0.00597 -0.00484
Cl31 -0.00058 -0.00241 0.00096
Cl32 -0.00015 0.00024 -0.00041
Cl33 -0.00081 -0.00049 -0.00055
Cl34 -0.00267 -0.00131 -0.00113
Cl35 -0.00071 -0.00096 -0.00036
Cl36 -0.00166 -0.00165 -0.00084
Co1 0.00126 -0.00011 -0.00013
Co2 -0.00144 0.00330 0.00155
Cu1 0.00570 -0.00324 -0.00649
Cu2 -0.00022 0.00090 0.00066
Cu3 -0.00048 -0.00098 -0.00091
Cu4 0.00298 0.00003 0.00019
Cu5 -0.00076 0.00141 0.00100
Cu6 -0.00154 0.00086 0.00125
Cu7 -0.00100 -0.00109 -0.00091
Cu8 0.00194 -0.00018 -0.00264
Cu9 0.00097 0.00366 0.00171

Cl12 moved by -0.01500 0.00000 -0.00001; energy -112418.657162
B1 -0.00204 -0.00008 0.00188
B2 0.00214 0.00012 0.00200
Al1 -0.00044 0.00368 -0.00064
Al2 -0.08866 -0.05500 -0.03665
Al3 0.00293 -0.00062 -0.00342
P1 -0.00013 -0.00018 0.00057
P2 -0.00047 -0.00049 -0.00126
Cl1 -0.00164 -0.00275 0.00206
Cl2 0.00174 0.00061 -0.00033
Cl3 0.00065 0.00181 0.00117
Cl4 -0.00112 -0.00023 0.00000
Cl5 -0.00036 -0.00271 0.00482
Cl6 0.00089 -0.00162 -0.00059
Cl7 0.00045 0.00108 -0.00009
Cl8 0.00065 -0.00091 0.00031
Cl9 -0.00118 -0.00470 -0.00249
Cl10 -0.00737 -0.00346 -0.01056
Cl11 -0.01719 -0.00845 0.00178
Cl12 0.13535 0.06053 0.02616
Cl13 0.00230 -0.00095 -0.00029
Cl14 0.00124 0.00070 -0.00092
Cl15 0.00212 -0.00179 -0.00028
Cl16 -0.00093 -0.00045 -0.00094
Cl17 -0.00097 0.00064 0.00153
Cl18 -0.00063 -0.00021 0.00181
Cl19 0.00038 -0.00066 -0.00030
Cl20 0.00032 0.00029 0.00122
Cl21 -0.00093 -0.00146 -0.00132
Cl22 0.00065 0.00124 -0.00107
Cl23 -0.00247 0.00093 0.00196
Cl24 0.00026 0.00266 0.00101
Cl25 0.00049 0.00034 -0.00131
Cl26 -0.00041 0.00074 0.00012
Cl27 -0.00131 0.00045 -0.00011
Cl28 -0.01113 -0.00107 0.00364
Cl29 -0.00044 0.00104 -0.00063
Cl30 -0.00457 0.00540 0.00311
Cl31 -0.00092 0.00166 -0.00096
Cl32 -0.00272 -0.00061 -0.00023
Cl33 -0.00072 -0.00030 -0.00066
Cl34 -0.00245 -0.00122 -0.00069
Cl35 -0.00040 -0.00093 -0.00028
Cl36 -0.00143 -0.00120 -0.00066
Co1 0.00101 -0.00105 -0.00124
Co2 -0.00036 0.00412 0.00050
Cu1 -0.00896 0.00224 0.00916
Cu2 0.00014 0.00105 0.00051
Cu3 0.00423 0.00175 0.00151
Cu4 0.00133 0.00062 -0.00152
Cu5 0.00026 -0.00181 0.00103
Cu6 -0.00059 -0.00002 0.00151
Cu7 -0.00093 -0.00137 -0.00103
Cu8 0.00305 -0.00093 -0.00119
Cu9 0.00128 0.00354 0.00230

Cl12 moved by 0.00570 0.01387 0.00000; energy -112418.657263
B1 -0.00174 -0.00432 0.00272
B2 0.00277 0.00031 0.00264
Al1 0.00041 -0.00142 0.00003
Al2 0.09014 0.06864 0.04344
Al3 -0.00473 0.00236 0.00155
P1 0.00065 -0.00141 -0.00249
P2 -0.00043 -0.00059 -0.00190
Cl1 -0.00141 -0.00252 0.00188
Cl2 0.00157 0.00065 0.00079
Cl3 -0.00023 0.00232 0.00180
Cl4 -0.00092 0.00026 0.00049
Cl5 0.00027 0.00172 -0.00453
Cl6 0.00067 -0.00069 -0.00136
Cl7 -0.00132 0.00259 -0.00119
Cl8 0.00139 -0.00001 0.00052
Cl9 0.00233 0.01276 0.00381
Cl10 0.00224 -0.00442 0.00382
Cl11 0.01051 0.00021 -0.00237
Cl12 -0.11183 -0.08862 -0.04496
Cl13 0.00138 0.00185 -0.00027
Cl14 0.00141 0.00201 -0.00176
Cl15 0.00224 -0.00130 -0.00044
Cl16 -0.00016 0.00084 -0.00087
Cl17 -0.00019 0.00051 0.00059
Cl18 -0.00008 -0.00008 0.00138
Cl19 0.00030 -0.00057 0.00021
Cl20 0.00049 0.00036 0.00089
Cl21 -0.00080 -0.00209 -0.00133
Cl22 0.00065 0.00143 -0.00170
Cl23 -0.00248 0.00086 0.00186
Cl24 0.00023 0.00231 0.00057
Cl25 0.00225 -0.00126 -0.00113
Cl26 0.00044 0.00061 -0.00066
Cl27 0.00169 0.00080 -0.00041
Cl28 0.01050 0.00271 -0.00132
Cl29 -0.00019 0.00088 -0.00039
Cl30 -0.00047 0.00121 -0.00075
Cl31 -0.00260 0.00248 -0.00253
Cl32 -0.00067 0.00003 -0.00043
Cl33 -0.00085 -0.00024 -0.00058
Cl34 -0.00271 -0.00119 -0.00144
Cl35 -0.00056 -0.00095 -0.00047
Cl36 -0.00165 -0.00134 -0.00096
Co1 0.00146 -0.00052 -0.00048
Co2 -0.00115 0.00343 0.00134
Cu1 -0.00370 -0.00281 0.00316
Cu2 -0.00028 0.00085 0.00060
Cu3 0.00048 -0.00037 -0.00034
Cu4 0.00297 -0.00106 0.00107
Cu5 0.00006 0.00082 0.00131
Cu6 -0.00107 0.00032 0.00131
Cu7 -0.00085 -0.00140 -0.00091
Cu8 0.00252 -0.00031 -0.00229
Cu9 0.00104 0.00335 0.00251

Cl12 moved by -0.00570 -0.01387 0.00000; energy -112418.657258
B1 -0.00181 0.00014 0.00204
B2 0.00232 0.00048 0.00160
Al1 0.00121 0.00344 -0.00164
Al2 -0.08661 -0.06887 -0.03972
Al3 0.00171 -0.00038 -0.00280
P1 0.00031 -0.00024 0.00106
P2 -0.00045 -0.00049 0.00082
Cl1 -0.00147 -0.00273 0.00208
Cl2 0.00162 0.00061 -0.00065
Cl3 0.00038 0.00199 0.00115
Cl4 -0.00118 -0.00030 0.00002
Cl5 0.00013 -0.00220 0.00389
Cl6 0.00079 -0.00175 -0.00015
Cl7 0.00089 -0.00197 0.00256
Cl8 0.00030 -0.00101 0.00025
Cl9 -0.00532 -0.01189 -0.00564
Cl10 -0.00421 -0.00093 -0.00542
Cl11 -0.01180 -0.00371 0.00101
Cl12 0.10636 0.08756 0.04261
Cl13 0.00235 -0.00120 -0.00035
Cl14 0.00121 0.00092 -0.00087
Cl15 0.00203 -0.00181 -0.00022
Cl16 -0.00127 -0.00056 -0.00092
Cl17 -0.00062 0.00024 0.00088
Cl18 -0.00026 -0.00037 0.00000
Cl19 0.00053 -0.00071 -0.00041
Cl20 0.00028 0.00031 0.00101
Cl21 -0.00080 -0.00169 -0.00131
Cl22 0.00070 0.00130 -0.00122
Cl23 -0.00234 0.00082 0.00177
Cl24 0.00055 0.00227 0.00070
Cl25 0.00081 0.00024 -0.00128
Cl26 -0.00029 0.00069 0.00007
Cl27 -0.00070 0.00058 -0.00016
Cl28 -0.00716 -0.00001 0.00207
Cl29 -0.00027 0.00082 -0.00058
Cl30 0.00082 -0.00194 -0.00109
Cl31 0.00105 -0.00319 0.00249
Cl32 -0.00221 -0.00041 -0.00021
Cl33 -0.00068 -0.00056 -0.00063
Cl34 -0.00242 -0.00134 -0.00038
Cl35 -0.00055 -0.00094 -0.00017
Cl36 -0.00144 -0.00151 -0.00054
Co1 0.00081 -0.00064 -0.00090
Co2 -0.00065 0.00400 0.00070
Cu1 0.00154 0.00165 -0.00176
Cu2 0.00020 0.00110 0.00057
Cu3 0.00329 0.00117 0.00096
Cu4 0.00135 0.00171 -0.00236
Cu5 -0.00057 -0.00123 0.00071
Cu6 -0.00107 0.00053 0.00145
Cu7 -0.00107 -0.00107 -0.00103
Cu8 0.00247 -0.00080 -0.00154
Cu9 0.00121 0.00386 0.00150

Cl12 moved by 0.00584 0.00436 0.01311; energy -112418.657205
B1 -0.00140 -0.00402 0.00267
B2 0.00300 0.00027 0.00226
Al1 0.00064 0.00129 -0.00004
Al2 0.09159 0.06419 0.05331
Al3 -0.00439 0.00179 0.00097
P1 0.00049 -0.00177 -0.00261
P2 -0.00011 -0.00263 -0.00277
Cl1 -0.00140 -0.00251 0.00215
Cl2 0.00152 0.00062 0.00087
Cl3 -0.00035 0.00247 0.00184
Cl4 -0.00068 0.00045 0.00045
Cl5 -0.00039 -0.00258 0.00402
Cl6 0.00080 -0.00128 -0.00064
Cl7 -0.00044 -0.00061 0.00074
Cl8 0.00099 -0.00042 0.00036
Cl9 0.00056 0.00914 0.00043
Cl10 0.01025 -0.00215 0.01081
Cl11 0.00253 -0.00110 -0.00349
Cl12 -0.09813 -0.07668 -0.08153
Cl13 0.00135 0.00160 -0.00030
Cl14 0.00127 0.00187 -0.00175
Cl15 0.00210 -0.00130 -0.00034
Cl16 -0.00034 0.00074 -0.00094
Cl17 -0.00131 0.00161 0.00265
Cl18 -0.00011 0.00003 0.00190
Cl19 0.00004 -0.00035 0.00035
Cl20 0.00065 0.00066 0.00085
Cl21 -0.00062 -0.00246 -0.00120
Cl22 0.00072 0.00134 -0.00146
Cl23 -0.00243 0.00080 0.00181
Cl24 0.00022 0.00221 0.00076
Cl25 0.00218 -0.00093 -0.00145
Cl26 0.00039 0.00068 -0.00056
Cl27 0.00159 0.00069 -0.00052
Cl28 0.00685 0.00267 -0.00051
Cl29 -0.00011 0.00073 -0.00047
Cl30 -0.00230 0.00225 0.00025
Cl31 -0.00026 -0.00311 0.00083
Cl32 -0.00110 -0.00009 -0.00038
Cl33 -0.00089 -0.00023 -0.00058
Cl34 -0.00269 -0.00128 -0.00126
Cl35 -0.00076 -0.00090 -0.00029
Cl36 -0.00165 -0.00157 -0.00070
Co1 0.00118 -0.00004 -0.00068
Co2 -0.00108 0.00352 0.00102
Cu1 -0.01253 0.00092 0.01025
Cu2 -0.00016 0.00089 0.00047
Cu3 0.00137 0.00024 0.00029
Cu4 0.00299 0.00000 0.00081
Cu5 -0.00080 0.00174 0.00107
Cu6 -0.00109 0.00041 0.00138
Cu7 -0.00091 -0.00120 -0.00083
Cu8 0.00218 -0.00032 -0.00173
Cu9 0.00103 0.00375 0.00149

Cl12 moved by -0.00584 -0.00436 -0.01311; energy -112418.657210
B1 -0.00215 -0.00015 0.00208
B2 0.00209 0.00052 0.00198
Al1 0.00098 0.00070 -0.00154
Al2 -0.08822 -0.06345 -0.05100
Al3 0.00133 0.00020 -0.00218
P1 0.00048 0.00012 0.00120
P2 -0.00079 0.00162 0.00171
Cl1 -0.00147 -0.00274 0.00181
Cl2 0.00168 0.00065 -0.00074
Cl3 0.00050 0.00184 0.00112
Cl4 -0.00142 -0.00050 0.00007
Cl5 0.00076 0.00208 -0.00464
Cl6 0.00065 -0.00116 -0.00089
Cl7 -0.00004 0.00131 0.00057
Cl8 0.00071 -0.00059 0.00041
Cl9 -0.00363 -0.00843 -0.00240
Cl10 -0.01188 -0.00315 -0.01210
Cl11 -0.00405 -0.00243 0.00215
Cl12 0.09301 0.07473 0.08038
Cl13 0.00239 -0.00094 -0.00032
Cl14 0.00135 0.00106 -0.00088
Cl15 0.00218 -0.00180 -0.00032
Cl16 -0.00109 -0.00047 -0.00084
Cl17 0.00056 -0.00089 -0.00127
Cl18 -0.00021 -0.00049 -0.00052
Cl19 0.00081 -0.00094 -0.00055
Cl20 0.00012 0.00002 0.00105
Cl21 -0.00098 -0.00133 -0.00145
Cl22 0.00064 0.00139 -0.00147
Cl23 -0.00239 0.00087 0.00181
Cl24 0.00056 0.00237 0.00051
Cl25 0.00088 -0.00009 -0.00097
Cl26 -0.00024 0.00062 -0.00003
Cl27 -0.00059 0.00070 -0.00006
Cl28 -0.00336 0.00006 0.00126
Cl29 -0.00035 0.00097 -0.00050
Cl30 0.00262 -0.00291 -0.00208
Cl31 -0.00125 0.00238 -0.00082
Cl32 -0.00179 -0.00028 -0.00026
Cl33 -0.00064 -0.00056 -0.00062
Cl34 -0.00243 -0.00125 -0.00056
Cl35 -0.00035 -0.00099 -0.00035
Cl36 -0.00144 -0.00127 -0.00081
Co1 0.00109 -0.00112 -0.00069
Co2 -0.00072 0.00391 0.00102
Cu1 0.01002 -0.00216 -0.00879
Cu2 0.00008 0.00106 0.00071
Cu3 0.00242 0.00056 0.00034
Cu4 0.00132 0.00065 -0.00213
Cu5 0.00030 -0.00212 0.00096
Cu6 -0.00104 0.00043 0.00138
Cu7 -0.00101 -0.00127 -0.00112
Cu8 0.00281 -0.00079 -0.00211
Cu9 0.00122 0.00345 0.00252

Cl13 moved by 0.01500 0.00000 0.00001; energy -112418.657744
B1 0.03386 -0.03612 -0.00282
B2 0.00110 0.00116 0.00210
Al1 0.00140 0.00113 -0.00045
Al2 -0.00008 -0.00150 0.00054
Al3 -0.00148 0.00157 -0.00036
P1 0.00077 -0.00071 -0.00080
P2 0.00017 -0.00121 -0.00019
Cl1 -0.00017 -0.00290 0.00094
Cl2 0.00154 0.00066 0.00007
Cl3 -0.00001 0.00218 0.00147
Cl4 -0.00118 -0.00014 0.00025
Cl5 0.00019 -0.00030 -0.00033
Cl6 0.00071 -0.00123 -0.00084
Cl7 0.00080 0.00100 0.00283
Cl8 0.00120 -0.00038 -0.00145
Cl9 -0.00174 0.00030 -0.00111
Cl10 -0.00110 -0.00260 -0.00092
Cl11 -0.00123 -0.00191 -0.00079
Cl12 -0.00025 0.00066 0.00007
Cl13 -0.06009 0.05185 0.00723
Cl14 0.00138 -0.01314 0.00448
Cl15 0.01647 -0.02702 -0.01577
Cl16 -0.00049 0.01806 0.00498
Cl17 -0.00057 0.00054 0.00068
Cl18 0.00110 0.00067 -0.00041
Cl19 0.00033 -0.00063 -0.00018
Cl20 0.00082 0.00069 0.00019
Cl21 -0.00088 -0.00182 -0.00137
Cl22 0.00016 0.00080 -0.00193
Cl23 -0.00223 0.00084 0.00165
Cl24 0.00040 0.00232 0.00062
Cl25 0.00170 -0.00106 -0.00101
Cl26 0.00007 0.00055 -0.00033
Cl27 0.00039 0.00055 -0.00038
Cl28 0.00179 0.00130 0.00039
Cl29 0.00006 0.00097 -0.00038
Cl30 0.00029 -0.00036 -0.00090
Cl31 -0.00051 -0.00036 -0.00002
Cl32 -0.00114 -0.00059 0.00017
Cl33 -0.00058 -0.00082 -0.00064
Cl34 0.00481 -0.00031 -0.00156
Cl35 0.00286 -0.00122 0.00222
Cl36 -0.00100 -0.00119 -0.00057
Co1 0.00123 -0.00069 -0.00038
Co2 -0.00188 0.00731 0.00087
Cu1 -0.00135 -0.00054 0.00080
Cu2 -0.00030 0.00101 0.00112
Cu3 0.00161 0.00131 0.00066
Cu4 0.00120 -0.00021 -0.00013
Cu5 -0.00029 -0.00026 0.00105
Cu6 -0.00131 0.00040 0.00128
Cu7 -0.00145 -0.00151 -0.00055
Cu8 0.00214 -0.00058 -0.00198
Cu9 0.00077 0.00348 0.00189

Cl13 moved by -0.01500 0.00000 -0.00001; energy -112418.657684
B1 -0.03797 0.03216 0.00763
B2 0.00399 -0.00039 0.00213
Al1 0.00020 0.00091 -0.00115
Al2 -0.00205 -0.00165 0.00015
Al3 -0.00154 0.00041 -0.00087
P1 0.00018 -0.00094 -0.00063
P2 -0.00104 0.00016 -0.00091
Cl1 -0.00270 -0.00235 0.00302
Cl2 0.00165 0.00061 0.00006
Cl3 0.00017 0.00213 0.00148
Cl4 -0.00091 0.00010 0.00027
Cl5 0.00019 -0.00020 -0.00030
Cl6 0.00075 -0.00122 -0.00067
Cl7 -0.00124 -0.00030 -0.00146
Cl8 0.00049 -0.00064 0.00224
Cl9 -0.00135 0.00029 -0.00084
Cl10 -0.00083 -0.00270 -0.00064
Cl11 -0.00020 -0.00158 -0.00057
Cl12 0.00061 0.00135 0.00065
Cl13 0.06473 -0.05116 -0.00753
Cl14 0.00107 0.01613 -0.00717
Cl15 -0.01212 0.02353 0.01483
Cl16 -0.00081 -0.01771 -0.00676
Cl17 -0.00023 0.00020 0.00078
Cl18 -0.00136 -0.00109 0.00177
Cl19 0.00051 -0.00066 -0.00002
Cl20 -0.00006 -0.00002 0.00170
Cl21 -0.00072 -0.00196 -0.00127
Cl22 0.00119 0.00192 -0.00100
Cl23 -0.00260 0.00083 0.00198
Cl24 0.00038 0.00226 0.00066
Cl25 0.00135 0.00006 -0.00141
Cl26 0.00007 0.00076 -0.00027
Cl27 0.00060 0.00084 -0.00020
Cl28 0.00164 0.00141 0.00037
Cl29 -0.00053 0.00073 -0.00059
Cl30 0.00002 -0.00028 -0.00090
Cl31 -0.00099 -0.00039 0.00002
Cl32 -0.00175 0.00022 -0.00081
Cl33 -0.00094 0.00004 -0.00057
Cl34 -0.01030 -0.00227 -0.00022
Cl35 -0.00406 -0.00067 -0.00296
Cl36 -0.00210 -0.00165 -0.00093
Co1 0.00104 -0.00048 -0.00101
Co2 0.00009 0.00010 0.00114
Cu1 -0.00083 -0.00068 0.00060
Cu2 0.00023 0.00095 0.00004
Cu3 0.00217 -0.00053 -0.00003
Cu4 0.00309 0.00085 -0.00119
Cu5 -0.00022 -0.00014 0.00097
Cu6 -0.00081 0.00044 0.00148
Cu7 -0.00046 -0.00095 -0.00141
Cu8 0.00286 -0.00053 -0.00184
Cu9 0.00148 0.00372 0.00212

Cl13 moved by 0.00570 0.01387 0.00000; energy -112418.656758
B1 -0.01280 0.14180 0.01833
B2 0.00400 0.00050 0.00160
Al1 0.00110 0.00115 -0.00311
Al2 -0.00319 -0.00352 0.00127
Al3 -0.00005 -0.00037 -0.00154
P1 0.00013 -0.00065 -0.00003
P2 -0.00183 -0.00396 0.00175
Cl1 -0.00235 -0.00238 0.00291
Cl2 0.00161 0.00045 -0.00026
Cl3 0.00025 0.00208 0.00145
Cl4 -0.00097 -0.00002 0.00021
Cl5 0.00013 -0.00008 -0.00010
Cl6 0.00073 -0.00154 0.00002
Cl7 0.00119 0.00083 0.00323
Cl8 0.00061 -0.00100 0.00048
Cl9 -0.00122 0.00090 -0.00143
Cl10 -0.00081 -0.00226 -0.00105
Cl11 -0.00003 -0.00086 -0.00130
Cl12 0.00122 0.00192 0.00073
Cl13 0.02401 -0.21445 -0.02758
Cl14 -0.01285 0.02791 -0.01562
Cl15 -0.01190 0.00701 0.00980
Cl16 0.01258 0.03849 0.01345
Cl17 -0.00078 0.00089 0.00057
Cl18 0.00033 0.00126 -0.00126
Cl19 0.00098 -0.00046 -0.00058
Cl20 0.00179 0.00179 0.00043
Cl21 -0.00049 -0.00220 -0.00073
Cl22 0.00071 0.00168 -0.00088
Cl23 -0.00272 0.00078 0.00190
Cl24 0.00034 0.00219 0.00053
Cl25 0.00081 0.00118 -0.00166
Cl26 -0.00014 0.00084 -0.00026
Cl27 0.00042 0.00087 -0.00017
Cl28 0.00085 0.00160 0.00104
Cl29 -0.00048 0.00054 -0.00045
Cl30 0.00012 -0.00001 -0.00116
Cl31 -0.00031 -0.00035 -0.00004
Cl32 -0.00202 0.00033 -0.00029
Cl33 -0.00084 -0.00048 -0.00056
Cl34 0.00069 -0.00191 -0.00076
Cl35 -0.00082 -0.00136 0.00052
Cl36 -0.00213 -0.00170 -0.00081
Co1 0.00110 -0.00036 -0.00145
Co2 -0.00008 0.00171 0.00026
Cu1 -0.00108 -0.00113 0.00043
Cu2 0.00057 0.00103 -0.00011
Cu3 0.00244 -0.00210 0.00007
Cu4 -0.00039 0.00072 0.00065
Cu5 -0.00091 -0.00062 0.00061
Cu6 -0.00051 0.00071 0.00168
Cu7 -0.00080 -0.00081 -0.00105
Cu8 0.00254 -0.00049 -0.00150
Cu9 0.00123 0.00389 0.00182

Cl13 moved by -0.00570 -0.01387 0.00000; energy -112418.656675
B1 0.01283 -0.15766 -0.01550
B2 0.00104 0.00032 0.00262
Al1 0.00056 0.00091 0.00151
Al2 0.00105 0.00035 -0.00059
Al3 -0.00296 0.00236 0.00030
P1 0.00084 -0.00102 -0.00139
P2 0.00096 0.00289 -0.00279
Cl1 -0.00053 -0.00286 0.00105
Cl2 0.00158 0.00082 0.00039
Cl3 -0.00010 0.00223 0.00150
Cl4 -0.00113 -0.00001 0.00031
Cl5 0.00026 -0.00043 -0.00053
Cl6 0.00072 -0.00091 -0.00154
Cl7 -0.00165 -0.00015 -0.00187
Cl8 0.00109 -0.00002 0.00025
Cl9 -0.00187 -0.00030 -0.00052
Cl10 -0.00112 -0.00305 -0.00050
Cl11 -0.00140 -0.00262 -0.00004
Cl12 -0.00085 0.00012 0.00000
Cl13 -0.02402 0.22798 0.02912
Cl14 0.01579 -0.02533 0.01323
Cl15 0.01621 -0.00989 -0.01046
Cl16 -0.01433 -0.03932 -0.01573
Cl17 -0.00002 -0.00015 0.00089
Cl18 -0.00062 -0.00168 0.00260
Cl19 -0.00014 -0.00083 0.00037
Cl20 -0.00102 -0.00111 0.00143
Cl21 -0.00111 -0.00158 -0.00192
Cl22 0.00065 0.00105 -0.00204
Cl23 -0.00210 0.00089 0.00173
Cl24 0.00045 0.00239 0.00075
Cl25 0.00225 -0.00219 -0.00075
Cl26 0.00028 0.00046 -0.00033
Cl27 0.00056 0.00052 -0.00041
Cl28 0.00258 0.00112 -0.00028
Cl29 0.00003 0.00116 -0.00052
Cl30 0.00018 -0.00063 -0.00065
Cl31 -0.00121 -0.00040 0.00004
Cl32 -0.00087 -0.00069 -0.00036
Cl33 -0.00068 -0.00033 -0.00065
Cl34 -0.00583 -0.00060 -0.00106
Cl35 -0.00025 -0.00053 -0.00114
Cl36 -0.00095 -0.00113 -0.00069
Co1 0.00115 -0.00080 0.00007
Co2 -0.00170 0.00568 0.00178
Cu1 -0.00110 -0.00010 0.00096
Cu2 -0.00066 0.00092 0.00128
Cu3 0.00134 0.00290 0.00058
Cu4 0.00470 -0.00010 -0.00197
Cu5 0.00040 0.00021 0.00141
Cu6 -0.00162 0.00013 0.00108
Cu7 -0.00114 -0.00167 -0.00089
Cu8 0.00246 -0.00063 -0.00231
Cu9 0.00103 0.00331 0.00220

Cl13 moved by 0.00584 0.00436 0.01311; energy -112418.657629
B1 -0.00009 0.05494 0.03390
B2 0.00236 0.00078 0.00304
Al1 0.00105 0.00060 -0.00210
Al2 -0.00132 -0.00223 0.00082
Al3 -0.00125 0.00113 -0.00087
P1 0.00060 -0.00060 -0.00041
P2 -0.00005 -0.00111 0.00084
Cl1 -0.00231 -0.00233 0.00298
Cl2 0.00155 0.00056 -0.00009
Cl3 -0.00002 0.00220 0.00144
Cl4 -0.00113 -0.00015 0.00020
Cl5 0.00013 -0.00002 -0.00018
Cl6 0.00074 -0.00140 -0.00015
Cl7 0.00249 0.00159 0.00483
Cl8 -0.00048 -0.00091 0.00413
Cl9 -0.00152 0.00061 -0.00134
Cl10 -0.00094 -0.00246 -0.00090
Cl11 -0.00090 -0.00174 -0.00112
Cl12 0.00037 0.00125 0.00040
Cl13 -0.00121 -0.08399 -0.05660
Cl14 0.00431 -0.01457 -0.00112
Cl15 -0.01294 0.01348 0.00614
Cl16 0.00785 0.02949 0.00466
Cl17 -0.00063 0.00039 0.00057
Cl18 -0.00018 0.00022 -0.00002
Cl19 0.00035 -0.00061 -0.00032
Cl20 -0.00030 0.00001 0.00193
Cl21 -0.00055 -0.00200 -0.00084
Cl22 0.00074 0.00168 -0.00108
Cl23 -0.00256 0.00082 0.00191
Cl24 0.00050 0.00233 0.00077
Cl25 0.00163 -0.00084 -0.00111
Cl26 0.00008 0.00056 -0.00008
Cl27 0.00048 0.00068 -0.00023
Cl28 0.00153 0.00138 0.00052
Cl29 -0.00025 0.00080 -0.00060
Cl30 0.00018 -0.00022 -0.00099
Cl31 -0.00041 -0.00034 -0.00007
Cl32 -0.00151 0.00006 -0.00094
Cl33 -0.00075 -0.00064 -0.00069
Cl34 -0.00022 -0.00132 -0.00156
Cl35 0.00317 -0.00144 0.00245
Cl36 -0.00154 -0.00142 -0.00093
Co1 0.00101 -0.00060 -0.00132
Co2 -0.00021 0.00091 0.00113
Cu1 -0.00113 -0.00082 0.00062
Cu2 0.00053 0.00108 -0.00006
Cu3 0.00166 0.00176 0.00086
Cu4 0.00065 0.00043 0.00034
Cu5 -0.00087 -0.00053 0.00066
Cu6 -0.00127 0.00049 0.00135
Cu7 -0.00100 -0.00107 -0.00090
Cu8 0.00237 -0.00055 -0.00172
Cu9 0.00121 0.00366 0.00186

Cl13 moved by -0.00584 -0.00436 -0.01311; energy -112418.657615
B1 -0.00285 -0.06005 -0.02859
B2 0.00270 0.00001 0.00120
Al1 0.00057 0.00144 0.00049
Al2 -0.00082 -0.00093 -0.00014
Al3 -0.00175 0.00085 -0.00038
P1 0.00035 -0.00105 -0.00102
P2 -0.00081 0.00006 -0.00191
Cl1 -0.00058 -0.00292 0.00099
Cl2 0.00164 0.00071 0.00023
Cl3 0.00018 0.00211 0.00151
Cl4 -0.00097 0.00011 0.00032
Cl5 0.00026 -0.00048 -0.00045
Cl6 0.00071 -0.00105 -0.00135
Cl7 -0.00283 -0.00085 -0.00333
Cl8 0.00211 -0.00013 -0.00325
Cl9 -0.00157 -0.00002 -0.00061
Cl10 -0.00098 -0.00284 -0.00065
Cl11 -0.00053 -0.00175 -0.00023
Cl12 -0.00001 0.00078 0.00032
Cl13 0.00450 0.08592 0.05523
Cl14 -0.00179 0.01762 -0.00165
Cl15 0.01731 -0.01657 -0.00667
Cl16 -0.00939 -0.02974 -0.00642
Cl17 -0.00017 0.00035 0.00089
Cl18 -0.00017 -0.00068 0.00140
Cl19 0.00048 -0.00068 0.00011
Cl20 0.00108 0.00068 -0.00007
Cl21 -0.00105 -0.00178 -0.00178
Cl22 0.00062 0.00105 -0.00184
Cl23 -0.00226 0.00085 0.00173
Cl24 0.00028 0.00225 0.00050
Cl25 0.00143 -0.00017 -0.00131
Cl26 0.00006 0.00075 -0.00051
Cl27 0.00051 0.00071 -0.00034
Cl28 0.00190 0.00133 0.00023
Cl29 -0.00020 0.00090 -0.00037
Cl30 0.00012 -0.00042 -0.00081
Cl31 -0.00110 -0.00041 0.00007
Cl32 -0.00138 -0.00042 0.00030
Cl33 -0.00077 -0.00016 -0.00051
Cl34 -0.00490 -0.00121 -0.00025
Cl35 -0.00443 -0.00043 -0.00323
Cl36 -0.00155 -0.00142 -0.00057
Co1 0.00126 -0.00056 -0.00007
Co2 -0.00156 0.00648 0.00092
Cu1 -0.00105 -0.00041 0.00077
Cu2 -0.00060 0.00087 0.00122
Cu3 0.00212 -0.00097 -0.00024
Cu4 0.00365 0.00021 -0.00166
Cu5 0.00034 0.00012 0.00135
Cu6 -0.00085 0.00035 0.00141
Cu7 -0.00092 -0.00140 -0.00104
Cu8 0.00263 -0.00056 -0.00210
Cu9 0.00105 0.00354 0.00215

Cl14 moved by 0.01500 0.00000 0.00001; energy -112418.657722
B1 0.02813 -0.00902 0.01750
B2 0.00145 0.00069 0.00244
Al1 0.00080 0.00097 -0.00104
Al2 -0.00030 -0.00190 0.00090
Al3 -0.00186 0.00219 -0.00013
P1 0.00181 -0.00109 -0.00092
P2 -0.00003 -0.00048 -0.00100
Cl1 -0.00125 -0.00250 0.00188
Cl2 0.00141 0.00072 0.00023
Cl3 -0.00077 0.00252 0.00159
Cl4 -0.00134 -0.00024 0.00023
Cl5 0.00022 -0.00032 -0.00029
Cl6 0.00080 -0.00129 -0.00056
Cl7 -0.00017 0.00105 0.00099
Cl8 0.00152 -0.00121 -0.00029
Cl9 0.00296 0.00279 -0.00230
Cl10 -0.00111 -0.00259 -0.00096
Cl11 0.00089 -0.00050 -0.00030
Cl12 0.00024 0.00109 0.00025
Cl13 0.00208 -0.01521 0.00826
Cl14 -0.06257 0.03082 -0.03618
Cl15 0.00048 0.00180 -0.01242
Cl16 0.01754 0.00235 0.02578
Cl17 -0.00057 0.00038 0.00070
Cl18 -0.00004 -0.00041 0.00091
Cl19 0.00024 -0.00064 -0.00003
Cl20 0.00034 0.00032 0.00085
Cl21 -0.00095 -0.00174 -0.00110
Cl22 0.00041 0.00137 -0.00154
Cl23 -0.00223 0.00088 0.00185
Cl24 0.00078 0.00252 0.00164
Cl25 0.00223 -0.00359 -0.00032
Cl26 0.00019 0.00033 -0.00011
Cl27 0.00039 0.00054 -0.00034
Cl28 0.00194 0.00125 0.00023
Cl29 0.00465 0.00244 -0.00248
Cl30 0.00040 -0.00043 -0.00086
Cl31 -0.00016 -0.00027 -0.00015
Cl32 0.00448 -0.00372 -0.00490
Cl33 -0.00054 -0.00068 -0.00066
Cl34 -0.00212 -0.00131 -0.00116
Cl35 0.00005 -0.00116 -0.00057
Cl36 -0.00119 -0.00131 -0.00079
Co1 0.00112 -0.00111 -0.00105
Co2 -0.00027 0.00355 0.00249
Cu1 -0.00127 -0.00053 0.00076
Cu2 -0.00018 0.00095 0.00070
Cu3 0.00156 -0.01057 0.00031
Cu4 0.00022 0.00031 0.00011
Cu5 -0.00025 -0.00016 0.00087
Cu6 -0.00095 0.00029 0.00211
Cu7 -0.00162 -0.00127 -0.00095
Cu8 0.00157 -0.00046 -0.00214
Cu9 0.00086 0.00358 0.00199

Cl14 moved by -0.01500 0.00000 -0.00001; energy -112418.657682
B1 -0.03162 0.00534 -0.01347
B2 0.00362 0.00009 0.00180
Al1 0.00083 0.00105 -0.00056
Al2 -0.00183 -0.00125 -0.00019
Al3 -0.00118 -0.00017 -0.00109
P1 -0.00084 -0.00058 -0.00051
P2 -0.00083 -0.00057 -0.00011
Cl1 -0.00163 -0.00275 0.00209
Cl2 0.00178 0.00055 -0.00009
Cl3 0.00091 0.00181 0.00136
Cl4 -0.00075 0.00020 0.00029
Cl5 0.00017 -0.00018 -0.00035
Cl6 0.00065 -0.00116 -0.00096
Cl7 -0.00030 -0.00036 0.00034
Cl8 0.00015 0.00021 0.00108
Cl9 -0.00626 -0.00230 0.00040
Cl10 -0.00082 -0.00271 -0.00059
Cl11 -0.00227 -0.00294 -0.00103
Cl12 0.00011 0.00092 0.00045
Cl13 0.00178 0.01588 -0.00891
Cl14 0.06539 -0.02811 0.03455
Cl15 0.00365 -0.00492 0.01190
Cl16 -0.01913 -0.00211 -0.02807
Cl17 -0.00023 0.00036 0.00076
Cl18 -0.00029 -0.00006 0.00049
Cl19 0.00059 -0.00065 -0.00017
Cl20 0.00042 0.00035 0.00104
Cl21 -0.00065 -0.00204 -0.00154
Cl22 0.00095 0.00137 -0.00138
Cl23 -0.00259 0.00079 0.00178
Cl24 0.00002 0.00208 -0.00032
Cl25 0.00084 0.00252 -0.00206
Cl26 -0.00005 0.00096 -0.00048
Cl27 0.00060 0.00084 -0.00024
Cl28 0.00150 0.00146 0.00051
Cl29 -0.00489 -0.00067 0.00144
Cl30 -0.00010 -0.00022 -0.00094
Cl31 -0.00135 -0.00048 0.00014
Cl32 -0.00730 0.00333 0.00420
Cl33 -0.00099 -0.00012 -0.00054
Cl34 -0.00300 -0.00122 -0.00067
Cl35 -0.00115 -0.00074 -0.00007
Cl36 -0.00189 -0.00153 -0.00072
Co1 0.00114 -0.00007 -0.00034
Co2 -0.00151 0.00384 -0.00044
Cu1 -0.00091 -0.00069 0.00063
Cu2 0.00010 0.00100 0.00047
Cu3 0.00200 0.01120 0.00035
Cu4 0.00408 0.00033 -0.00143
Cu5 -0.00026 -0.00025 0.00116
Cu6 -0.00119 0.00053 0.00069
Cu7 -0.00032 -0.00120 -0.00100
Cu8 0.00342 -0.00064 -0.00169
Cu9 0.00140 0.00363 0.00203

Cl14 moved by 0.00570 0.01387 0.00000; energy -112418.657515
B1 0.00214 0.02754 -0.00587
B2 0.00301 0.00009 0.00190
Al1 0.00067 0.00116 -0.00120
Al2 -0.00297 -0.00181 0.00222
Al3 -0.00107 0.00023 -0.00096
P1 0.00022 -0.00046 -0.00059
P2 -0.00126 -0.00171 -0.00068
Cl1 -0.00116 -0.00280 0.00178
Cl2 0.00164 0.00055 0.00004
Cl3 0.00028 0.00212 0.00125
Cl4 -0.00104 -0.00011 0.00027
Cl5 0.00018 -0.00013 -0.00031
Cl6 0.00081 -0.00132 -0.00066
Cl7 0.00046 0.00238 0.00178
Cl8 0.00040 0.00006 0.00105
Cl9 0.00229 0.00155 -0.00177
Cl10 -0.00093 -0.00238 -0.00123
Cl11 0.00627 0.00844 0.00202
Cl12 0.00091 0.00129 0.00035
Cl13 -0.01181 0.02683 -0.01893
Cl14 0.00397 -0.09956 0.01809
Cl15 0.00492 -0.00280 -0.01453
Cl16 0.00793 -0.00417 0.01168
Cl17 -0.00048 0.00072 0.00075
Cl18 -0.00024 -0.00021 0.00068
Cl19 0.00059 -0.00058 -0.00010
Cl20 0.00088 0.00066 0.00132
Cl21 -0.00085 -0.00205 -0.00146
Cl22 0.00050 0.00107 -0.00160
Cl23 -0.00256 0.00079 0.00171
Cl24 0.00001 0.00205 0.00041
Cl25 -0.00012 0.00329 -0.00159
Cl26 -0.00012 0.00098 -0.00063
Cl27 0.00044 0.00079 -0.00028
Cl28 0.00163 0.00140 0.00048
Cl29 0.00256 0.00137 -0.00126
Cl30 0.00024 -0.00027 -0.00098
Cl31 -0.00067 -0.00046 0.00002
Cl32 -0.00531 0.00347 0.00241
Cl33 -0.00083 -0.00023 -0.00058
Cl34 -0.00246 -0.00133 -0.00084
Cl35 -0.00094 -0.00101 -0.00028
Cl36 -0.00168 -0.00144 -0.00075
Co1 0.00140 -0.00016 -0.00053
Co2 -0.00152 0.00580 0.00036
Cu1 -0.00118 -0.00077 0.00076
Cu2 0.00015 0.00109 0.00065
Cu3 -0.00899 0.02699 0.00434
Cu4 0.00166 0.00072 -0.00073
Cu5 -0.00043 -0.00043 0.00105
Cu6 0.00004 0.00045 0.00213
Cu7 -0.00102 -0.00108 -0.00122
Cu8 0.00248 -0.00029 -0.00189
Cu9 0.00099 0.00369 0.00195

Cl14 moved by -0.00570 -0.01387 0.00000; energy -112418.657450
B1 -0.00579 -0.03174 0.01035
B2 0.00207 0.00069 0.00234
Al1 0.00094 0.00088 -0.00040
Al2 0.00086 -0.00134 -0.00155
Al3 -0.00195 0.00175 -0.00024
P1 0.00078 -0.00121 -0.00085
P2 0.00039 0.00065 -0.00041
Cl1 -0.00172 -0.00244 0.00219
Cl2 0.00155 0.00072 0.00011
Cl3 -0.00016 0.00221 0.00171
Cl4 -0.00106 0.00007 0.00025
Cl5 0.00021 -0.00038 -0.00033
Cl6 0.00064 -0.00113 -0.00085
Cl7 -0.00090 -0.00160 -0.00040
Cl8 0.00129 -0.00108 -0.00027
Cl9 -0.00551 -0.00099 -0.00015
Cl10 -0.00099 -0.00293 -0.00032
Cl11 -0.00791 -0.01221 -0.00346
Cl12 -0.00057 0.00072 0.00037
Cl13 0.01514 -0.02571 0.01793
Cl14 -0.00194 0.10461 -0.01987
Cl15 -0.00070 -0.00041 0.01389
Cl16 -0.00930 0.00456 -0.01341
Cl17 -0.00032 0.00002 0.00071
Cl18 -0.00010 -0.00025 0.00071
Cl19 0.00025 -0.00070 -0.00010
Cl20 -0.00011 0.00001 0.00057
Cl21 -0.00075 -0.00173 -0.00118
Cl22 0.00086 0.00166 -0.00132
Cl23 -0.00227 0.00089 0.00192
Cl24 0.00078 0.00254 0.00086
Cl25 0.00323 -0.00438 -0.00078
Cl26 0.00026 0.00032 0.00003
Cl27 0.00055 0.00060 -0.00029
Cl28 0.00181 0.00131 0.00027
Cl29 -0.00295 0.00032 0.00028
Cl30 0.00005 -0.00037 -0.00082
Cl31 -0.00085 -0.00029 -0.00002
Cl32 0.00248 -0.00389 -0.00308
Cl33 -0.00069 -0.00056 -0.00062
Cl34 -0.00267 -0.00120 -0.00098
Cl35 -0.00017 -0.00088 -0.00036
Cl36 -0.00141 -0.00139 -0.00075
Co1 0.00086 -0.00100 -0.00085
Co2 -0.00027 0.00163 0.00166
Cu1 -0.00100 -0.00046 0.00064
Cu2 -0.00023 0.00086 0.00052
Cu3 0.01398 -0.02839 -0.00404
Cu4 0.00265 -0.00008 -0.00058
Cu5 -0.00008 0.00003 0.00097
Cu6 -0.00216 0.00037 0.00064
Cu7 -0.00090 -0.00139 -0.00073
Cu8 0.00252 -0.00082 -0.00192
Cu9 0.00127 0.00351 0.00206

Cl14 moved by 0.00584 0.00436 0.01311; energy -112418.657128
B1 0.02562 -0.01109 0.07271
B2 0.00144 0.00089 0.00271
Al1 0.00078 0.00081 -0.00202
Al2 -0.00044 -0.00093 0.00125
Al3 -0.00265 0.00430 -0.00006
P1 0.00193 -0.00122 -0.00143
P2 0.00050 0.00019 -0.00125
Cl1 -0.00198 -0.00224 0.00256
Cl2 0.00150 0.00068 0.00069
Cl3 -0.00118 0.00242 0.00220
Cl4 -0.00127 -0.00013 0.00023
Cl5 0.00019 -0.00020 -0.00015
Cl6 0.00079 -0.00142 -0.00017
Cl7 0.00024 0.00226 0.00173
Cl8 0.00025 0.00050 0.00130
Cl9 -0.00081 0.00099 -0.00211
Cl10 -0.00108 -0.00259 -0.00088
Cl11 0.00277 0.00325 0.00012
Cl12 0.00008 0.00084 0.00013
Cl13 0.00281 -0.01143 -0.00047
Cl14 -0.04471 0.00633 -0.14162
Cl15 -0.00874 -0.00759 0.02540
Cl16 0.02945 0.00191 0.03133
Cl17 -0.00064 0.00017 0.00066
Cl18 -0.00002 -0.00046 0.00120
Cl19 0.00006 -0.00065 -0.00001
Cl20 0.00000 0.00025 0.00065
Cl21 -0.00075 -0.00157 -0.00056
Cl22 0.00067 0.00177 -0.00114
Cl23 -0.00213 0.00093 0.00212
Cl24 0.00137 0.00288 0.00271
Cl25 0.00364 -0.00605 0.00214
Cl26 0.00046 -0.00022 0.00049
Cl27 0.00032 0.00022 -0.00033
Cl28 0.00218 0.00108 0.00011
Cl29 0.00243 0.00173 -0.00234
Cl30 0.00036 -0.00047 -0.00093
Cl31 -0.00006 -0.00022 -0.00033
Cl32 -0.00410 0.00172 -0.00047
Cl33 -0.00054 -0.00080 -0.00071
Cl34 -0.00207 -0.00145 -0.00130
Cl35 0.00011 -0.00130 -0.00062
Cl36 -0.00125 -0.00137 -0.00086
Co1 0.00074 -0.00171 -0.00174
Co2 0.00089 0.00001 0.00206
Cu1 -0.00125 -0.00048 0.00076
Cu2 -0.00005 0.00088 0.00006
Cu3 -0.00347 0.01666 0.00436
Cu4 0.00002 0.00005 0.00109
Cu5 -0.00055 -0.00011 0.00051
Cu6 -0.00305 -0.00005 0.00073
Cu7 -0.00172 -0.00125 -0.00071
Cu8 0.00185 -0.00035 -0.00172
Cu9 0.00106 0.00359 0.00194

Cl14 moved by -0.00584 -0.00436 -0.01311; energy -112418.657105
B1 -0.03119 0.01032 -0.07376
B2 0.00363 -0.00012 0.00153
Al1 0.00085 0.00120 0.00041
Al2 -0.00171 -0.00223 -0.00052
Al3 -0.00037 -0.00234 -0.00116
P1 -0.00093 -0.00045 -0.00002
P2 -0.00136 -0.00124 0.00014
Cl1 -0.00090 -0.00300 0.00141
Cl2 0.00169 0.00059 -0.00052
Cl3 0.00129 0.00191 0.00079
Cl4 -0.00083 0.00009 0.00029
Cl5 0.00019 -0.00030 -0.00048
Cl6 0.00066 -0.00103 -0.00135
Cl7 -0.00069 -0.00150 -0.00038
Cl8 0.00142 -0.00151 -0.00052
Cl9 -0.00225 -0.00040 0.00015
Cl10 -0.00084 -0.00271 -0.00069
Cl11 -0.00421 -0.00674 -0.00146
Cl12 0.00027 0.00117 0.00057
Cl13 0.00101 0.01190 0.00002
Cl14 0.04976 -0.00677 0.14573
Cl15 0.01325 0.00469 -0.02643
Cl16 -0.03176 -0.00159 -0.03401
Cl17 -0.00016 0.00057 0.00081
Cl18 -0.00031 -0.00001 0.00020
Cl19 0.00077 -0.00064 -0.00019
Cl20 0.00076 0.00042 0.00124
Cl21 -0.00085 -0.00221 -0.00207
Cl22 0.00070 0.00096 -0.00176
Cl23 -0.00268 0.00075 0.00152
Cl24 -0.00054 0.00172 -0.00134
Cl25 -0.00060 0.00507 -0.00456
Cl26 -0.00032 0.00153 -0.00109
Cl27 0.00067 0.00118 -0.00024
Cl28 0.00127 0.00163 0.00063
Cl29 -0.00285 -0.00002 0.00132
Cl30 -0.00005 -0.00019 -0.00087
Cl31 -0.00145 -0.00054 0.00033
Cl32 0.00118 -0.00204 -0.00014
Cl33 -0.00099 0.00002 -0.00049
Cl34 -0.00306 -0.00108 -0.00052
Cl35 -0.00121 -0.00059 -0.00002
Cl36 -0.00184 -0.00147 -0.00064
Co1 0.00151 0.00052 0.00034
Co2 -0.00268 0.00742 -0.00008
Cu1 -0.00093 -0.00074 0.00064
Cu2 -0.00003 0.00107 0.00110
Cu3 0.00746 -0.01612 -0.00366
Cu4 0.00428 0.00060 -0.00243
Cu5 0.00003 -0.00030 0.00152
Cu6 0.00083 0.00088 0.00199
Cu7 -0.00022 -0.00123 -0.00124
Cu8 0.00315 -0.00074 -0.00210
Cu9 0.00120 0.00361 0.00206

Cl15 moved by 0.01500 0.00000 0.00001; energy -112418.657324
B1 0.03418 0.00138 -0.01233
B2 0.00091 0.00087 0.00117
Al1 0.00059 0.00120 0.00014
Al2 -0.00075 -0.00288 0.00077
Al3 -0.00133 0.00074 0.00053
P1 -0.00018 0.00052 -0.00076
P2 -0.00030 -0.00138 -0.00096
Cl1 0.00784 -0.00729 -0.00657
Cl2 0.00167 0.00048 0.00005
Cl3 0.00083 0.00175 0.00126
Cl4 -0.00129 -0.00055 0.00027
Cl5 0.00027 -0.00034 -0.00044
Cl6 0.00110 -0.00124 -0.00110
Cl7 -0.00029 0.00026 0.00038
Cl8 0.00125 -0.00047 -0.00041
Cl9 -0.00141 0.00111 -0.00180
Cl10 -0.00112 -0.00240 -0.00110
Cl11 -0.00094 -0.00127 -0.00063
Cl12 0.00019 0.00112 0.00026
Cl13 0.01612 -0.02064 -0.01688
Cl14 -0.00022 0.00517 -0.01449
Cl15 -0.11590 0.02036 0.05593
Cl16 0.04486 0.01474 -0.01236
Cl17 -0.00054 0.00055 0.00064
Cl18 0.00030 0.00077 0.00087
Cl19 0.00024 -0.00062 0.00013
Cl20 0.00058 -0.00046 0.00148
Cl21 -0.00023 -0.00158 0.00044
Cl22 -0.00080 0.00123 -0.00160
Cl23 -0.00207 0.00076 0.00140
Cl24 0.00006 0.00212 0.00037
Cl25 0.00136 -0.00027 -0.00121
Cl26 -0.00014 0.00089 -0.00106
Cl27 0.00038 0.00067 -0.00048
Cl28 0.00207 0.00121 0.00008
Cl29 0.00623 0.00143 0.00563
Cl30 0.00038 -0.00042 -0.00089
Cl31 0.00123 0.00032 0.00028
Cl32 -0.00083 -0.00362 0.00239
Cl33 -0.00044 -0.00074 -0.00050
Cl34 -0.00161 -0.00179 -0.00066
Cl35 -0.00008 -0.00107 -0.00029
Cl36 -0.00096 -0.00120 -0.00035
Co1 0.00182 -0.00064 0.00003
Co2 0.00893 -0.01183 -0.00369
Cu1 -0.00125 -0.00054 0.00085
Cu2 0.00004 0.00150 0.00264
Cu3 0.00292 -0.00048 0.00032
Cu4 -0.00153 0.00018 0.00122
Cu5 -0.00003 -0.00017 0.00113
Cu6 -0.00050 0.00068 0.00134
Cu7 -0.00252 -0.00097 -0.00059
Cu8 0.00128 -0.00057 -0.00222
Cu9 -0.00033 0.00344 0.00139

Cl15 moved by -0.01500 0.00000 -0.00001; energy -112418.657237
B1 -0.04130 -0.00525 0.02092
B2 0.00415 -0.00009 0.00306
Al1 0.00102 0.00084 -0.00173
Al2 -0.00137 -0.00028 -0.00009
Al3 -0.00168 0.00125 -0.00174
P1 0.00114 -0.00219 -0.00064
P2 -0.00058 0.00032 -0.00014
Cl1 -0.01051 0.00182 0.01030
Cl2 0.00153 0.00078 0.00007
Cl3 -0.00067 0.00257 0.00170
Cl4 -0.00081 0.00051 0.00025
Cl5 0.00011 -0.00016 -0.00019
Cl6 0.00037 -0.00122 -0.00041
Cl7 -0.00018 0.00042 0.00093
Cl8 0.00045 -0.00056 0.00116
Cl9 -0.00168 -0.00051 -0.00014
Cl10 -0.00080 -0.00290 -0.00044
Cl11 -0.00049 -0.00222 -0.00072
Cl12 0.00016 0.00090 0.00045
Cl13 -0.01251 0.02157 0.01652
Cl14 0.00296 -0.00221 0.01166
Cl15 0.12466 -0.02292 -0.06082
Cl16 -0.04756 -0.01491 0.01101
Cl17 -0.00025 0.00018 0.00083
Cl18 -0.00064 -0.00121 0.00051
Cl19 0.00059 -0.00067 -0.00031
Cl20 0.00020 0.00112 0.00043
Cl21 -0.00135 -0.00222 -0.00308
Cl22 0.00210 0.00155 -0.00118
Cl23 -0.00277 0.00091 0.00228
Cl24 0.00072 0.00247 0.00095
Cl25 0.00169 -0.00075 -0.00120
Cl26 0.00028 0.00041 0.00046
Cl27 0.00060 0.00072 -0.00011
Cl28 0.00138 0.00150 0.00065
Cl29 -0.00651 0.00029 -0.00640
Cl30 -0.00008 -0.00023 -0.00090
Cl31 -0.00275 -0.00109 -0.00029
Cl32 -0.00209 0.00326 -0.00293
Cl33 -0.00108 -0.00006 -0.00070
Cl34 -0.00349 -0.00073 -0.00116
Cl35 -0.00101 -0.00082 -0.00035
Cl36 -0.00212 -0.00163 -0.00115
Co1 0.00044 -0.00051 -0.00157
Co2 -0.01072 0.01875 0.00553
Cu1 -0.00093 -0.00068 0.00054
Cu2 -0.00010 0.00049 -0.00145
Cu3 0.00088 0.00129 0.00029
Cu4 0.00587 0.00044 -0.00258
Cu5 -0.00047 -0.00023 0.00089
Cu6 -0.00161 0.00016 0.00142
Cu7 0.00057 -0.00149 -0.00137
Cu8 0.00370 -0.00055 -0.00162
Cu9 0.00256 0.00376 0.00262

Cl15 moved by 0.00570 0.01387 0.00000; energy -112418.657351
B1 0.02298 0.02657 -0.01495
B2 0.00284 0.00024 0.00170
Al1 0.00078 0.00108 -0.00126
Al2 -0.00145 -0.00237 0.00060
Al3 -0.00127 0.00052 -0.00032
P1 0.00051 -0.00058 -0.00086
P2 -0.00219 -0.00258 0.00026
Cl1 -0.00091 -0.00422 0.00120
Cl2 0.00164 0.00054 0.00009
Cl3 0.00006 0.00215 0.00149
Cl4 -0.00113 -0.00018 0.00027
Cl5 0.00018 -0.00022 -0.00027
Cl6 0.00077 -0.00131 -0.00057
Cl7 -0.00026 0.00033 0.00076
Cl8 0.00083 -0.00064 0.00051
Cl9 -0.00152 0.00070 -0.00132
Cl10 -0.00097 -0.00248 -0.00092
Cl11 -0.00049 -0.00162 -0.00075
Cl12 0.00040 0.00121 0.00043
Cl13 -0.01612 0.01028 0.01364
Cl14 0.00383 0.00045 -0.01340
Cl15 -0.02386 -0.10925 0.01625
Cl16 0.02940 0.00389 -0.00898
Cl17 -0.00046 0.00103 0.00077
Cl18 0.00055 0.00262 0.00014
Cl19 0.00084 -0.00062 -0.00035
Cl20 0.00100 0.00439 -0.00047
Cl21 -0.00015 -0.00248 -0.00033
Cl22 0.00088 0.00532 0.00187
Cl23 -0.00235 0.00077 0.00199
Cl24 0.00045 0.00224 0.00076
Cl25 0.00145 -0.00025 -0.00125
Cl26 -0.00001 0.00074 -0.00045
Cl27 0.00053 0.00076 -0.00033
Cl28 0.00161 0.00148 0.00032
Cl29 0.00299 0.00024 0.00249
Cl30 0.00015 -0.00036 -0.00105
Cl31 0.00000 -0.00010 0.00009
Cl32 -0.00366 0.00154 -0.00138
Cl33 -0.00082 -0.00035 -0.00053
Cl34 -0.00226 -0.00171 -0.00088
Cl35 -0.00076 -0.00095 -0.00010
Cl36 -0.00178 -0.00149 -0.00071
Co1 0.00067 0.00045 -0.00194
Co2 -0.01498 0.05956 0.00485
Cu1 -0.00106 -0.00073 0.00069
Cu2 0.00029 0.00110 0.00068
Cu3 0.00171 0.00072 -0.00041
Cu4 0.00040 0.00052 0.00053
Cu5 -0.00030 -0.00032 0.00104
Cu6 -0.00082 0.00069 0.00127
Cu7 -0.00167 -0.00098 -0.00109
Cu8 0.00257 -0.00007 -0.00163
Cu9 0.00095 0.00371 0.00180

Cl15 moved by -0.00570 -0.01387 0.00000; energy -112418.657361
B1 -0.02679 -0.03044 0.02025
B2 0.00222 0.00054 0.00253
Al1 0.00083 0.00097 -0.00034
Al2 -0.00067 -0.00080 0.00009
Al3 -0.00174 0.00145 -0.00088
P1 0.00046 -0.00111 -0.00054
P2 0.00127 0.00148 -0.00135
Cl1 -0.00202 -0.00113 0.00277
Cl2 0.00155 0.00073 0.00004
Cl3 0.00009 0.00217 0.00147
Cl4 -0.00096 0.00014 0.00025
Cl5 0.00020 -0.00028 -0.00037
Cl6 0.00069 -0.00115 -0.00094
Cl7 -0.00022 0.00034 0.00055
Cl8 0.00086 -0.00039 0.00025
Cl9 -0.00158 -0.00010 -0.00064
Cl10 -0.00096 -0.00282 -0.00063
Cl11 -0.00093 -0.00186 -0.00060
Cl12 -0.00005 0.00080 0.00028
Cl13 0.01971 -0.00974 -0.01423
Cl14 -0.00118 0.00260 0.01068
Cl15 0.02752 0.10804 -0.01706
Cl16 -0.03133 -0.00352 0.00732
Cl17 -0.00034 -0.00028 0.00070
Cl18 -0.00083 -0.00292 0.00124
Cl19 0.00000 -0.00066 0.00017
Cl20 -0.00023 -0.00358 0.00230
Cl21 -0.00143 -0.00131 -0.00230
Cl22 0.00045 -0.00267 -0.00472
Cl23 -0.00248 0.00089 0.00169
Cl24 0.00033 0.00235 0.00056
Cl25 0.00160 -0.00076 -0.00117
Cl26 0.00015 0.00057 -0.00016
Cl27 0.00046 0.00063 -0.00025
Cl28 0.00184 0.00123 0.00042
Cl29 -0.00342 0.00143 -0.00342
Cl30 0.00015 -0.00029 -0.00075
Cl31 -0.00150 -0.00066 -0.00010
Cl32 0.00079 -0.00188 0.00082
Cl33 -0.00070 -0.00045 -0.00068
Cl34 -0.00287 -0.00081 -0.00094
Cl35 -0.00034 -0.00094 -0.00054
Cl36 -0.00131 -0.00135 -0.00079
Co1 0.00158 -0.00158 0.00041
Co2 0.01468 -0.05448 -0.00336
Cu1 -0.00112 -0.00049 0.00070
Cu2 -0.00037 0.00088 0.00049
Cu3 0.00209 0.00006 0.00104
Cu4 0.00390 0.00012 -0.00186
Cu5 -0.00021 -0.00008 0.00099
Cu6 -0.00129 0.00015 0.00148
Cu7 -0.00027 -0.00148 -0.00086
Cu8 0.00242 -0.00103 -0.00220
Cu9 0.00129 0.00349 0.00221

Cl15 moved by 0.00584 0.00436 0.01311; energy -112418.657724
B1 0.00004 0.00332 0.02444
B2 0.00337 0.00048 0.00250
Al1 0.00058 0.00084 -0.00161
Al2 -0.00101 -0.00138 0.00015
Al3 -0.00134 0.00140 -0.00085
P1 0.00133 -0.00136 -0.00080
P2 -0.00095 -0.00068 -0.00030
Cl1 -0.00581 -0.00105 0.00462
Cl2 0.00149 0.00069 0.00018
Cl3 -0.00061 0.00247 0.00165
Cl4 -0.00109 0.00008 0.00023
Cl5 0.00021 -0.00022 -0.00020
Cl6 0.00060 -0.00128 -0.00038
Cl7 0.00006 0.00045 0.00096
Cl8 0.00077 -0.00044 0.00082
Cl9 -0.00175 0.00032 -0.00129
Cl10 -0.00091 -0.00272 -0.00059
Cl11 -0.00087 -0.00205 -0.00072
Cl12 0.00020 0.00101 0.00040
Cl13 -0.01337 0.01288 0.00691
Cl14 -0.00910 -0.00702 0.02521
Cl15 0.01290 -0.03501 -0.06427
Cl16 0.01248 0.00218 -0.00947
Cl17 -0.00042 0.00036 0.00071
Cl18 0.00037 0.00118 0.00080
Cl19 0.00061 -0.00063 -0.00028
Cl20 0.00072 -0.00079 0.00156
Cl21 0.00163 -0.00178 0.00307
Cl22 0.00148 0.00552 0.00038
Cl23 -0.00239 0.00088 0.00222
Cl24 0.00062 0.00248 0.00100
Cl25 0.00160 -0.00077 -0.00124
Cl26 0.00011 0.00056 -0.00020
Cl27 0.00045 0.00061 -0.00021
Cl28 0.00161 0.00132 0.00049
Cl29 0.00684 0.00157 0.00475
Cl30 0.00011 -0.00035 -0.00090
Cl31 -0.00060 -0.00029 -0.00013
Cl32 -0.00130 -0.00153 -0.00105
Cl33 -0.00088 -0.00040 -0.00062
Cl34 -0.00253 -0.00134 -0.00115
Cl35 -0.00098 -0.00090 -0.00024
Cl36 -0.00198 -0.00166 -0.00105
Co1 0.00074 -0.00074 -0.00220
Co2 -0.00578 0.01884 0.00554
Cu1 -0.00111 -0.00066 0.00060
Cu2 0.00006 0.00080 -0.00038
Cu3 0.00168 0.00181 0.00029
Cu4 0.00153 0.00053 0.00008
Cu5 -0.00044 0.00000 0.00045
Cu6 -0.00139 0.00042 0.00114
Cu7 -0.00162 -0.00117 -0.00130
Cu8 0.00244 -0.00040 -0.00181
Cu9 0.00162 0.00365 0.00212

Cl15 moved by -0.00584 -0.00436 -0.01311; energy -112418.657723
B1 -0.00412 -0.00740 -0.01951
B2 0.00170 0.00031 0.00174
Al1 0.00103 0.00120 0.00002
Al2 -0.00110 -0.00178 0.00053
Al3 -0.00168 0.00059 -0.00035
P1 -0.00036 -0.00032 -0.00060
P2 0.00005 -0.00040 -0.00082
Cl1 0.00303 -0.00432 -0.00072
Cl2 0.00170 0.00058 -0.00005
Cl3 0.00076 0.00185 0.00130
Cl4 -0.00101 -0.00011 0.00029
Cl5 0.00018 -0.00028 -0.00043
Cl6 0.00086 -0.00118 -0.00114
Cl7 -0.00054 0.00023 0.00035
Cl8 0.00093 -0.00058 -0.00006
Cl9 -0.00135 0.00027 -0.00067
Cl10 -0.00101 -0.00258 -0.00096
Cl11 -0.00056 -0.00144 -0.00062
Cl12 0.00014 0.00100 0.00031
Cl13 0.01695 -0.01220 -0.00759
Cl14 0.01146 0.00974 -0.02746
Cl15 -0.00811 0.03197 0.06289
Cl16 -0.01377 -0.00184 0.00775
Cl17 -0.00037 0.00037 0.00075
Cl18 -0.00069 -0.00160 0.00059
Cl19 0.00022 -0.00066 0.00010
Cl20 0.00006 0.00148 0.00035
Cl21 -0.00333 -0.00203 -0.00589
Cl22 -0.00019 -0.00287 -0.00317
Cl23 -0.00244 0.00078 0.00144
Cl24 0.00016 0.00211 0.00031
Cl25 0.00145 -0.00025 -0.00118
Cl26 0.00003 0.00074 -0.00040
Cl27 0.00053 0.00078 -0.00037
Cl28 0.00184 0.00140 0.00025
Cl29 -0.00702 0.00015 -0.00554
Cl30 0.00020 -0.00030 -0.00089
Cl31 -0.00090 -0.00046 0.00013
Cl32 -0.00161 0.00122 0.00050
Cl33 -0.00064 -0.00041 -0.00059
Cl34 -0.00259 -0.00118 -0.00067
Cl35 -0.00013 -0.00098 -0.00040
Cl36 -0.00111 -0.00117 -0.00045
Co1 0.00151 -0.00039 0.00069
Co2 0.00412 -0.01131 -0.00345
Cu1 -0.00107 -0.00056 0.00079
Cu2 -0.00013 0.00117 0.00155
Cu3 0.00210 -0.00100 0.00033
Cu4 0.00277 0.00011 -0.00139
Cu5 -0.00007 -0.00041 0.00159
Cu6 -0.00073 0.00042 0.00162
Cu7 -0.00032 -0.00130 -0.00065
Cu8 0.00255 -0.00071 -0.00201
Cu9 0.00062 0.00355 0.00189

Cl16 moved by 0.01500 0.00000 0.00001; energy -112418.656973
B1 0.08043 0.03908 0.03306
B2 0.00091 0.00154 0.00004
Al1 0.00095 0.00078 -0.00239
Al2 -0.00012 -0.00476 0.00025
Al3 -0.00142 0.00182 0.00003
P1 0.00114 -0.00013 -0.00090
P2 -0.00056 -0.00305 0.00014
Cl1 -0.00030 -0.00304 0.00095
Cl2 0.00153 0.00048 0.00028
Cl3 -0.00027 0.00226 0.00148
Cl4 -0.00134 -0.00049 0.00013
Cl5 0.00017 -0.00012 -0.00016
Cl6 0.00096 -0.00151 -0.00004
Cl7 -0.00027 0.00062 0.00116
Cl8 0.00083 -0.00048 0.00073
Cl9 -0.00109 0.00456 -0.00773
Cl10 -0.00119 -0.00207 -0.00110
Cl11 -0.00185 -0.00256 -0.00034
Cl12 0.00039 0.00152 0.00052
Cl13 0.00192 0.01475 0.00465
Cl14 0.01972 0.00329 0.02516
Cl15 0.04907 0.01259 -0.01067
Cl16 -0.16145 -0.06889 -0.04390
Cl17 -0.00087 0.00062 0.00042
Cl18 -0.00060 0.00015 -0.00005
Cl19 0.00032 -0.00045 -0.00005
Cl20 0.00114 0.00090 0.00131
Cl21 -0.00086 -0.00179 -0.00177
Cl22 0.00038 0.00038 -0.00234
Cl23 -0.00203 0.00073 0.00142
Cl24 0.00074 0.00245 0.00109
Cl25 0.00164 -0.00108 -0.00125
Cl26 0.00000 0.00054 -0.00049
Cl27 0.00046 0.00039 -0.00055
Cl28 0.00180 0.00120 0.00026
Cl29 0.00105 0.00041 -0.00011
Cl30 0.00052 -0.00022 -0.00112
Cl31 0.00739 0.00308 0.00033
Cl32 -0.00025 -0.00086 0.00012
Cl33 -0.00037 -0.00119 -0.00041
Cl34 0.00390 -0.00982 -0.00306
Cl35 0.00051 -0.00340 0.00093
Cl36 -0.00099 -0.00120 -0.00023
Co1 0.00107 -0.00091 -0.00066
Co2 -0.00301 0.00895 0.00253
Cu1 -0.00114 -0.00074 0.00069
Cu2 0.00025 0.00119 0.00099
Cu3 0.00177 0.00240 0.00063
Cu4 0.00360 -0.00073 -0.00180
Cu5 -0.00053 -0.00053 0.00097
Cu6 -0.00222 0.00059 0.00088
Cu7 -0.00289 -0.00051 0.00019
Cu8 0.00055 -0.00067 -0.00159
Cu9 0.00050 0.00392 0.00138

Cl16 moved by -0.01500 0.00000 -0.00001; energy -112418.657024
B1 -0.07833 -0.03839 -0.02473
B2 0.00416 -0.00077 0.00421
Al1 0.00066 0.00124 0.00082
Al2 -0.00202 0.00163 0.00045
Al3 -0.00160 0.00016 -0.00125
P1 -0.00018 -0.00153 -0.00053
P2 -0.00031 0.00200 -0.00124
Cl1 -0.00258 -0.00222 0.00300
Cl2 0.00166 0.00079 -0.00014
Cl3 0.00043 0.00205 0.00147
Cl4 -0.00075 0.00045 0.00039
Cl5 0.00022 -0.00038 -0.00049
Cl6 0.00049 -0.00093 -0.00150
Cl7 -0.00019 0.00006 0.00015
Cl8 0.00085 -0.00055 0.00002
Cl9 -0.00198 -0.00402 0.00586
Cl10 -0.00073 -0.00324 -0.00045
Cl11 0.00041 -0.00091 -0.00104
Cl12 -0.00004 0.00049 0.00019
Cl13 0.00160 -0.01423 -0.00531
Cl14 -0.01696 -0.00028 -0.02736
Cl15 -0.04339 -0.01511 0.00967
Cl16 0.15424 0.06364 0.03780
Cl17 0.00006 0.00013 0.00105
Cl18 0.00026 -0.00062 0.00145
Cl19 0.00051 -0.00083 -0.00015
Cl20 -0.00038 -0.00024 0.00058
Cl21 -0.00074 -0.00199 -0.00086
Cl22 0.00096 0.00235 -0.00059
Cl23 -0.00280 0.00094 0.00222
Cl24 0.00004 0.00214 0.00019
Cl25 0.00142 0.00006 -0.00117
Cl26 0.00014 0.00076 -0.00010
Cl27 0.00052 0.00100 -0.00002
Cl28 0.00165 0.00151 0.00048
Cl29 -0.00152 0.00129 -0.00086
Cl30 -0.00022 -0.00043 -0.00068
Cl31 -0.00917 -0.00396 -0.00033
Cl32 -0.00265 0.00049 -0.00076
Cl33 -0.00116 0.00040 -0.00080
Cl34 -0.00915 0.00749 0.00133
Cl35 -0.00161 0.00154 -0.00159
Cl36 -0.00209 -0.00164 -0.00127
Co1 0.00119 -0.00026 -0.00074
Co2 0.00125 -0.00149 -0.00048
Cu1 -0.00104 -0.00048 0.00071
Cu2 -0.00033 0.00076 0.00019
Cu3 0.00202 -0.00160 0.00001
Cu4 -0.00015 0.00143 0.00105
Cu5 0.00002 0.00013 0.00105
Cu6 0.00008 0.00024 0.00187
Cu7 0.00098 -0.00196 -0.00215
Cu8 0.00447 -0.00044 -0.00225
Cu9 0.00175 0.00327 0.00264

Cl16 moved by 0.00570 0.01387 0.00000; energy -112418.656995
B1 0.06723 0.06815 0.03894
B2 0.00210 0.00100 0.00127
Al1 0.00079 0.00107 -0.00290
Al2 -0.00175 -0.00421 0.00083
Al3 -0.00105 0.00139 -0.00040
P1 0.00086 -0.00029 -0.00070
P2 -0.00086 -0.00273 0.00042
Cl1 -0.00059 -0.00296 0.00125
Cl2 0.00154 0.00049 0.00014
Cl3 -0.00014 0.00221 0.00147
Cl4 -0.00122 -0.00032 0.00014
Cl5 0.00020 -0.00018 -0.00010
Cl6 0.00099 -0.00161 0.00021
Cl7 -0.00015 0.00055 0.00141
Cl8 0.00087 -0.00054 0.00085
Cl9 -0.00070 0.00295 -0.00653
Cl10 -0.00103 -0.00214 -0.00117
Cl11 -0.00226 0.00256 -0.00320
Cl12 0.00080 0.00167 0.00066
Cl13 0.01868 0.03847 0.01514
Cl14 0.01026 -0.00313 0.01126
Cl15 0.03370 0.00178 -0.00758
Cl16 -0.12577 -0.12065 -0.05387
Cl17 -0.00072 0.00051 0.00051
Cl18 -0.00066 0.00011 -0.00008
Cl19 0.00046 -0.00051 -0.00018
Cl20 0.00103 0.00087 0.00135
Cl21 -0.00080 -0.00191 -0.00125
Cl22 -0.00020 0.00125 -0.00146
Cl23 -0.00227 0.00076 0.00164
Cl24 0.00065 0.00242 0.00096
Cl25 0.00154 -0.00085 -0.00118
Cl26 -0.00004 0.00056 -0.00037
Cl27 0.00029 0.00062 -0.00037
Cl28 0.00163 0.00129 0.00046
Cl29 0.00063 0.00045 -0.00017
Cl30 0.00043 -0.00020 -0.00109
Cl31 0.00598 0.00245 0.00040
Cl32 -0.00063 -0.00072 -0.00004
Cl33 -0.00058 -0.00071 -0.00054
Cl34 -0.00283 -0.00087 -0.00041
Cl35 -0.00216 0.00103 -0.00143
Cl36 -0.00143 -0.00147 -0.00056
Co1 0.00118 -0.00098 -0.00120
Co2 -0.00153 0.00761 0.00199
Cu1 -0.00115 -0.00082 0.00060
Cu2 0.00034 0.00117 0.00073
Cu3 0.00232 0.00187 0.00052
Cu4 -0.00118 -0.00068 0.00247
Cu5 -0.00064 -0.00052 0.00072
Cu6 -0.00172 0.00060 0.00105
Cu7 -0.00204 -0.00037 -0.00056
Cu8 0.00114 -0.00046 -0.00149
Cu9 0.00046 0.00397 0.00148

Cl16 moved by -0.00570 -0.01387 0.00000; energy -112418.657035
B1 -0.06386 -0.06836 -0.03030
B2 0.00293 -0.00019 0.00297
Al1 0.00083 0.00096 0.00132
Al2 -0.00034 0.00107 -0.00018
Al3 -0.00198 0.00060 -0.00083
P1 0.00010 -0.00137 -0.00073
P2 -0.00002 0.00170 -0.00151
Cl1 -0.00229 -0.00229 0.00271
Cl2 0.00165 0.00078 -0.00001
Cl3 0.00029 0.00210 0.00149
Cl4 -0.00088 0.00028 0.00037
Cl5 0.00018 -0.00032 -0.00054
Cl6 0.00046 -0.00083 -0.00174
Cl7 -0.00032 0.00013 -0.00009
Cl8 0.00082 -0.00049 -0.00009
Cl9 -0.00240 -0.00233 0.00462
Cl10 -0.00090 -0.00317 -0.00038
Cl11 0.00089 -0.00620 0.00194
Cl12 -0.00046 0.00034 0.00006
Cl13 -0.01451 -0.03677 -0.01525
Cl14 -0.00780 0.00594 -0.01402
Cl15 -0.02889 -0.00490 0.00681
Cl16 0.11676 0.11631 0.04784
Cl17 -0.00007 0.00023 0.00096
Cl18 0.00033 -0.00058 0.00148
Cl19 0.00037 -0.00078 -0.00002
Cl20 -0.00027 -0.00021 0.00054
Cl21 -0.00081 -0.00187 -0.00137
Cl22 0.00156 0.00148 -0.00147
Cl23 -0.00256 0.00092 0.00199
Cl24 0.00013 0.00216 0.00031
Cl25 0.00152 -0.00017 -0.00124
Cl26 0.00018 0.00074 -0.00022
Cl27 0.00070 0.00076 -0.00020
Cl28 0.00181 0.00142 0.00029
Cl29 -0.00109 0.00125 -0.00080
Cl30 -0.00013 -0.00044 -0.00071
Cl31 -0.00763 -0.00324 -0.00040
Cl32 -0.00226 0.00035 -0.00060
Cl33 -0.00094 -0.00009 -0.00066
Cl34 -0.00226 -0.00174 -0.00143
Cl35 0.00104 -0.00290 0.00075
Cl36 -0.00164 -0.00136 -0.00093
Co1 0.00108 -0.00019 -0.00017
Co2 -0.00027 -0.00019 0.00005
Cu1 -0.00103 -0.00040 0.00079
Cu2 -0.00042 0.00078 0.00044
Cu3 0.00145 -0.00108 0.00010
Cu4 0.00541 0.00132 -0.00377
Cu5 0.00013 0.00012 0.00130
Cu6 -0.00041 0.00023 0.00171
Cu7 0.00011 -0.00210 -0.00138
Cu8 0.00387 -0.00066 -0.00234
Cu9 0.00180 0.00322 0.00254

Cl16 moved by 0.00584 0.00436 0.01311; energy -112418.656938
B1 0.07172 0.05667 0.06289
B2 0.00120 0.00096 0.00240
Al1 0.00084 0.00072 -0.00256
Al2 -0.00156 -0.00254 0.00154
Al3 -0.00133 0.00178 -0.00048
P1 0.00113 -0.00064 -0.00121
P2 -0.00051 -0.00242 0.00017
Cl1 -0.00093 -0.00279 0.00169
Cl2 0.00156 0.00050 0.00039
Cl3 -0.00040 0.00237 0.00155
Cl4 -0.00125 -0.00027 0.00033
Cl5 0.00017 -0.00011 -0.00012
Cl6 0.00084 -0.00146 0.00000
Cl7 -0.00016 0.00062 0.00130
Cl8 0.00081 -0.00049 0.00080
Cl9 -0.00280 -0.00194 0.00269
Cl10 -0.00088 -0.00251 -0.00090
Cl11 -0.00129 -0.00232 -0.00130
Cl12 0.00047 0.00136 0.00042
Cl13 0.01231 0.02794 0.00516
Cl14 0.03310 0.00272 0.03165
Cl15 0.01417 -0.00029 -0.00827
Cl16 -0.12099 -0.09110 -0.10584
Cl17 -0.00087 0.00048 0.00041
Cl18 -0.00054 0.00007 0.00014
Cl19 0.00037 -0.00051 -0.00017
Cl20 0.00089 0.00089 0.00117
Cl21 -0.00113 -0.00216 0.00108
Cl22 -0.00026 0.00152 -0.00115
Cl23 -0.00224 0.00079 0.00172
Cl24 0.00095 0.00260 0.00135
Cl25 0.00164 -0.00110 -0.00122
Cl26 0.00002 0.00048 -0.00023
Cl27 0.00031 0.00049 -0.00024
Cl28 0.00169 0.00126 0.00040
Cl29 0.00070 0.00060 -0.00063
Cl30 0.00036 -0.00025 -0.00110
Cl31 0.00498 0.00225 0.00014
Cl32 -0.00064 -0.00057 -0.00047
Cl33 -0.00041 -0.00091 -0.00080
Cl34 -0.00346 -0.00015 -0.00093
Cl35 0.00075 -0.00316 0.00019
Cl36 -0.00130 -0.00139 -0.00061
Co1 0.00095 -0.00132 -0.00163
Co2 -0.00070 0.00578 0.00213
Cu1 -0.00112 -0.00073 0.00063
Cu2 0.00031 0.00109 0.00050
Cu3 0.00173 0.00275 0.00067
Cu4 -0.00587 0.00116 0.00567
Cu5 -0.00079 -0.00028 0.00046
Cu6 -0.00245 0.00048 0.00082
Cu7 -0.00201 -0.00047 -0.00058
Cu8 0.00124 -0.00041 -0.00136
Cu9 0.00065 0.00392 0.00140

Cl16 moved by -0.00584 -0.00436 -0.01311; energy -112418.657006
B1 -0.06824 -0.05574 -0.05546
B2 0.00389 -0.00016 0.00178
Al1 0.00079 0.00130 0.00100
Al2 -0.00055 -0.00065 -0.00085
Al3 -0.00171 0.00021 -0.00074
P1 -0.00016 -0.00101 -0.00021
P2 -0.00038 0.00140 -0.00128
Cl1 -0.00195 -0.00246 0.00228
Cl2 0.00163 0.00077 -0.00025
Cl3 0.00055 0.00195 0.00140
Cl4 -0.00084 0.00023 0.00019
Cl5 0.00022 -0.00039 -0.00052
Cl6 0.00060 -0.00098 -0.00155
Cl7 -0.00031 0.00006 0.00001
Cl8 0.00087 -0.00054 -0.00004
Cl9 -0.00032 0.00254 -0.00467
Cl10 -0.00105 -0.00279 -0.00066
Cl11 -0.00015 -0.00114 -0.00005
Cl12 -0.00012 0.00065 0.00029
Cl13 -0.00846 -0.02686 -0.00582
Cl14 -0.02953 0.00023 -0.03339
Cl15 -0.01002 -0.00286 0.00754
Cl16 0.11179 0.08590 0.10076
Cl17 0.00009 0.00025 0.00106
Cl18 0.00021 -0.00053 0.00126
Cl19 0.00046 -0.00078 -0.00003
Cl20 -0.00013 -0.00023 0.00072
Cl21 -0.00045 -0.00160 -0.00381
Cl22 0.00163 0.00120 -0.00178
Cl23 -0.00257 0.00088 0.00190
Cl24 -0.00016 0.00198 -0.00007
Cl25 0.00142 0.00007 -0.00119
Cl26 0.00012 0.00082 -0.00037
Cl27 0.00068 0.00090 -0.00034
Cl28 0.00176 0.00145 0.00034
Cl29 -0.00114 0.00109 -0.00034
Cl30 -0.00005 -0.00039 -0.00071
Cl31 -0.00652 -0.00301 -0.00010
Cl32 -0.00224 0.00020 -0.00017
Cl33 -0.00112 0.00012 -0.00039
Cl34 -0.00161 -0.00245 -0.00090
Cl35 -0.00188 0.00130 -0.00082
Cl36 -0.00179 -0.00145 -0.00089
Co1 0.00129 0.00016 0.00028
Co2 -0.00111 0.00163 -0.00010
Cu1 -0.00106 -0.00049 0.00077
Cu2 -0.00039 0.00086 0.00068
Cu3 0.00206 -0.00193 -0.00003
Cu4 0.00998 -0.00052 -0.00702
Cu5 0.00029 -0.00013 0.00157
Cu6 0.00029 0.00036 0.00193
Cu7 0.00006 -0.00198 -0.00135
Cu8 0.00375 -0.00072 -0.00247
Cu9 0.00162 0.00328 0.00261

Cl17 moved by 0.01500 0.00000 0.00001; energy -112418.657687
B1 -0.00088 -0.00176 0.00264
B2 0.00165 0.00027 0.00220
Al1 0.00079 0.00148 -0.00071
Al2 -0.00182 -0.00129 0.00140
Al3 -0.00117 0.00083 -0.00042
P1 -0.00034 -0.00071 -0.00010
P2 0.05442 -0.07048 -0.00942
Cl1 -0.00164 -0.00274 0.00200
Cl2 0.00479 0.00050 0.00013
Cl3 0.00180 0.00207 0.00220
Cl4 -0.00097 0.00016 0.00021
Cl5 0.00025 -0.00053 -0.00044
Cl6 0.00080 -0.00137 -0.00084
Cl7 -0.00017 0.00032 0.00064
Cl8 0.00082 -0.00059 0.00037
Cl9 -0.00126 -0.00002 -0.00103
Cl10 -0.00093 -0.00264 -0.00095
Cl11 0.00032 -0.00139 0.00037
Cl12 0.00074 0.00101 -0.00095
Cl13 0.00169 0.00000 -0.00038
Cl14 0.00114 0.00145 -0.00151
Cl15 0.00199 -0.00156 -0.00029
Cl16 -0.00118 -0.00002 -0.00118
Cl17 -0.06549 0.08172 0.00968
Cl18 -0.00199 -0.01153 0.00378
Cl19 0.00749 -0.01843 -0.00895
Cl20 -0.00133 0.01631 0.00567
Cl21 -0.00085 -0.00184 -0.00107
Cl22 0.00148 0.00174 -0.00158
Cl23 -0.00259 0.00087 0.00209
Cl24 0.00050 0.00273 0.00009
Cl25 0.00135 -0.00036 -0.00135
Cl26 -0.00035 0.00045 -0.00043
Cl27 0.00039 0.00078 -0.00029
Cl28 0.00169 0.00136 0.00038
Cl29 -0.00017 0.00066 -0.00029
Cl30 0.00021 -0.00011 -0.00134
Cl31 -0.00075 0.00007 0.00044
Cl32 -0.00182 -0.00024 -0.00054
Cl33 -0.00061 -0.00042 -0.00057
Cl34 -0.00241 -0.00122 -0.00086
Cl35 -0.00017 -0.00100 -0.00054
Cl36 -0.00117 -0.00130 -0.00066
Co1 0.00186 -0.00045 -0.00168
Co2 -0.00021 0.00398 0.00123
Cu1 -0.00133 -0.00055 0.00099
Cu2 -0.00003 0.00099 0.00062
Cu3 0.00227 0.00054 0.00044
Cu4 0.00154 0.00035 -0.00061
Cu5 -0.00028 -0.00026 0.00079
Cu6 -0.00079 0.00024 0.00116
Cu7 -0.00107 -0.00139 -0.00110
Cu8 0.00267 -0.00035 -0.00163
Cu9 0.00113 0.00365 0.00221

Cl17 moved by -0.01500 0.00000 -0.00001; energy -112418.657696
B1 -0.00266 -0.00244 0.00211
B2 0.00343 0.00051 0.00203
Al1 0.00083 0.00055 -0.00086
Al2 -0.00032 -0.00186 -0.00073
Al3 -0.00186 0.00116 -0.00080
P1 0.00133 -0.00095 -0.00134
P2 -0.05599 0.06870 0.00825
Cl1 -0.00124 -0.00251 0.00196
Cl2 -0.00177 0.00078 -0.00001
Cl3 -0.00170 0.00224 0.00071
Cl4 -0.00113 -0.00020 0.00031
Cl5 0.00013 0.00003 -0.00020
Cl6 0.00064 -0.00107 -0.00070
Cl7 -0.00029 0.00037 0.00068
Cl8 0.00086 -0.00044 0.00039
Cl9 -0.00183 0.00061 -0.00093
Cl10 -0.00099 -0.00267 -0.00060
Cl11 -0.00173 -0.00209 -0.00168
Cl12 -0.00039 0.00101 0.00169
Cl13 0.00203 0.00069 -0.00024
Cl14 0.00148 0.00148 -0.00112
Cl15 0.00228 -0.00155 -0.00037
Cl16 -0.00025 0.00030 -0.00060
Cl17 0.06538 -0.07967 -0.00780
Cl18 0.00158 0.01088 -0.00220
Cl19 -0.00639 0.01673 0.00832
Cl20 0.00207 -0.01569 -0.00382
Cl21 -0.00075 -0.00194 -0.00158
Cl22 -0.00007 0.00101 -0.00135
Cl23 -0.00224 0.00080 0.00154
Cl24 0.00028 0.00186 0.00118
Cl25 0.00171 -0.00066 -0.00107
Cl26 0.00049 0.00085 -0.00016
Cl27 0.00059 0.00061 -0.00028
Cl28 0.00175 0.00135 0.00037
Cl29 -0.00028 0.00103 -0.00067
Cl30 0.00008 -0.00053 -0.00046
Cl31 -0.00078 -0.00081 -0.00044
Cl32 -0.00106 -0.00013 -0.00011
Cl33 -0.00092 -0.00037 -0.00063
Cl34 -0.00272 -0.00132 -0.00095
Cl35 -0.00094 -0.00089 -0.00010
Cl36 -0.00192 -0.00154 -0.00084
Co1 0.00039 -0.00071 0.00028
Co2 -0.00157 0.00345 0.00081
Cu1 -0.00084 -0.00067 0.00041
Cu2 -0.00004 0.00096 0.00055
Cu3 0.00151 0.00027 0.00019
Cu4 0.00278 0.00029 -0.00072
Cu5 -0.00023 -0.00014 0.00123
Cu6 -0.00134 0.00061 0.00160
Cu7 -0.00085 -0.00107 -0.00085
Cu8 0.00234 -0.00077 -0.00221
Cu9 0.00114 0.00355 0.00180

Cl17 moved by 0.00570 0.01387 0.00000; energy -112418.656650
B1 -0.00216 -0.00271 0.00319
B2 0.00272 0.00092 0.00255
Al1 0.00074 0.00064 -0.00044
Al2 -0.00136 -0.00221 -0.00152
Al3 -0.00151 0.00154 -0.00171
P1 0.00259 -0.00106 0.00212
P2 -0.04065 0.20023 0.02029
Cl1 -0.00144 -0.00228 0.00207
Cl2 0.00151 0.00090 -0.00212
Cl3 -0.00032 0.00245 0.00184
Cl4 -0.00172 -0.00065 -0.00011
Cl5 0.00006 -0.00004 -0.00019
Cl6 0.00053 -0.00076 -0.00087
Cl7 -0.00003 0.00036 0.00058
Cl8 0.00094 -0.00031 0.00029
Cl9 -0.00167 0.00073 -0.00091
Cl10 -0.00074 -0.00299 -0.00013
Cl11 0.00087 -0.00107 0.00176
Cl12 0.00014 0.00123 0.00119
Cl13 0.00195 0.00066 -0.00053
Cl14 0.00125 0.00181 -0.00172
Cl15 0.00225 -0.00097 -0.00058
Cl16 -0.00068 0.00013 -0.00099
Cl17 0.04655 -0.23841 -0.02442
Cl18 -0.00855 0.00876 -0.00181
Cl19 -0.00282 -0.00094 -0.00110
Cl20 0.00135 0.02729 0.00868
Cl21 -0.00091 -0.00062 -0.00101
Cl22 0.00262 0.00270 -0.00152
Cl23 -0.00247 0.00094 0.00155
Cl24 0.00167 0.00280 -0.00214
Cl25 0.00180 -0.00087 -0.00075
Cl26 -0.00010 0.00072 0.00053
Cl27 0.00046 0.00054 -0.00021
Cl28 0.00141 0.00132 0.00063
Cl29 -0.00048 0.00141 -0.00087
Cl30 -0.00009 -0.00039 -0.00052
Cl31 -0.00088 0.00049 0.00035
Cl32 -0.00125 0.00006 -0.00002
Cl33 -0.00091 -0.00065 -0.00065
Cl34 -0.00258 -0.00122 -0.00104
Cl35 -0.00059 -0.00113 -0.00048
Cl36 -0.00178 -0.00133 -0.00082
Co1 0.00080 -0.00220 -0.00024
Co2 -0.00085 0.00241 0.00025
Cu1 -0.00050 -0.00057 0.00021
Cu2 0.00000 0.00089 0.00051
Cu3 0.00134 0.00001 0.00000
Cu4 0.00198 -0.00007 -0.00071
Cu5 -0.00047 -0.00012 0.00091
Cu6 -0.00138 0.00083 0.00203
Cu7 -0.00079 -0.00116 -0.00075
Cu8 0.00292 -0.00113 -0.00265
Cu9 0.00126 0.00308 0.00203

Cl17 moved by -0.00570 -0.01387 0.00000; energy -112418.656592
B1 -0.00137 -0.00148 0.00154
B2 0.00237 -0.00012 0.00166
Al1 0.00089 0.00137 -0.00114
Al2 -0.00068 -0.00093 0.00217
Al3 -0.00155 0.00044 0.00052
P1 -0.00164 -0.00060 -0.00360
P2 0.04528 -0.21326 -0.02313
Cl1 -0.00142 -0.00297 0.00189
Cl2 0.00172 0.00037 0.00230
Cl3 0.00048 0.00187 0.00112
Cl4 -0.00037 0.00063 0.00064
Cl5 0.00032 -0.00044 -0.00045
Cl6 0.00091 -0.00167 -0.00064
Cl7 -0.00045 0.00033 0.00074
Cl8 0.00075 -0.00072 0.00047
Cl9 -0.00144 -0.00013 -0.00104
Cl10 -0.00119 -0.00231 -0.00143
Cl11 -0.00229 -0.00242 -0.00305
Cl12 0.00019 0.00077 -0.00051
Cl13 0.00176 0.00002 -0.00008
Cl14 0.00137 0.00112 -0.00091
Cl15 0.00202 -0.00213 -0.00007
Cl16 -0.00077 0.00015 -0.00078
Cl17 -0.05319 0.25274 0.02795
Cl18 0.00860 -0.00958 0.00358
Cl19 0.00387 -0.00027 0.00075
Cl20 -0.00099 -0.02799 -0.00730
Cl21 -0.00070 -0.00315 -0.00164
Cl22 -0.00118 0.00007 -0.00141
Cl23 -0.00234 0.00073 0.00207
Cl24 -0.00087 0.00178 0.00337
Cl25 0.00127 -0.00015 -0.00167
Cl26 0.00025 0.00058 -0.00114
Cl27 0.00053 0.00085 -0.00037
Cl28 0.00205 0.00140 0.00011
Cl29 0.00005 0.00027 -0.00008
Cl30 0.00039 -0.00027 -0.00129
Cl31 -0.00064 -0.00121 -0.00034
Cl32 -0.00161 -0.00043 -0.00061
Cl33 -0.00061 -0.00016 -0.00055
Cl34 -0.00255 -0.00132 -0.00076
Cl35 -0.00053 -0.00076 -0.00015
Cl36 -0.00132 -0.00151 -0.00067
Co1 0.00145 0.00103 -0.00110
Co2 -0.00098 0.00501 0.00176
Cu1 -0.00168 -0.00065 0.00119
Cu2 -0.00007 0.00106 0.00066
Cu3 0.00242 0.00078 0.00063
Cu4 0.00234 0.00071 -0.00063
Cu5 -0.00003 -0.00029 0.00113
Cu6 -0.00077 0.00004 0.00073
Cu7 -0.00113 -0.00129 -0.00119
Cu8 0.00209 -0.00001 -0.00123
Cu9 0.00100 0.00412 0.00198

Cl17 moved by 0.00584 0.00436 0.01311; energy -112418.657726
B1 -0.00139 -0.00202 0.00294
B2 0.00225 0.00063 0.00227
Al1 0.00119 0.00035 0.00048
Al2 -0.00102 -0.00190 0.00074
Al3 -0.00168 0.00100 -0.00135
P1 0.00168 -0.00060 0.00068
P2 -0.00638 0.06951 0.03570
Cl1 -0.00156 -0.00254 0.00209
Cl2 0.00219 0.00063 -0.00084
Cl3 0.00110 0.00247 0.00283
Cl4 -0.00141 -0.00045 0.00006
Cl5 0.00002 0.00020 -0.00040
Cl6 0.00033 -0.00066 -0.00161
Cl7 -0.00013 0.00045 0.00049
Cl8 0.00069 -0.00046 0.00020
Cl9 -0.00158 0.00035 -0.00107
Cl10 -0.00093 -0.00274 -0.00070
Cl11 0.00159 -0.00064 0.00264
Cl12 -0.00039 0.00123 0.00253
Cl13 0.00180 0.00022 -0.00050
Cl14 0.00122 0.00160 -0.00157
Cl15 0.00205 -0.00130 -0.00040
Cl16 -0.00110 -0.00001 -0.00117
Cl17 0.00500 -0.08261 -0.04525
Cl18 0.00384 -0.01649 0.00276
Cl19 -0.00852 0.00649 -0.00150
Cl20 0.00148 0.02167 0.00119
Cl21 -0.00078 -0.00113 -0.00111
Cl22 0.00142 0.00180 -0.00140
Cl23 -0.00241 0.00089 0.00174
Cl24 -0.00004 0.00191 0.00223
Cl25 0.00166 -0.00064 -0.00096
Cl26 0.00006 0.00072 0.00022
Cl27 0.00061 0.00080 -0.00020
Cl28 0.00163 0.00137 0.00051
Cl29 0.00002 0.00038 -0.00022
Cl30 0.00020 -0.00052 -0.00073
Cl31 -0.00021 -0.00064 -0.00003
Cl32 -0.00139 -0.00015 -0.00020
Cl33 -0.00071 -0.00054 -0.00066
Cl34 -0.00254 -0.00130 -0.00093
Cl35 -0.00038 -0.00105 -0.00048
Cl36 -0.00145 -0.00139 -0.00077
Co1 0.00069 -0.00133 -0.00070
Co2 -0.00073 0.00334 0.00068
Cu1 -0.00088 -0.00064 0.00059
Cu2 0.00005 0.00094 0.00055
Cu3 0.00169 0.00030 0.00020
Cu4 0.00208 0.00035 -0.00059
Cu5 -0.00039 -0.00026 0.00089
Cu6 -0.00118 0.00052 0.00153
Cu7 -0.00106 -0.00116 -0.00093
Cu8 0.00235 -0.00042 -0.00206
Cu9 0.00139 0.00345 0.00157

Cl17 moved by -0.00584 -0.00436 -0.01311; energy -112418.657712
B1 -0.00215 -0.00219 0.00180
B2 0.00284 0.00016 0.00196
Al1 0.00043 0.00168 -0.00206
Al2 -0.00109 -0.00125 -0.00005
Al3 -0.00135 0.00099 0.00013
P1 -0.00076 -0.00105 -0.00208
P2 0.00587 -0.07038 -0.03612
Cl1 -0.00132 -0.00271 0.00186
Cl2 0.00100 0.00065 0.00096
Cl3 -0.00100 0.00182 0.00004
Cl4 -0.00068 0.00042 0.00045
Cl5 0.00036 -0.00070 -0.00024
Cl6 0.00112 -0.00179 0.00008
Cl7 -0.00033 0.00024 0.00082
Cl8 0.00100 -0.00056 0.00056
Cl9 -0.00152 0.00023 -0.00088
Cl10 -0.00099 -0.00257 -0.00085
Cl11 -0.00290 -0.00280 -0.00381
Cl12 0.00071 0.00078 -0.00173
Cl13 0.00192 0.00047 -0.00012
Cl14 0.00140 0.00134 -0.00106
Cl15 0.00222 -0.00180 -0.00026
Cl16 -0.00033 0.00029 -0.00061
Cl17 -0.00624 0.08375 0.04579
Cl18 -0.00417 0.01594 -0.00131
Cl19 0.00956 -0.00779 0.00129
Cl20 -0.00088 -0.02155 0.00073
Cl21 -0.00082 -0.00264 -0.00154
Cl22 -0.00004 0.00094 -0.00154
Cl23 -0.00241 0.00078 0.00189
Cl24 0.00084 0.00269 -0.00100
Cl25 0.00140 -0.00038 -0.00145
Cl26 0.00009 0.00059 -0.00081
Cl27 0.00038 0.00059 -0.00038
Cl28 0.00181 0.00134 0.00024
Cl29 -0.00048 0.00132 -0.00075
Cl30 0.00010 -0.00013 -0.00107
Cl31 -0.00130 -0.00010 0.00006
Cl32 -0.00149 -0.00022 -0.00044
Cl33 -0.00082 -0.00025 -0.00055
Cl34 -0.00258 -0.00123 -0.00089
Cl35 -0.00073 -0.00084 -0.00016
Cl36 -0.00165 -0.00145 -0.00073
Co1 0.00157 0.00017 -0.00065
Co2 -0.00108 0.00408 0.00135
Cu1 -0.00129 -0.00059 0.00080
Cu2 -0.00012 0.00101 0.00062
Cu3 0.00208 0.00049 0.00042
Cu4 0.00223 0.00029 -0.00074
Cu5 -0.00012 -0.00014 0.00114
Cu6 -0.00095 0.00032 0.00122
Cu7 -0.00086 -0.00131 -0.00101
Cu8 0.00266 -0.00070 -0.00178
Cu9 0.00087 0.00374 0.00245

Cl18 moved by 0.01500 0.00000 0.00001; energy -112418.657648
B1 -0.00140 -0.00080 0.00244
B2 0.00228 0.00022 0.00199
Al1 0.00175 0.00106 -0.00182
Al2 -0.00137 -0.00228 -0.00063
Al3 -0.00085 0.00138 -0.00080
P1 -0.00049 -0.00060 -0.00074
P2 0.05885 -0.02897 0.07039
Cl1 -0.00135 -0.00270 0.00185
Cl2 0.00169 0.00056 0.00024
Cl3 0.00072 0.00181 0.00133
Cl4 -0.00091 0.00012 0.00031
Cl5 0.00004 -0.00016 -0.00016
Cl6 0.00074 -0.00147 -0.00023
Cl7 -0.00076 0.00048 0.00131
Cl8 0.00063 -0.00063 0.00048
Cl9 -0.00158 0.00051 -0.00084
Cl10 -0.00078 -0.00271 -0.00035
Cl11 -0.00045 -0.00060 -0.00006
Cl12 0.00064 0.00091 0.00024
Cl13 0.00306 0.00035 -0.00085
Cl14 0.00143 0.00135 -0.00117
Cl15 0.00261 -0.00100 -0.00011
Cl16 -0.00114 -0.00021 -0.00101
Cl17 -0.00216 -0.00806 0.00891
Cl18 -0.07117 0.03393 -0.08365
Cl19 -0.00241 0.00222 -0.01488
Cl20 0.00989 0.00012 0.02215
Cl21 -0.00080 -0.00154 -0.00126
Cl22 0.00057 0.00128 -0.00155
Cl23 -0.00242 0.00086 0.00183
Cl24 0.00032 0.00243 0.00088
Cl25 0.00148 -0.00067 -0.00109
Cl26 -0.00023 0.00062 -0.00023
Cl27 0.00020 0.00044 -0.00041
Cl28 0.00146 0.00132 0.00049
Cl29 0.00028 0.00048 -0.00018
Cl30 0.00010 -0.00014 -0.00119
Cl31 -0.00073 -0.00042 -0.00015
Cl32 -0.00129 -0.00019 -0.00024
Cl33 0.00134 -0.00029 -0.00061
Cl34 -0.00255 -0.00123 -0.00088
Cl35 -0.00032 -0.00096 -0.00054
Cl36 0.00105 -0.00326 -0.00152
Co1 0.00126 -0.00081 -0.00067
Co2 -0.00120 0.00412 0.00112
Cu1 -0.00085 -0.00055 0.00056
Cu2 0.00009 0.00100 0.00058
Cu3 0.00161 0.00043 0.00017
Cu4 0.00232 0.00031 -0.00068
Cu5 -0.00073 -0.00045 0.00086
Cu6 -0.00114 0.00051 0.00131
Cu7 -0.00102 -0.00137 -0.00105
Cu8 0.00252 -0.00060 -0.00191
Cu9 0.00116 0.00382 0.00203

Cl18 moved by -0.01500 0.00000 -0.00001; energy -112418.657656
B1 -0.00212 -0.00346 0.00231
B2 0.00279 0.00057 0.00223
Al1 -0.00012 0.00097 0.00022
Al2 -0.00069 -0.00086 0.00131
Al3 -0.00221 0.00060 -0.00042
P1 0.00146 -0.00106 -0.00069
P2 -0.05902 0.02836 -0.07247
Cl1 -0.00152 -0.00255 0.00211
Cl2 0.00150 0.00071 -0.00010
Cl3 -0.00057 0.00250 0.00162
Cl4 -0.00119 -0.00016 0.00021
Cl5 0.00034 -0.00033 -0.00048
Cl6 0.00071 -0.00098 -0.00128
Cl7 0.00029 0.00020 0.00001
Cl8 0.00106 -0.00039 0.00028
Cl9 -0.00153 0.00008 -0.00111
Cl10 -0.00115 -0.00259 -0.00120
Cl11 -0.00100 -0.00288 -0.00127
Cl12 -0.00032 0.00111 0.00048
Cl13 0.00060 0.00034 0.00026
Cl14 0.00118 0.00160 -0.00148
Cl15 0.00166 -0.00211 -0.00054
Cl16 -0.00028 0.00051 -0.00077
Cl17 0.00142 0.00901 -0.00751
Cl18 0.07017 -0.03476 0.08673
Cl19 0.00328 -0.00353 0.01462
Cl20 -0.00944 0.00041 -0.02085
Cl21 -0.00081 -0.00224 -0.00139
Cl22 0.00079 0.00145 -0.00137
Cl23 -0.00241 0.00081 0.00180
Cl24 0.00047 0.00215 0.00039
Cl25 0.00158 -0.00035 -0.00133
Cl26 0.00038 0.00068 -0.00037
Cl27 0.00079 0.00096 -0.00017
Cl28 0.00199 0.00140 0.00025
Cl29 -0.00070 0.00117 -0.00075
Cl30 0.00020 -0.00052 -0.00060
Cl31 -0.00078 -0.00034 0.00014
Cl32 -0.00159 -0.00018 -0.00041
Cl33 -0.00275 -0.00050 -0.00060
Cl34 -0.00258 -0.00130 -0.00094
Cl35 -0.00078 -0.00093 -0.00011
Cl36 -0.00405 0.00033 -0.00001
Co1 0.00101 -0.00035 -0.00070
Co2 -0.00060 0.00330 0.00092
Cu1 -0.00133 -0.00067 0.00084
Cu2 -0.00017 0.00095 0.00059
Cu3 0.00216 0.00036 0.00046
Cu4 0.00199 0.00033 -0.00064
Cu5 0.00023 0.00005 0.00116
Cu6 -0.00099 0.00034 0.00144
Cu7 -0.00092 -0.00109 -0.00090
Cu8 0.00247 -0.00050 -0.00192
Cu9 0.00110 0.00339 0.00198

Cl18 moved by 0.00570 0.01387 0.00000; energy -112418.657795
B1 -0.00157 -0.00254 0.00248
B2 0.00267 -0.00076 0.00245
Al1 0.00090 0.00094 -0.00026
Al2 -0.00200 -0.00041 0.00089
Al3 -0.00030 0.00202 -0.00033
P1 0.00049 -0.00064 -0.00037
P2 -0.00459 0.04759 -0.04631
Cl1 -0.00144 -0.00262 0.00196
Cl2 0.00145 0.00065 -0.00013
Cl3 0.00021 0.00194 0.00146
Cl4 -0.00116 -0.00010 0.00020
Cl5 0.00018 -0.00027 -0.00036
Cl6 0.00059 -0.00099 -0.00112
Cl7 -0.00015 0.00041 0.00057
Cl8 0.00081 -0.00052 0.00030
Cl9 -0.00135 -0.00007 -0.00103
Cl10 -0.00083 -0.00282 -0.00083
Cl11 0.00007 0.00052 0.00043
Cl12 0.00033 0.00113 0.00055
Cl13 0.00312 0.00146 -0.00078
Cl14 0.00119 0.00150 -0.00145
Cl15 0.00319 0.00097 0.00001
Cl16 -0.00053 0.00020 -0.00085
Cl17 -0.01162 0.01074 -0.01327
Cl18 0.00501 -0.05748 0.05267
Cl19 -0.00209 -0.00432 -0.00872
Cl20 0.01071 -0.00383 0.01576
Cl21 -0.00083 -0.00147 -0.00135
Cl22 0.00078 0.00140 -0.00125
Cl23 -0.00227 0.00099 0.00189
Cl24 0.00063 0.00246 0.00053
Cl25 0.00141 -0.00081 -0.00126
Cl26 -0.00028 0.00049 -0.00055
Cl27 -0.00025 0.00021 -0.00082
Cl28 0.00142 0.00124 0.00044
Cl29 0.00010 0.00080 -0.00032
Cl30 0.00044 -0.00058 -0.00121
Cl31 -0.00064 -0.00035 -0.00001
Cl32 -0.00176 -0.00038 -0.00043
Cl33 -0.00022 0.00036 -0.00051
Cl34 -0.00252 -0.00093 -0.00128
Cl35 -0.00063 -0.00083 -0.00038
Cl36 -0.00230 -0.00062 -0.00047
Co1 0.00087 -0.00130 -0.00087
Co2 -0.00067 0.00354 0.00098
Cu1 -0.00117 -0.00042 0.00090
Cu2 -0.00009 0.00092 0.00059
Cu3 0.00214 0.00062 0.00034
Cu4 0.00195 0.00017 -0.00073
Cu5 -0.00062 -0.00033 0.00122
Cu6 -0.00098 0.00043 0.00137
Cu7 -0.00131 -0.00177 -0.00106
Cu8 0.00228 0.00014 -0.00168
Cu9 0.00122 0.00329 0.00202

Cl18 moved by -0.00570 -0.01387 0.00000; energy -112418.657799
B1 -0.00197 -0.00163 0.00226
B2 0.00238 0.00152 0.00177
Al1 0.00074 0.00108 -0.00134
Al2 -0.00013 -0.00274 -0.00018
Al3 -0.00275 -0.00005 -0.00088
P1 0.00047 -0.00102 -0.00105
P2 0.00370 -0.04950 0.04576
Cl1 -0.00143 -0.00263 0.00200
Cl2 0.00174 0.00062 0.00026
Cl3 -0.00006 0.00237 0.00150
Cl4 -0.00093 0.00006 0.00032
Cl5 0.00020 -0.00022 -0.00027
Cl6 0.00086 -0.00146 -0.00039
Cl7 -0.00033 0.00028 0.00076
Cl8 0.00088 -0.00051 0.00047
Cl9 -0.00175 0.00065 -0.00092
Cl10 -0.00109 -0.00248 -0.00073
Cl11 -0.00146 -0.00391 -0.00172
Cl12 0.00002 0.00089 0.00017
Cl13 0.00055 -0.00081 0.00018
Cl14 0.00142 0.00143 -0.00118
Cl15 0.00102 -0.00423 -0.00068
Cl16 -0.00091 0.00008 -0.00094
Cl17 0.01046 -0.00962 0.01449
Cl18 -0.00478 0.05767 -0.05145
Cl19 0.00298 0.00293 0.00840
Cl20 -0.01009 0.00450 -0.01395
Cl21 -0.00078 -0.00231 -0.00130
Cl22 0.00057 0.00133 -0.00167
Cl23 -0.00256 0.00068 0.00173
Cl24 0.00015 0.00211 0.00074
Cl25 0.00165 -0.00020 -0.00115
Cl26 0.00043 0.00081 -0.00004
Cl27 0.00125 0.00119 0.00024
Cl28 0.00203 0.00148 0.00030
Cl29 -0.00055 0.00087 -0.00064
Cl30 -0.00014 -0.00007 -0.00059
Cl31 -0.00088 -0.00040 0.00002
Cl32 -0.00112 0.00001 -0.00021
Cl33 -0.00128 -0.00115 -0.00069
Cl34 -0.00261 -0.00160 -0.00054
Cl35 -0.00047 -0.00106 -0.00025
Cl36 -0.00077 -0.00221 -0.00103
Co1 0.00140 0.00014 -0.00051
Co2 -0.00114 0.00390 0.00106
Cu1 -0.00101 -0.00080 0.00049
Cu2 0.00001 0.00103 0.00058
Cu3 0.00164 0.00018 0.00029
Cu4 0.00236 0.00048 -0.00059
Cu5 0.00011 -0.00007 0.00079
Cu6 -0.00115 0.00042 0.00138
Cu7 -0.00061 -0.00068 -0.00089
Cu8 0.00272 -0.00127 -0.00216
Cu9 0.00104 0.00393 0.00199

Cl18 moved by 0.00584 0.00436 0.01311; energy -112418.656529
B1 -0.00114 -0.00025 0.00201
B2 0.00053 0.00108 0.00195
Al1 0.00117 0.00082 -0.00132
Al2 -0.00082 -0.00206 -0.00166
Al3 -0.00135 0.00081 -0.00162
P1 -0.00061 -0.00021 -0.00036
P2 0.07379 -0.05790 0.19668
Cl1 -0.00135 -0.00289 0.00164
Cl2 0.00169 0.00053 -0.00001
Cl3 0.00093 0.00156 0.00129
Cl4 -0.00091 -0.00009 0.00029
Cl5 0.00008 -0.00002 -0.00022
Cl6 0.00082 -0.00147 -0.00053
Cl7 -0.00039 0.00039 0.00093
Cl8 0.00078 -0.00054 0.00047
Cl9 -0.00176 0.00062 -0.00066
Cl10 -0.00077 -0.00287 -0.00006
Cl11 -0.00001 0.00135 0.00126
Cl12 -0.00065 0.00208 0.00169
Cl13 0.00166 -0.00073 -0.00042
Cl14 0.00149 0.00136 -0.00088
Cl15 0.00277 -0.00116 0.00007
Cl16 -0.00142 -0.00041 -0.00102
Cl17 -0.00176 -0.00223 0.00072
Cl18 -0.08963 0.06715 -0.23288
Cl19 -0.00094 -0.00778 0.01145
Cl20 0.01636 -0.00329 0.02215
Cl21 -0.00086 -0.00155 -0.00133
Cl22 0.00034 0.00110 -0.00190
Cl23 -0.00246 0.00082 0.00191
Cl24 0.00036 0.00177 0.00093
Cl25 0.00167 -0.00055 -0.00065
Cl26 -0.00002 0.00088 0.00013
Cl27 0.00051 0.00064 -0.00006
Cl28 0.00145 0.00143 0.00068
Cl29 0.00088 -0.00067 0.00130
Cl30 -0.00024 -0.00089 0.00062
Cl31 -0.00075 -0.00071 0.00012
Cl32 -0.00115 -0.00033 -0.00005
Cl33 0.00101 -0.00088 -0.00078
Cl34 -0.00245 -0.00147 -0.00051
Cl35 0.00044 -0.00121 -0.00089
Cl36 -0.00103 -0.00153 -0.00057
Co1 0.00165 -0.00046 -0.00043
Co2 -0.00136 0.00477 0.00136
Cu1 -0.00055 -0.00066 0.00011
Cu2 0.00011 0.00102 0.00072
Cu3 0.00116 0.00037 -0.00021
Cu4 0.00247 0.00050 -0.00079
Cu5 -0.00047 -0.00037 0.00076
Cu6 -0.00116 0.00077 0.00061
Cu7 -0.00131 -0.00108 -0.00148
Cu8 0.00206 0.00013 -0.00274
Cu9 0.00111 0.00430 0.00218

Cl18 moved by -0.00584 -0.00436 -0.01311; energy -112418.656455
B1 -0.00242 -0.00394 0.00277
B2 0.00457 -0.00022 0.00227
Al1 0.00047 0.00120 -0.00030
Al2 -0.00123 -0.00111 0.00232
Al3 -0.00171 0.00119 0.00043
P1 0.00160 -0.00148 -0.00107
P2 -0.07899 0.06353 -0.21015
Cl1 -0.00153 -0.00235 0.00233
Cl2 0.00149 0.00074 0.00014
Cl3 -0.00080 0.00276 0.00167
Cl4 -0.00118 0.00006 0.00023
Cl5 0.00029 -0.00047 -0.00042
Cl6 0.00063 -0.00098 -0.00097
Cl7 -0.00010 0.00030 0.00041
Cl8 0.00091 -0.00049 0.00029
Cl9 -0.00136 -0.00002 -0.00129
Cl10 -0.00116 -0.00243 -0.00150
Cl11 -0.00141 -0.00473 -0.00255
Cl12 0.00095 -0.00005 -0.00096
Cl13 0.00209 0.00142 -0.00021
Cl14 0.00113 0.00158 -0.00176
Cl15 0.00151 -0.00193 -0.00073
Cl16 0.00000 0.00069 -0.00076
Cl17 0.00092 0.00322 0.00085
Cl18 0.09431 -0.07489 0.24815
Cl19 0.00219 0.00680 -0.01237
Cl20 -0.01669 0.00388 -0.02125
Cl21 -0.00074 -0.00224 -0.00132
Cl22 0.00103 0.00165 -0.00102
Cl23 -0.00236 0.00085 0.00170
Cl24 0.00043 0.00281 0.00033
Cl25 0.00140 -0.00047 -0.00177
Cl26 0.00017 0.00041 -0.00074
Cl27 0.00049 0.00074 -0.00051
Cl28 0.00200 0.00128 0.00006
Cl29 -0.00129 0.00231 -0.00221
Cl30 0.00053 0.00022 -0.00241
Cl31 -0.00078 -0.00003 -0.00010
Cl32 -0.00172 -0.00004 -0.00059
Cl33 -0.00250 0.00005 -0.00043
Cl34 -0.00268 -0.00108 -0.00130
Cl35 -0.00157 -0.00069 0.00026
Cl36 -0.00212 -0.00130 -0.00093
Co1 0.00061 -0.00070 -0.00093
Co2 -0.00045 0.00263 0.00067
Cu1 -0.00162 -0.00054 0.00127
Cu2 -0.00019 0.00093 0.00044
Cu3 0.00259 0.00042 0.00084
Cu4 0.00186 0.00015 -0.00053
Cu5 -0.00003 -0.00004 0.00127
Cu6 -0.00099 0.00008 0.00214
Cu7 -0.00062 -0.00136 -0.00047
Cu8 0.00293 -0.00124 -0.00112
Cu9 0.00115 0.00290 0.00182

Cl19 moved by 0.01500 0.00000 0.00001; energy -112418.656690
B1 -0.00135 -0.00295 0.00269
B2 0.00045 0.00118 0.00235
Al1 0.00066 0.00135 -0.00094
Al2 -0.00052 -0.00140 0.00064
Al3 -0.00099 0.00200 0.00192
P1 -0.00012 -0.00012 -0.00144
P2 0.16873 -0.00740 -0.12203
Cl1 -0.00126 -0.00270 0.00201
Cl2 0.00183 0.00042 0.00070
Cl3 0.00038 0.00194 0.00151
Cl4 -0.00111 -0.00024 0.00034
Cl5 0.00021 -0.00040 -0.00037
Cl6 0.00077 -0.00139 -0.00038
Cl7 -0.00021 0.00041 0.00057
Cl8 0.00092 -0.00059 0.00039
Cl9 -0.00157 0.00026 -0.00103
Cl10 -0.00113 -0.00263 -0.00083
Cl11 -0.00116 -0.00187 -0.00089
Cl12 0.00020 0.00087 -0.00005
Cl13 0.00177 0.00099 -0.00056
Cl14 0.00114 0.00172 -0.00172
Cl15 0.00195 -0.00103 -0.00020
Cl16 -0.00082 0.00023 -0.00093
Cl17 0.00640 -0.00581 -0.01034
Cl18 -0.00294 -0.00184 0.00079
Cl19 -0.19784 0.00806 0.14330
Cl20 0.02252 0.00615 -0.01174
Cl21 -0.00108 -0.00114 -0.00114
Cl22 0.00183 0.00332 -0.00067
Cl23 -0.00217 0.00071 0.00161
Cl24 0.00060 0.00255 0.00045
Cl25 0.00155 -0.00045 -0.00154
Cl26 -0.00067 0.00042 -0.00106
Cl27 -0.00004 0.00028 -0.00071
Cl28 0.00215 0.00126 -0.00009
Cl29 -0.00020 0.00075 -0.00046
Cl30 0.00112 -0.00040 -0.00218
Cl31 -0.00034 -0.00098 -0.00019
Cl32 -0.00117 -0.00009 -0.00023
Cl33 0.00033 -0.00120 -0.00005
Cl34 -0.00233 -0.00157 -0.00047
Cl35 0.00047 -0.00125 -0.00109
Cl36 0.00007 -0.00234 0.00014
Co1 0.00067 -0.00210 -0.00052
Co2 -0.00143 0.00298 0.00030
Cu1 -0.00150 -0.00017 0.00091
Cu2 -0.00018 0.00104 0.00065
Cu3 0.00213 0.00015 0.00092
Cu4 0.00223 0.00050 -0.00062
Cu5 -0.00011 -0.00031 0.00095
Cu6 -0.00139 0.00058 0.00189
Cu7 -0.00091 -0.00101 -0.00083
Cu8 0.00249 -0.00091 -0.00169
Cu9 0.00099 0.00414 0.00197

Cl19 moved by -0.01500 0.00000 -0.00001; energy -112418.656629
B1 -0.00218 -0.00122 0.00204
B2 0.00462 -0.00035 0.00183
Al1 0.00096 0.00069 -0.00065
Al2 -0.00156 -0.00176 0.00003
Al3 -0.00204 -0.00005 -0.00314
P1 0.00109 -0.00156 0.00003
P2 -0.17797 0.00690 0.13082
Cl1 -0.00160 -0.00255 0.00194
Cl2 0.00136 0.00086 -0.00058
Cl3 -0.00024 0.00238 0.00144
Cl4 -0.00098 0.00022 0.00018
Cl5 0.00017 -0.00010 -0.00027
Cl6 0.00068 -0.00106 -0.00113
Cl7 -0.00026 0.00026 0.00075
Cl8 0.00077 -0.00044 0.00038
Cl9 -0.00154 0.00033 -0.00093
Cl10 -0.00080 -0.00267 -0.00073
Cl11 -0.00027 -0.00162 -0.00044
Cl12 0.00013 0.00115 0.00077
Cl13 0.00195 -0.00031 -0.00006
Cl14 0.00148 0.00121 -0.00090
Cl15 0.00231 -0.00207 -0.00045
Cl16 -0.00062 0.00005 -0.00085
Cl17 -0.00748 0.00713 0.01223
Cl18 0.00276 0.00131 0.00078
Cl19 0.20831 -0.00978 -0.15449
Cl20 -0.02303 -0.00605 0.01402
Cl21 -0.00052 -0.00265 -0.00152
Cl22 -0.00045 -0.00054 -0.00224
Cl23 -0.00266 0.00096 0.00201
Cl24 0.00018 0.00196 0.00084
Cl25 0.00152 -0.00057 -0.00086
Cl26 0.00082 0.00092 0.00048
Cl27 0.00104 0.00111 0.00013
Cl28 0.00129 0.00146 0.00084
Cl29 -0.00025 0.00092 -0.00048
Cl30 -0.00081 -0.00027 0.00034
Cl31 -0.00118 0.00021 0.00021
Cl32 -0.00170 -0.00029 -0.00039
Cl33 -0.00181 0.00037 -0.00112
Cl34 -0.00280 -0.00098 -0.00131
Cl35 -0.00158 -0.00064 0.00046
Cl36 -0.00315 -0.00054 -0.00162
Co1 0.00162 0.00093 -0.00081
Co2 -0.00040 0.00445 0.00171
Cu1 -0.00067 -0.00103 0.00047
Cu2 0.00011 0.00091 0.00052
Cu3 0.00164 0.00066 -0.00030
Cu4 0.00210 0.00015 -0.00071
Cu5 -0.00040 -0.00009 0.00108
Cu6 -0.00076 0.00028 0.00087
Cu7 -0.00101 -0.00144 -0.00112
Cu8 0.00251 -0.00023 -0.00215
Cu9 0.00127 0.00308 0.00204

Cl19 moved by 0.00570 0.01387 0.00000; energy -112418.657723
B1 -0.00182 -0.00270 0.00251
B2 0.00120 0.00041 0.00214
Al1 0.00051 0.00211 -0.00048
Al2 -0.00104 -0.00163 0.00012
Al3 -0.00077 0.00146 0.00101
P1 0.00068 0.00000 -0.00042
P2 0.05889 0.02791 -0.04203
Cl1 -0.00149 -0.00276 0.00204
Cl2 0.00146 0.00057 -0.00016
Cl3 0.00010 0.00198 0.00149
Cl4 -0.00140 -0.00067 0.00022
Cl5 0.00023 -0.00088 -0.00054
Cl6 0.00078 -0.00139 -0.00072
Cl7 0.00004 0.00022 0.00041
Cl8 0.00075 -0.00073 0.00030
Cl9 -0.00157 0.00034 -0.00093
Cl10 -0.00095 -0.00268 -0.00069
Cl11 -0.00078 -0.00180 -0.00068
Cl12 0.00020 0.00101 0.00048
Cl13 0.00184 0.00078 -0.00043
Cl14 0.00125 0.00162 -0.00150
Cl15 0.00209 -0.00134 -0.00028
Cl16 -0.00058 0.00023 -0.00086
Cl17 -0.01407 0.00431 0.00914
Cl18 0.00145 -0.00552 -0.00658
Cl19 -0.06847 -0.03776 0.04798
Cl20 0.02101 0.00014 -0.00783
Cl21 -0.00092 -0.00174 -0.00123
Cl22 0.00193 0.00368 -0.00073
Cl23 -0.00248 0.00072 0.00182
Cl24 -0.00030 0.00597 -0.00200
Cl25 0.00151 -0.00022 -0.00124
Cl26 0.00055 0.00342 0.00097
Cl27 0.00018 0.00046 -0.00052
Cl28 0.00184 0.00140 0.00012
Cl29 -0.00026 0.00083 -0.00043
Cl30 0.00034 -0.00018 -0.00049
Cl31 -0.00096 -0.00028 0.00045
Cl32 -0.00137 -0.00014 -0.00026
Cl33 -0.00037 -0.00047 -0.00036
Cl34 -0.00241 -0.00132 -0.00074
Cl35 0.00010 -0.00109 -0.00076
Cl36 -0.00138 -0.00068 -0.00102
Co1 0.00089 -0.00043 -0.00064
Co2 -0.00078 0.00353 0.00067
Cu1 -0.00097 -0.00086 0.00092
Cu2 0.00004 0.00107 0.00064
Cu3 0.00191 0.00025 0.00052
Cu4 0.00209 0.00032 -0.00071
Cu5 -0.00025 -0.00024 0.00096
Cu6 -0.00130 0.00069 0.00149
Cu7 -0.00091 -0.00111 -0.00098
Cu8 0.00258 -0.00055 -0.00209
Cu9 0.00114 0.00374 0.00196

Cl19 moved by -0.00570 -0.01387 0.00000; energy -112418.657740
B1 -0.00171 -0.00150 0.00224
B2 0.00388 0.00041 0.00209
Al1 0.00111 -0.00008 -0.00111
Al2 -0.00106 -0.00151 0.00057
Al3 -0.00229 0.00056 -0.00228
P1 0.00027 -0.00169 -0.00101
P2 -0.05929 -0.02820 0.04089
Cl1 -0.00138 -0.00248 0.00192
Cl2 0.00173 0.00071 0.00030
Cl3 0.00006 0.00234 0.00146
Cl4 -0.00069 0.00066 0.00031
Cl5 0.00015 0.00038 -0.00009
Cl6 0.00067 -0.00106 -0.00079
Cl7 -0.00051 0.00046 0.00091
Cl8 0.00094 -0.00029 0.00047
Cl9 -0.00153 0.00024 -0.00103
Cl10 -0.00098 -0.00263 -0.00087
Cl11 -0.00066 -0.00170 -0.00066
Cl12 0.00014 0.00100 0.00023
Cl13 0.00189 -0.00008 -0.00019
Cl14 0.00137 0.00132 -0.00114
Cl15 0.00218 -0.00176 -0.00038
Cl16 -0.00085 0.00005 -0.00092
Cl17 0.01317 -0.00348 -0.00766
Cl18 -0.00171 0.00511 0.00811
Cl19 0.06949 0.03547 -0.04825
Cl20 -0.02088 0.00049 0.00982
Cl21 -0.00068 -0.00204 -0.00142
Cl22 -0.00050 -0.00082 -0.00215
Cl23 -0.00234 0.00095 0.00181
Cl24 0.00105 -0.00127 0.00318
Cl25 0.00155 -0.00082 -0.00117
Cl26 -0.00042 -0.00225 -0.00162
Cl27 0.00081 0.00093 -0.00005
Cl28 0.00161 0.00131 0.00063
Cl29 -0.00019 0.00086 -0.00053
Cl30 -0.00004 -0.00045 -0.00135
Cl31 -0.00056 -0.00047 -0.00045
Cl32 -0.00151 -0.00023 -0.00038
Cl33 -0.00115 -0.00034 -0.00084
Cl34 -0.00272 -0.00122 -0.00108
Cl35 -0.00121 -0.00080 0.00012
Cl36 -0.00171 -0.00217 -0.00047
Co1 0.00137 -0.00073 -0.00074
Co2 -0.00103 0.00388 0.00137
Cu1 -0.00122 -0.00034 0.00049
Cu2 -0.00012 0.00089 0.00053
Cu3 0.00186 0.00055 0.00011
Cu4 0.00223 0.00033 -0.00061
Cu5 -0.00026 -0.00016 0.00106
Cu6 -0.00084 0.00015 0.00129
Cu7 -0.00101 -0.00135 -0.00096
Cu8 0.00242 -0.00057 -0.00172
Cu9 0.00112 0.00347 0.00205

Cl19 moved by 0.00584 0.00436 0.01311; energy -112418.657677
B1 -0.00192 -0.00204 0.00263
B2 0.00297 -0.00055 0.00316
Al1 0.00123 0.00109 -0.00089
Al2 -0.00166 -0.00183 -0.00033
Al3 -0.00122 0.00166 -0.00133
P1 0.00146 0.00067 -0.00002
P2 -0.04843 0.01287 0.08294
Cl1 -0.00149 -0.00271 0.00190
Cl2 0.00134 0.00062 -0.00032
Cl3 -0.00031 0.00204 0.00146
Cl4 -0.00161 -0.00130 -0.00023
Cl5 0.00012 -0.00026 -0.00026
Cl6 0.00067 -0.00119 -0.00085
Cl7 -0.00042 0.00035 0.00089
Cl8 0.00069 -0.00061 0.00042
Cl9 -0.00138 0.00038 -0.00087
Cl10 -0.00086 -0.00271 -0.00046
Cl11 -0.00050 -0.00164 -0.00061
Cl12 0.00037 0.00119 0.00058
Cl13 0.00176 0.00023 -0.00046
Cl14 0.00130 0.00156 -0.00142
Cl15 0.00227 -0.00167 -0.00044
Cl16 -0.00066 0.00010 -0.00095
Cl17 -0.01045 0.00216 0.00153
Cl18 -0.01347 -0.00526 0.01730
Cl19 0.05490 -0.01747 -0.09555
Cl20 0.01360 0.00362 -0.00827
Cl21 -0.00077 -0.00192 -0.00120
Cl22 0.00099 0.00206 -0.00128
Cl23 -0.00241 0.00094 0.00220
Cl24 0.00065 0.00049 0.00200
Cl25 0.00211 -0.00033 0.00009
Cl26 0.00112 0.00364 0.00213
Cl27 0.00067 0.00079 -0.00011
Cl28 0.00149 0.00122 0.00050
Cl29 -0.00016 0.00082 -0.00059
Cl30 0.00019 0.00046 -0.00187
Cl31 -0.00075 -0.00010 -0.00037
Cl32 -0.00174 -0.00019 -0.00070
Cl33 -0.00057 0.00021 -0.00048
Cl34 -0.00266 -0.00086 -0.00155
Cl35 -0.00048 -0.00090 -0.00061
Cl36 -0.00121 -0.00173 -0.00059
Co1 0.00104 -0.00007 -0.00136
Co2 -0.00038 0.00407 0.00169
Cu1 -0.00098 -0.00037 0.00057
Cu2 -0.00003 0.00095 0.00051
Cu3 0.00182 0.00040 0.00018
Cu4 0.00201 0.00014 -0.00063
Cu5 -0.00036 -0.00025 0.00080
Cu6 -0.00071 -0.00006 0.00124
Cu7 -0.00115 -0.00152 -0.00108
Cu8 0.00273 -0.00044 -0.00119
Cu9 0.00125 0.00325 0.00213

Cl19 moved by -0.00584 -0.00436 -0.01311; energy -112418.657676
B1 -0.00160 -0.00215 0.00213
B2 0.00211 0.00130 0.00106
Al1 0.00039 0.00096 -0.00071
Al2 -0.00044 -0.00132 0.00102
Al3 -0.00182 0.00031 0.00014
P1 -0.00049 -0.00234 -0.00142
P2 0.04640 -0.01416 -0.08428
Cl1 -0.00138 -0.00253 0.00206
Cl2 0.00185 0.00065 0.00046
Cl3 0.00046 0.00227 0.00150
Cl4 -0.00049 0.00127 0.00075
Cl5 0.00026 -0.00026 -0.00037
Cl6 0.00078 -0.00126 -0.00066
Cl7 -0.00004 0.00033 0.00043
Cl8 0.00100 -0.00041 0.00035
Cl9 -0.00172 0.00021 -0.00109
Cl10 -0.00107 -0.00259 -0.00110
Cl11 -0.00094 -0.00185 -0.00073
Cl12 -0.00002 0.00082 0.00013
Cl13 0.00196 0.00045 -0.00016
Cl14 0.00131 0.00138 -0.00122
Cl15 0.00200 -0.00144 -0.00022
Cl16 -0.00078 0.00018 -0.00083
Cl17 0.00945 -0.00125 -0.00011
Cl18 0.01287 0.00450 -0.01526
Cl19 -0.05230 0.01678 0.09512
Cl20 -0.01290 -0.00302 0.01015
Cl21 -0.00083 -0.00186 -0.00144
Cl22 0.00038 0.00070 -0.00164
Cl23 -0.00242 0.00072 0.00142
Cl24 0.00015 0.00413 -0.00074
Cl25 0.00091 -0.00071 -0.00260
Cl26 -0.00102 -0.00246 -0.00280
Cl27 0.00031 0.00060 -0.00048
Cl28 0.00196 0.00149 0.00024
Cl29 -0.00029 0.00087 -0.00036
Cl30 0.00009 -0.00113 0.00006
Cl31 -0.00076 -0.00065 0.00038
Cl32 -0.00114 -0.00018 0.00006
Cl33 -0.00094 -0.00099 -0.00071
Cl34 -0.00246 -0.00167 -0.00027
Cl35 -0.00064 -0.00099 -0.00003
Cl36 -0.00187 -0.00111 -0.00091
Co1 0.00121 -0.00111 -0.00003
Co2 -0.00142 0.00337 0.00035
Cu1 -0.00120 -0.00083 0.00083
Cu2 -0.00004 0.00101 0.00066
Cu3 0.00195 0.00040 0.00046
Cu4 0.00231 0.00051 -0.00069
Cu5 -0.00014 -0.00015 0.00122
Cu6 -0.00143 0.00092 0.00152
Cu7 -0.00077 -0.00093 -0.00086
Cu8 0.00226 -0.00069 -0.00264
Cu9 0.00101 0.00395 0.00188

Cl20 moved by 0.01500 0.00000 0.00001; energy -112418.656526
B1 -0.00313 -0.00366 0.00326
B2 0.00191 0.00085 0.00182
Al1 0.00121 0.00156 -0.00045
Al2 -0.00120 -0.00172 -0.00073
Al3 -0.00161 0.00055 -0.00346
P1 -0.00261 -0.00122 -0.00012
P2 0.18932 0.11195 0.06425
Cl1 -0.00163 -0.00262 0.00193
Cl2 0.00198 0.00042 0.00005
Cl3 0.00308 -0.00084 0.00282
Cl4 -0.00038 0.00107 0.00037
Cl5 0.00014 -0.00061 -0.00035
Cl6 0.00066 -0.00127 -0.00105
Cl7 -0.00027 0.00036 0.00072
Cl8 0.00063 -0.00064 0.00025
Cl9 -0.00141 0.00032 -0.00082
Cl10 -0.00094 -0.00280 -0.00041
Cl11 -0.00058 -0.00139 -0.00022
Cl12 0.00022 0.00110 0.00060
Cl13 0.00231 0.00167 -0.00173
Cl14 0.00127 0.00202 -0.00192
Cl15 0.00232 -0.00095 -0.00024
Cl16 0.00004 0.00053 -0.00078
Cl17 -0.00219 0.00240 0.00220
Cl18 0.00964 0.00710 0.01322
Cl19 0.02380 0.01292 0.00028
Cl20 -0.22306 -0.13321 -0.07785
Cl21 -0.00061 -0.00056 -0.00071
Cl22 0.00109 0.00216 -0.00127
Cl23 -0.00222 0.00098 0.00207
Cl24 0.00042 0.00281 0.00047
Cl25 0.00159 -0.00059 -0.00050
Cl26 0.00029 -0.00021 0.00017
Cl27 0.00103 0.00116 0.00033
Cl28 0.00130 0.00134 0.00093
Cl29 -0.00029 0.00073 -0.00055
Cl30 0.00018 -0.00006 -0.00177
Cl31 -0.00079 -0.00028 -0.00012
Cl32 -0.00179 -0.00003 -0.00046
Cl33 -0.00037 -0.00079 -0.00054
Cl34 -0.00248 -0.00141 -0.00061
Cl35 0.00001 -0.00068 -0.00040
Cl36 -0.00136 -0.00153 -0.00068
Co1 0.00125 -0.00212 -0.00068
Co2 -0.00076 0.00217 0.00057
Cu1 -0.00099 -0.00042 0.00085
Cu2 -0.00008 0.00081 0.00053
Cu3 0.00164 0.00022 -0.00021
Cu4 0.00177 0.00031 -0.00060
Cu5 -0.00045 -0.00022 0.00039
Cu6 -0.00086 0.00029 0.00150
Cu7 -0.00103 -0.00143 -0.00117
Cu8 0.00263 -0.00040 -0.00141
Cu9 0.00134 0.00387 0.00222

Cl20 moved by -0.01500 0.00000 -0.00001; energy -112418.656569
B1 -0.00043 -0.00049 0.00150
B2 0.00317 -0.00003 0.00240
Al1 0.00043 0.00046 -0.00115
Al2 -0.00089 -0.00144 0.00143
Al3 -0.00147 0.00146 0.00218
P1 0.00362 -0.00048 -0.00129
P2 -0.18041 -0.10419 -0.06026
Cl1 -0.00124 -0.00262 0.00203
Cl2 0.00119 0.00088 0.00008
Cl3 -0.00295 0.00521 0.00010
Cl4 -0.00172 -0.00110 0.00015
Cl5 0.00024 0.00012 -0.00029
Cl6 0.00079 -0.00118 -0.00046
Cl7 -0.00021 0.00032 0.00060
Cl8 0.00106 -0.00038 0.00052
Cl9 -0.00170 0.00027 -0.00114
Cl10 -0.00099 -0.00251 -0.00116
Cl11 -0.00086 -0.00211 -0.00112
Cl12 0.00011 0.00092 0.00011
Cl13 0.00142 -0.00101 0.00113
Cl14 0.00135 0.00091 -0.00071
Cl15 0.00195 -0.00211 -0.00045
Cl16 -0.00148 -0.00025 -0.00101
Cl17 0.00120 -0.00154 -0.00070
Cl18 -0.00969 -0.00746 -0.01115
Cl19 -0.02173 -0.01365 -0.00092
Cl20 0.21277 0.12422 0.07438
Cl21 -0.00099 -0.00325 -0.00196
Cl22 0.00027 0.00058 -0.00165
Cl23 -0.00260 0.00069 0.00155
Cl24 0.00036 0.00177 0.00078
Cl25 0.00148 -0.00044 -0.00190
Cl26 -0.00016 0.00152 -0.00071
Cl27 -0.00003 0.00023 -0.00090
Cl28 0.00214 0.00137 -0.00018
Cl29 -0.00015 0.00095 -0.00040
Cl30 0.00013 -0.00061 -0.00003
Cl31 -0.00073 -0.00047 0.00013
Cl32 -0.00109 -0.00034 -0.00017
Cl33 -0.00116 -0.00002 -0.00066
Cl34 -0.00265 -0.00113 -0.00120
Cl35 -0.00113 -0.00123 -0.00024
Cl36 -0.00173 -0.00132 -0.00082
Co1 0.00100 0.00097 -0.00068
Co2 -0.00105 0.00524 0.00145
Cu1 -0.00118 -0.00079 0.00054
Cu2 0.00000 0.00114 0.00063
Cu3 0.00213 0.00059 0.00084
Cu4 0.00256 0.00033 -0.00072
Cu5 -0.00006 -0.00019 0.00165
Cu6 -0.00129 0.00056 0.00126
Cu7 -0.00090 -0.00102 -0.00077
Cu8 0.00237 -0.00072 -0.00243
Cu9 0.00092 0.00334 0.00179

Cl20 moved by 0.00570 0.01387 0.00000; energy -112418.656373
B1 -0.00288 -0.00413 0.00241
B2 0.00112 0.00105 0.00284
Al1 0.00146 0.00125 -0.00016
Al2 -0.00123 -0.00143 -0.00139
Al3 -0.00168 0.00038 -0.00267
P1 -0.00277 0.00012 -0.00048
P2 0.17808 0.14664 0.06766
Cl1 -0.00145 -0.00273 0.00185
Cl2 0.00195 0.00045 0.00031
Cl3 0.00089 0.00243 -0.00031
Cl4 -0.00052 0.00057 0.00030
Cl5 0.00012 -0.00042 -0.00034
Cl6 0.00051 -0.00116 -0.00125
Cl7 -0.00040 0.00039 0.00061
Cl8 0.00056 -0.00069 0.00022
Cl9 -0.00142 0.00030 -0.00071
Cl10 -0.00087 -0.00288 -0.00009
Cl11 -0.00054 -0.00154 0.00010
Cl12 0.00023 0.00105 0.00077
Cl13 0.00235 0.00217 -0.00178
Cl14 0.00128 0.00201 -0.00173
Cl15 0.00149 0.00287 -0.00253
Cl16 0.00010 0.00061 -0.00060
Cl17 0.01394 0.02337 0.01066
Cl18 0.00340 -0.00166 0.00306
Cl19 0.01504 0.00191 0.00185
Cl20 -0.20829 -0.17797 -0.07769
Cl21 -0.00044 -0.00206 -0.00141
Cl22 0.00141 0.00194 -0.00117
Cl23 -0.00195 0.00087 0.00187
Cl24 0.00039 0.00239 0.00022
Cl25 0.00154 -0.00035 -0.00045
Cl26 -0.00142 0.00195 0.00229
Cl27 0.00094 0.00112 0.00009
Cl28 0.00136 0.00135 0.00082
Cl29 -0.00029 0.00079 -0.00052
Cl30 0.00015 -0.00022 -0.00138
Cl31 -0.00104 -0.00012 0.00014
Cl32 -0.00172 -0.00010 -0.00036
Cl33 -0.00037 -0.00070 -0.00064
Cl34 -0.00246 -0.00118 -0.00108
Cl35 0.00070 -0.00116 -0.00104
Cl36 -0.00091 -0.00136 -0.00072
Co1 0.00046 -0.00089 -0.00027
Co2 -0.00107 0.00245 0.00035
Cu1 -0.00091 -0.00044 0.00076
Cu2 -0.00014 0.00083 0.00059
Cu3 0.00156 0.00023 -0.00026
Cu4 0.00187 0.00018 -0.00072
Cu5 -0.00024 -0.00053 0.00092
Cu6 -0.00093 0.00034 0.00159
Cu7 -0.00105 -0.00149 -0.00105
Cu8 0.00269 -0.00040 -0.00159
Cu9 0.00139 0.00359 0.00213

Cl20 moved by -0.00570 -0.01387 0.00000; energy -112418.656423
B1 -0.00063 -0.00005 0.00231
B2 0.00399 -0.00027 0.00135
Al1 0.00016 0.00078 -0.00143
Al2 -0.00085 -0.00173 0.00206
Al3 -0.00135 0.00159 0.00150
P1 0.00366 -0.00179 -0.00092
P2 -0.16644 -0.14060 -0.06322
Cl1 -0.00141 -0.00252 0.00210
Cl2 0.00125 0.00081 -0.00017
Cl3 -0.00069 0.00184 0.00325
Cl4 -0.00155 -0.00058 0.00022
Cl5 0.00026 -0.00008 -0.00030
Cl6 0.00094 -0.00129 -0.00026
Cl7 -0.00007 0.00029 0.00071
Cl8 0.00113 -0.00034 0.00055
Cl9 -0.00169 0.00029 -0.00124
Cl10 -0.00106 -0.00242 -0.00147
Cl11 -0.00090 -0.00195 -0.00144
Cl12 0.00010 0.00097 -0.00005
Cl13 0.00136 -0.00149 0.00119
Cl14 0.00134 0.00092 -0.00088
Cl15 0.00281 -0.00613 0.00197
Cl16 -0.00154 -0.00034 -0.00118
Cl17 -0.01436 -0.02125 -0.00867
Cl18 -0.00367 0.00103 -0.00146
Cl19 -0.01355 -0.00320 -0.00227
Cl20 0.19541 0.17051 0.07339
Cl21 -0.00119 -0.00168 -0.00125
Cl22 -0.00006 0.00079 -0.00176
Cl23 -0.00287 0.00080 0.00176
Cl24 0.00039 0.00220 0.00104
Cl25 0.00152 -0.00066 -0.00195
Cl26 0.00159 -0.00065 -0.00293
Cl27 0.00004 0.00026 -0.00067
Cl28 0.00209 0.00137 -0.00009
Cl29 -0.00015 0.00088 -0.00043
Cl30 0.00015 -0.00044 -0.00042
Cl31 -0.00048 -0.00063 -0.00013
Cl32 -0.00115 -0.00027 -0.00027
Cl33 -0.00116 -0.00010 -0.00056
Cl34 -0.00267 -0.00136 -0.00072
Cl35 -0.00185 -0.00072 0.00043
Cl36 -0.00219 -0.00149 -0.00078
Co1 0.00181 -0.00030 -0.00109
Co2 -0.00075 0.00500 0.00170
Cu1 -0.00126 -0.00077 0.00063
Cu2 0.00007 0.00113 0.00058
Cu3 0.00221 0.00057 0.00088
Cu4 0.00246 0.00047 -0.00061
Cu5 -0.00027 0.00012 0.00112
Cu6 -0.00121 0.00052 0.00117
Cu7 -0.00088 -0.00096 -0.00090
Cu8 0.00231 -0.00072 -0.00225
Cu9 0.00087 0.00362 0.00188

Cl20 moved by 0.00584 0.00436 0.01311; energy -112418.656634
B1 -0.00280 -0.00445 0.00340
B2 0.00039 0.00142 0.00369
Al1 0.00157 0.00130 -0.00052
Al2 -0.00080 -0.00228 -0.00049
Al3 -0.00251 0.00065 -0.00253
P1 -0.00169 -0.00056 -0.00058
P2 0.16325 0.11648 0.08937
Cl1 -0.00157 -0.00268 0.00196
Cl2 0.00188 0.00050 0.00036
Cl3 0.00276 -0.00088 0.00276
Cl4 -0.00069 0.00048 0.00029
Cl5 0.00010 -0.00040 -0.00028
Cl6 0.00056 -0.00118 -0.00108
Cl7 -0.00051 0.00034 0.00076
Cl8 0.00056 -0.00066 0.00025
Cl9 -0.00154 0.00060 -0.00083
Cl10 -0.00106 -0.00259 -0.00079
Cl11 -0.00058 -0.00127 -0.00018
Cl12 -0.00004 0.00108 0.00054
Cl13 0.00147 0.00111 0.00019
Cl14 0.00120 0.00219 -0.00201
Cl15 0.00243 -0.00146 -0.00012
Cl16 0.00007 0.00065 -0.00077
Cl17 0.00777 0.01405 0.00058
Cl18 0.02285 0.00767 0.01640
Cl19 -0.00019 0.00001 -0.00236
Cl20 -0.19401 -0.13715 -0.10711
Cl21 -0.00049 -0.00176 -0.00096
Cl22 0.00119 0.00181 -0.00126
Cl23 -0.00209 0.00088 0.00196
Cl24 0.00043 0.00245 0.00041
Cl25 0.00156 -0.00043 -0.00020
Cl26 -0.00145 0.00228 0.00278
Cl27 0.00121 0.00116 0.00023
Cl28 0.00154 0.00132 0.00075
Cl29 -0.00021 0.00057 -0.00044
Cl30 0.00021 -0.00024 -0.00124
Cl31 -0.00085 -0.00024 -0.00001
Cl32 -0.00171 -0.00005 -0.00050
Cl33 -0.00006 -0.00099 -0.00087
Cl34 -0.00242 -0.00118 -0.00121
Cl35 0.00105 -0.00135 -0.00176
Cl36 -0.00061 -0.00133 -0.00080
Co1 0.00074 -0.00097 -0.00051
Co2 -0.00077 0.00229 0.00065
Cu1 -0.00087 -0.00050 0.00065
Cu2 -0.00012 0.00082 0.00053
Cu3 0.00155 0.00009 -0.00013
Cu4 0.00181 0.00017 -0.00055
Cu5 -0.00032 -0.00012 0.00064
Cu6 -0.00094 0.00038 0.00143
Cu7 -0.00116 -0.00137 -0.00106
Cu8 0.00254 -0.00028 -0.00161
Cu9 0.00134 0.00364 0.00215

Cl20 moved by -0.00584 -0.00436 -0.01311; energy -112418.656648
B1 -0.00073 0.00018 0.00135
B2 0.00471 -0.00063 0.00050
Al1 0.00005 0.00073 -0.00107
Al2 -0.00127 -0.00087 0.00117
Al3 -0.00054 0.00135 0.00135
P1 0.00270 -0.00113 -0.00088
P2 -0.15393 -0.11027 -0.08813
Cl1 -0.00131 -0.00257 0.00201
Cl2 0.00131 0.00077 -0.00021
Cl3 -0.00266 0.00527 0.00019
Cl4 -0.00141 -0.00052 0.00023
Cl5 0.00028 -0.00009 -0.00036
Cl6 0.00089 -0.00127 -0.00043
Cl7 0.00004 0.00034 0.00056
Cl8 0.00114 -0.00036 0.00051
Cl9 -0.00156 -0.00001 -0.00113
Cl10 -0.00087 -0.00272 -0.00077
Cl11 -0.00086 -0.00222 -0.00116
Cl12 0.00037 0.00092 0.00017
Cl13 0.00224 -0.00037 -0.00082
Cl14 0.00141 0.00077 -0.00064
Cl15 0.00182 -0.00160 -0.00056
Cl16 -0.00150 -0.00036 -0.00101
Cl17 -0.00850 -0.01271 0.00085
Cl18 -0.02217 -0.00805 -0.01406
Cl19 0.00105 -0.00134 0.00195
Cl20 0.18344 0.12989 0.10610
Cl21 -0.00113 -0.00203 -0.00171
Cl22 0.00017 0.00092 -0.00166
Cl23 -0.00274 0.00079 0.00166
Cl24 0.00035 0.00213 0.00086
Cl25 0.00151 -0.00059 -0.00227
Cl26 0.00165 -0.00102 -0.00343
Cl27 -0.00023 0.00023 -0.00082
Cl28 0.00192 0.00139 -0.00002
Cl29 -0.00023 0.00111 -0.00050
Cl30 0.00009 -0.00042 -0.00056
Cl31 -0.00067 -0.00051 0.00002
Cl32 -0.00117 -0.00032 -0.00014
Cl33 -0.00147 0.00019 -0.00033
Cl34 -0.00271 -0.00136 -0.00059
Cl35 -0.00218 -0.00053 0.00115
Cl36 -0.00249 -0.00152 -0.00070
Co1 0.00152 -0.00019 -0.00087
Co2 -0.00103 0.00512 0.00137
Cu1 -0.00131 -0.00071 0.00074
Cu2 0.00004 0.00114 0.00064
Cu3 0.00222 0.00070 0.00076
Cu4 0.00250 0.00047 -0.00077
Cu5 -0.00018 -0.00029 0.00140
Cu6 -0.00120 0.00047 0.00133
Cu7 -0.00077 -0.00108 -0.00089
Cu8 0.00245 -0.00084 -0.00224
Cu9 0.00091 0.00356 0.00186

Cl21 moved by 0.01500 0.00000 0.00001; energy -112418.657932
B1 -0.00088 -0.00241 0.00189
B2 0.00202 0.00051 0.00280
Al1 -0.00194 0.00161 -0.00056
Al2 -0.00122 -0.00107 -0.00119
Al3 -0.00090 0.00014 0.00050
P1 0.00006 -0.00029 -0.00066
P2 0.00015 -0.00038 -0.00077
Cl1 -0.00088 -0.00249 0.00186
Cl2 0.00165 0.00055 0.00016
Cl3 0.00041 0.00195 0.00134
Cl4 -0.00107 -0.00009 0.00025
Cl5 0.00058 -0.00076 -0.00037
Cl6 0.00546 0.00006 -0.00124
Cl7 0.00626 0.00270 0.00511
Cl8 0.00179 -0.00015 0.00050
Cl9 -0.00135 -0.00031 -0.00077
Cl10 -0.00002 -0.00579 0.00199
Cl11 -0.00097 -0.00174 -0.00035
Cl12 0.00030 0.00095 0.00052
Cl13 0.00178 0.00071 -0.00011
Cl14 0.00115 0.00147 -0.00119
Cl15 0.00273 -0.00103 0.00211
Cl16 -0.00078 0.00016 -0.00126
Cl17 -0.00043 0.00027 0.00081
Cl18 -0.00016 -0.00026 0.00063
Cl19 0.00015 -0.00066 0.00007
Cl20 0.00057 0.00066 0.00113
Cl21 -0.03257 0.03022 -0.01349
Cl22 0.00106 -0.00126 0.00081
Cl23 0.00000 -0.00180 -0.00144
Cl24 0.00004 0.00405 0.00152
Cl25 0.00131 -0.00019 -0.00124
Cl26 0.00473 0.00339 -0.00290
Cl27 0.00278 0.00102 -0.00238
Cl28 0.00208 0.00141 0.00002
Cl29 -0.00021 0.00088 -0.00048
Cl30 0.00018 -0.00041 -0.00087
Cl31 -0.00062 -0.00043 -0.00017
Cl32 -0.00135 -0.00018 -0.00007
Cl33 -0.00058 -0.00072 -0.00080
Cl34 -0.00254 -0.00114 -0.00127
Cl35 0.00039 -0.00121 -0.00104
Cl36 -0.00146 -0.00144 -0.00085
Co1 0.01274 -0.02866 -0.00564
Co2 -0.00184 0.00336 -0.00004
Cu1 -0.00137 -0.00053 0.00060
Cu2 -0.00103 0.00083 0.00052
Cu3 0.00199 0.00035 0.00033
Cu4 0.00210 0.00037 -0.00072
Cu5 -0.00157 -0.00436 0.01478
Cu6 -0.00078 0.00028 0.00120
Cu7 -0.00083 -0.00123 -0.00020
Cu8 0.00238 -0.00056 -0.00190
Cu9 0.00050 0.00370 0.00253

Cl21 moved by -0.01500 0.00000 -0.00001; energy -112418.657955
B1 -0.00261 -0.00179 0.00285
B2 0.00306 0.00028 0.00143
Al1 0.00355 0.00042 -0.00102
Al2 -0.00089 -0.00208 0.00187
Al3 -0.00209 0.00187 -0.00170
P1 0.00092 -0.00140 -0.00073
P2 -0.00104 -0.00068 -0.00033
Cl1 -0.00199 -0.00283 0.00208
Cl2 0.00154 0.00072 -0.00003
Cl3 -0.00027 0.00237 0.00161
Cl4 -0.00102 0.00006 0.00027
Cl5 -0.00019 0.00026 -0.00027
Cl6 -0.00421 -0.00259 -0.00024
Cl7 -0.00677 -0.00204 -0.00384
Cl8 -0.00011 -0.00088 0.00026
Cl9 -0.00175 0.00090 -0.00119
Cl10 -0.00190 0.00051 -0.00353
Cl11 -0.00046 -0.00175 -0.00099
Cl12 0.00004 0.00106 0.00019
Cl13 0.00194 -0.00002 -0.00051
Cl14 0.00146 0.00145 -0.00143
Cl15 0.00162 -0.00195 -0.00277
Cl16 -0.00066 0.00011 -0.00052
Cl17 -0.00036 0.00046 0.00066
Cl18 -0.00017 -0.00020 0.00076
Cl19 0.00069 -0.00062 -0.00026
Cl20 0.00018 0.00002 0.00078
Cl21 0.03111 -0.03391 0.01077
Cl22 0.00024 0.00399 -0.00360
Cl23 -0.00482 0.00343 0.00508
Cl24 0.00077 0.00055 -0.00019
Cl25 0.00174 -0.00083 -0.00117
Cl26 -0.00440 -0.00200 0.00223
Cl27 -0.00183 0.00036 0.00184
Cl28 0.00137 0.00131 0.00072
Cl29 -0.00026 0.00082 -0.00048
Cl30 0.00012 -0.00023 -0.00092
Cl31 -0.00089 -0.00033 0.00016
Cl32 -0.00156 -0.00015 -0.00049
Cl33 -0.00095 -0.00008 -0.00040
Cl34 -0.00259 -0.00138 -0.00054
Cl35 -0.00152 -0.00066 0.00042
Cl36 -0.00164 -0.00140 -0.00066
Co1 -0.01088 0.02744 0.00410
Co2 0.00003 0.00402 0.00200
Cu1 -0.00081 -0.00069 0.00079
Cu2 0.00095 0.00116 0.00063
Cu3 0.00180 0.00046 0.00028
Cu4 0.00221 0.00028 -0.00060
Cu5 0.00137 0.00393 -0.01268
Cu6 -0.00134 0.00057 0.00155
Cu7 -0.00109 -0.00124 -0.00175
Cu8 0.00261 -0.00056 -0.00193
Cu9 0.00175 0.00350 0.00148

Cl21 moved by 0.00570 0.01387 0.00000; energy -112418.657513
B1 -0.00160 -0.00172 0.00168
B2 0.00398 0.00054 0.00084
Al1 0.00107 0.00260 -0.00075
Al2 -0.00036 -0.00256 0.00335
Al3 -0.00234 -0.00060 0.00110
P1 0.00072 -0.00192 -0.00065
P2 -0.00279 -0.00241 -0.00060
Cl1 -0.00171 -0.00288 0.00205
Cl2 0.00150 0.00078 -0.00016
Cl3 -0.00027 0.00229 0.00154
Cl4 -0.00082 0.00034 0.00031
Cl5 0.00025 -0.00059 -0.00038
Cl6 0.00364 -0.00101 -0.00078
Cl7 0.00266 0.00088 0.00165
Cl8 0.00066 -0.00079 0.00044
Cl9 -0.00197 0.00139 -0.00141
Cl10 -0.00399 0.00293 -0.00555
Cl11 -0.00037 -0.00165 -0.00124
Cl12 -0.00018 0.00095 0.00001
Cl13 0.00190 0.00015 -0.00027
Cl14 0.00138 0.00125 -0.00092
Cl15 0.00267 -0.00204 0.00080
Cl16 -0.00066 0.00009 -0.00135
Cl17 -0.00036 0.00160 0.00113
Cl18 0.00017 0.00005 0.00080
Cl19 0.00102 -0.00079 -0.00033
Cl20 0.00172 -0.00024 0.00083
Cl21 0.01578 -0.10017 -0.00605
Cl22 -0.00315 0.00416 -0.00542
Cl23 -0.00509 0.00152 0.00336
Cl24 0.00274 0.00868 0.00429
Cl25 0.00141 0.00031 -0.00138
Cl26 0.00433 0.00228 -0.00246
Cl27 0.00212 0.00059 -0.00370
Cl28 0.00219 0.00154 -0.00010
Cl29 -0.00026 0.00076 -0.00044
Cl30 -0.00009 0.00032 -0.00098
Cl31 -0.00086 -0.00040 -0.00007
Cl32 -0.00163 -0.00016 -0.00074
Cl33 -0.00108 -0.00006 -0.00041
Cl34 -0.00262 -0.00158 -0.00027
Cl35 -0.00187 -0.00097 0.00062
Cl36 -0.00194 -0.00158 -0.00075
Co1 -0.01906 0.07881 0.01393
Co2 0.00043 0.00583 0.00226
Cu1 -0.00106 -0.00102 0.00067
Cu2 0.00065 0.00153 0.00082
Cu3 0.00176 0.00023 0.00048
Cu4 0.00235 0.00038 -0.00047
Cu5 -0.00294 -0.00063 -0.00453
Cu6 -0.00070 0.00057 0.00054
Cu7 -0.00100 -0.00075 -0.00173
Cu8 0.00260 -0.00063 -0.00188
Cu9 0.00109 0.00383 0.00226

Cl21 moved by -0.00570 -0.01387 0.00000; energy -112418.657557
B1 -0.00190 -0.00248 0.00306
B2 0.00111 0.00025 0.00338
Al1 0.00050 -0.00055 -0.00084
Al2 -0.00175 -0.00060 -0.00267
Al3 -0.00066 0.00261 -0.00229
P1 0.00026 0.00022 -0.00075
P2 0.00185 0.00136 -0.00052
Cl1 -0.00116 -0.00243 0.00190
Cl2 0.00169 0.00050 0.00028
Cl3 0.00041 0.00204 0.00141
Cl4 -0.00128 -0.00037 0.00021
Cl5 0.00014 0.00008 -0.00025
Cl6 -0.00225 -0.00145 -0.00073
Cl7 -0.00306 -0.00018 -0.00030
Cl8 0.00104 -0.00023 0.00032
Cl9 -0.00113 -0.00080 -0.00055
Cl10 0.00204 -0.00819 0.00398
Cl11 -0.00106 -0.00184 -0.00011
Cl12 0.00052 0.00106 0.00070
Cl13 0.00182 0.00054 -0.00035
Cl14 0.00123 0.00167 -0.00170
Cl15 0.00165 -0.00097 -0.00151
Cl16 -0.00079 0.00019 -0.00044
Cl17 -0.00042 -0.00083 0.00034
Cl18 -0.00049 -0.00051 0.00060
Cl19 -0.00017 -0.00049 0.00014
Cl20 -0.00092 0.00091 0.00106
Cl21 -0.01935 0.10092 0.00417
Cl22 0.00450 -0.00143 0.00264
Cl23 0.00024 0.00017 0.00035
Cl24 -0.00197 -0.00422 -0.00305
Cl25 0.00165 -0.00133 -0.00104
Cl26 -0.00408 -0.00097 0.00182
Cl27 -0.00114 0.00076 0.00314
Cl28 0.00126 0.00117 0.00084
Cl29 -0.00020 0.00094 -0.00052
Cl30 0.00040 -0.00097 -0.00082
Cl31 -0.00065 -0.00036 0.00005
Cl32 -0.00127 -0.00018 0.00017
Cl33 -0.00044 -0.00073 -0.00080
Cl34 -0.00250 -0.00095 -0.00154
Cl35 0.00075 -0.00091 -0.00124
Cl36 -0.00116 -0.00126 -0.00075
Co1 0.02327 -0.08421 -0.01649
Co2 -0.00223 0.00153 -0.00029
Cu1 -0.00112 -0.00020 0.00072
Cu2 -0.00073 0.00046 0.00034
Cu3 0.00203 0.00058 0.00014
Cu4 0.00195 0.00027 -0.00084
Cu5 0.00238 -0.00002 0.00682
Cu6 -0.00142 0.00027 0.00222
Cu7 -0.00092 -0.00172 -0.00022
Cu8 0.00239 -0.00049 -0.00194
Cu9 0.00116 0.00338 0.00176

Cl21 moved by 0.00584 0.00436 0.01311; energy -112418.657459
B1 -0.00130 -0.00296 0.00030
B2 0.00343 0.00040 0.00124
Al1 -0.00114 0.00144 0.00155
Al2 -0.00088 -0.00159 -0.00021
Al3 0.00006 0.00142 0.00116
P1 0.00044 -0.00127 -0.00040
P2 -0.00197 -0.00124 -0.00089
Cl1 -0.00111 -0.00269 0.00170
Cl2 0.00152 0.00072 -0.00022
Cl3 0.00005 0.00216 0.00143
Cl4 -0.00096 0.00011 0.00029
Cl5 0.00039 -0.00055 -0.00057
Cl6 0.00232 -0.00075 -0.00165
Cl7 0.00952 0.00271 0.00770
Cl8 0.00112 -0.00043 0.00015
Cl9 -0.00150 -0.00006 -0.00069
Cl10 -0.00005 -0.00466 0.00202
Cl11 -0.00080 -0.00176 -0.00053
Cl12 0.00010 0.00097 0.00043
Cl13 0.00180 0.00097 0.00006
Cl14 0.00148 0.00119 -0.00041
Cl15 0.00407 -0.00124 0.00447
Cl16 -0.00113 0.00035 0.00145
Cl17 -0.00017 0.00094 0.00093
Cl18 0.00000 -0.00020 0.00070
Cl19 0.00071 -0.00067 -0.00008
Cl20 0.00141 -0.00006 0.00120
Cl21 -0.01420 -0.02599 -0.09261
Cl22 0.00124 -0.00160 -0.00130
Cl23 -0.00466 0.00174 0.00179
Cl24 0.00160 0.00641 0.00138
Cl25 0.00139 -0.00046 -0.00131
Cl26 0.00130 0.00141 -0.00207
Cl27 -0.00239 -0.00135 0.00620
Cl28 0.00172 0.00137 0.00011
Cl29 -0.00014 0.00091 -0.00035
Cl30 0.00005 -0.00009 -0.00090
Cl31 -0.00082 -0.00039 0.00004
Cl32 -0.00131 -0.00030 -0.00009
Cl33 -0.00103 -0.00011 -0.00033
Cl34 -0.00262 -0.00134 -0.00050
Cl35 -0.00147 -0.00093 0.00041
Cl36 -0.00172 -0.00148 -0.00072
Co1 -0.00730 0.03649 0.01144
Co2 -0.00215 0.00495 0.00045
Cu1 -0.00113 -0.00069 0.00068
Cu2 0.00015 0.00138 0.00114
Cu3 0.00185 0.00050 0.00025
Cu4 0.00261 0.00037 -0.00099
Cu5 0.00996 -0.01607 0.05668
Cu6 -0.00090 0.00037 0.00090
Cu7 -0.00090 -0.00136 -0.00149
Cu8 0.00249 -0.00063 -0.00206
Cu9 0.00098 0.00368 0.00214

Cl21 moved by -0.00584 -0.00436 -0.01311; energy -112418.657504
B1 -0.00218 -0.00126 0.00439
B2 0.00167 0.00038 0.00297
Al1 0.00271 0.00059 -0.00315
Al2 -0.00125 -0.00152 0.00082
Al3 -0.00302 0.00062 -0.00234
P1 0.00054 -0.00041 -0.00099
P2 0.00104 0.00018 -0.00024
Cl1 -0.00174 -0.00262 0.00224
Cl2 0.00167 0.00055 0.00034
Cl3 0.00009 0.00216 0.00152
Cl4 -0.00114 -0.00014 0.00023
Cl5 0.00000 0.00005 -0.00006
Cl6 -0.00087 -0.00171 0.00014
Cl7 -0.01022 -0.00211 -0.00657
Cl8 0.00058 -0.00059 0.00061
Cl9 -0.00159 0.00063 -0.00126
Cl10 -0.00186 -0.00065 -0.00354
Cl11 -0.00064 -0.00173 -0.00080
Cl12 0.00025 0.00104 0.00029
Cl13 0.00192 -0.00027 -0.00068
Cl14 0.00113 0.00173 -0.00219
Cl15 0.00037 -0.00175 -0.00496
Cl16 -0.00034 -0.00008 -0.00315
Cl17 -0.00061 -0.00019 0.00054
Cl18 -0.00033 -0.00026 0.00069
Cl19 0.00014 -0.00061 -0.00010
Cl20 -0.00061 0.00073 0.00071
Cl21 0.01313 0.02076 0.09373
Cl22 0.00007 0.00433 -0.00151
Cl23 -0.00016 -0.00007 0.00189
Cl24 -0.00083 -0.00189 -0.00007
Cl25 0.00166 -0.00057 -0.00110
Cl26 -0.00117 -0.00011 0.00145
Cl27 0.00343 0.00276 -0.00691
Cl28 0.00172 0.00133 0.00063
Cl29 -0.00032 0.00079 -0.00061
Cl30 0.00025 -0.00056 -0.00090
Cl31 -0.00070 -0.00037 -0.00005
Cl32 -0.00159 -0.00005 -0.00047
Cl33 -0.00050 -0.00068 -0.00087
Cl34 -0.00251 -0.00118 -0.00131
Cl35 0.00033 -0.00096 -0.00103
Cl36 -0.00138 -0.00136 -0.00078
Co1 0.00983 -0.03778 -0.01260
Co2 0.00031 0.00245 0.00150
Cu1 -0.00105 -0.00052 0.00071
Cu2 -0.00023 0.00061 0.00002
Cu3 0.00194 0.00031 0.00036
Cu4 0.00171 0.00028 -0.00033
Cu5 -0.01115 0.01732 -0.05871
Cu6 -0.00122 0.00047 0.00186
Cu7 -0.00103 -0.00112 -0.00047
Cu8 0.00250 -0.00048 -0.00177
Cu9 0.00127 0.00352 0.00188

Cl22 moved by 0.01500 0.00000 0.00001; energy -112418.657734
B1 0.00077 -0.00141 0.00172
B2 0.00171 0.00038 0.00204
Al1 -0.00037 0.00094 -0.00047
Al2 -0.00129 -0.00122 0.00004
Al3 -0.00095 0.00159 -0.00071
P1 -0.00060 0.00051 0.00025
P2 -0.00106 -0.00284 0.00049
Cl1 0.00502 0.00167 0.00053
Cl2 0.00173 0.00053 -0.00024
Cl3 0.00090 0.00158 0.00111
Cl4 -0.00081 -0.00106 -0.00010
Cl5 0.00033 -0.00023 -0.00038
Cl6 0.00129 -0.00126 -0.00109
Cl7 0.00021 0.00022 0.00055
Cl8 0.00113 -0.00037 0.00023
Cl9 -0.00145 0.00011 -0.00094
Cl10 -0.00075 -0.00301 -0.00053
Cl11 -0.00040 -0.00174 -0.00152
Cl12 0.00020 0.00097 0.00040
Cl13 0.00134 0.00061 -0.00008
Cl14 0.00104 0.00137 -0.00119
Cl15 0.00069 -0.00072 0.00099
Cl16 -0.00100 -0.00068 -0.00156
Cl17 0.00034 0.00208 0.00065
Cl18 -0.00028 -0.00008 0.00031
Cl19 0.00155 0.00019 -0.00053
Cl20 0.00079 0.00096 0.00114
Cl21 -0.00037 -0.00621 0.00061
Cl22 -0.06062 -0.03074 -0.04931
Cl23 -0.00421 0.00097 0.00038
Cl24 0.00403 0.00371 0.00684
Cl25 0.00146 -0.00077 -0.00077
Cl26 -0.00013 0.00064 -0.00033
Cl27 0.00018 0.00051 -0.00020
Cl28 0.00165 0.00127 0.00051
Cl29 -0.00019 0.00110 -0.00036
Cl30 0.00015 -0.00004 -0.00048
Cl31 -0.00035 -0.00029 0.00008
Cl32 0.00113 0.00051 0.00505
Cl33 -0.00047 -0.00059 -0.00053
Cl34 -0.00243 -0.00136 -0.00079
Cl35 -0.00030 -0.00093 -0.00041
Cl36 -0.00103 -0.00112 -0.00056
Co1 0.01167 -0.00721 0.01278
Co2 0.03668 0.03866 0.02519
Cu1 -0.00121 -0.00073 0.00065
Cu2 0.00047 0.00150 0.00205
Cu3 0.00239 0.00046 0.00016
Cu4 0.00179 0.00025 -0.00069
Cu5 -0.00049 0.00006 0.00027
Cu6 -0.00046 0.00030 0.00052
Cu7 -0.00096 -0.00127 -0.00104
Cu8 0.00171 -0.00108 -0.00252
Cu9 -0.00018 0.00331 0.00179

Cl22 moved by -0.01500 0.00000 -0.00001; energy -112418.657721
B1 -0.00427 -0.00279 0.00304
B2 0.00336 0.00040 0.00219
Al1 0.00198 0.00110 -0.00112
Al2 -0.00082 -0.00193 0.00063
Al3 -0.00207 0.00041 -0.00051
P1 0.00160 -0.00219 -0.00164
P2 0.00017 0.00182 -0.00161
Cl1 -0.00779 -0.00689 0.00342
Cl2 0.00147 0.00074 0.00036
Cl3 -0.00075 0.00274 0.00185
Cl4 -0.00128 0.00101 0.00061
Cl5 0.00005 -0.00027 -0.00026
Cl6 0.00017 -0.00119 -0.00042
Cl7 -0.00069 0.00046 0.00076
Cl8 0.00055 -0.00066 0.00053
Cl9 -0.00164 0.00048 -0.00101
Cl10 -0.00117 -0.00230 -0.00101
Cl11 -0.00104 -0.00176 0.00019
Cl12 0.00014 0.00104 0.00031
Cl13 0.00238 0.00009 -0.00054
Cl14 0.00157 0.00156 -0.00144
Cl15 0.00363 -0.00233 -0.00172
Cl16 -0.00044 0.00097 -0.00021
Cl17 -0.00121 -0.00141 0.00082
Cl18 -0.00006 -0.00038 0.00109
Cl19 -0.00072 -0.00150 0.00035
Cl20 -0.00003 -0.00029 0.00076
Cl21 -0.00119 0.00241 -0.00322
Cl22 0.06074 0.03162 0.04536
Cl23 -0.00065 0.00069 0.00331
Cl24 -0.00328 0.00087 -0.00561
Cl25 0.00160 -0.00026 -0.00164
Cl26 0.00027 0.00065 -0.00026
Cl27 0.00081 0.00087 -0.00039
Cl28 0.00180 0.00144 0.00023
Cl29 -0.00028 0.00060 -0.00061
Cl30 0.00015 -0.00061 -0.00131
Cl31 -0.00116 -0.00047 -0.00009
Cl32 -0.00402 -0.00083 -0.00556
Cl33 -0.00105 -0.00022 -0.00068
Cl34 -0.00269 -0.00116 -0.00103
Cl35 -0.00081 -0.00095 -0.00023
Cl36 -0.00207 -0.00171 -0.00095
Co1 -0.00930 0.00615 -0.01455
Co2 -0.03737 -0.02949 -0.02183
Cu1 -0.00097 -0.00049 0.00074
Cu2 -0.00053 0.00048 -0.00089
Cu3 0.00140 0.00035 0.00045
Cu4 0.00251 0.00039 -0.00062
Cu5 -0.00002 -0.00046 0.00176
Cu6 -0.00167 0.00054 0.00224
Cu7 -0.00097 -0.00120 -0.00092
Cu8 0.00328 -0.00004 -0.00131
Cu9 0.00242 0.00390 0.00222

Cl22 moved by 0.00570 0.01387 0.00000; energy -112418.657469
B1 0.00121 -0.00180 0.00011
B2 0.00242 -0.00122 0.00171
Al1 0.00058 0.00077 -0.00057
Al2 -0.00171 -0.00135 0.00096
Al3 -0.00141 0.00101 -0.00033
P1 0.00135 0.00123 -0.00094
P2 -0.00274 -0.00355 0.00124
Cl1 0.00528 0.00005 0.00088
Cl2 0.00159 0.00051 0.00010
Cl3 0.00028 0.00181 0.00140
Cl4 -0.00215 -0.00083 0.00042
Cl5 0.00020 -0.00006 -0.00037
Cl6 0.00115 -0.00125 -0.00102
Cl7 -0.00021 0.00025 0.00054
Cl8 0.00089 -0.00055 0.00032
Cl9 -0.00144 0.00006 -0.00097
Cl10 -0.00104 -0.00233 -0.00122
Cl11 0.00005 -0.00191 -0.00183
Cl12 0.00029 0.00101 0.00029
Cl13 0.00115 0.00096 0.00016
Cl14 0.00121 0.00114 -0.00074
Cl15 0.00148 0.00292 0.00330
Cl16 -0.00176 0.00007 -0.00065
Cl17 0.00021 0.00219 0.00062
Cl18 -0.00029 -0.00010 0.00026
Cl19 0.00259 0.00113 -0.00084
Cl20 0.00126 0.00085 0.00107
Cl21 -0.00307 0.00025 -0.00392
Cl22 -0.05261 -0.08350 -0.01517
Cl23 -0.00297 0.00002 -0.00011
Cl24 0.00308 0.00215 0.00476
Cl25 0.00147 -0.00058 -0.00094
Cl26 0.00005 0.00081 -0.00042
Cl27 0.00041 0.00071 -0.00037
Cl28 0.00180 0.00132 0.00038
Cl29 -0.00011 0.00092 -0.00031
Cl30 0.00013 -0.00028 -0.00057
Cl31 -0.00056 -0.00038 0.00013
Cl32 -0.00050 -0.00098 0.00172
Cl33 -0.00106 0.00127 -0.00032
Cl34 -0.00263 -0.00084 -0.00122
Cl35 -0.00066 -0.00075 -0.00023
Cl36 -0.00106 -0.00093 -0.00050
Co1 -0.00428 0.01904 -0.02426
Co2 0.04827 0.05741 0.03445
Cu1 -0.00117 -0.00077 0.00070
Cu2 0.00034 0.00156 0.00170
Cu3 0.00220 0.00082 0.00069
Cu4 0.00221 0.00028 -0.00090
Cu5 -0.00021 -0.00030 0.00152
Cu6 -0.00069 0.00048 0.00087
Cu7 -0.00098 -0.00129 -0.00086
Cu8 0.00219 -0.00068 -0.00236
Cu9 -0.00004 0.00327 0.00165

Cl22 moved by -0.00570 -0.01387 0.00000; energy -112418.657439
B1 -0.00469 -0.00239 0.00463
B2 0.00265 0.00204 0.00252
Al1 0.00103 0.00128 -0.00103
Al2 -0.00039 -0.00181 -0.00030
Al3 -0.00161 0.00099 -0.00088
P1 -0.00038 -0.00295 -0.00044
P2 0.00190 0.00254 -0.00240
Cl1 -0.00803 -0.00533 0.00308
Cl2 0.00160 0.00077 0.00002
Cl3 -0.00014 0.00252 0.00156
Cl4 0.00007 0.00081 0.00010
Cl5 0.00018 -0.00045 -0.00027
Cl6 0.00031 -0.00120 -0.00050
Cl7 -0.00026 0.00042 0.00078
Cl8 0.00080 -0.00047 0.00044
Cl9 -0.00166 0.00054 -0.00099
Cl10 -0.00088 -0.00297 -0.00032
Cl11 -0.00149 -0.00157 0.00050
Cl12 0.00005 0.00100 0.00042
Cl13 0.00257 -0.00027 -0.00078
Cl14 0.00141 0.00179 -0.00187
Cl15 0.00286 -0.00583 -0.00395
Cl16 0.00031 0.00020 -0.00113
Cl17 -0.00105 -0.00149 0.00086
Cl18 -0.00005 -0.00036 0.00113
Cl19 -0.00185 -0.00254 0.00065
Cl20 -0.00051 -0.00018 0.00083
Cl21 0.00147 -0.00405 0.00127
Cl22 0.05119 0.08405 0.01008
Cl23 -0.00189 0.00163 0.00382
Cl24 -0.00227 0.00248 -0.00344
Cl25 0.00159 -0.00044 -0.00147
Cl26 0.00009 0.00048 -0.00017
Cl27 0.00057 0.00068 -0.00021
Cl28 0.00165 0.00140 0.00036
Cl29 -0.00036 0.00078 -0.00065
Cl30 0.00017 -0.00036 -0.00123
Cl31 -0.00095 -0.00038 -0.00014
Cl32 -0.00244 0.00064 -0.00234
Cl33 -0.00045 -0.00212 -0.00088
Cl34 -0.00250 -0.00169 -0.00059
Cl35 -0.00044 -0.00113 -0.00041
Cl36 -0.00203 -0.00191 -0.00100
Co1 0.00630 -0.02039 0.02251
Co2 -0.04708 -0.04764 -0.02997
Cu1 -0.00101 -0.00046 0.00069
Cu2 -0.00040 0.00043 -0.00054
Cu3 0.00158 -0.00001 -0.00009
Cu4 0.00209 0.00036 -0.00041
Cu5 -0.00030 -0.00009 0.00049
Cu6 -0.00144 0.00036 0.00189
Cu7 -0.00095 -0.00118 -0.00111
Cu8 0.00280 -0.00044 -0.00147
Cu9 0.00228 0.00393 0.00236

Cl22 moved by 0.00584 0.00436 0.01311; energy -112418.657232
B1 0.00141 -0.00236 0.00011
B2 0.00161 0.00103 0.00187
Al1 -0.00012 0.00125 -0.00041
Al2 0.00008 -0.00150 -0.00124
Al3 -0.00089 0.00236 -0.00106
P1 0.00072 -0.00013 0.00097
P2 -0.00169 -0.00238 0.00150
Cl1 0.00327 -0.00039 -0.00092
Cl2 0.00147 0.00076 -0.00095
Cl3 0.00038 0.00184 0.00113
Cl4 -0.00178 -0.00038 0.00031
Cl5 0.00031 -0.00032 -0.00036
Cl6 0.00127 -0.00129 -0.00121
Cl7 0.00019 0.00015 0.00063
Cl8 0.00082 -0.00062 0.00021
Cl9 -0.00164 0.00040 -0.00067
Cl10 -0.00085 -0.00311 0.00006
Cl11 -0.00236 -0.00187 0.00149
Cl12 -0.00013 0.00091 0.00053
Cl13 0.00110 0.00131 0.00022
Cl14 0.00113 0.00124 -0.00071
Cl15 0.00137 0.00331 0.00194
Cl16 -0.00189 0.00021 -0.00045
Cl17 -0.00009 0.00140 0.00079
Cl18 -0.00032 0.00008 -0.00003
Cl19 0.00209 0.00052 -0.00070
Cl20 0.00094 0.00089 0.00110
Cl21 0.00055 -0.00699 -0.00080
Cl22 -0.07451 -0.03080 -0.10119
Cl23 -0.00617 -0.00074 0.00886
Cl24 0.00689 0.00396 0.00823
Cl25 0.00154 -0.00105 -0.00058
Cl26 -0.00013 0.00039 -0.00021
Cl27 0.00014 0.00020 -0.00012
Cl28 0.00162 0.00116 0.00068
Cl29 -0.00022 0.00120 -0.00014
Cl30 0.00021 0.00019 -0.00026
Cl31 -0.00031 -0.00025 -0.00001
Cl32 0.00447 0.00059 0.00750
Cl33 -0.00041 -0.00101 -0.00064
Cl34 -0.00253 -0.00154 -0.00009
Cl35 -0.00031 -0.00099 -0.00034
Cl36 -0.00122 -0.00139 -0.00063
Co1 0.01688 -0.01835 0.03943
Co2 0.04354 0.04944 0.03699
Cu1 -0.00118 -0.00082 0.00048
Cu2 0.00136 0.00188 0.00246
Cu3 0.00242 0.00042 0.00025
Cu4 0.00230 0.00023 -0.00094
Cu5 -0.00054 0.00031 0.00019
Cu6 -0.00064 0.00018 0.00008
Cu7 -0.00127 -0.00148 -0.00252
Cu8 0.00111 -0.00144 -0.00294
Cu9 0.00007 0.00342 0.00210

Cl22 moved by -0.00584 -0.00436 -0.01311; energy -112418.657259
B1 -0.00487 -0.00184 0.00464
B2 0.00347 -0.00026 0.00236
Al1 0.00174 0.00079 -0.00119
Al2 -0.00219 -0.00165 0.00192
Al3 -0.00213 -0.00036 -0.00016
P1 0.00027 -0.00156 -0.00236
P2 0.00080 0.00131 -0.00262
Cl1 -0.00615 -0.00493 0.00484
Cl2 0.00172 0.00052 0.00107
Cl3 -0.00024 0.00248 0.00182
Cl4 -0.00031 0.00035 0.00021
Cl5 0.00008 -0.00017 -0.00028
Cl6 0.00019 -0.00116 -0.00030
Cl7 -0.00066 0.00053 0.00068
Cl8 0.00087 -0.00041 0.00055
Cl9 -0.00145 0.00019 -0.00129
Cl10 -0.00107 -0.00220 -0.00160
Cl11 0.00090 -0.00163 -0.00279
Cl12 0.00047 0.00110 0.00018
Cl13 0.00262 -0.00062 -0.00084
Cl14 0.00149 0.00169 -0.00191
Cl15 0.00296 -0.00626 -0.00266
Cl16 0.00044 0.00006 -0.00134
Cl17 -0.00070 -0.00067 0.00068
Cl18 -0.00002 -0.00054 0.00142
Cl19 -0.00129 -0.00186 0.00052
Cl20 -0.00017 -0.00020 0.00081
Cl21 -0.00211 0.00318 -0.00181
Cl22 0.07356 0.02860 0.09897
Cl23 0.00138 0.00244 -0.00525
Cl24 -0.00626 0.00061 -0.00709
Cl25 0.00152 0.00003 -0.00184
Cl26 0.00028 0.00091 -0.00038
Cl27 0.00084 0.00119 -0.00046
Cl28 0.00183 0.00155 0.00006
Cl29 -0.00024 0.00050 -0.00082
Cl30 0.00010 -0.00084 -0.00153
Cl31 -0.00120 -0.00051 -0.00001
Cl32 -0.00724 -0.00091 -0.00793
Cl33 -0.00111 0.00021 -0.00057
Cl34 -0.00260 -0.00098 -0.00173
Cl35 -0.00080 -0.00089 -0.00029
Cl36 -0.00188 -0.00145 -0.00087
Co1 -0.01555 0.01894 -0.04343
Co2 -0.04212 -0.03882 -0.03307
Cu1 -0.00101 -0.00040 0.00091
Cu2 -0.00144 0.00010 -0.00131
Cu3 0.00138 0.00039 0.00036
Cu4 0.00201 0.00042 -0.00037
Cu5 0.00004 -0.00072 0.00183
Cu6 -0.00149 0.00066 0.00270
Cu7 -0.00066 -0.00099 0.00057
Cu8 0.00386 0.00031 -0.00089
Cu9 0.00218 0.00379 0.00191

Cl23 moved by 0.01500 0.00000 0.00001; energy -112418.657281
B1 -0.00228 -0.00141 0.00239
B2 0.00317 -0.00015 0.00371
Al1 -0.00324 -0.00107 -0.00305
Al2 -0.00172 -0.00020 0.00034
Al3 0.00006 0.00047 0.00018
P1 0.00536 0.00352 0.00256
P2 -0.00096 -0.00096 -0.00042
Cl1 0.00018 -0.00195 0.00530
Cl2 0.00218 -0.00144 0.00346
Cl3 0.00274 -0.00061 0.00014
Cl4 -0.00151 -0.00020 -0.00012
Cl5 0.00042 0.00043 -0.00017
Cl6 0.00129 -0.00122 -0.00029
Cl7 0.00177 0.00051 0.00025
Cl8 0.01577 0.00561 -0.00051
Cl9 -0.00092 -0.00136 -0.00154
Cl10 -0.00068 -0.00314 -0.00039
Cl11 -0.00036 -0.00197 -0.00090
Cl12 0.00023 0.00091 0.00034
Cl13 0.00205 -0.00007 -0.00043
Cl14 0.00148 0.00123 -0.00100
Cl15 0.00252 -0.00158 -0.00046
Cl16 -0.00034 0.00014 -0.00088
Cl17 -0.00057 0.00037 0.00081
Cl18 -0.00017 -0.00007 0.00059
Cl19 0.00066 -0.00082 -0.00014
Cl20 0.00058 0.00076 0.00110
Cl21 0.00163 -0.00575 -0.00364
Cl22 -0.00108 0.00152 -0.00501
Cl23 -0.11792 0.00420 0.00111
Cl24 0.00715 0.00507 -0.00054
Cl25 0.00133 -0.00036 -0.00135
Cl26 -0.00029 0.00195 -0.00024
Cl27 0.00030 -0.00114 0.00012
Cl28 0.00147 0.00159 0.00042
Cl29 0.00289 0.00187 0.00401
Cl30 -0.00020 0.00084 -0.00068
Cl31 -0.00073 -0.00041 0.00020
Cl32 -0.00167 -0.00008 -0.00024
Cl33 -0.00095 -0.00001 -0.00068
Cl34 -0.00121 0.00073 -0.00438
Cl35 -0.00029 -0.00088 -0.00091
Cl36 -0.00161 -0.00137 -0.00090
Co1 0.04606 -0.00533 -0.03138
Co2 0.00123 0.00463 0.00058
Cu1 -0.00106 -0.00103 0.00075
Cu2 0.02412 -0.00396 0.01512
Cu3 0.00186 0.00036 0.00026
Cu4 0.00224 0.00008 -0.00081
Cu5 -0.00027 -0.00061 0.00036
Cu6 0.00232 0.00228 0.00254
Cu7 0.00296 -0.00314 0.01362
Cu8 0.00340 -0.00019 -0.00118
Cu9 0.00062 0.00345 0.00197

Cl23 moved by -0.01500 0.00000 -0.00001; energy -112418.657355
B1 -0.00121 -0.00279 0.00237
B2 0.00189 0.00095 0.00050
Al1 0.00484 0.00309 0.00140
Al2 -0.00039 -0.00295 0.00033
Al3 -0.00308 0.00153 -0.00139
P1 -0.00424 -0.00538 -0.00382
P2 0.00006 -0.00008 -0.00069
Cl1 -0.00302 -0.00333 -0.00130
Cl2 0.00101 0.00269 -0.00329
Cl3 -0.00260 0.00493 0.00279
Cl4 -0.00059 0.00022 0.00062
Cl5 -0.00004 -0.00091 -0.00046
Cl6 0.00016 -0.00124 -0.00121
Cl7 -0.00222 0.00018 0.00107
Cl8 -0.01364 -0.00645 0.00119
Cl9 -0.00216 0.00192 -0.00043
Cl10 -0.00124 -0.00217 -0.00115
Cl11 -0.00107 -0.00152 -0.00045
Cl12 0.00012 0.00110 0.00037
Cl13 0.00167 0.00076 -0.00019
Cl14 0.00113 0.00169 -0.00162
Cl15 0.00181 -0.00143 -0.00025
Cl16 -0.00111 0.00014 -0.00091
Cl17 -0.00022 0.00036 0.00065
Cl18 -0.00016 -0.00039 0.00080
Cl19 0.00017 -0.00047 -0.00005
Cl20 0.00019 -0.00008 0.00080
Cl21 -0.00321 0.00200 0.00106
Cl22 0.00242 0.00123 0.00216
Cl23 0.11265 -0.00284 -0.00136
Cl24 -0.00657 -0.00057 0.00193
Cl25 0.00173 -0.00067 -0.00107
Cl26 0.00043 -0.00067 -0.00035
Cl27 0.00069 0.00252 -0.00071
Cl28 0.00198 0.00113 0.00032
Cl29 -0.00345 -0.00018 -0.00504
Cl30 0.00051 -0.00149 -0.00112
Cl31 -0.00079 -0.00035 -0.00021
Cl32 -0.00123 -0.00027 -0.00033
Cl33 -0.00057 -0.00080 -0.00052
Cl34 -0.00392 -0.00327 0.00264
Cl35 -0.00082 -0.00101 0.00029
Cl36 -0.00148 -0.00147 -0.00060
Co1 -0.04627 0.00454 0.03224
Co2 -0.00304 0.00275 0.00139
Cu1 -0.00112 -0.00019 0.00064
Cu2 -0.02180 0.00594 -0.01235
Cu3 0.00193 0.00045 0.00035
Cu4 0.00206 0.00056 -0.00049
Cu5 -0.00025 0.00021 0.00167
Cu6 -0.00447 -0.00146 0.00019
Cu7 -0.00468 0.00068 -0.01580
Cu8 0.00159 -0.00092 -0.00265
Cu9 0.00163 0.00376 0.00204

Cl23 moved by 0.00570 0.01387 0.00000; energy -112418.657973
B1 -0.00188 -0.00166 0.00223
B2 0.00297 0.00002 0.00267
Al1 -0.00074 -0.00004 -0.00201
Al2 -0.00095 -0.00158 0.00050
Al3 -0.00173 -0.00047 0.00048
P1 0.00034 0.00227 -0.00116
P2 -0.00070 -0.00105 -0.00054
Cl1 -0.00025 -0.00182 0.00487
Cl2 0.00151 0.00032 0.00023
Cl3 0.00015 0.00174 0.00130
Cl4 -0.00114 -0.00035 0.00029
Cl5 0.00023 0.00021 -0.00025
Cl6 0.00092 -0.00127 -0.00050
Cl7 0.00054 0.00041 0.00051
Cl8 0.00900 0.00219 -0.00054
Cl9 -0.00183 0.00060 -0.00082
Cl10 -0.00100 -0.00262 -0.00082
Cl11 -0.00069 -0.00169 -0.00077
Cl12 0.00011 0.00103 0.00033
Cl13 0.00194 0.00013 -0.00035
Cl14 0.00142 0.00131 -0.00110
Cl15 0.00223 -0.00156 -0.00030
Cl16 -0.00067 0.00010 -0.00088
Cl17 -0.00043 0.00046 0.00078
Cl18 -0.00015 -0.00002 0.00058
Cl19 0.00040 -0.00078 0.00008
Cl20 0.00059 0.00048 0.00100
Cl21 -0.00227 -0.00172 -0.00074
Cl22 0.00012 0.00057 -0.00423
Cl23 -0.04316 -0.01235 -0.00376
Cl24 0.00457 0.00297 -0.00009
Cl25 0.00141 0.00003 -0.00133
Cl26 0.00075 0.00456 0.00019
Cl27 -0.00062 0.00318 -0.00155
Cl28 0.00205 0.00165 0.00025
Cl29 0.00137 0.00029 0.00195
Cl30 0.00072 0.00271 -0.00019
Cl31 -0.00074 -0.00049 0.00014
Cl32 -0.00137 -0.00016 -0.00013
Cl33 -0.00081 -0.00027 -0.00058
Cl34 -0.00137 -0.00055 -0.00297
Cl35 -0.00048 -0.00091 -0.00062
Cl36 -0.00156 -0.00138 -0.00078
Co1 0.01486 0.00067 -0.00931
Co2 0.00009 0.00439 0.00045
Cu1 -0.00098 -0.00122 0.00068
Cu2 0.00861 -0.00265 0.00659
Cu3 0.00183 0.00032 0.00038
Cu4 0.00202 0.00069 -0.00035
Cu5 0.00011 -0.00028 0.00096
Cu6 0.00100 0.00137 0.00188
Cu7 -0.00024 -0.00172 0.00663
Cu8 0.00316 0.00041 -0.00117
Cu9 0.00077 0.00357 0.00187

Cl23 moved by -0.00570 -0.01387 0.00000; energy -112418.657979
B1 -0.00161 -0.00254 0.00251
B2 0.00210 0.00076 0.00156
Al1 0.00234 0.00208 0.00040
Al2 -0.00116 -0.00157 0.00017
Al3 -0.00128 0.00247 -0.00169
P1 0.00061 -0.00394 -0.00026
P2 -0.00019 0.00000 -0.00057
Cl1 -0.00260 -0.00349 -0.00089
Cl2 0.00167 0.00096 -0.00012
Cl3 -0.00001 0.00259 0.00166
Cl4 -0.00095 0.00030 0.00023
Cl5 0.00015 -0.00070 -0.00038
Cl6 0.00054 -0.00119 -0.00101
Cl7 -0.00100 0.00027 0.00080
Cl8 -0.00718 -0.00320 0.00128
Cl9 -0.00126 -0.00001 -0.00114
Cl10 -0.00092 -0.00268 -0.00073
Cl11 -0.00074 -0.00180 -0.00057
Cl12 0.00024 0.00099 0.00038
Cl13 0.00178 0.00056 -0.00027
Cl14 0.00120 0.00162 -0.00153
Cl15 0.00210 -0.00144 -0.00041
Cl16 -0.00077 0.00018 -0.00091
Cl17 -0.00036 0.00027 0.00069
Cl18 -0.00019 -0.00043 0.00081
Cl19 0.00044 -0.00051 -0.00027
Cl20 0.00018 0.00020 0.00090
Cl21 0.00069 -0.00209 -0.00189
Cl22 0.00121 0.00217 0.00142
Cl23 0.03795 0.01390 0.00718
Cl24 -0.00386 0.00161 0.00144
Cl25 0.00165 -0.00105 -0.00108
Cl26 -0.00058 -0.00311 -0.00074
Cl27 0.00157 -0.00177 0.00094
Cl28 0.00139 0.00106 0.00049
Cl29 -0.00186 0.00141 -0.00293
Cl30 -0.00045 -0.00348 -0.00165
Cl31 -0.00077 -0.00027 -0.00015
Cl32 -0.00154 -0.00018 -0.00044
Cl33 -0.00071 -0.00053 -0.00062
Cl34 -0.00377 -0.00198 0.00118
Cl35 -0.00063 -0.00098 -0.00001
Cl36 -0.00154 -0.00146 -0.00072
Co1 -0.01244 -0.00163 0.00768
Co2 -0.00188 0.00299 0.00152
Cu1 -0.00121 0.00001 0.00072
Cu2 -0.00859 0.00441 -0.00533
Cu3 0.00196 0.00049 0.00023
Cu4 0.00229 -0.00004 -0.00097
Cu5 -0.00062 -0.00013 0.00106
Cu6 -0.00313 -0.00051 0.00086
Cu7 -0.00154 -0.00066 -0.00832
Cu8 0.00182 -0.00153 -0.00267
Cu9 0.00148 0.00363 0.00215

Cl23 moved by 0.00584 0.00436 0.01311; energy -112418.657360
B1 -0.00131 -0.00168 0.00179
B2 0.00068 0.00167 -0.00078
Al1 -0.00035 -0.00015 -0.00110
Al2 -0.00062 -0.00217 0.00047
Al3 -0.00038 0.00120 0.00151
P1 0.00562 0.00247 0.00090
P2 -0.00089 -0.00036 -0.00118
Cl1 0.00243 -0.00020 0.00799
Cl2 0.00182 -0.00077 0.00220
Cl3 0.00201 -0.00016 0.00062
Cl4 -0.00139 -0.00011 0.00016
Cl5 0.00016 0.00030 -0.00038
Cl6 0.00083 -0.00105 -0.00073
Cl7 0.00040 0.00042 0.00031
Cl8 0.00608 0.00106 -0.00012
Cl9 -0.00200 0.00129 -0.00082
Cl10 -0.00106 -0.00251 -0.00108
Cl11 -0.00087 -0.00169 -0.00051
Cl12 0.00004 0.00108 0.00037
Cl13 0.00179 0.00031 -0.00025
Cl14 0.00142 0.00124 -0.00084
Cl15 0.00189 -0.00123 0.00010
Cl16 -0.00095 0.00010 -0.00081
Cl17 -0.00021 0.00005 0.00070
Cl18 -0.00016 -0.00005 0.00070
Cl19 0.00030 -0.00066 0.00040
Cl20 0.00073 0.00046 0.00107
Cl21 -0.00347 -0.00029 -0.00143
Cl22 -0.00129 -0.00020 0.00488
Cl23 -0.04547 -0.00783 -0.10307
Cl24 0.00175 0.00230 -0.00146
Cl25 0.00142 -0.00056 -0.00149
Cl26 0.00027 0.00310 -0.00092
Cl27 0.00088 -0.00261 -0.00023
Cl28 0.00180 0.00152 0.00019
Cl29 0.00092 0.00091 0.00596
Cl30 0.00052 0.00207 -0.00105
Cl31 -0.00059 -0.00041 0.00029
Cl32 -0.00082 -0.00012 0.00072
Cl33 -0.00044 -0.00100 -0.00035
Cl34 -0.00198 -0.00295 0.00655
Cl35 -0.00113 -0.00114 0.00098
Cl36 -0.00091 -0.00111 -0.00035
Co1 -0.00735 0.00249 0.01506
Co2 -0.00109 0.00289 -0.00176
Cu1 -0.00087 -0.00114 0.00071
Cu2 0.01881 -0.00270 0.01631
Cu3 0.00179 0.00029 0.00035
Cu4 0.00170 0.00088 0.00070
Cu5 -0.00022 -0.00057 0.00167
Cu6 0.00179 0.00257 0.00141
Cu7 0.01414 0.00034 0.04440
Cu8 0.00363 0.00115 -0.00029
Cu9 0.00019 0.00327 0.00151

Cl23 moved by -0.00584 -0.00436 -0.01311; energy -112418.657316
B1 -0.00218 -0.00253 0.00294
B2 0.00441 -0.00088 0.00501
Al1 0.00198 0.00220 -0.00050
Al2 -0.00148 -0.00098 0.00020
Al3 -0.00264 0.00080 -0.00272
P1 -0.00454 -0.00428 -0.00226
P2 0.00001 -0.00069 0.00007
Cl1 -0.00517 -0.00501 -0.00384
Cl2 0.00136 0.00204 -0.00207
Cl3 -0.00186 0.00447 0.00232
Cl4 -0.00070 0.00012 0.00035
Cl5 0.00022 -0.00080 -0.00026
Cl6 0.00062 -0.00141 -0.00078
Cl7 -0.00088 0.00026 0.00101
Cl8 -0.00441 -0.00211 0.00088
Cl9 -0.00108 -0.00071 -0.00113
Cl10 -0.00087 -0.00280 -0.00046
Cl11 -0.00056 -0.00180 -0.00084
Cl12 0.00031 0.00093 0.00034
Cl13 0.00193 0.00039 -0.00037
Cl14 0.00120 0.00168 -0.00178
Cl15 0.00243 -0.00176 -0.00081
Cl16 -0.00049 0.00017 -0.00097
Cl17 -0.00058 0.00068 0.00076
Cl18 -0.00018 -0.00041 0.00068
Cl19 0.00054 -0.00063 -0.00058
Cl20 0.00004 0.00022 0.00083
Cl21 0.00187 -0.00349 -0.00122
Cl22 0.00257 0.00289 -0.00757
Cl23 0.04002 0.00980 0.11085
Cl24 -0.00097 0.00229 0.00280
Cl25 0.00164 -0.00046 -0.00092
Cl26 -0.00012 -0.00176 0.00033
Cl27 0.00011 0.00404 -0.00035
Cl28 0.00165 0.00119 0.00055
Cl29 -0.00156 0.00079 -0.00715
Cl30 -0.00024 -0.00278 -0.00074
Cl31 -0.00092 -0.00034 -0.00029
Cl32 -0.00209 -0.00022 -0.00128
Cl33 -0.00108 0.00019 -0.00086
Cl34 -0.00311 0.00047 -0.00850
Cl35 0.00002 -0.00074 -0.00162
Cl36 -0.00218 -0.00173 -0.00114
Co1 0.00948 -0.00371 -0.01666
Co2 -0.00072 0.00448 0.00371
Cu1 -0.00131 -0.00008 0.00068
Cu2 -0.01695 0.00457 -0.01423
Cu3 0.00200 0.00051 0.00027
Cu4 0.00263 -0.00026 -0.00204
Cu5 -0.00029 0.00016 0.00036
Cu6 -0.00396 -0.00176 0.00137
Cu7 -0.01727 -0.00286 -0.05126
Cu8 0.00134 -0.00231 -0.00358
Cu9 0.00204 0.00394 0.00251

Cl24 moved by 0.01500 0.00000 0.00001; energy -112418.657571
B1 -0.00186 -0.00153 0.00083
B2 0.00296 0.00056 0.00262
Al1 -0.00076 0.00216 -0.00125
Al2 -0.00111 -0.00143 0.00059
Al3 -0.00107 -0.00062 -0.00048
P1 -0.00177 0.00108 -0.00003
P2 -0.00025 -0.00253 0.00007
Cl1 -0.00089 -0.00250 0.00185
Cl2 0.00179 0.00041 0.00019
Cl3 0.00292 0.00125 0.00040
Cl4 -0.00037 0.00018 0.00017
Cl5 0.00043 -0.00071 -0.00028
Cl6 0.00343 -0.00372 -0.00258
Cl7 0.00040 -0.00187 0.00154
Cl8 0.00175 -0.00012 0.00046
Cl9 -0.00152 0.00021 -0.00101
Cl10 -0.00107 -0.00253 -0.00100
Cl11 -0.00066 -0.00170 -0.00067
Cl12 0.00029 0.00078 0.00018
Cl13 0.00187 0.00028 -0.00017
Cl14 0.00169 0.00089 -0.00020
Cl15 0.00183 -0.00130 0.00000
Cl16 -0.00037 0.00028 -0.00046
Cl17 -0.00028 0.00167 -0.00025
Cl18 -0.00024 0.00006 0.00059
Cl19 0.00063 -0.00146 0.00037
Cl20 0.00042 0.00033 0.00099
Cl21 -0.00113 0.00078 -0.00064
Cl22 0.00432 0.00275 0.00405
Cl23 0.00451 0.00259 -0.00030
Cl24 -0.08224 -0.03949 0.01792
Cl25 0.00129 0.00097 -0.00078
Cl26 0.00006 0.00107 -0.00046
Cl27 0.00054 0.00111 -0.00028
Cl28 0.00159 0.00140 0.00041
Cl29 -0.00243 -0.00002 -0.00135
Cl30 0.00230 -0.00388 -0.00271
Cl31 -0.00065 -0.00044 -0.00018
Cl32 -0.00121 -0.00012 0.00023
Cl33 -0.00083 -0.00045 -0.00071
Cl34 -0.00274 -0.00117 -0.00129
Cl35 -0.00057 -0.00102 -0.00044
Cl36 -0.00169 -0.00164 -0.00086
Co1 0.05268 0.03797 0.02113
Co2 -0.00230 0.00221 0.00001
Cu1 -0.00122 0.00002 0.00074
Cu2 -0.00137 0.00038 0.00003
Cu3 0.00185 0.00018 -0.00006
Cu4 0.00212 0.00040 -0.00058
Cu5 0.00031 0.00033 0.00143
Cu6 0.01401 0.00631 -0.03700
Cu7 0.00107 -0.00067 -0.00078
Cu8 0.00297 -0.00129 -0.00256
Cu9 0.00056 0.00362 0.00255

Cl24 moved by -0.01500 0.00000 -0.00001; energy -112418.657568
B1 -0.00164 -0.00268 0.00392
B2 0.00211 0.00023 0.00161
Al1 0.00236 -0.00015 -0.00033
Al2 -0.00100 -0.00172 0.00008
Al3 -0.00195 0.00262 -0.00073
P1 0.00278 -0.00279 -0.00140
P2 -0.00069 0.00153 -0.00116
Cl1 -0.00198 -0.00280 0.00210
Cl2 0.00140 0.00086 -0.00006
Cl3 -0.00288 0.00307 0.00259
Cl4 -0.00175 -0.00022 0.00035
Cl5 -0.00005 0.00023 -0.00036
Cl6 -0.00203 0.00135 0.00113
Cl7 -0.00084 0.00256 -0.00025
Cl8 -0.00005 -0.00090 0.00030
Cl9 -0.00158 0.00038 -0.00095
Cl10 -0.00085 -0.00278 -0.00054
Cl11 -0.00078 -0.00179 -0.00067
Cl12 0.00005 0.00123 0.00053
Cl13 0.00185 0.00041 -0.00045
Cl14 0.00093 0.00204 -0.00243
Cl15 0.00249 -0.00171 -0.00070
Cl16 -0.00108 0.00000 -0.00133
Cl17 -0.00050 -0.00098 0.00173
Cl18 -0.00009 -0.00052 0.00080
Cl19 0.00021 0.00017 -0.00056
Cl20 0.00036 0.00035 0.00091
Cl21 -0.00047 -0.00463 -0.00199
Cl22 -0.00300 -0.00001 -0.00682
Cl23 -0.00919 -0.00086 0.00393
Cl24 0.08125 0.04156 -0.01781
Cl25 0.00178 -0.00200 -0.00164
Cl26 0.00009 0.00023 -0.00013
Cl27 0.00044 0.00027 -0.00031
Cl28 0.00186 0.00131 0.00033
Cl29 0.00194 0.00175 0.00033
Cl30 -0.00198 0.00320 0.00087
Cl31 -0.00087 -0.00032 0.00018
Cl32 -0.00169 -0.00022 -0.00081
Cl33 -0.00069 -0.00035 -0.00049
Cl34 -0.00238 -0.00136 -0.00053
Cl35 -0.00054 -0.00087 -0.00019
Cl36 -0.00141 -0.00119 -0.00064
Co1 -0.04821 -0.03665 -0.02132
Co2 0.00050 0.00517 0.00197
Cu1 -0.00096 -0.00125 0.00065
Cu2 0.00128 0.00160 0.00112
Cu3 0.00194 0.00063 0.00068
Cu4 0.00219 0.00024 -0.00074
Cu5 -0.00082 -0.00073 0.00060
Cu6 -0.01657 -0.00547 0.03963
Cu7 -0.00300 -0.00180 -0.00116
Cu8 0.00202 0.00017 -0.00127
Cu9 0.00170 0.00359 0.00146

Cl24 moved by 0.00570 0.01387 0.00000; energy -112418.657558
B1 -0.00190 -0.00151 0.00082
B2 0.00302 0.00038 0.00233
Al1 0.00132 0.00134 -0.00186
Al2 -0.00069 -0.00174 0.00102
Al3 -0.00161 -0.00121 -0.00038
P1 -0.00154 0.00128 -0.00001
P2 -0.00266 -0.00158 0.00151
Cl1 -0.00113 -0.00264 0.00191
Cl2 0.00177 0.00038 0.00014
Cl3 0.00253 0.00111 0.00050
Cl4 -0.00047 -0.00008 0.00022
Cl5 0.00004 0.00016 -0.00024
Cl6 -0.00024 -0.00075 0.00003
Cl7 -0.00206 0.00260 -0.00020
Cl8 0.00125 -0.00036 0.00047
Cl9 -0.00166 0.00029 -0.00100
Cl10 -0.00118 -0.00225 -0.00131
Cl11 -0.00067 -0.00171 -0.00074
Cl12 -0.00012 0.00108 0.00031
Cl13 0.00189 0.00022 -0.00019
Cl14 0.00166 0.00091 -0.00025
Cl15 0.00187 -0.00141 0.00005
Cl16 -0.00045 0.00026 -0.00049
Cl17 0.00005 0.00121 -0.00035
Cl18 -0.00006 0.00000 0.00001
Cl19 0.00079 0.00250 -0.00308
Cl20 0.00088 0.00023 0.00095
Cl21 0.00067 0.00496 0.00071
Cl22 0.00337 0.00120 0.00205
Cl23 0.00282 0.00110 0.00001
Cl24 -0.06984 -0.06434 0.00177
Cl25 0.00151 0.00189 -0.00050
Cl26 0.00019 0.00117 -0.00054
Cl27 0.00086 0.00129 -0.00026
Cl28 0.00181 0.00163 0.00036
Cl29 -0.00035 -0.00142 -0.00354
Cl30 -0.00203 0.00201 0.00008
Cl31 -0.00071 -0.00051 0.00006
Cl32 -0.00119 -0.00025 0.00024
Cl33 -0.00087 -0.00031 -0.00067
Cl34 -0.00266 -0.00117 -0.00122
Cl35 -0.00067 -0.00101 -0.00034
Cl36 -0.00168 -0.00143 -0.00079
Co1 0.05575 0.04519 0.02373
Co2 -0.00207 0.00285 -0.00014
Cu1 -0.00107 -0.00131 0.00063
Cu2 -0.00099 0.00048 0.00014
Cu3 0.00177 0.00032 -0.00011
Cu4 0.00225 0.00046 -0.00069
Cu5 -0.00016 0.00015 0.00188
Cu6 0.00963 0.00583 -0.02215
Cu7 0.00021 -0.00088 -0.00082
Cu8 0.00190 -0.00023 -0.00197
Cu9 0.00094 0.00359 0.00193

Cl24 moved by -0.00570 -0.01387 0.00000; energy -112418.657504
B1 -0.00160 -0.00269 0.00392
B2 0.00206 0.00041 0.00190
Al1 0.00026 0.00071 0.00027
Al2 -0.00142 -0.00142 -0.00034
Al3 -0.00142 0.00323 -0.00083
P1 0.00255 -0.00300 -0.00141
P2 0.00179 0.00054 -0.00264
Cl1 -0.00174 -0.00267 0.00204
Cl2 0.00142 0.00089 -0.00001
Cl3 -0.00245 0.00323 0.00248
Cl4 -0.00164 0.00005 0.00030
Cl5 0.00034 -0.00065 -0.00040
Cl6 0.00169 -0.00171 -0.00154
Cl7 0.00156 -0.00190 0.00148
Cl8 0.00045 -0.00066 0.00030
Cl9 -0.00144 0.00030 -0.00095
Cl10 -0.00075 -0.00306 -0.00023
Cl11 -0.00077 -0.00179 -0.00061
Cl12 0.00046 0.00093 0.00040
Cl13 0.00183 0.00048 -0.00043
Cl14 0.00096 0.00201 -0.00236
Cl15 0.00245 -0.00160 -0.00075
Cl16 -0.00100 0.00001 -0.00130
Cl17 -0.00084 -0.00049 0.00183
Cl18 -0.00027 -0.00046 0.00139
Cl19 0.00008 -0.00389 0.00299
Cl20 -0.00011 0.00044 0.00095
Cl21 -0.00222 -0.00866 -0.00328
Cl22 -0.00208 0.00151 -0.00490
Cl23 -0.00761 0.00055 0.00365
Cl24 0.06731 0.06716 -0.00277
Cl25 0.00154 -0.00300 -0.00196
Cl26 -0.00005 0.00013 -0.00005
Cl27 0.00012 0.00008 -0.00032
Cl28 0.00165 0.00109 0.00038
Cl29 -0.00012 0.00315 0.00252
Cl30 0.00233 -0.00263 -0.00189
Cl31 -0.00081 -0.00024 -0.00007
Cl32 -0.00172 -0.00009 -0.00082
Cl33 -0.00065 -0.00050 -0.00053
Cl34 -0.00246 -0.00136 -0.00061
Cl35 -0.00043 -0.00088 -0.00029
Cl36 -0.00141 -0.00141 -0.00071
Co1 -0.04994 -0.04410 -0.02348
Co2 0.00027 0.00453 0.00211
Cu1 -0.00111 0.00008 0.00076
Cu2 0.00091 0.00150 0.00101
Cu3 0.00202 0.00048 0.00073
Cu4 0.00206 0.00019 -0.00063
Cu5 -0.00034 -0.00054 0.00015
Cu6 -0.01198 -0.00543 0.02545
Cu7 -0.00215 -0.00159 -0.00113
Cu8 0.00308 -0.00088 -0.00184
Cu9 0.00131 0.00361 0.00210

Cl24 moved by 0.00584 0.00436 0.01311; energy -112418.657246
B1 -0.00187 -0.00110 -0.00022
B2 0.00280 0.00081 0.00195
Al1 -0.00016 0.00084 0.00088
Al2 -0.00041 -0.00166 0.00057
Al3 -0.00142 -0.00080 -0.00005
P1 -0.00083 0.00029 -0.00005
P2 -0.00069 0.00085 -0.00077
Cl1 -0.00096 -0.00247 0.00172
Cl2 0.00166 0.00050 -0.00013
Cl3 0.00151 0.00151 0.00092
Cl4 -0.00067 -0.00002 0.00028
Cl5 0.00021 0.00015 -0.00064
Cl6 -0.00064 0.00000 -0.00091
Cl7 0.00121 -0.00245 0.00052
Cl8 0.00123 -0.00028 0.00021
Cl9 -0.00169 0.00035 -0.00097
Cl10 -0.00120 -0.00238 -0.00119
Cl11 -0.00078 -0.00161 -0.00053
Cl12 -0.00022 0.00104 0.00053
Cl13 0.00185 0.00019 -0.00006
Cl14 0.00236 0.00058 0.00113
Cl15 0.00173 -0.00121 0.00026
Cl16 -0.00015 0.00036 -0.00016
Cl17 -0.00072 -0.00144 0.00278
Cl18 0.00006 -0.00026 0.00071
Cl19 0.00041 -0.00224 0.00131
Cl20 0.00041 -0.00003 0.00091
Cl21 0.00032 0.00416 -0.00117
Cl22 0.00799 0.00332 0.00596
Cl23 -0.00001 0.00111 -0.00084
Cl24 -0.03002 -0.03508 -0.11943
Cl25 0.00149 0.00160 -0.00064
Cl26 0.00013 0.00105 -0.00081
Cl27 0.00067 0.00117 -0.00040
Cl28 0.00182 0.00162 0.00033
Cl29 -0.00349 0.00120 0.00181
Cl30 -0.00291 0.00353 -0.00010
Cl31 -0.00082 -0.00035 0.00028
Cl32 -0.00086 -0.00014 0.00071
Cl33 -0.00075 -0.00058 -0.00065
Cl34 -0.00256 -0.00132 -0.00093
Cl35 -0.00069 -0.00103 -0.00024
Cl36 -0.00170 -0.00154 -0.00059
Co1 0.04719 0.03639 0.02503
Co2 -0.00315 0.00134 -0.00090
Cu1 -0.00110 -0.00157 0.00052
Cu2 -0.00055 0.00079 0.00065
Cu3 0.00181 0.00006 -0.00006
Cu4 0.00228 0.00039 -0.00080
Cu5 0.00043 -0.00021 0.00204
Cu6 -0.01939 -0.00744 0.08020
Cu7 -0.00158 -0.00129 0.00044
Cu8 0.00139 -0.00024 -0.00114
Cu9 0.00102 0.00356 0.00170

Cl24 moved by -0.00584 -0.00436 -0.01311; energy -112418.657204
B1 -0.00163 -0.00312 0.00498
B2 0.00228 -0.00001 0.00227
Al1 0.00177 0.00119 -0.00247
Al2 -0.00169 -0.00149 0.00011
Al3 -0.00161 0.00281 -0.00116
P1 0.00181 -0.00199 -0.00134
P2 -0.00023 -0.00188 -0.00032
Cl1 -0.00190 -0.00284 0.00222
Cl2 0.00152 0.00078 0.00026
Cl3 -0.00137 0.00281 0.00203
Cl4 -0.00143 -0.00001 0.00024
Cl5 0.00017 -0.00065 0.00001
Cl6 0.00210 -0.00246 -0.00062
Cl7 -0.00168 0.00314 0.00080
Cl8 0.00046 -0.00074 0.00056
Cl9 -0.00141 0.00024 -0.00099
Cl10 -0.00073 -0.00293 -0.00036
Cl11 -0.00066 -0.00188 -0.00081
Cl12 0.00055 0.00097 0.00017
Cl13 0.00187 0.00051 -0.00056
Cl14 0.00023 0.00236 -0.00380
Cl15 0.00260 -0.00178 -0.00097
Cl16 -0.00131 -0.00008 -0.00163
Cl17 -0.00010 0.00212 -0.00126
Cl18 -0.00039 -0.00020 0.00067
Cl19 0.00042 0.00095 -0.00151
Cl20 0.00036 0.00070 0.00099
Cl21 -0.00189 -0.00790 -0.00148
Cl22 -0.00651 -0.00056 -0.00861
Cl23 -0.00484 0.00055 0.00448
Cl24 0.02585 0.03673 0.12402
Cl25 0.00156 -0.00268 -0.00179
Cl26 0.00001 0.00024 0.00022
Cl27 0.00032 0.00021 -0.00018
Cl28 0.00164 0.00109 0.00041
Cl29 0.00314 0.00060 -0.00294
Cl30 0.00323 -0.00418 -0.00169
Cl31 -0.00069 -0.00041 -0.00029
Cl32 -0.00204 -0.00020 -0.00127
Cl33 -0.00077 -0.00023 -0.00056
Cl34 -0.00256 -0.00121 -0.00088
Cl35 -0.00042 -0.00086 -0.00039
Cl36 -0.00140 -0.00130 -0.00091
Co1 -0.04209 -0.03525 -0.02575
Co2 0.00132 0.00601 0.00286
Cu1 -0.00108 0.00034 0.00087
Cu2 0.00047 0.00120 0.00050
Cu3 0.00197 0.00075 0.00068
Cu4 0.00203 0.00026 -0.00053
Cu5 -0.00093 -0.00019 0.00000
Cu6 0.01918 0.00887 -0.08146
Cu7 -0.00035 -0.00117 -0.00239
Cu8 0.00361 -0.00089 -0.00270
Cu9 0.00123 0.00364 0.00232

Cl25 moved by 0.01500 0.00000 0.00001; energy -112418.657879
B1 -0.00204 -0.00176 0.00082
B2 0.00233 0.00048 0.00226
Al1 0.00003 0.00141 -0.00069
Al2 -0.00359 -0.00094 0.00034
Al3 0.01815 -0.03377 -0.00370
P1 -0.00027 -0.00083 -0.00032
P2 0.00025 -0.00099 -0.00129
Cl1 -0.00139 -0.00293 0.00226
Cl2 0.00161 0.00058 -0.00016
Cl3 0.00262 0.00086 -0.00018
Cl4 -0.00105 0.00003 0.00022
Cl5 0.00061 -0.00044 -0.00029
Cl6 0.00083 -0.00133 -0.00070
Cl7 -0.00001 0.00034 0.00051
Cl8 0.00100 -0.00062 0.00045
Cl9 -0.00120 -0.00011 -0.00106
Cl10 0.00548 -0.00081 -0.00117
Cl11 0.00499 0.00006 0.00363
Cl12 0.00121 0.00135 0.00052
Cl13 0.00203 -0.00050 0.00001
Cl14 0.00200 -0.00061 0.00150
Cl15 0.00197 -0.00156 -0.00016
Cl16 -0.00060 0.00011 -0.00080
Cl17 -0.00058 0.00073 0.00084
Cl18 -0.00022 -0.00034 0.00091
Cl19 0.00044 -0.00067 0.00060
Cl20 0.00044 0.00032 0.00096
Cl21 -0.00102 -0.00193 -0.00137
Cl22 0.00060 0.00132 -0.00141
Cl23 -0.00261 0.00079 0.00179
Cl24 0.00015 0.00238 0.00068
Cl25 -0.04187 0.04587 -0.00690
Cl26 -0.00016 -0.00608 0.00370
Cl27 -0.00037 0.00462 0.00060
Cl28 0.00740 -0.00508 -0.00359
Cl29 -0.00031 0.00102 -0.00053
Cl30 0.00512 0.00171 -0.00135
Cl31 -0.00065 -0.00038 -0.00002
Cl32 -0.00026 0.00000 -0.00279
Cl33 -0.00075 -0.00048 -0.00067
Cl34 -0.00258 -0.00132 -0.00083
Cl35 -0.00043 -0.00097 -0.00036
Cl36 -0.00152 -0.00143 -0.00078
Co1 0.00153 -0.00040 -0.00076
Co2 -0.00031 0.00373 0.00065
Cu1 -0.00249 -0.00076 0.00024
Cu2 0.00004 0.00119 0.00059
Cu3 0.00160 -0.00294 0.00627
Cu4 0.00194 0.00043 -0.00074
Cu5 -0.00024 -0.00094 0.00132
Cu6 -0.00062 0.00043 0.00140
Cu7 -0.00078 -0.00146 -0.00096
Cu8 0.00253 -0.00098 -0.00143
Cu9 0.00101 0.00361 0.00198

Cl25 moved by -0.01500 0.00000 -0.00001; energy -112418.657831
B1 -0.00149 -0.00245 0.00394
B2 0.00275 0.00030 0.00197
Al1 0.00159 0.00063 -0.00090
Al2 0.00147 -0.00221 0.00036
Al3 -0.02160 0.03549 0.00249
P1 0.00125 -0.00083 -0.00111
P2 -0.00112 -0.00006 0.00019
Cl1 -0.00149 -0.00231 0.00170
Cl2 0.00158 0.00069 0.00031
Cl3 -0.00253 0.00351 0.00319
Cl4 -0.00104 -0.00007 0.00030
Cl5 -0.00023 -0.00006 -0.00035
Cl6 0.00062 -0.00112 -0.00082
Cl7 -0.00046 0.00035 0.00081
Cl8 0.00069 -0.00040 0.00032
Cl9 -0.00190 0.00070 -0.00089
Cl10 -0.00768 -0.00460 -0.00035
Cl11 -0.00649 -0.00359 -0.00504
Cl12 -0.00087 0.00065 0.00019
Cl13 0.00169 0.00119 -0.00063
Cl14 0.00061 0.00358 -0.00414
Cl15 0.00230 -0.00154 -0.00050
Cl16 -0.00083 0.00018 -0.00098
Cl17 -0.00022 0.00001 0.00062
Cl18 -0.00012 -0.00012 0.00048
Cl19 0.00041 -0.00061 -0.00077
Cl20 0.00032 0.00035 0.00094
Cl21 -0.00059 -0.00185 -0.00128
Cl22 0.00075 0.00141 -0.00152
Cl23 -0.00221 0.00088 0.00184
Cl24 0.00064 0.00221 0.00060
Cl25 0.04539 -0.04660 0.00448
Cl26 0.00025 0.00736 -0.00429
Cl27 0.00139 -0.00319 -0.00117
Cl28 -0.00391 0.00769 0.00427
Cl29 -0.00014 0.00068 -0.00044
Cl30 -0.00463 -0.00229 -0.00046
Cl31 -0.00086 -0.00037 0.00002
Cl32 -0.00267 -0.00037 0.00218
Cl33 -0.00078 -0.00031 -0.00053
Cl34 -0.00254 -0.00122 -0.00099
Cl35 -0.00068 -0.00092 -0.00028
Cl36 -0.00158 -0.00141 -0.00072
Co1 0.00074 -0.00077 -0.00062
Co2 -0.00150 0.00370 0.00138
Cu1 0.00032 -0.00046 0.00115
Cu2 -0.00012 0.00077 0.00059
Cu3 0.00235 0.00378 -0.00568
Cu4 0.00238 0.00022 -0.00058
Cu5 -0.00028 0.00054 0.00070
Cu6 -0.00151 0.00041 0.00136
Cu7 -0.00114 -0.00101 -0.00099
Cu8 0.00248 -0.00013 -0.00239
Cu9 0.00125 0.00359 0.00203

Cl25 moved by 0.00570 0.01387 0.00000; energy -112418.657344
B1 -0.00083 -0.00262 0.00589
B2 0.00273 0.00020 0.00169
Al1 0.00088 0.00027 -0.00036
Al2 0.00008 -0.00006 -0.00047
Al3 -0.02627 0.09823 0.00862
P1 0.00285 -0.00133 -0.00123
P2 -0.00046 0.00019 -0.00142
Cl1 -0.00127 -0.00186 0.00109
Cl2 0.00141 0.00081 0.00035
Cl3 -0.00248 0.00257 0.00226
Cl4 -0.00140 -0.00024 0.00020
Cl5 -0.00001 -0.00012 -0.00038
Cl6 0.00068 -0.00100 -0.00102
Cl7 0.00012 0.00048 0.00046
Cl8 0.00088 -0.00020 0.00033
Cl9 -0.00158 0.00007 -0.00098
Cl10 0.00312 -0.00261 -0.00059
Cl11 0.00021 -0.00162 -0.00002
Cl12 -0.00021 0.00071 0.00047
Cl13 0.00141 0.00193 -0.00095
Cl14 -0.00128 0.00571 -0.00655
Cl15 0.00230 -0.00139 -0.00071
Cl16 -0.00120 0.00000 -0.00120
Cl17 -0.00033 0.00009 0.00072
Cl18 -0.00033 -0.00052 0.00088
Cl19 0.00048 -0.00038 0.00025
Cl20 0.00033 0.00051 0.00100
Cl21 -0.00059 -0.00120 -0.00164
Cl22 0.00043 0.00139 -0.00193
Cl23 -0.00234 0.00130 0.00153
Cl24 0.00169 0.00424 0.00171
Cl25 0.02643 -0.13113 -0.00204
Cl26 -0.00577 0.00908 -0.00680
Cl27 0.00480 0.01426 0.00383
Cl28 -0.00286 0.00304 0.00278
Cl29 -0.00004 0.00139 -0.00036
Cl30 0.00397 0.00025 -0.00117
Cl31 -0.00067 -0.00022 -0.00011
Cl32 0.00061 0.00052 -0.00614
Cl33 -0.00080 -0.00021 -0.00041
Cl34 -0.00273 -0.00110 -0.00073
Cl35 -0.00076 -0.00089 -0.00016
Cl36 -0.00153 -0.00139 -0.00069
Co1 0.00038 -0.00213 -0.00043
Co2 -0.00059 0.00284 0.00306
Cu1 -0.00059 0.00042 0.00083
Cu2 -0.00001 0.00070 0.00073
Cu3 -0.00048 0.00171 -0.00205
Cu4 0.00239 0.00001 -0.00066
Cu5 -0.00182 -0.00028 0.00207
Cu6 -0.00139 -0.00017 0.00136
Cu7 -0.00090 -0.00257 -0.00110
Cu8 0.00208 -0.00116 -0.00190
Cu9 0.00122 0.00346 0.00214

Cl25 moved by -0.00570 -0.01387 0.00000; energy -112418.657319
B1 -0.00270 -0.00159 -0.00111
B2 0.00235 0.00058 0.00255
Al1 0.00074 0.00176 -0.00123
Al2 -0.00223 -0.00306 0.00116
Al3 0.02593 -0.10172 -0.01052
P1 -0.00188 -0.00033 -0.00020
P2 -0.00040 -0.00125 0.00033
Cl1 -0.00161 -0.00339 0.00288
Cl2 0.00178 0.00046 -0.00020
Cl3 0.00264 0.00174 0.00068
Cl4 -0.00070 0.00020 0.00031
Cl5 0.00040 -0.00038 -0.00026
Cl6 0.00077 -0.00144 -0.00050
Cl7 -0.00060 0.00020 0.00086
Cl8 0.00082 -0.00082 0.00044
Cl9 -0.00151 0.00050 -0.00097
Cl10 -0.00512 -0.00270 -0.00095
Cl11 -0.00159 -0.00185 -0.00129
Cl12 0.00057 0.00130 0.00024
Cl13 0.00231 -0.00122 0.00032
Cl14 0.00384 -0.00269 0.00388
Cl15 0.00197 -0.00171 0.00005
Cl16 -0.00023 0.00028 -0.00058
Cl17 -0.00047 0.00065 0.00075
Cl18 0.00000 0.00006 0.00051
Cl19 0.00036 -0.00091 -0.00045
Cl20 0.00043 0.00015 0.00089
Cl21 -0.00101 -0.00257 -0.00100
Cl22 0.00093 0.00134 -0.00098
Cl23 -0.00248 0.00037 0.00210
Cl24 -0.00087 0.00043 -0.00038
Cl25 -0.02602 0.13586 0.00037
Cl26 0.00601 -0.00786 0.00629
Cl27 -0.00389 -0.01320 -0.00452
Cl28 0.00629 -0.00027 -0.00201
Cl29 -0.00042 0.00030 -0.00060
Cl30 -0.00357 -0.00090 -0.00063
Cl31 -0.00084 -0.00053 0.00011
Cl32 -0.00351 -0.00093 0.00553
Cl33 -0.00073 -0.00058 -0.00080
Cl34 -0.00240 -0.00143 -0.00110
Cl35 -0.00034 -0.00100 -0.00049
Cl36 -0.00156 -0.00145 -0.00081
Co1 0.00187 0.00096 -0.00096
Co2 -0.00121 0.00459 -0.00103
Cu1 -0.00159 -0.00164 0.00058
Cu2 -0.00008 0.00125 0.00044
Cu3 0.00417 -0.00098 0.00254
Cu4 0.00192 0.00063 -0.00066
Cu5 0.00133 -0.00014 -0.00006
Cu6 -0.00075 0.00100 0.00140
Cu7 -0.00104 0.00012 -0.00084
Cu8 0.00292 0.00005 -0.00192
Cu9 0.00103 0.00374 0.00187

Cl25 moved by 0.00584 0.00436 0.01311; energy -112418.657659
B1 -0.00156 -0.00263 0.00229
B2 0.00251 -0.00003 0.00170
Al1 0.00044 0.00102 -0.00048
Al2 -0.00248 -0.00109 0.00243
Al3 -0.00880 0.03862 0.01489
P1 0.00153 -0.00063 -0.00157
P2 -0.00016 -0.00170 -0.00336
Cl1 -0.00153 -0.00284 0.00278
Cl2 0.00162 0.00064 0.00058
Cl3 -0.00209 0.00270 0.00251
Cl4 -0.00118 -0.00017 0.00025
Cl5 0.00026 -0.00030 -0.00049
Cl6 0.00074 -0.00119 -0.00080
Cl7 0.00005 0.00038 0.00046
Cl8 0.00100 -0.00046 0.00030
Cl9 -0.00135 0.00000 -0.00124
Cl10 0.00096 -0.00222 -0.00178
Cl11 0.00775 0.00027 0.00539
Cl12 0.00042 0.00104 0.00014
Cl13 0.00195 0.00010 -0.00023
Cl14 0.00145 0.00153 0.00106
Cl15 0.00213 -0.00155 -0.00040
Cl16 -0.00086 0.00013 -0.00097
Cl17 -0.00055 0.00086 0.00089
Cl18 -0.00013 -0.00045 0.00137
Cl19 0.00016 -0.00047 0.00169
Cl20 0.00100 0.00085 0.00159
Cl21 -0.00083 -0.00183 -0.00148
Cl22 0.00094 0.00144 -0.00114
Cl23 -0.00256 0.00090 0.00151
Cl24 0.00112 0.00347 0.00122
Cl25 -0.00682 -0.02965 -0.06598
Cl26 0.00240 -0.00854 0.00195
Cl27 0.00269 0.00979 0.00053
Cl28 -0.00188 0.00375 0.00047
Cl29 -0.00017 0.00103 -0.00052
Cl30 0.00272 0.00044 -0.00178
Cl31 -0.00083 -0.00037 0.00001
Cl32 -0.00565 -0.00294 0.00909
Cl33 -0.00080 -0.00016 -0.00051
Cl34 -0.00262 -0.00122 -0.00073
Cl35 -0.00066 -0.00086 -0.00016
Cl36 -0.00141 -0.00128 -0.00067
Co1 0.00076 -0.00077 -0.00095
Co2 -0.00193 0.00431 -0.00012
Cu1 -0.00087 -0.00010 0.00107
Cu2 -0.00012 0.00110 0.00062
Cu3 0.01005 -0.01203 0.02611
Cu4 0.00216 0.00025 -0.00064
Cu5 -0.00101 -0.00025 0.00177
Cu6 -0.00114 0.00001 0.00156
Cu7 -0.00083 -0.00189 -0.00083
Cu8 0.00293 -0.00060 -0.00129
Cu9 0.00106 0.00360 0.00188

Cl25 moved by -0.00584 -0.00436 -0.01311; energy -112418.657671
B1 -0.00199 -0.00155 0.00242
B2 0.00257 0.00081 0.00254
Al1 0.00118 0.00102 -0.00111
Al2 0.00033 -0.00205 -0.00174
Al3 0.00596 -0.03639 -0.01567
P1 -0.00054 -0.00103 0.00012
P2 -0.00070 0.00064 0.00220
Cl1 -0.00135 -0.00240 0.00119
Cl2 0.00157 0.00064 -0.00042
Cl3 0.00220 0.00161 0.00045
Cl4 -0.00092 0.00013 0.00026
Cl5 0.00012 -0.00020 -0.00015
Cl6 0.00071 -0.00125 -0.00072
Cl7 -0.00052 0.00030 0.00086
Cl8 0.00069 -0.00056 0.00046
Cl9 -0.00174 0.00058 -0.00072
Cl10 -0.00289 -0.00308 0.00024
Cl11 -0.00940 -0.00383 -0.00691
Cl12 -0.00007 0.00097 0.00057
Cl13 0.00178 0.00057 -0.00038
Cl14 0.00117 0.00141 -0.00368
Cl15 0.00214 -0.00156 -0.00026
Cl16 -0.00056 0.00015 -0.00080
Cl17 -0.00025 -0.00012 0.00057
Cl18 -0.00021 -0.00002 0.00004
Cl19 0.00070 -0.00080 -0.00179
Cl20 -0.00023 -0.00017 0.00033
Cl21 -0.00077 -0.00195 -0.00117
Cl22 0.00042 0.00130 -0.00177
Cl23 -0.00226 0.00077 0.00212
Cl24 -0.00031 0.00116 0.00008
Cl25 0.01020 0.02737 0.06522
Cl26 -0.00227 0.00978 -0.00257
Cl27 -0.00174 -0.00855 -0.00111
Cl28 0.00534 -0.00103 0.00029
Cl29 -0.00029 0.00066 -0.00045
Cl30 -0.00238 -0.00108 -0.00004
Cl31 -0.00068 -0.00038 -0.00001
Cl32 0.00285 0.00261 -0.00986
Cl33 -0.00073 -0.00063 -0.00070
Cl34 -0.00251 -0.00131 -0.00109
Cl35 -0.00045 -0.00103 -0.00048
Cl36 -0.00168 -0.00155 -0.00083
Co1 0.00149 -0.00041 -0.00045
Co2 0.00015 0.00312 0.00211
Cu1 -0.00131 -0.00112 0.00033
Cu2 0.00003 0.00085 0.00055
Cu3 -0.00670 0.01399 -0.02734
Cu4 0.00214 0.00039 -0.00068
Cu5 0.00051 -0.00015 0.00025
Cu6 -0.00099 0.00082 0.00120
Cu7 -0.00110 -0.00057 -0.00111
Cu8 0.00208 -0.00051 -0.00252
Cu9 0.00119 0.00360 0.00213

Cl26 moved by 0.01500 0.00000 0.00001; energy -112418.657912
B1 -0.00152 -0.00179 0.00188
B2 0.00227 0.00016 0.00187
Al1 -0.00121 0.00273 -0.00052
Al2 -0.00231 -0.00144 -0.00001
Al3 0.01940 -0.01232 0.04003
P1 -0.00011 -0.00032 -0.00056
P2 0.00202 0.00010 -0.00177
Cl1 -0.00089 -0.00625 0.00576
Cl2 0.00165 0.00053 0.00007
Cl3 0.00042 0.00205 0.00139
Cl4 -0.00104 -0.00018 0.00022
Cl5 0.00520 -0.00060 -0.00103
Cl6 0.00107 -0.00148 -0.00053
Cl7 0.00061 0.00013 0.00016
Cl8 0.00208 -0.00161 0.00000
Cl9 -0.00137 0.00013 -0.00095
Cl10 -0.00058 -0.00287 -0.00057
Cl11 -0.00036 -0.00187 -0.00065
Cl12 0.00066 0.00120 0.00043
Cl13 0.00187 0.00012 -0.00023
Cl14 0.00143 0.00121 -0.00084
Cl15 0.00192 -0.00155 -0.00018
Cl16 -0.00078 0.00005 -0.00089
Cl17 -0.00082 0.00036 0.00091
Cl18 -0.00047 -0.00049 0.00081
Cl19 -0.00034 0.00019 0.00118
Cl20 0.00060 -0.00137 -0.00033
Cl21 0.00367 0.00074 -0.00280
Cl22 0.00046 0.00143 -0.00162
Cl23 -0.00276 0.00170 0.00191
Cl24 0.00038 0.00243 0.00067
Cl25 0.00136 -0.00680 0.00365
Cl26 -0.03626 0.01894 -0.04704
Cl27 0.00515 0.00262 0.00787
Cl28 0.00186 0.00250 -0.00651
Cl29 -0.00026 0.00112 -0.00052
Cl30 -0.00003 0.00012 -0.00110
Cl31 -0.00073 -0.00033 0.00009
Cl32 -0.00166 -0.00028 0.00011
Cl33 -0.00085 -0.00034 -0.00054
Cl34 -0.00256 -0.00124 -0.00068
Cl35 -0.00051 -0.00089 -0.00026
Cl36 -0.00145 -0.00130 -0.00079
Co1 0.00160 -0.00176 -0.00063
Co2 -0.00027 0.00404 0.00053
Cu1 -0.00136 -0.00137 0.00098
Cu2 0.00049 0.00136 0.00057
Cu3 0.00160 0.00070 -0.00067
Cu4 0.00208 0.00030 -0.00071
Cu5 -0.00110 0.00010 0.00145
Cu6 -0.00093 0.00032 0.00142
Cu7 -0.00076 -0.00180 -0.00108
Cu8 0.00264 -0.00076 -0.00174
Cu9 0.00085 0.00361 0.00183

Cl26 moved by -0.01500 0.00000 -0.00001; energy -112418.657913
B1 -0.00201 -0.00241 0.00286
B2 0.00280 0.00062 0.00236
Al1 0.00283 -0.00067 -0.00107
Al2 0.00019 -0.00170 0.00070
Al3 -0.02172 0.01423 -0.04098
P1 0.00106 -0.00133 -0.00087
P2 -0.00288 -0.00116 0.00067
Cl1 -0.00201 0.00095 -0.00176
Cl2 0.00154 0.00074 0.00007
Cl3 -0.00026 0.00226 0.00156
Cl4 -0.00106 0.00014 0.00030
Cl5 -0.00460 0.00011 0.00037
Cl6 0.00038 -0.00097 -0.00099
Cl7 -0.00107 0.00055 0.00115
Cl8 -0.00036 0.00055 0.00074
Cl9 -0.00172 0.00045 -0.00101
Cl10 -0.00134 -0.00244 -0.00098
Cl11 -0.00107 -0.00163 -0.00069
Cl12 -0.00031 0.00081 0.00028
Cl13 0.00186 0.00057 -0.00039
Cl14 0.00119 0.00172 -0.00179
Cl15 0.00235 -0.00155 -0.00047
Cl16 -0.00065 0.00023 -0.00089
Cl17 0.00002 0.00039 0.00056
Cl18 0.00013 0.00003 0.00058
Cl19 0.00116 -0.00148 -0.00138
Cl20 0.00015 0.00207 0.00226
Cl21 -0.00545 -0.00461 0.00022
Cl22 0.00089 0.00130 -0.00130
Cl23 -0.00206 -0.00002 0.00172
Cl24 0.00041 0.00215 0.00061
Cl25 0.00176 0.00576 -0.00605
Cl26 0.03566 -0.01741 0.04618
Cl27 -0.00418 -0.00126 -0.00856
Cl28 0.00155 0.00020 0.00726
Cl29 -0.00019 0.00057 -0.00044
Cl30 0.00033 -0.00077 -0.00070
Cl31 -0.00078 -0.00042 -0.00009
Cl32 -0.00123 -0.00009 -0.00074
Cl33 -0.00067 -0.00045 -0.00066
Cl34 -0.00256 -0.00129 -0.00114
Cl35 -0.00059 -0.00100 -0.00038
Cl36 -0.00163 -0.00153 -0.00070
Co1 0.00066 0.00059 -0.00075
Co2 -0.00151 0.00339 0.00150
Cu1 -0.00081 0.00015 0.00043
Cu2 -0.00056 0.00059 0.00062
Cu3 0.00218 0.00011 0.00129
Cu4 0.00223 0.00034 -0.00061
Cu5 0.00057 -0.00050 0.00056
Cu6 -0.00120 0.00052 0.00134
Cu7 -0.00117 -0.00067 -0.00087
Cu8 0.00236 -0.00035 -0.00209
Cu9 0.00140 0.00359 0.00218

Cl26 moved by 0.00570 0.01387 0.00000; energy -112418.657928
B1 -0.00162 -0.00207 0.00323
B2 0.00258 0.00074 0.00194
Al1 0.00104 0.00232 -0.00048
Al2 -0.00099 -0.00171 -0.00015
Al3 -0.00617 0.02172 -0.03455
P1 0.00122 -0.00185 -0.00052
P2 0.00126 -0.00008 -0.00258
Cl1 -0.00408 0.00123 -0.00312
Cl2 0.00143 0.00082 -0.00014
Cl3 -0.00043 0.00233 0.00154
Cl4 -0.00103 0.00019 0.00022
Cl5 0.00229 -0.00101 -0.00052
Cl6 0.00079 -0.00134 -0.00079
Cl7 -0.00007 0.00018 0.00055
Cl8 -0.00009 -0.00022 0.00054
Cl9 -0.00157 0.00048 -0.00094
Cl10 -0.00087 -0.00296 -0.00054
Cl11 -0.00108 -0.00190 -0.00082
Cl12 0.00027 0.00108 0.00045
Cl13 0.00176 0.00049 -0.00041
Cl14 0.00106 0.00182 -0.00208
Cl15 0.00228 -0.00156 -0.00047
Cl16 -0.00084 0.00006 -0.00101
Cl17 -0.00075 0.00052 0.00090
Cl18 -0.00031 -0.00048 0.00105
Cl19 -0.00009 0.00269 0.00280
Cl20 -0.00034 0.00131 0.00202
Cl21 0.00337 -0.00028 -0.00238
Cl22 0.00060 0.00156 -0.00186
Cl23 -0.00136 0.00442 0.00275
Cl24 0.00077 0.00270 0.00078
Cl25 -0.00481 0.00816 -0.01001
Cl26 0.00331 -0.03852 0.04127
Cl27 0.00483 0.00000 0.00573
Cl28 0.00201 -0.00052 -0.00342
Cl29 -0.00025 0.00106 -0.00051
Cl30 0.00022 0.00014 -0.00111
Cl31 -0.00079 -0.00026 -0.00017
Cl32 -0.00137 0.00011 -0.00093
Cl33 -0.00079 -0.00060 -0.00060
Cl34 -0.00257 -0.00135 -0.00074
Cl35 -0.00062 -0.00094 -0.00025
Cl36 -0.00166 -0.00152 -0.00079
Co1 0.00027 -0.00221 -0.00008
Co2 -0.00112 0.00341 0.00200
Cu1 -0.00111 -0.00066 0.00049
Cu2 0.00039 0.00095 0.00092
Cu3 0.00237 -0.00013 0.00218
Cu4 0.00219 0.00023 -0.00063
Cu5 -0.00110 0.00029 0.00105
Cu6 -0.00121 0.00007 0.00137
Cu7 -0.00105 -0.00171 -0.00167
Cu8 0.00243 -0.00086 -0.00165
Cu9 0.00140 0.00367 0.00217

Cl26 moved by -0.00570 -0.01387 0.00000; energy -112418.657906
B1 -0.00191 -0.00214 0.00152
B2 0.00250 0.00004 0.00230
Al1 0.00057 -0.00029 -0.00111
Al2 -0.00112 -0.00142 0.00084
Al3 0.00307 -0.02042 0.03386
P1 -0.00027 0.00021 -0.00091
P2 -0.00210 -0.00096 0.00148
Cl1 0.00127 -0.00653 0.00718
Cl2 0.00177 0.00045 0.00028
Cl3 0.00059 0.00198 0.00141
Cl4 -0.00107 -0.00023 0.00030
Cl5 -0.00187 0.00050 -0.00012
Cl6 0.00066 -0.00111 -0.00073
Cl7 -0.00040 0.00050 0.00076
Cl8 0.00180 -0.00080 0.00022
Cl9 -0.00152 0.00010 -0.00101
Cl10 -0.00106 -0.00235 -0.00101
Cl11 -0.00036 -0.00160 -0.00052
Cl12 0.00007 0.00093 0.00026
Cl13 0.00196 0.00020 -0.00021
Cl14 0.00155 0.00112 -0.00055
Cl15 0.00199 -0.00154 -0.00019
Cl16 -0.00059 0.00022 -0.00077
Cl17 -0.00006 0.00023 0.00056
Cl18 -0.00003 0.00001 0.00035
Cl19 0.00095 -0.00381 -0.00289
Cl20 0.00109 -0.00064 -0.00012
Cl21 -0.00509 -0.00351 -0.00023
Cl22 0.00076 0.00117 -0.00107
Cl23 -0.00351 -0.00291 0.00083
Cl24 0.00001 0.00188 0.00049
Cl25 0.00777 -0.00911 0.00749
Cl26 -0.00296 0.04053 -0.04254
Cl27 -0.00384 0.00142 -0.00631
Cl28 0.00140 0.00319 0.00422
Cl29 -0.00020 0.00064 -0.00046
Cl30 0.00008 -0.00080 -0.00069
Cl31 -0.00072 -0.00049 0.00017
Cl32 -0.00151 -0.00048 0.00029
Cl33 -0.00074 -0.00019 -0.00061
Cl34 -0.00256 -0.00118 -0.00108
Cl35 -0.00049 -0.00095 -0.00039
Cl36 -0.00142 -0.00131 -0.00071
Co1 0.00201 0.00105 -0.00130
Co2 -0.00067 0.00402 0.00003
Cu1 -0.00105 -0.00055 0.00091
Cu2 -0.00047 0.00099 0.00026
Cu3 0.00141 0.00094 -0.00155
Cu4 0.00212 0.00042 -0.00069
Cu5 0.00058 -0.00070 0.00098
Cu6 -0.00092 0.00077 0.00139
Cu7 -0.00088 -0.00077 -0.00026
Cu8 0.00257 -0.00025 -0.00217
Cu9 0.00085 0.00353 0.00184

Cl26 moved by 0.00584 0.00436 0.01311; energy -112418.656986
B1 -0.00090 -0.00214 0.00110
B2 0.00185 -0.00087 0.00079
Al1 -0.00035 0.00230 0.00059
Al2 -0.00163 -0.00096 0.00038
Al3 0.03640 -0.03940 0.14466
P1 0.00011 -0.00016 -0.00081
P2 0.00033 -0.00258 -0.00541
Cl1 0.00089 -0.00926 0.00763
Cl2 0.00171 0.00053 0.00000
Cl3 0.00036 0.00208 0.00146
Cl4 -0.00118 -0.00029 0.00029
Cl5 0.00249 -0.00061 -0.00134
Cl6 0.00089 -0.00128 -0.00103
Cl7 0.00053 0.00021 0.00000
Cl8 0.00073 -0.00051 -0.00002
Cl9 -0.00142 0.00000 -0.00095
Cl10 -0.00054 -0.00291 -0.00093
Cl11 -0.00052 -0.00199 -0.00056
Cl12 -0.00003 0.00089 0.00037
Cl13 0.00180 0.00037 -0.00010
Cl14 0.00142 0.00113 -0.00058
Cl15 0.00145 -0.00142 0.00002
Cl16 -0.00095 0.00009 -0.00078
Cl17 -0.00075 0.00126 0.00112
Cl18 -0.00023 -0.00064 0.00134
Cl19 -0.00062 0.00216 0.00344
Cl20 0.00058 0.00250 0.00311
Cl21 -0.00046 -0.00175 -0.00247
Cl22 0.00055 0.00133 -0.00149
Cl23 -0.00212 0.00263 0.00136
Cl24 0.00036 0.00229 0.00030
Cl25 0.00301 -0.00714 0.00063
Cl26 -0.04844 0.04750 -0.17532
Cl27 0.01086 0.00320 0.01101
Cl28 -0.00379 -0.00164 0.00968
Cl29 -0.00013 0.00107 -0.00038
Cl30 -0.00008 -0.00044 -0.00130
Cl31 -0.00069 -0.00031 0.00041
Cl32 -0.00135 -0.00064 0.00056
Cl33 -0.00077 0.00024 -0.00021
Cl34 -0.00250 -0.00123 -0.00032
Cl35 -0.00062 -0.00075 0.00000
Cl36 -0.00099 -0.00084 -0.00062
Co1 0.00125 -0.00037 0.00009
Co2 0.00005 0.00465 -0.00080
Cu1 0.00016 -0.00024 0.00199
Cu2 0.00007 0.00193 0.00167
Cu3 0.00164 0.00081 -0.00031
Cu4 0.00218 0.00013 -0.00085
Cu5 -0.00161 -0.00007 0.00260
Cu6 -0.00110 0.00045 0.00151
Cu7 -0.00085 -0.00231 -0.00106
Cu8 0.00267 -0.00057 -0.00202
Cu9 0.00025 0.00355 0.00156

Cl26 moved by -0.00584 -0.00436 -0.01311; energy -112418.656952
B1 -0.00262 -0.00206 0.00364
B2 0.00322 0.00165 0.00344
Al1 0.00199 -0.00026 -0.00217
Al2 -0.00048 -0.00218 0.00030
Al3 -0.04119 0.04542 -0.15430
P1 0.00086 -0.00152 -0.00061
P2 -0.00115 0.00151 0.00428
Cl1 -0.00373 0.00385 -0.00360
Cl2 0.00148 0.00075 0.00013
Cl3 -0.00021 0.00224 0.00149
Cl4 -0.00091 0.00026 0.00023
Cl5 -0.00209 0.00010 0.00068
Cl6 0.00056 -0.00117 -0.00050
Cl7 -0.00101 0.00047 0.00132
Cl8 0.00094 -0.00051 0.00078
Cl9 -0.00167 0.00058 -0.00100
Cl10 -0.00139 -0.00239 -0.00062
Cl11 -0.00091 -0.00151 -0.00078
Cl12 0.00037 0.00113 0.00034
Cl13 0.00192 0.00032 -0.00051
Cl14 0.00119 0.00180 -0.00204
Cl15 0.00280 -0.00168 -0.00067
Cl16 -0.00049 0.00019 -0.00100
Cl17 -0.00006 -0.00050 0.00035
Cl18 -0.00010 0.00018 0.00006
Cl19 0.00146 -0.00333 -0.00357
Cl20 0.00015 -0.00179 -0.00119
Cl21 -0.00111 -0.00201 -0.00019
Cl22 0.00080 0.00140 -0.00144
Cl23 -0.00270 -0.00098 0.00228
Cl24 0.00042 0.00230 0.00098
Cl25 0.00009 0.00607 -0.00297
Cl26 0.05039 -0.05019 0.18331
Cl27 -0.01011 -0.00184 -0.01187
Cl28 0.00731 0.00441 -0.00900
Cl29 -0.00033 0.00062 -0.00058
Cl30 0.00038 -0.00021 -0.00050
Cl31 -0.00082 -0.00044 -0.00041
Cl32 -0.00154 0.00026 -0.00119
Cl33 -0.00075 -0.00103 -0.00099
Cl34 -0.00263 -0.00130 -0.00149
Cl35 -0.00049 -0.00114 -0.00064
Cl36 -0.00209 -0.00199 -0.00088
Co1 0.00100 -0.00083 -0.00145
Co2 -0.00183 0.00278 0.00283
Cu1 -0.00234 -0.00098 -0.00060
Cu2 -0.00014 0.00002 -0.00047
Cu3 0.00213 0.00000 0.00092
Cu4 0.00213 0.00052 -0.00047
Cu5 0.00110 -0.00033 -0.00060
Cu6 -0.00103 0.00039 0.00125
Cu7 -0.00108 -0.00015 -0.00090
Cu8 0.00233 -0.00054 -0.00180
Cu9 0.00199 0.00365 0.00246

Cl27 moved by 0.01500 0.00000 0.00001; energy -112418.657258
B1 -0.00142 -0.00180 0.00251
B2 0.00233 0.00072 0.00232
Al1 -0.00259 0.00263 0.00194
Al2 -0.00319 -0.00046 -0.00287
Al3 0.06964 0.04658 0.03370
P1 0.00073 -0.00030 -0.00029
P2 -0.00022 -0.00040 -0.00264
Cl1 -0.00140 -0.00288 0.00214
Cl2 0.00146 0.00060 -0.00014
Cl3 0.00011 0.00196 0.00135
Cl4 -0.00118 -0.00048 0.00006
Cl5 0.00108 -0.00104 -0.00037
Cl6 0.00102 -0.00133 -0.00110
Cl7 0.00961 0.00238 -0.00301
Cl8 0.00221 -0.00025 0.00022
Cl9 -0.00120 -0.00029 -0.00069
Cl10 0.00568 -0.01149 -0.00258
Cl11 -0.00012 -0.00368 0.00045
Cl12 0.00198 0.00156 0.00062
Cl13 0.00176 0.00031 -0.00027
Cl14 0.00120 0.00145 -0.00147
Cl15 0.00202 -0.00147 -0.00035
Cl16 -0.00075 -0.00007 -0.00102
Cl17 -0.00050 0.00038 0.00091
Cl18 -0.00046 -0.00091 0.00107
Cl19 -0.00012 -0.00076 0.00038
Cl20 0.00090 0.00060 0.00144
Cl21 0.00150 -0.00106 -0.00595
Cl22 0.00036 0.00141 -0.00174
Cl23 -0.00262 -0.00026 0.00270
Cl24 0.00044 0.00268 0.00070
Cl25 0.00063 0.00454 0.00003
Cl26 0.00474 0.00344 0.00876
Cl27 -0.12410 -0.05111 -0.01502
Cl28 0.01798 0.00746 -0.00110
Cl29 0.00007 0.00259 -0.00012
Cl30 0.00038 0.00062 -0.00099
Cl31 -0.00069 -0.00029 0.00002
Cl32 -0.00154 0.00014 -0.00063
Cl33 -0.00035 -0.00080 -0.00189
Cl34 -0.00096 -0.00306 -0.00235
Cl35 -0.00030 -0.00097 -0.00046
Cl36 -0.00155 -0.00147 -0.00086
Co1 0.00195 -0.00227 -0.00035
Co2 -0.00032 0.00363 0.00130
Cu1 -0.00323 -0.00170 -0.00025
Cu2 -0.00006 0.00129 0.00076
Cu3 0.00267 0.00021 0.00109
Cu4 0.00202 0.00056 -0.00092
Cu5 0.01199 0.00393 -0.01611
Cu6 -0.00081 -0.00010 0.00161
Cu7 -0.00025 -0.00326 -0.00096
Cu8 0.00259 -0.00133 -0.00162
Cu9 0.00086 0.00362 0.00206

Cl27 moved by -0.01500 0.00000 -0.00001; energy -112418.657254
B1 -0.00212 -0.00239 0.00224
B2 0.00274 0.00007 0.00191
Al1 0.00420 -0.00061 -0.00357
Al2 0.00107 -0.00269 0.00355
Al3 -0.06937 -0.04129 -0.03262
P1 0.00023 -0.00136 -0.00114
P2 -0.00065 -0.00067 0.00156
Cl1 -0.00147 -0.00236 0.00182
Cl2 0.00173 0.00067 0.00027
Cl3 0.00004 0.00235 0.00160
Cl4 -0.00091 0.00044 0.00046
Cl5 -0.00069 0.00054 -0.00026
Cl6 0.00044 -0.00112 -0.00041
Cl7 -0.01033 -0.00179 0.00437
Cl8 -0.00053 -0.00078 0.00055
Cl9 -0.00190 0.00088 -0.00126
Cl10 -0.00769 0.00635 0.00110
Cl11 -0.00131 0.00022 -0.00181
Cl12 -0.00161 0.00045 0.00009
Cl13 0.00196 0.00037 -0.00035
Cl14 0.00141 0.00148 -0.00117
Cl15 0.00225 -0.00163 -0.00031
Cl16 -0.00068 0.00035 -0.00077
Cl17 -0.00030 0.00037 0.00055
Cl18 0.00013 0.00047 0.00033
Cl19 0.00096 -0.00052 -0.00059
Cl20 -0.00016 0.00007 0.00044
Cl21 -0.00312 -0.00268 0.00330
Cl22 0.00099 0.00132 -0.00119
Cl23 -0.00223 0.00195 0.00092
Cl24 0.00034 0.00191 0.00058
Cl25 0.00239 -0.00559 -0.00246
Cl26 -0.00459 -0.00210 -0.00924
Cl27 0.12298 0.04917 0.01031
Cl28 -0.01408 -0.00455 0.00182
Cl29 -0.00051 -0.00092 -0.00085
Cl30 -0.00008 -0.00126 -0.00081
Cl31 -0.00082 -0.00046 -0.00002
Cl32 -0.00135 -0.00051 -0.00002
Cl33 -0.00118 0.00001 0.00068
Cl34 -0.00415 0.00048 0.00050
Cl35 -0.00081 -0.00092 -0.00017
Cl36 -0.00154 -0.00136 -0.00064
Co1 0.00031 0.00107 -0.00103
Co2 -0.00147 0.00379 0.00075
Cu1 0.00102 0.00046 0.00161
Cu2 -0.00001 0.00066 0.00041
Cu3 0.00111 0.00060 -0.00047
Cu4 0.00229 0.00008 -0.00040
Cu5 -0.01375 -0.00449 0.01991
Cu6 -0.00132 0.00095 0.00115
Cu7 -0.00168 0.00074 -0.00099
Cu8 0.00241 0.00022 -0.00220
Cu9 0.00139 0.00358 0.00196

Cl27 moved by 0.00570 0.01387 0.00000; energy -112418.657359
B1 -0.00128 -0.00213 0.00309
B2 0.00212 0.00117 0.00108
Al1 -0.00200 0.00256 0.00153
Al2 -0.00115 -0.00148 -0.00067
Al3 0.06848 0.05962 0.03680
P1 0.00123 -0.00140 -0.00064
P2 -0.00056 -0.00016 -0.00287
Cl1 -0.00138 -0.00281 0.00206
Cl2 0.00142 0.00074 -0.00012
Cl3 -0.00049 0.00223 0.00154
Cl4 -0.00112 -0.00003 0.00021
Cl5 0.00089 -0.00107 -0.00034
Cl6 0.00097 -0.00131 -0.00105
Cl7 0.00760 0.00158 -0.00175
Cl8 0.00183 -0.00041 0.00021
Cl9 -0.00162 0.00067 -0.00092
Cl10 -0.00192 -0.00215 -0.00051
Cl11 -0.00236 -0.00012 -0.00165
Cl12 0.00109 0.00123 0.00035
Cl13 0.00169 0.00057 -0.00032
Cl14 0.00113 0.00161 -0.00187
Cl15 0.00207 -0.00144 -0.00045
Cl16 -0.00101 0.00011 -0.00104
Cl17 -0.00036 0.00019 0.00094
Cl18 -0.00051 -0.00088 0.00103
Cl19 -0.00017 -0.00077 0.00038
Cl20 0.00101 0.00069 0.00135
Cl21 0.00039 -0.00177 -0.00533
Cl22 0.00040 0.00147 -0.00205
Cl23 -0.00415 0.00356 -0.00162
Cl24 0.00080 0.00288 0.00085
Cl25 0.00485 0.01382 0.00335
Cl26 0.00362 0.00023 0.00546
Cl27 -0.09523 -0.08121 -0.03672
Cl28 0.01321 0.00345 -0.00068
Cl29 0.00124 0.00391 0.00071
Cl30 0.00052 0.00073 -0.00122
Cl31 -0.00073 -0.00010 0.00006
Cl32 -0.00130 0.00031 -0.00089
Cl33 -0.00055 -0.00103 -0.00106
Cl34 -0.00453 -0.00051 0.00147
Cl35 -0.00060 -0.00102 -0.00001
Cl36 -0.00139 -0.00145 -0.00072
Co1 0.00077 -0.00215 0.00012
Co2 -0.00037 0.00342 0.00177
Cu1 -0.00253 -0.00140 0.00008
Cu2 0.00058 0.00153 0.00097
Cu3 0.00248 -0.00071 0.00215
Cu4 0.00243 -0.00005 -0.00076
Cu5 0.00251 0.00166 -0.00312
Cu6 -0.00103 -0.00008 0.00165
Cu7 -0.00021 -0.00408 -0.00109
Cu8 0.00234 -0.00177 -0.00171
Cu9 0.00091 0.00354 0.00201

Cl27 moved by -0.00570 -0.01387 0.00000; energy -112418.657357
B1 -0.00224 -0.00207 0.00167
B2 0.00296 -0.00041 0.00316
Al1 0.00362 -0.00054 -0.00313
Al2 -0.00100 -0.00162 0.00132
Al3 -0.06668 -0.05484 -0.03522
P1 -0.00026 -0.00024 -0.00079
P2 -0.00031 -0.00090 0.00178
Cl1 -0.00149 -0.00243 0.00190
Cl2 0.00177 0.00053 0.00027
Cl3 0.00064 0.00207 0.00142
Cl4 -0.00097 -0.00002 0.00030
Cl5 -0.00050 0.00057 -0.00029
Cl6 0.00048 -0.00114 -0.00047
Cl7 -0.00818 -0.00092 0.00307
Cl8 -0.00014 -0.00062 0.00056
Cl9 -0.00147 -0.00011 -0.00103
Cl10 0.00005 -0.00325 -0.00104
Cl11 0.00090 -0.00336 0.00029
Cl12 -0.00073 0.00078 0.00037
Cl13 0.00203 0.00013 -0.00030
Cl14 0.00148 0.00132 -0.00077
Cl15 0.00220 -0.00166 -0.00021
Cl16 -0.00042 0.00017 -0.00074
Cl17 -0.00044 0.00056 0.00053
Cl18 0.00019 0.00042 0.00038
Cl19 0.00101 -0.00051 -0.00059
Cl20 -0.00025 -0.00002 0.00054
Cl21 -0.00197 -0.00197 0.00267
Cl22 0.00096 0.00126 -0.00088
Cl23 -0.00062 -0.00195 0.00534
Cl24 -0.00001 0.00170 0.00043
Cl25 -0.00170 -0.01452 -0.00564
Cl26 -0.00351 0.00102 -0.00608
Cl27 0.09142 0.07961 0.03308
Cl28 -0.00962 -0.00074 0.00144
Cl29 -0.00175 -0.00234 -0.00174
Cl30 -0.00022 -0.00139 -0.00058
Cl31 -0.00078 -0.00065 -0.00007
Cl32 -0.00159 -0.00069 0.00024
Cl33 -0.00098 0.00024 -0.00013
Cl34 -0.00057 -0.00201 -0.00332
Cl35 -0.00050 -0.00087 -0.00064
Cl36 -0.00170 -0.00139 -0.00078
Co1 0.00151 0.00095 -0.00151
Co2 -0.00142 0.00400 0.00028
Cu1 0.00034 0.00017 0.00131
Cu2 -0.00068 0.00042 0.00020
Cu3 0.00132 0.00152 -0.00150
Cu4 0.00187 0.00070 -0.00055
Cu5 -0.00319 -0.00192 0.00535
Cu6 -0.00111 0.00091 0.00110
Cu7 -0.00173 0.00166 -0.00086
Cu8 0.00266 0.00068 -0.00211
Cu9 0.00134 0.00366 0.00201

Cl27 moved by 0.00584 0.00436 0.01311; energy -112418.657263
B1 -0.00119 -0.00217 0.00249
B2 0.00247 -0.00044 0.00093
Al1 -0.00171 0.00204 0.00108
Al2 -0.00209 -0.00135 0.00093
Al3 0.07372 0.05712 0.04921
P1 0.00085 -0.00071 -0.00087
P2 -0.00061 -0.00051 -0.00332
Cl1 -0.00139 -0.00296 0.00231
Cl2 0.00155 0.00061 0.00014
Cl3 -0.00017 0.00210 0.00150
Cl4 -0.00118 -0.00017 0.00026
Cl5 0.00084 -0.00084 -0.00054
Cl6 0.00093 -0.00124 -0.00100
Cl7 0.00484 0.00169 -0.00011
Cl8 0.00162 -0.00045 0.00021
Cl9 -0.00145 0.00031 -0.00106
Cl10 -0.00316 -0.00076 -0.00066
Cl11 -0.00002 -0.00363 -0.00034
Cl12 0.00079 0.00117 0.00028
Cl13 0.00170 0.00056 -0.00026
Cl14 0.00117 0.00154 -0.00156
Cl15 0.00192 -0.00146 -0.00023
Cl16 -0.00104 0.00009 -0.00083
Cl17 -0.00042 0.00039 0.00091
Cl18 -0.00046 -0.00106 0.00131
Cl19 -0.00028 -0.00079 0.00056
Cl20 0.00126 0.00066 0.00144
Cl21 -0.00165 -0.00412 0.00438
Cl22 0.00058 0.00129 -0.00156
Cl23 -0.00266 0.00009 0.00130
Cl24 0.00055 0.00261 0.00059
Cl25 0.00311 0.00898 -0.00020
Cl26 0.00977 0.00405 0.01142
Cl27 -0.07558 -0.06840 -0.08486
Cl28 0.00637 0.00255 -0.00223
Cl29 0.00086 0.00348 0.00041
Cl30 0.00036 0.00038 -0.00124
Cl31 -0.00074 -0.00014 0.00015
Cl32 -0.00132 0.00012 -0.00055
Cl33 -0.00190 -0.00009 0.00177
Cl34 -0.00441 -0.00001 0.00086
Cl35 -0.00089 -0.00078 0.00010
Cl36 -0.00120 -0.00120 -0.00066
Co1 0.00112 -0.00044 -0.00006
Co2 -0.00050 0.00377 0.00093
Cu1 -0.00185 -0.00096 0.00066
Cu2 0.00011 0.00143 0.00085
Cu3 0.00268 0.00006 0.00166
Cu4 0.00239 -0.00009 -0.00077
Cu5 -0.01591 0.00017 0.01344
Cu6 -0.00106 -0.00014 0.00171
Cu7 -0.00004 -0.00433 -0.00096
Cu8 0.00251 -0.00149 -0.00172
Cu9 0.00082 0.00349 0.00183

Cl27 moved by -0.00584 -0.00436 -0.01311; energy -112418.657281
B1 -0.00234 -0.00203 0.00226
B2 0.00259 0.00125 0.00331
Al1 0.00330 -0.00001 -0.00264
Al2 -0.00001 -0.00177 -0.00030
Al3 -0.07195 -0.05147 -0.04869
P1 0.00011 -0.00095 -0.00055
P2 -0.00024 -0.00058 0.00225
Cl1 -0.00148 -0.00229 0.00165
Cl2 0.00163 0.00066 0.00000
Cl3 0.00032 0.00222 0.00145
Cl4 -0.00091 0.00013 0.00026
Cl5 -0.00046 0.00033 -0.00010
Cl6 0.00052 -0.00120 -0.00053
Cl7 -0.00527 -0.00100 0.00141
Cl8 0.00008 -0.00057 0.00055
Cl9 -0.00164 0.00026 -0.00088
Cl10 0.00126 -0.00460 -0.00089
Cl11 -0.00142 0.00015 -0.00099
Cl12 -0.00045 0.00084 0.00044
Cl13 0.00202 0.00014 -0.00036
Cl14 0.00144 0.00140 -0.00107
Cl15 0.00235 -0.00163 -0.00043
Cl16 -0.00038 0.00019 -0.00096
Cl17 -0.00038 0.00036 0.00055
Cl18 0.00013 0.00063 0.00006
Cl19 0.00111 -0.00050 -0.00076
Cl20 -0.00051 0.00001 0.00044
Cl21 0.00006 0.00033 -0.00702
Cl22 0.00077 0.00144 -0.00137
Cl23 -0.00217 0.00159 0.00231
Cl24 0.00024 0.00198 0.00069
Cl25 -0.00002 -0.00990 -0.00224
Cl26 -0.00936 -0.00268 -0.01173
Cl27 0.07188 0.06609 0.08243
Cl28 -0.00300 0.00014 0.00297
Cl29 -0.00134 -0.00188 -0.00140
Cl30 -0.00005 -0.00103 -0.00057
Cl31 -0.00076 -0.00062 -0.00016
Cl32 -0.00157 -0.00049 -0.00010
Cl33 0.00042 -0.00071 -0.00304
Cl34 -0.00069 -0.00253 -0.00268
Cl35 -0.00020 -0.00112 -0.00075
Cl36 -0.00189 -0.00164 -0.00084
Co1 0.00114 -0.00077 -0.00131
Co2 -0.00129 0.00366 0.00111
Cu1 -0.00033 -0.00026 0.00073
Cu2 -0.00019 0.00053 0.00033
Cu3 0.00110 0.00074 -0.00103
Cu4 0.00192 0.00074 -0.00055
Cu5 0.01501 -0.00060 -0.01141
Cu6 -0.00107 0.00098 0.00104
Cu7 -0.00191 0.00190 -0.00100
Cu8 0.00249 0.00039 -0.00210
Cu9 0.00142 0.00372 0.00219

Cl28 moved by 0.01500 0.00000 0.00001; energy -112418.657139
B1 -0.00233 -0.00087 0.00222
B2 0.00307 -0.00008 0.00200
Al1 -0.00129 0.00419 -0.00032
Al2 -0.00544 -0.00354 -0.00245
Al3 0.08708 -0.00926 -0.06578
P1 -0.00037 -0.00096 0.00029
P2 -0.00039 0.00053 0.00017
Cl1 -0.00168 -0.00245 0.00187
Cl2 0.00148 0.00056 -0.00026
Cl3 0.00074 0.00210 0.00123
Cl4 -0.00087 0.00004 0.00011
Cl5 0.00512 -0.00206 0.00595
Cl6 0.00097 -0.00172 -0.00043
Cl7 0.00155 0.00026 -0.00002
Cl8 0.00108 -0.00182 0.00119
Cl9 -0.00124 0.00056 -0.00076
Cl10 0.00017 -0.00323 0.00006
Cl11 0.00128 -0.00140 -0.00082
Cl12 0.01302 0.00539 -0.00094
Cl13 0.00193 -0.00063 -0.00024
Cl14 0.00153 0.00128 -0.00083
Cl15 0.00249 -0.00182 -0.00052
Cl16 -0.00064 0.00001 -0.00092
Cl17 -0.00043 0.00003 0.00075
Cl18 -0.00044 -0.00045 0.00057
Cl19 0.00085 -0.00070 -0.00054
Cl20 -0.00004 0.00011 0.00099
Cl21 -0.00045 -0.00153 -0.00160
Cl22 0.00060 0.00147 -0.00159
Cl23 -0.00267 0.00130 0.00187
Cl24 0.00026 0.00243 0.00075
Cl25 0.00717 -0.00773 -0.00541
Cl26 0.00026 0.00092 -0.00681
Cl27 0.01629 0.00636 -0.00392
Cl28 -0.14036 -0.00721 0.05856
Cl29 -0.00039 0.00133 -0.00059
Cl30 0.00199 0.00645 0.00177
Cl31 -0.00086 -0.00017 -0.00010
Cl32 -0.00142 -0.00166 0.00078
Cl33 0.00011 0.00071 0.00183
Cl34 -0.00243 -0.00004 -0.00022
Cl35 -0.00078 -0.00084 -0.00005
Cl36 -0.00159 -0.00134 -0.00071
Co1 0.00126 -0.00159 -0.00061
Co2 -0.00094 0.00366 0.00098
Cu1 0.01237 0.01102 0.01059
Cu2 0.00061 0.00092 0.00027
Cu3 0.00125 0.00106 -0.00119
Cu4 0.00206 0.00013 -0.00060
Cu5 -0.00249 0.00014 0.00229
Cu6 -0.00072 0.00007 0.00145
Cu7 -0.00065 -0.00239 -0.00121
Cu8 0.00294 -0.00116 -0.00118
Cu9 0.00137 0.00357 0.00209

Cl28 moved by -0.01500 0.00000 -0.00001; energy -112418.657071
B1 -0.00120 -0.00332 0.00254
B2 0.00202 0.00085 0.00222
Al1 0.00293 -0.00216 -0.00128
Al2 0.00334 0.00036 0.00310
Al3 -0.09479 0.01201 0.06945
P1 0.00134 -0.00069 -0.00171
P2 -0.00050 -0.00158 -0.00125
Cl1 -0.00119 -0.00280 0.00210
Cl2 0.00171 0.00071 0.00039
Cl3 -0.00059 0.00221 0.00172
Cl4 -0.00122 -0.00009 0.00041
Cl5 -0.00468 0.00154 -0.00644
Cl6 0.00048 -0.00072 -0.00109
Cl7 -0.00204 0.00042 0.00135
Cl8 0.00060 0.00078 -0.00042
Cl9 -0.00187 0.00003 -0.00119
Cl10 -0.00210 -0.00207 -0.00161
Cl11 -0.00270 -0.00209 -0.00053
Cl12 -0.01233 -0.00329 0.00156
Cl13 0.00179 0.00130 -0.00039
Cl14 0.00109 0.00166 -0.00180
Cl15 0.00179 -0.00129 -0.00014
Cl16 -0.00079 0.00027 -0.00086
Cl17 -0.00037 0.00070 0.00071
Cl18 0.00010 0.00000 0.00081
Cl19 -0.00001 -0.00059 0.00034
Cl20 0.00080 0.00056 0.00090
Cl21 -0.00115 -0.00225 -0.00104
Cl22 0.00075 0.00125 -0.00134
Cl23 -0.00215 0.00037 0.00177
Cl24 0.00052 0.00215 0.00052
Cl25 -0.00414 0.00681 0.00307
Cl26 -0.00005 0.00039 0.00619
Cl27 -0.01577 -0.00514 0.00348
Cl28 0.14707 0.00786 -0.06396
Cl29 -0.00006 0.00036 -0.00037
Cl30 -0.00169 -0.00711 -0.00354
Cl31 -0.00065 -0.00058 0.00010
Cl32 -0.00144 0.00127 -0.00141
Cl33 -0.00165 -0.00151 -0.00307
Cl34 -0.00268 -0.00248 -0.00160
Cl35 -0.00033 -0.00105 -0.00058
Cl36 -0.00150 -0.00150 -0.00079
Co1 0.00100 0.00043 -0.00077
Co2 -0.00086 0.00377 0.00105
Cu1 -0.01315 -0.01090 -0.00813
Cu2 -0.00068 0.00103 0.00090
Cu3 0.00252 -0.00026 0.00183
Cu4 0.00225 0.00051 -0.00072
Cu5 0.00200 -0.00055 -0.00031
Cu6 -0.00142 0.00078 0.00130
Cu7 -0.00129 -0.00007 -0.00073
Cu8 0.00206 0.00006 -0.00266
Cu9 0.00088 0.00363 0.00192

Cl28 moved by 0.00570 0.01387 0.00000; energy -112418.657746
B1 -0.00169 -0.00185 0.00259
B2 0.00284 -0.00010 0.00147
Al1 0.00072 0.00272 -0.00026
Al2 -0.00254 -0.00234 -0.00114
Al3 0.02003 0.00798 -0.01554
P1 0.00057 -0.00130 -0.00065
P2 -0.00032 0.00005 -0.00057
Cl1 -0.00132 -0.00245 0.00169
Cl2 0.00156 0.00071 0.00009
Cl3 -0.00005 0.00220 0.00148
Cl4 -0.00096 0.00017 0.00018
Cl5 0.00278 -0.00061 0.00238
Cl6 0.00068 -0.00132 -0.00092
Cl7 0.00058 0.00033 0.00038
Cl8 -0.00017 0.00074 -0.00086
Cl9 -0.00144 0.00044 -0.00086
Cl10 -0.00056 -0.00317 -0.00041
Cl11 -0.00003 -0.00166 -0.00078
Cl12 0.00725 0.00312 0.00012
Cl13 0.00184 0.00024 -0.00032
Cl14 0.00129 0.00148 -0.00141
Cl15 0.00213 -0.00147 -0.00044
Cl16 -0.00083 0.00009 -0.00094
Cl17 -0.00041 0.00020 0.00077
Cl18 -0.00031 -0.00042 0.00077
Cl19 0.00049 -0.00058 -0.00039
Cl20 0.00021 0.00025 0.00094
Cl21 -0.00062 -0.00158 -0.00148
Cl22 0.00057 0.00140 -0.00168
Cl23 -0.00230 0.00122 0.00185
Cl24 0.00038 0.00260 0.00086
Cl25 -0.00223 0.00081 0.00098
Cl26 0.00121 -0.00153 -0.00569
Cl27 0.01203 0.00269 -0.00281
Cl28 -0.06095 -0.04026 -0.00021
Cl29 -0.00028 0.00124 -0.00060
Cl30 0.00251 0.01183 0.00307
Cl31 -0.00071 -0.00015 -0.00011
Cl32 -0.00311 0.00319 -0.00307
Cl33 0.00021 0.00043 0.00153
Cl34 -0.00150 0.00256 0.00077
Cl35 -0.00082 -0.00088 -0.00008
Cl36 -0.00137 -0.00126 -0.00060
Co1 0.00103 -0.00149 -0.00062
Co2 -0.00072 0.00352 0.00200
Cu1 0.01964 0.01140 0.01417
Cu2 -0.00014 0.00083 0.00080
Cu3 0.00236 0.00016 0.00051
Cu4 0.00224 -0.00017 -0.00053
Cu5 -0.00161 0.00009 0.00197
Cu6 -0.00078 -0.00016 0.00151
Cu7 -0.00109 -0.00226 -0.00096
Cu8 0.00252 -0.00118 -0.00104
Cu9 0.00117 0.00349 0.00211

Cl28 moved by -0.00570 -0.01387 0.00000; energy -112418.657698
B1 -0.00184 -0.00235 0.00216
B2 0.00224 0.00090 0.00278
Al1 0.00090 -0.00072 -0.00135
Al2 0.00045 -0.00080 0.00181
Al3 -0.02255 -0.00577 0.01397
P1 0.00039 -0.00035 -0.00077
P2 -0.00056 -0.00111 -0.00052
Cl1 -0.00155 -0.00279 0.00227
Cl2 0.00163 0.00056 0.00004
Cl3 0.00021 0.00212 0.00147
Cl4 -0.00114 -0.00021 0.00034
Cl5 -0.00238 0.00013 -0.00299
Cl6 0.00077 -0.00112 -0.00060
Cl7 -0.00106 0.00035 0.00095
Cl8 0.00189 -0.00179 0.00166
Cl9 -0.00166 0.00014 -0.00109
Cl10 -0.00137 -0.00213 -0.00114
Cl11 -0.00141 -0.00184 -0.00057
Cl12 -0.00678 -0.00110 0.00057
Cl13 0.00189 0.00045 -0.00030
Cl14 0.00132 0.00145 -0.00122
Cl15 0.00214 -0.00163 -0.00022
Cl16 -0.00060 0.00020 -0.00084
Cl17 -0.00039 0.00054 0.00070
Cl18 -0.00003 -0.00004 0.00061
Cl19 0.00035 -0.00071 0.00020
Cl20 0.00055 0.00043 0.00096
Cl21 -0.00098 -0.00219 -0.00116
Cl22 0.00078 0.00132 -0.00125
Cl23 -0.00252 0.00046 0.00178
Cl24 0.00040 0.00198 0.00042
Cl25 0.00527 -0.00183 -0.00339
Cl26 -0.00104 0.00287 0.00508
Cl27 -0.01126 -0.00131 0.00227
Cl28 0.06226 0.04180 0.00023
Cl29 -0.00017 0.00045 -0.00037
Cl30 -0.00218 -0.01221 -0.00476
Cl31 -0.00080 -0.00061 0.00011
Cl32 0.00017 -0.00348 0.00236
Cl33 -0.00175 -0.00122 -0.00277
Cl34 -0.00368 -0.00528 -0.00267
Cl35 -0.00029 -0.00101 -0.00056
Cl36 -0.00172 -0.00158 -0.00091
Co1 0.00124 0.00032 -0.00076
Co2 -0.00108 0.00391 0.00006
Cu1 -0.02011 -0.01188 -0.01165
Cu2 0.00006 0.00112 0.00037
Cu3 0.00142 0.00065 0.00011
Cu4 0.00206 0.00082 -0.00080
Cu5 0.00111 -0.00049 0.00003
Cu6 -0.00135 0.00100 0.00125
Cu7 -0.00084 -0.00020 -0.00099
Cu8 0.00248 0.00008 -0.00278
Cu9 0.00108 0.00372 0.00190

Cl28 moved by 0.00584 0.00436 0.01311; energy -112418.657603
B1 -0.00146 -0.00254 0.00243
B2 0.00294 -0.00142 0.00120
Al1 0.00032 0.00300 0.00013
Al2 -0.00109 -0.00162 0.00019
Al3 -0.03383 0.00864 0.03874
P1 0.00054 -0.00076 -0.00118
P2 -0.00051 -0.00085 -0.00154
Cl1 -0.00142 -0.00278 0.00235
Cl2 0.00174 0.00067 0.00017
Cl3 -0.00008 0.00215 0.00155
Cl4 -0.00105 -0.00007 0.00025
Cl5 0.00548 -0.00217 0.00601
Cl6 0.00074 -0.00145 -0.00068
Cl7 0.00037 0.00028 0.00027
Cl8 0.00118 -0.00137 0.00053
Cl9 -0.00155 0.00025 -0.00098
Cl10 -0.00092 -0.00283 -0.00092
Cl11 -0.00052 -0.00172 -0.00086
Cl12 0.00296 0.00241 0.00047
Cl13 0.00188 0.00067 -0.00036
Cl14 0.00124 0.00157 -0.00147
Cl15 0.00198 -0.00154 -0.00021
Cl16 -0.00083 0.00021 -0.00088
Cl17 -0.00041 0.00047 0.00080
Cl18 -0.00018 -0.00032 0.00094
Cl19 0.00015 -0.00071 0.00003
Cl20 0.00070 0.00048 0.00105
Cl21 -0.00095 -0.00201 -0.00146
Cl22 0.00075 0.00135 -0.00130
Cl23 -0.00240 0.00095 0.00168
Cl24 0.00039 0.00240 0.00069
Cl25 -0.00156 0.00162 -0.00127
Cl26 -0.00561 -0.00113 0.00873
Cl27 0.00719 0.00239 -0.00394
Cl28 -0.00370 -0.03637 -0.07640
Cl29 -0.00021 0.00086 -0.00055
Cl30 0.00256 0.00908 0.00142
Cl31 -0.00073 -0.00016 0.00005
Cl32 -0.00061 -0.00234 0.00090
Cl33 0.00178 0.00197 0.00402
Cl34 -0.00179 0.00183 0.00009
Cl35 -0.00091 -0.00078 0.00002
Cl36 -0.00114 -0.00085 -0.00050
Co1 0.00114 -0.00059 -0.00079
Co2 -0.00095 0.00391 0.00023
Cu1 0.02366 0.01656 0.01603
Cu2 -0.00012 0.00114 0.00066
Cu3 0.00176 0.00030 0.00088
Cu4 0.00231 -0.00013 -0.00056
Cu5 -0.00104 0.00002 0.00187
Cu6 -0.00096 0.00018 0.00154
Cu7 -0.00111 -0.00175 -0.00064
Cu8 0.00284 -0.00060 -0.00123
Cu9 0.00104 0.00349 0.00180

Cl28 moved by -0.00584 -0.00436 -0.01311; energy -112418.657568
B1 -0.00208 -0.00164 0.00232
B2 0.00212 0.00226 0.00305
Al1 0.00131 -0.00100 -0.00171
Al2 -0.00097 -0.00149 0.00049
Al3 0.03051 -0.00680 -0.04050
P1 0.00042 -0.00088 -0.00023
P2 -0.00037 -0.00022 0.00044
Cl1 -0.00145 -0.00246 0.00160
Cl2 0.00144 0.00060 -0.00004
Cl3 0.00024 0.00216 0.00140
Cl4 -0.00104 0.00003 0.00028
Cl5 -0.00496 0.00162 -0.00647
Cl6 0.00072 -0.00099 -0.00085
Cl7 -0.00085 0.00041 0.00105
Cl8 0.00052 0.00035 0.00023
Cl9 -0.00155 0.00032 -0.00097
Cl10 -0.00101 -0.00248 -0.00064
Cl11 -0.00093 -0.00178 -0.00048
Cl12 -0.00262 -0.00039 0.00025
Cl13 0.00184 0.00001 -0.00026
Cl14 0.00137 0.00136 -0.00116
Cl15 0.00229 -0.00156 -0.00045
Cl16 -0.00060 0.00007 -0.00090
Cl17 -0.00039 0.00027 0.00066
Cl18 -0.00016 -0.00013 0.00044
Cl19 0.00068 -0.00057 -0.00022
Cl20 0.00007 0.00020 0.00084
Cl21 -0.00065 -0.00177 -0.00118
Cl22 0.00060 0.00137 -0.00163
Cl23 -0.00242 0.00073 0.00195
Cl24 0.00039 0.00218 0.00059
Cl25 0.00461 -0.00264 -0.00116
Cl26 0.00565 0.00237 -0.00917
Cl27 -0.00623 -0.00101 0.00340
Cl28 0.00555 0.03792 0.07673
Cl29 -0.00025 0.00083 -0.00041
Cl30 -0.00223 -0.00957 -0.00318
Cl31 -0.00079 -0.00061 -0.00006
Cl32 -0.00227 0.00199 -0.00154
Cl33 -0.00345 -0.00286 -0.00546
Cl34 -0.00336 -0.00447 -0.00193
Cl35 -0.00019 -0.00112 -0.00067
Cl36 -0.00196 -0.00201 -0.00101
Co1 0.00113 -0.00057 -0.00058
Co2 -0.00084 0.00351 0.00182
Cu1 -0.02384 -0.01639 -0.01382
Cu2 0.00005 0.00081 0.00052
Cu3 0.00202 0.00050 -0.00026
Cu4 0.00199 0.00079 -0.00077
Cu5 0.00054 -0.00043 0.00015
Cu6 -0.00117 0.00067 0.00122
Cu7 -0.00081 -0.00071 -0.00132
Cu8 0.00215 -0.00050 -0.00261
Cu9 0.00121 0.00371 0.00221

Cl29 moved by 0.01500 0.00000 0.00001; energy -112418.657591
B1 -0.00392 -0.00145 0.00131
B2 0.00380 -0.00013 0.00470
Al1 -0.00020 0.00126 0.00017
Al2 -0.00171 -0.00141 0.00036
Al3 -0.00138 0.00091 -0.00103
P1 0.00035 -0.00076 -0.00053
P2 -0.00079 -0.00018 -0.00180
Cl1 -0.00166 -0.00258 0.00223
Cl2 0.00162 0.00067 -0.00001
Cl3 0.00020 0.00209 0.00145
Cl4 -0.00102 0.00005 0.00019
Cl5 0.00056 -0.00095 -0.00036
Cl6 0.00073 -0.00119 -0.00095
Cl7 0.00111 -0.00040 -0.00064
Cl8 0.00104 -0.00046 0.00031
Cl9 -0.00140 0.00035 -0.00112
Cl10 -0.00089 -0.00279 -0.00069
Cl11 -0.00050 -0.00169 -0.00078
Cl12 0.00039 0.00096 0.00041
Cl13 0.00216 -0.00005 -0.00034
Cl14 0.00599 0.00246 -0.00075
Cl15 0.00841 -0.00072 0.00438
Cl16 0.00057 0.00054 -0.00054
Cl17 -0.00035 0.00007 0.00110
Cl18 0.00032 -0.00008 0.00166
Cl19 0.00044 -0.00069 -0.00002
Cl20 0.00031 0.00029 0.00100
Cl21 -0.00077 -0.00194 -0.00123
Cl22 0.00072 0.00148 -0.00151
Cl23 0.00079 0.00128 0.00171
Cl24 -0.00179 0.00307 -0.00240
Cl25 0.00144 -0.00027 -0.00118
Cl26 0.00004 0.00064 -0.00016
Cl27 0.00079 0.00220 0.00034
Cl28 0.00156 0.00136 0.00047
Cl29 -0.07922 -0.00466 -0.01751
Cl30 0.00054 -0.00304 -0.00086
Cl31 0.00324 -0.00374 -0.00350
Cl32 -0.00162 0.00170 -0.00022
Cl33 -0.00106 -0.00016 -0.00077
Cl34 0.00954 0.00326 -0.00581
Cl35 -0.00067 -0.00098 -0.00074
Cl36 -0.00029 -0.00027 -0.00546
Co1 0.00076 -0.00076 -0.00129
Co2 -0.00087 0.00278 0.00017
Cu1 -0.00125 -0.00051 0.00068
Cu2 -0.00015 0.00076 0.00045
Cu3 0.00194 -0.00021 0.00055
Cu4 0.00506 -0.00010 -0.00164
Cu5 0.00006 0.00005 0.00104
Cu6 0.00134 0.00343 -0.00894
Cu7 0.03906 0.00652 0.03278
Cu8 0.00513 -0.00933 0.00305
Cu9 0.00154 0.00331 0.00227

Cl29 moved by -0.01500 0.00000 -0.00001; energy -112418.657615
B1 0.00042 -0.00276 0.00346
B2 0.00129 0.00092 -0.00046
Al1 0.00183 0.00077 -0.00177
Al2 -0.00039 -0.00173 0.00032
Al3 -0.00165 0.00109 -0.00019
P1 0.00062 -0.00091 -0.00089
P2 -0.00008 -0.00088 0.00073
Cl1 -0.00121 -0.00267 0.00172
Cl2 0.00156 0.00060 0.00014
Cl3 -0.00005 0.00223 0.00150
Cl4 -0.00107 -0.00009 0.00033
Cl5 -0.00018 0.00046 -0.00028
Cl6 0.00072 -0.00126 -0.00057
Cl7 -0.00160 0.00109 0.00198
Cl8 0.00065 -0.00056 0.00045
Cl9 -0.00171 0.00024 -0.00083
Cl10 -0.00103 -0.00252 -0.00086
Cl11 -0.00094 -0.00181 -0.00057
Cl12 -0.00005 0.00105 0.00030
Cl13 0.00157 0.00074 -0.00028
Cl14 -0.00354 0.00043 -0.00187
Cl15 -0.00433 -0.00241 -0.00524
Cl16 -0.00200 -0.00026 -0.00124
Cl17 -0.00045 0.00068 0.00036
Cl18 -0.00066 -0.00038 -0.00028
Cl19 0.00039 -0.00060 -0.00018
Cl20 0.00045 0.00038 0.00089
Cl21 -0.00083 -0.00184 -0.00142
Cl22 0.00064 0.00125 -0.00142
Cl23 -0.00555 0.00041 0.00198
Cl24 0.00257 0.00153 0.00375
Cl25 0.00162 -0.00076 -0.00123
Cl26 0.00011 0.00066 -0.00043
Cl27 0.00020 -0.00079 -0.00092
Cl28 0.00188 0.00135 0.00028
Cl29 0.07529 0.00601 0.01477
Cl30 -0.00027 0.00239 -0.00094
Cl31 -0.00470 0.00292 0.00343
Cl32 -0.00124 -0.00207 -0.00041
Cl33 -0.00047 -0.00063 -0.00043
Cl34 -0.01431 -0.00563 0.00384
Cl35 -0.00044 -0.00092 0.00010
Cl36 -0.00277 -0.00253 0.00386
Co1 0.00147 -0.00040 -0.00008
Co2 -0.00093 0.00466 0.00189
Cu1 -0.00093 -0.00072 0.00072
Cu2 0.00009 0.00120 0.00073
Cu3 0.00183 0.00102 0.00007
Cu4 -0.00068 0.00072 0.00031
Cu5 -0.00056 -0.00046 0.00099
Cu6 -0.00305 -0.00249 0.01116
Cu7 -0.03812 -0.00857 -0.03224
Cu8 -0.00013 0.00794 -0.00675
Cu9 0.00072 0.00389 0.00174

Cl29 moved by 0.00570 0.01387 0.00000; energy -112418.657806
B1 -0.00195 -0.00101 0.00151
B2 0.00250 -0.00061 0.00349
Al1 0.00139 0.00060 -0.00131
Al2 -0.00062 -0.00191 0.00072
Al3 -0.00342 -0.00018 -0.00095
P1 0.00060 -0.00044 -0.00112
P2 -0.00023 -0.00053 0.00065
Cl1 -0.00155 -0.00278 0.00213
Cl2 0.00164 0.00047 0.00031
Cl3 0.00001 0.00215 0.00157
Cl4 -0.00110 -0.00017 0.00037
Cl5 -0.00012 0.00051 -0.00053
Cl6 0.00067 -0.00118 -0.00070
Cl7 -0.00074 0.00043 0.00117
Cl8 0.00079 -0.00050 0.00044
Cl9 -0.00161 0.00039 -0.00109
Cl10 -0.00114 -0.00243 -0.00097
Cl11 -0.00064 -0.00163 -0.00076
Cl12 0.00008 0.00109 0.00029
Cl13 0.00208 -0.00017 -0.00030
Cl14 0.00453 0.00179 -0.00079
Cl15 0.00507 -0.00203 0.00227
Cl16 -0.00064 0.00006 -0.00076
Cl17 -0.00055 0.00090 0.00023
Cl18 -0.00030 -0.00007 -0.00042
Cl19 0.00035 -0.00064 -0.00007
Cl20 0.00025 0.00031 0.00072
Cl21 -0.00076 -0.00200 -0.00120
Cl22 0.00091 0.00138 -0.00120
Cl23 -0.00026 0.00004 0.00173
Cl24 -0.00126 0.00067 0.00082
Cl25 0.00166 0.00007 -0.00124
Cl26 0.00031 0.00075 -0.00015
Cl27 0.00225 0.00377 0.00127
Cl28 0.00211 0.00157 0.00016
Cl29 -0.03511 -0.04044 0.03013
Cl30 -0.00314 0.00429 -0.00319
Cl31 -0.00457 0.00206 0.00218
Cl32 0.00273 0.00755 0.00266
Cl33 -0.00095 -0.00016 -0.00060
Cl34 0.00631 0.00115 -0.00441
Cl35 -0.00031 -0.00091 -0.00070
Cl36 0.00082 -0.00049 -0.00525
Co1 0.00054 -0.00063 -0.00137
Co2 -0.00142 0.00457 -0.00030
Cu1 -0.00105 -0.00100 0.00073
Cu2 -0.00023 0.00081 0.00049
Cu3 0.00142 0.00020 0.00097
Cu4 0.00249 0.00103 -0.00054
Cu5 0.00003 -0.00033 0.00062
Cu6 0.00965 0.01246 -0.03801
Cu7 0.01171 0.00124 0.01304
Cu8 -0.00022 0.00580 -0.00461
Cu9 0.00100 0.00412 0.00186

Cl29 moved by -0.00570 -0.01387 0.00000; energy -112418.657785
B1 -0.00158 -0.00318 0.00324
B2 0.00256 0.00139 0.00073
Al1 0.00023 0.00143 -0.00029
Al2 -0.00148 -0.00124 -0.00004
Al3 0.00035 0.00215 -0.00028
P1 0.00036 -0.00122 -0.00030
P2 -0.00064 -0.00053 -0.00172
Cl1 -0.00133 -0.00247 0.00183
Cl2 0.00155 0.00080 -0.00017
Cl3 0.00014 0.00216 0.00139
Cl4 -0.00099 0.00013 0.00015
Cl5 0.00051 -0.00100 -0.00011
Cl6 0.00079 -0.00127 -0.00082
Cl7 0.00027 0.00024 0.00015
Cl8 0.00090 -0.00053 0.00032
Cl9 -0.00149 0.00020 -0.00086
Cl10 -0.00079 -0.00287 -0.00058
Cl11 -0.00080 -0.00186 -0.00059
Cl12 0.00026 0.00092 0.00042
Cl13 0.00164 0.00086 -0.00032
Cl14 -0.00197 0.00114 -0.00184
Cl15 -0.00083 -0.00105 -0.00295
Cl16 -0.00079 0.00022 -0.00103
Cl17 -0.00025 -0.00014 0.00122
Cl18 -0.00004 -0.00037 0.00178
Cl19 0.00049 -0.00065 -0.00013
Cl20 0.00050 0.00036 0.00117
Cl21 -0.00084 -0.00178 -0.00145
Cl22 0.00044 0.00135 -0.00173
Cl23 -0.00457 0.00161 0.00193
Cl24 0.00204 0.00396 0.00051
Cl25 0.00141 -0.00108 -0.00118
Cl26 -0.00016 0.00055 -0.00044
Cl27 -0.00121 -0.00229 -0.00180
Cl28 0.00134 0.00114 0.00059
Cl29 0.03348 0.04283 -0.03217
Cl30 0.00348 -0.00498 0.00144
Cl31 0.00311 -0.00284 -0.00221
Cl32 -0.00572 -0.00820 -0.00339
Cl33 -0.00057 -0.00063 -0.00060
Cl34 -0.01131 -0.00366 0.00255
Cl35 -0.00079 -0.00098 0.00005
Cl36 -0.00386 -0.00235 0.00366
Co1 0.00172 -0.00053 0.00000
Co2 -0.00038 0.00285 0.00235
Cu1 -0.00113 -0.00022 0.00067
Cu2 0.00016 0.00115 0.00069
Cu3 0.00236 0.00059 -0.00035
Cu4 0.00181 -0.00037 -0.00078
Cu5 -0.00053 -0.00007 0.00139
Cu6 -0.01162 -0.01132 0.04129
Cu7 -0.01316 -0.00398 -0.01453
Cu8 0.00571 -0.00747 0.00100
Cu9 0.00125 0.00309 0.00215

Cl29 moved by 0.00584 0.00436 0.01311; energy -112418.657234
B1 -0.00357 -0.00205 0.00342
B2 0.00436 0.00076 0.00423
Al1 0.00083 0.00143 -0.00128
Al2 -0.00148 -0.00171 0.00069
Al3 -0.00198 0.00068 -0.00103
P1 0.00034 -0.00016 -0.00115
P2 -0.00063 -0.00022 -0.00213
Cl1 -0.00144 -0.00247 0.00261
Cl2 0.00175 0.00048 0.00053
Cl3 0.00023 0.00201 0.00148
Cl4 -0.00102 0.00002 0.00021
Cl5 0.00031 -0.00067 -0.00004
Cl6 0.00080 -0.00134 -0.00052
Cl7 -0.00107 0.00106 0.00148
Cl8 0.00090 -0.00052 0.00046
Cl9 -0.00153 0.00042 -0.00119
Cl10 -0.00095 -0.00262 -0.00084
Cl11 -0.00050 -0.00169 -0.00086
Cl12 0.00033 0.00106 0.00030
Cl13 0.00210 0.00007 -0.00047
Cl14 0.00190 0.00182 -0.00205
Cl15 0.00986 -0.00085 0.00429
Cl16 -0.00003 0.00039 -0.00110
Cl17 -0.00027 0.00001 0.00101
Cl18 0.00017 -0.00010 0.00222
Cl19 0.00041 -0.00061 -0.00020
Cl20 0.00026 0.00030 0.00096
Cl21 -0.00078 -0.00191 -0.00114
Cl22 0.00086 0.00151 -0.00114
Cl23 0.00314 0.00139 0.00642
Cl24 -0.00151 -0.00061 0.00350
Cl25 0.00151 -0.00014 -0.00127
Cl26 0.00010 0.00067 -0.00010
Cl27 0.00144 0.00311 0.00079
Cl28 0.00170 0.00136 0.00032
Cl29 -0.04674 0.02216 -0.13177
Cl30 0.00069 -0.00386 0.00242
Cl31 -0.00273 0.00044 0.00105
Cl32 0.00039 0.00449 0.00030
Cl33 -0.00096 -0.00053 -0.00079
Cl34 0.00377 0.00046 -0.00297
Cl35 -0.00116 -0.00100 -0.00049
Cl36 -0.00584 -0.00396 0.00353
Co1 0.00133 -0.00069 -0.00138
Co2 -0.00136 0.00258 -0.00033
Cu1 -0.00127 -0.00033 0.00074
Cu2 -0.00087 0.00033 0.00015
Cu3 0.00153 0.00011 0.00071
Cu4 0.00333 0.00038 -0.00069
Cu5 -0.00023 -0.00004 0.00083
Cu6 -0.02090 -0.02160 0.08562
Cu7 0.04481 0.00838 0.02686
Cu8 0.00850 -0.01146 -0.00414
Cu9 0.00114 0.00326 0.00195

Cl29 moved by -0.00584 -0.00436 -0.01311; energy -112418.657263
B1 0.00010 -0.00215 0.00129
B2 0.00065 0.00001 -0.00009
Al1 0.00079 0.00059 -0.00030
Al2 -0.00062 -0.00144 -0.00001
Al3 -0.00106 0.00131 -0.00019
P1 0.00062 -0.00149 -0.00027
P2 -0.00024 -0.00086 0.00107
Cl1 -0.00143 -0.00279 0.00133
Cl2 0.00144 0.00079 -0.00040
Cl3 -0.00007 0.00231 0.00147
Cl4 -0.00108 -0.00006 0.00031
Cl5 0.00007 0.00017 -0.00061
Cl6 0.00065 -0.00110 -0.00100
Cl7 0.00060 -0.00037 -0.00016
Cl8 0.00079 -0.00050 0.00030
Cl9 -0.00158 0.00017 -0.00076
Cl10 -0.00098 -0.00269 -0.00071
Cl11 -0.00094 -0.00181 -0.00048
Cl12 0.00001 0.00095 0.00042
Cl13 0.00161 0.00063 -0.00014
Cl14 0.00071 0.00111 -0.00057
Cl15 -0.00594 -0.00227 -0.00514
Cl16 -0.00142 -0.00011 -0.00068
Cl17 -0.00053 0.00074 0.00045
Cl18 -0.00051 -0.00037 -0.00086
Cl19 0.00043 -0.00067 0.00000
Cl20 0.00050 0.00037 0.00094
Cl21 -0.00082 -0.00188 -0.00151
Cl22 0.00048 0.00121 -0.00180
Cl23 -0.00784 0.00029 -0.00259
Cl24 0.00218 0.00514 -0.00205
Cl25 0.00155 -0.00089 -0.00115
Cl26 0.00004 0.00063 -0.00050
Cl27 -0.00044 -0.00166 -0.00135
Cl28 0.00174 0.00136 0.00042
Cl29 0.04462 -0.01921 0.12621
Cl30 -0.00040 0.00322 -0.00423
Cl31 0.00122 -0.00120 -0.00103
Cl32 -0.00328 -0.00496 -0.00093
Cl33 -0.00056 -0.00026 -0.00041
Cl34 -0.00880 -0.00298 0.00116
Cl35 0.00007 -0.00089 -0.00014
Cl36 0.00287 0.00120 -0.00508
Co1 0.00093 -0.00046 0.00003
Co2 -0.00041 0.00489 0.00241
Cu1 -0.00091 -0.00090 0.00066
Cu2 0.00078 0.00163 0.00104
Cu3 0.00226 0.00070 -0.00009
Cu4 0.00099 0.00026 -0.00065
Cu5 -0.00028 -0.00036 0.00119
Cu6 0.01749 0.02068 -0.07960
Cu7 -0.04353 -0.01059 -0.02744
Cu8 -0.00366 0.01053 0.00016
Cu9 0.00110 0.00395 0.00206

Cl30 moved by 0.01500 0.00000 0.00001; energy -112418.657990
B1 -0.00241 -0.00216 0.00226
B2 0.00273 0.00020 0.00208
Al1 0.00021 0.00228 -0.00003
Al2 -0.00363 -0.00067 0.00014
Al3 -0.00132 -0.00050 -0.00025
P1 -0.00058 -0.00223 -0.00064
P2 -0.00097 -0.00018 -0.00032
Cl1 -0.00171 -0.00264 0.00220
Cl2 0.00190 0.00089 0.00048
Cl3 0.00039 0.00217 0.00138
Cl4 0.00150 0.00116 0.00174
Cl5 0.00094 -0.00416 0.00100
Cl6 0.00098 -0.00164 -0.00074
Cl7 0.00017 0.00010 0.00041
Cl8 0.00079 -0.00063 0.00028
Cl9 0.00420 0.00123 -0.00269
Cl10 -0.00047 -0.00294 -0.00035
Cl11 0.00018 -0.00181 -0.00098
Cl12 0.00490 -0.00163 -0.00370
Cl13 0.00200 0.00026 -0.00031
Cl14 0.00156 0.00147 -0.00120
Cl15 0.00237 -0.00164 -0.00045
Cl16 -0.00034 0.00029 -0.00087
Cl17 -0.00034 0.00008 0.00086
Cl18 -0.00021 0.00010 0.00017
Cl19 0.00138 -0.00084 -0.00040
Cl20 0.00041 0.00033 0.00101
Cl21 -0.00077 -0.00217 -0.00136
Cl22 0.00067 0.00135 -0.00140
Cl23 -0.00277 0.00162 0.00215
Cl24 0.00250 -0.00091 -0.00271
Cl25 0.00630 0.00152 -0.00115
Cl26 -0.00011 0.00081 -0.00053
Cl27 0.00073 0.00100 -0.00026
Cl28 0.00359 0.00316 0.00171
Cl29 0.00017 -0.00289 0.00121
Cl30 -0.02583 0.02283 -0.00471
Cl31 0.00056 -0.00088 -0.00301
Cl32 0.00097 0.00017 0.00265
Cl33 -0.00084 -0.00023 -0.00055
Cl34 -0.00266 -0.00129 -0.00094
Cl35 -0.00067 -0.00092 -0.00023
Cl36 -0.00161 -0.00139 -0.00074
Co1 0.00215 0.00010 -0.00039
Co2 -0.00090 0.00438 0.00019
Cu1 -0.00038 -0.01553 -0.00258
Cu2 0.00008 0.00095 0.00045
Cu3 0.00109 0.00063 -0.00014
Cu4 0.00261 -0.00003 -0.00040
Cu5 -0.00044 -0.00001 0.00105
Cu6 -0.00114 0.00068 0.00150
Cu7 -0.00071 -0.00178 -0.00083
Cu8 0.00152 -0.00146 0.00766
Cu9 0.00126 0.00341 0.00228

Cl30 moved by -0.01500 0.00000 -0.00001; energy -112418.657985
B1 -0.00112 -0.00205 0.00249
B2 0.00235 0.00059 0.00216
Al1 0.00141 -0.00024 -0.00156
Al2 0.00153 -0.00245 0.00055
Al3 -0.00175 0.00251 -0.00095
P1 0.00154 0.00056 -0.00079
P2 0.00009 -0.00087 -0.00077
Cl1 -0.00116 -0.00261 0.00176
Cl2 0.00129 0.00039 -0.00033
Cl3 -0.00024 0.00214 0.00157
Cl4 -0.00353 -0.00118 -0.00116
Cl5 -0.00057 0.00366 -0.00161
Cl6 0.00047 -0.00080 -0.00078
Cl7 -0.00064 0.00058 0.00091
Cl8 0.00090 -0.00040 0.00049
Cl9 -0.00706 -0.00058 0.00067
Cl10 -0.00146 -0.00237 -0.00120
Cl11 -0.00162 -0.00169 -0.00037
Cl12 -0.00451 0.00362 0.00437
Cl13 0.00173 0.00043 -0.00031
Cl14 0.00106 0.00147 -0.00144
Cl15 0.00190 -0.00146 -0.00021
Cl16 -0.00108 0.00000 -0.00091
Cl17 -0.00046 0.00066 0.00061
Cl18 -0.00012 -0.00056 0.00122
Cl19 -0.00055 -0.00045 0.00022
Cl20 0.00036 0.00034 0.00088
Cl21 -0.00083 -0.00161 -0.00129
Cl22 0.00068 0.00137 -0.00153
Cl23 -0.00206 0.00005 0.00147
Cl24 -0.00178 0.00557 0.00407
Cl25 -0.00346 -0.00263 -0.00126
Cl26 0.00026 0.00050 -0.00007
Cl27 0.00026 0.00039 -0.00032
Cl28 -0.00009 -0.00041 -0.00095
Cl29 -0.00063 0.00460 -0.00217
Cl30 0.02617 -0.02333 0.00237
Cl31 -0.00208 0.00013 0.00305
Cl32 -0.00386 -0.00054 -0.00331
Cl33 -0.00068 -0.00056 -0.00065
Cl34 -0.00247 -0.00124 -0.00088
Cl35 -0.00044 -0.00097 -0.00041
Cl36 -0.00148 -0.00145 -0.00076
Co1 0.00011 -0.00127 -0.00100
Co2 -0.00090 0.00304 0.00185
Cu1 -0.00213 0.01432 0.00397
Cu2 -0.00016 0.00100 0.00072
Cu3 0.00269 0.00017 0.00077
Cu4 0.00171 0.00067 -0.00092
Cu5 -0.00006 -0.00039 0.00098
Cu6 -0.00096 0.00015 0.00124
Cu7 -0.00123 -0.00070 -0.00112
Cu8 0.00368 0.00011 -0.01107
Cu9 0.00099 0.00379 0.00173

Cl30 moved by 0.00570 0.01387 0.00000; energy -112418.657557
B1 -0.00181 -0.00281 0.00227
B2 0.00259 -0.00043 0.00280
Al1 0.00180 -0.00208 -0.00205
Al2 0.00017 0.00095 0.00059
Al3 -0.00513 -0.00015 0.00093
P1 0.00055 -0.00019 -0.00110
P2 -0.00111 -0.00019 -0.00008
Cl1 -0.00141 -0.00260 0.00203
Cl2 0.00165 0.00057 0.00024
Cl3 0.00014 0.00215 0.00152
Cl4 -0.00038 -0.00052 0.00116
Cl5 -0.00289 0.00784 -0.00198
Cl6 0.00033 -0.00012 -0.00162
Cl7 -0.00079 0.00081 0.00107
Cl8 0.00113 -0.00005 0.00051
Cl9 0.00196 -0.00035 -0.00199
Cl10 -0.00102 -0.00277 -0.00084
Cl11 -0.00071 -0.00204 -0.00067
Cl12 -0.00330 0.00372 0.00264
Cl13 0.00187 0.00064 -0.00029
Cl14 0.00130 0.00156 -0.00141
Cl15 0.00213 -0.00158 -0.00036
Cl16 -0.00048 0.00028 -0.00087
Cl17 -0.00019 0.00014 0.00053
Cl18 -0.00001 -0.00044 -0.00005
Cl19 0.00074 -0.00056 0.00057
Cl20 0.00064 0.00034 0.00094
Cl21 -0.00087 -0.00131 -0.00127
Cl22 0.00094 0.00129 -0.00099
Cl23 -0.00145 0.00386 0.00318
Cl24 -0.00210 0.00474 0.00370
Cl25 0.00519 0.00008 -0.00114
Cl26 0.00042 0.00101 -0.00080
Cl27 0.00146 0.00151 -0.00015
Cl28 0.00861 0.01136 0.00473
Cl29 -0.00262 0.00514 -0.00438
Cl30 0.01101 -0.09380 0.01340
Cl31 -0.00102 -0.00029 -0.00256
Cl32 -0.00074 -0.00039 0.00047
Cl33 -0.00082 0.00012 -0.00056
Cl34 -0.00268 -0.00097 -0.00141
Cl35 -0.00040 -0.00089 -0.00056
Cl36 -0.00143 -0.00125 -0.00090
Co1 0.00091 -0.00173 -0.00204
Co2 -0.00118 0.00405 0.00057
Cu1 -0.01600 0.04818 0.01075
Cu2 -0.00076 0.00063 0.00043
Cu3 0.00151 0.00088 -0.00009
Cu4 0.00265 0.00046 -0.00072
Cu5 -0.00030 -0.00044 0.00114
Cu6 -0.00151 0.00028 0.00254
Cu7 0.00001 0.00048 -0.00135
Cu8 0.00228 0.01137 -0.02878
Cu9 0.00110 0.00351 0.00229

Cl30 moved by -0.00570 -0.01387 0.00000; energy -112418.657549
B1 -0.00171 -0.00140 0.00248
B2 0.00249 0.00122 0.00144
Al1 -0.00016 0.00407 0.00047
Al2 -0.00221 -0.00404 0.00012
Al3 0.00207 0.00213 -0.00214
P1 0.00042 -0.00145 -0.00034
P2 0.00025 -0.00086 -0.00101
Cl1 -0.00147 -0.00265 0.00193
Cl2 0.00154 0.00070 -0.00010
Cl3 0.00001 0.00216 0.00143
Cl4 -0.00173 0.00046 -0.00064
Cl5 0.00334 -0.00843 0.00142
Cl6 0.00112 -0.00233 0.00010
Cl7 0.00031 -0.00012 0.00025
Cl8 0.00057 -0.00097 0.00026
Cl9 -0.00499 0.00091 0.00001
Cl10 -0.00091 -0.00254 -0.00072
Cl11 -0.00075 -0.00147 -0.00067
Cl12 0.00364 -0.00175 -0.00195
Cl13 0.00185 0.00005 -0.00033
Cl14 0.00131 0.00138 -0.00123
Cl15 0.00214 -0.00152 -0.00029
Cl16 -0.00095 0.00001 -0.00091
Cl17 -0.00063 0.00063 0.00093
Cl18 -0.00032 -0.00004 0.00147
Cl19 0.00012 -0.00073 -0.00082
Cl20 0.00011 0.00032 0.00094
Cl21 -0.00073 -0.00246 -0.00138
Cl22 0.00041 0.00144 -0.00193
Cl23 -0.00333 -0.00203 0.00052
Cl24 0.00283 -0.00014 -0.00237
Cl25 -0.00222 -0.00112 -0.00128
Cl26 -0.00027 0.00030 0.00020
Cl27 -0.00046 -0.00012 -0.00043
Cl28 -0.00532 -0.00888 -0.00415
Cl29 0.00209 -0.00334 0.00337
Cl30 -0.01197 0.09702 -0.01355
Cl31 -0.00049 -0.00049 0.00255
Cl32 -0.00212 0.00002 -0.00109
Cl33 -0.00070 -0.00091 -0.00065
Cl34 -0.00245 -0.00156 -0.00042
Cl35 -0.00071 -0.00100 -0.00009
Cl36 -0.00166 -0.00159 -0.00060
Co1 0.00136 0.00055 0.00064
Co2 -0.00062 0.00338 0.00146
Cu1 0.01539 -0.05300 -0.01028
Cu2 0.00066 0.00132 0.00074
Cu3 0.00227 -0.00007 0.00072
Cu4 0.00166 0.00019 -0.00061
Cu5 -0.00021 0.00003 0.00089
Cu6 -0.00062 0.00053 0.00023
Cu7 -0.00191 -0.00294 -0.00062
Cu8 0.00253 -0.01259 0.02429
Cu9 0.00115 0.00370 0.00172

Cl30 moved by 0.00584 0.00436 0.01311; energy -112418.657627
B1 -0.00189 -0.00189 0.00242
B2 0.00276 0.00049 0.00151
Al1 0.00018 0.00280 -0.00040
Al2 -0.00100 -0.00077 0.00125
Al3 -0.00232 0.00102 0.00117
P1 -0.00124 -0.00354 -0.00111
P2 0.00135 -0.00102 -0.00184
Cl1 -0.00160 -0.00258 0.00247
Cl2 0.00210 0.00097 0.00112
Cl3 0.00054 0.00232 0.00134
Cl4 0.00267 0.00234 0.00209
Cl5 0.00138 -0.00319 0.00179
Cl6 0.00074 -0.00165 0.00002
Cl7 0.00009 0.00015 0.00046
Cl8 0.00083 -0.00065 0.00028
Cl9 -0.00048 0.00035 -0.00183
Cl10 -0.00091 -0.00269 -0.00100
Cl11 -0.00050 -0.00182 -0.00086
Cl12 -0.00311 0.00275 0.00217
Cl13 0.00190 0.00017 -0.00032
Cl14 0.00141 0.00140 -0.00132
Cl15 0.00221 -0.00172 -0.00032
Cl16 -0.00073 0.00012 -0.00095
Cl17 -0.00070 0.00074 0.00087
Cl18 -0.00039 -0.00039 0.00202
Cl19 -0.00033 0.00020 -0.00074
Cl20 -0.00030 0.00020 0.00101
Cl21 -0.00080 -0.00186 -0.00130
Cl22 0.00112 0.00152 -0.00089
Cl23 -0.00201 0.00261 0.00188
Cl24 -0.00138 0.00376 0.00164
Cl25 0.00361 0.00014 -0.00183
Cl26 -0.00005 0.00068 -0.00080
Cl27 0.00078 0.00076 -0.00045
Cl28 0.00670 0.00773 0.00248
Cl29 -0.00081 -0.00104 0.00281
Cl30 -0.00651 -0.01078 -0.07695
Cl31 -0.00297 -0.00182 0.00587
Cl32 0.00340 0.00029 0.00533
Cl33 -0.00076 -0.00044 -0.00047
Cl34 -0.00251 -0.00129 -0.00077
Cl35 -0.00077 -0.00095 -0.00007
Cl36 -0.00160 -0.00143 -0.00049
Co1 0.00128 -0.00122 -0.00108
Co2 -0.00123 0.00473 -0.00049
Cu1 -0.01032 0.02700 0.00414
Cu2 -0.00016 0.00086 0.00028
Cu3 0.00116 0.00049 0.00055
Cu4 0.00215 0.00020 -0.00015
Cu5 -0.00039 -0.00013 0.00111
Cu6 0.00025 -0.00048 0.00051
Cu7 -0.00113 -0.00166 -0.00083
Cu8 0.00926 -0.02559 0.04724
Cu9 0.00104 0.00381 0.00143

Cl30 moved by -0.00584 -0.00436 -0.01311; energy -112418.657643
B1 -0.00164 -0.00231 0.00233
B2 0.00232 0.00031 0.00271
Al1 0.00144 -0.00079 -0.00119
Al2 -0.00110 -0.00237 -0.00056
Al3 -0.00071 0.00097 -0.00239
P1 0.00217 0.00182 -0.00031
P2 -0.00219 -0.00005 0.00071
Cl1 -0.00127 -0.00267 0.00149
Cl2 0.00110 0.00031 -0.00095
Cl3 -0.00037 0.00200 0.00161
Cl4 -0.00461 -0.00232 -0.00148
Cl5 -0.00101 0.00275 -0.00245
Cl6 0.00071 -0.00079 -0.00154
Cl7 -0.00056 0.00053 0.00086
Cl8 0.00087 -0.00037 0.00048
Cl9 -0.00263 0.00024 -0.00013
Cl10 -0.00102 -0.00261 -0.00056
Cl11 -0.00094 -0.00168 -0.00049
Cl12 0.00348 -0.00073 -0.00146
Cl13 0.00182 0.00052 -0.00030
Cl14 0.00121 0.00153 -0.00131
Cl15 0.00206 -0.00137 -0.00034
Cl16 -0.00070 0.00016 -0.00083
Cl17 -0.00010 0.00001 0.00059
Cl18 0.00005 -0.00007 -0.00060
Cl19 0.00115 -0.00147 0.00052
Cl20 0.00105 0.00047 0.00088
Cl21 -0.00081 -0.00191 -0.00135
Cl22 0.00023 0.00121 -0.00204
Cl23 -0.00280 -0.00088 0.00175
Cl24 0.00214 0.00083 -0.00037
Cl25 -0.00057 -0.00117 -0.00057
Cl26 0.00019 0.00062 0.00020
Cl27 0.00020 0.00062 -0.00013
Cl28 -0.00330 -0.00508 -0.00174
Cl29 0.00038 0.00272 -0.00376
Cl30 0.00645 0.00865 0.07773
Cl31 0.00154 0.00108 -0.00598
Cl32 -0.00642 -0.00068 -0.00612
Cl33 -0.00076 -0.00036 -0.00073
Cl34 -0.00262 -0.00125 -0.00104
Cl35 -0.00034 -0.00095 -0.00057
Cl36 -0.00149 -0.00141 -0.00101
Co1 0.00100 0.00004 -0.00030
Co2 -0.00057 0.00267 0.00254
Cu1 0.00849 -0.02864 -0.00248
Cu2 0.00008 0.00109 0.00089
Cu3 0.00263 0.00031 0.00007
Cu4 0.00217 0.00045 -0.00118
Cu5 -0.00012 -0.00027 0.00091
Cu6 -0.00234 0.00130 0.00227
Cu7 -0.00079 -0.00081 -0.00110
Cu8 -0.00431 0.02642 -0.05375
Cu9 0.00122 0.00339 0.00258

Cl31 moved by 0.01500 0.00000 0.00001; energy -112418.657693
B1 -0.00437 -0.00432 -0.00010
B2 0.00344 -0.00031 0.00239
Al1 0.00130 0.00031 0.00022
Al2 -0.00185 0.00064 0.00041
Al3 -0.00153 0.00071 -0.00063
P1 0.00076 -0.00101 -0.00197
P2 -0.00098 0.00043 -0.00073
Cl1 0.00358 -0.00243 0.00613
Cl2 0.00238 0.00184 0.00219
Cl3 -0.00031 0.00235 0.00191
Cl4 -0.00075 0.00027 0.00063
Cl5 0.00012 -0.00008 -0.00035
Cl6 0.00143 -0.00156 -0.00412
Cl7 -0.00003 0.00036 0.00036
Cl8 0.00058 -0.00057 0.00032
Cl9 0.00334 -0.00147 0.00715
Cl10 -0.00078 -0.00301 -0.00055
Cl11 0.00012 -0.00178 -0.00099
Cl12 0.00034 -0.00105 0.00153
Cl13 0.00210 0.00074 -0.00015
Cl14 0.00190 0.00132 -0.00074
Cl15 0.00413 -0.00156 -0.00104
Cl16 0.00767 0.00414 0.00069
Cl17 -0.00039 0.00024 0.00140
Cl18 -0.00014 -0.00011 0.00066
Cl19 0.00084 -0.00103 -0.00016
Cl20 0.00035 0.00004 0.00095
Cl21 -0.00066 -0.00206 -0.00140
Cl22 0.00108 0.00141 -0.00115
Cl23 -0.00238 0.00084 0.00198
Cl24 0.00050 0.00230 0.00051
Cl25 0.00163 -0.00046 -0.00135
Cl26 0.00009 0.00060 -0.00022
Cl27 0.00056 0.00069 -0.00030
Cl28 0.00162 0.00145 0.00042
Cl29 0.00371 -0.00488 -0.00257
Cl30 0.00148 -0.00114 -0.00380
Cl31 -0.06447 -0.01490 -0.01617
Cl32 0.00902 0.00220 -0.00040
Cl33 -0.00090 -0.00053 -0.00057
Cl34 -0.00114 0.00090 0.00162
Cl35 -0.00087 -0.00084 -0.00019
Cl36 -0.00224 -0.00377 -0.00007
Co1 0.00076 -0.00026 -0.00066
Co2 -0.00245 0.00466 0.00010
Cu1 -0.00081 -0.00071 0.00060
Cu2 0.00016 0.00078 -0.00007
Cu3 0.00077 0.00065 0.00105
Cu4 0.01825 0.02671 0.01161
Cu5 -0.00037 -0.00012 0.00110
Cu6 -0.00126 0.00018 0.00214
Cu7 -0.00070 -0.00153 -0.00122
Cu8 0.01265 -0.00156 -0.01881
Cu9 0.00272 -0.00375 0.01241

Cl31 moved by -0.01500 0.00000 -0.00001; energy -112418.657716
B1 0.00082 0.00009 0.00481
B2 0.00164 0.00111 0.00181
Al1 0.00032 0.00173 -0.00182
Al2 -0.00025 -0.00379 0.00025
Al3 -0.00150 0.00128 -0.00059
P1 0.00021 -0.00065 0.00056
P2 0.00009 -0.00147 -0.00037
Cl1 -0.00651 -0.00282 -0.00223
Cl2 0.00081 -0.00059 -0.00209
Cl3 0.00046 0.00197 0.00104
Cl4 -0.00135 -0.00031 -0.00012
Cl5 0.00027 -0.00041 -0.00029
Cl6 0.00001 -0.00090 0.00266
Cl7 -0.00044 0.00032 0.00097
Cl8 0.00111 -0.00046 0.00045
Cl9 -0.00639 0.00204 -0.00898
Cl10 -0.00115 -0.00230 -0.00100
Cl11 -0.00157 -0.00172 -0.00034
Cl12 0.00000 0.00303 -0.00080
Cl13 0.00162 -0.00003 -0.00046
Cl14 0.00071 0.00161 -0.00189
Cl15 0.00016 -0.00154 0.00037
Cl16 -0.00889 -0.00377 -0.00247
Cl17 -0.00041 0.00051 0.00007
Cl18 -0.00019 -0.00035 0.00073
Cl19 0.00000 -0.00026 -0.00005
Cl20 0.00041 0.00062 0.00094
Cl21 -0.00094 -0.00172 -0.00125
Cl22 0.00027 0.00131 -0.00178
Cl23 -0.00244 0.00083 0.00163
Cl24 0.00028 0.00228 0.00077
Cl25 0.00143 -0.00056 -0.00106
Cl26 0.00005 0.00070 -0.00038
Cl27 0.00043 0.00069 -0.00027
Cl28 0.00183 0.00127 0.00032
Cl29 -0.00423 0.00669 0.00164
Cl30 -0.00117 0.00052 0.00198
Cl31 0.06287 0.01250 0.01384
Cl32 -0.01223 -0.00267 -0.00020
Cl33 -0.00062 -0.00028 -0.00063
Cl34 -0.00400 -0.00343 -0.00340
Cl35 -0.00024 -0.00106 -0.00044
Cl36 -0.00083 0.00092 -0.00140
Co1 0.00150 -0.00090 -0.00071
Co2 0.00065 0.00276 0.00196
Cu1 -0.00137 -0.00052 0.00079
Cu2 -0.00024 0.00117 0.00125
Cu3 0.00302 0.00015 -0.00045
Cu4 -0.01339 -0.02469 -0.01205
Cu5 -0.00013 -0.00029 0.00092
Cu6 -0.00089 0.00069 0.00062
Cu7 -0.00124 -0.00094 -0.00074
Cu8 -0.00815 0.00073 0.01618
Cu9 -0.00022 0.01090 -0.00832

Cl31 moved by 0.00570 0.01387 0.00000; energy -112418.657511
B1 -0.00310 -0.00372 0.00052
B2 0.00179 -0.00162 0.00304
Al1 0.00118 0.00044 -0.00075
Al2 -0.00017 0.00058 0.00145
Al3 -0.00176 0.00043 -0.00075
P1 0.00034 -0.00012 -0.00332
P2 -0.00010 -0.00169 -0.00026
Cl1 -0.00024 -0.00244 0.00199
Cl2 0.00335 0.00240 0.00443
Cl3 -0.00018 0.00222 0.00190
Cl4 -0.00040 0.00045 0.00100
Cl5 0.00016 -0.00008 -0.00036
Cl6 0.00042 -0.00068 -0.00386
Cl7 -0.00020 0.00048 0.00044
Cl8 0.00073 -0.00053 0.00043
Cl9 0.00206 -0.00112 0.00391
Cl10 -0.00112 -0.00279 -0.00095
Cl11 -0.00049 -0.00188 -0.00085
Cl12 -0.00161 0.00380 -0.00242
Cl13 0.00196 0.00052 -0.00023
Cl14 0.00163 0.00129 -0.00093
Cl15 0.00355 -0.00154 -0.00080
Cl16 0.00576 0.00317 0.00054
Cl17 0.00001 0.00100 0.00030
Cl18 -0.00019 -0.00015 0.00033
Cl19 0.00003 -0.00047 0.00031
Cl20 0.00045 0.00044 0.00098
Cl21 -0.00079 -0.00196 -0.00134
Cl22 0.00091 0.00134 -0.00123
Cl23 -0.00243 0.00074 0.00189
Cl24 0.00038 0.00218 0.00068
Cl25 0.00156 -0.00033 -0.00131
Cl26 0.00012 0.00073 -0.00025
Cl27 0.00060 0.00093 -0.00016
Cl28 0.00187 0.00154 0.00050
Cl29 -0.00180 0.00236 -0.00028
Cl30 0.00020 -0.00035 -0.00343
Cl31 -0.03872 -0.08076 -0.00113
Cl32 0.00483 0.00055 -0.00062
Cl33 -0.00076 0.00032 -0.00051
Cl34 -0.00059 0.00809 0.00197
Cl35 -0.00015 -0.00090 -0.00070
Cl36 -0.00357 0.00632 -0.00254
Co1 0.00116 -0.00036 -0.00091
Co2 -0.00183 0.00463 0.00045
Cu1 -0.00146 -0.00084 0.00090
Cu2 -0.00012 0.00090 0.00028
Cu3 0.00122 0.00068 0.00091
Cu4 0.03305 0.03597 0.02241
Cu5 -0.00017 -0.00027 0.00101
Cu6 -0.00132 0.00101 0.00136
Cu7 -0.00123 0.00014 -0.00021
Cu8 0.00129 -0.00060 0.00054
Cu9 -0.00608 0.01956 -0.02435

Cl31 moved by -0.00570 -0.01387 0.00000; energy -112418.657545
B1 -0.00041 -0.00049 0.00422
B2 0.00329 0.00241 0.00118
Al1 0.00044 0.00161 -0.00086
Al2 -0.00196 -0.00379 -0.00081
Al3 -0.00126 0.00156 -0.00049
P1 0.00063 -0.00158 0.00197
P2 -0.00077 0.00067 -0.00083
Cl1 -0.00257 -0.00280 0.00198
Cl2 -0.00024 -0.00120 -0.00447
Cl3 0.00034 0.00210 0.00104
Cl4 -0.00171 -0.00050 -0.00050
Cl5 0.00022 -0.00042 -0.00027
Cl6 0.00103 -0.00179 0.00234
Cl7 -0.00027 0.00020 0.00088
Cl8 0.00096 -0.00049 0.00033
Cl9 -0.00516 0.00175 -0.00584
Cl10 -0.00080 -0.00250 -0.00061
Cl11 -0.00095 -0.00161 -0.00049
Cl12 0.00203 -0.00186 0.00322
Cl13 0.00176 0.00018 -0.00039
Cl14 0.00098 0.00165 -0.00171
Cl15 0.00073 -0.00156 0.00014
Cl16 -0.00705 -0.00285 -0.00232
Cl17 -0.00082 -0.00027 0.00118
Cl18 -0.00014 -0.00031 0.00107
Cl19 0.00081 -0.00082 -0.00051
Cl20 0.00030 0.00023 0.00091
Cl21 -0.00081 -0.00182 -0.00130
Cl22 0.00044 0.00139 -0.00170
Cl23 -0.00239 0.00093 0.00174
Cl24 0.00041 0.00240 0.00059
Cl25 0.00150 -0.00069 -0.00110
Cl26 0.00002 0.00057 -0.00034
Cl27 0.00039 0.00045 -0.00042
Cl28 0.00157 0.00117 0.00025
Cl29 0.00135 -0.00067 -0.00069
Cl30 0.00012 -0.00030 0.00162
Cl31 0.03504 0.07759 0.00006
Cl32 -0.00782 -0.00091 0.00000
Cl33 -0.00076 -0.00112 -0.00069
Cl34 -0.00452 -0.01028 -0.00372
Cl35 -0.00096 -0.00099 0.00007
Cl36 0.00044 -0.00904 0.00103
Co1 0.00110 -0.00081 -0.00047
Co2 0.00003 0.00278 0.00163
Cu1 -0.00071 -0.00038 0.00049
Cu2 0.00004 0.00106 0.00089
Cu3 0.00258 0.00012 -0.00030
Cu4 -0.02644 -0.03322 -0.02163
Cu5 -0.00034 -0.00013 0.00101
Cu6 -0.00081 -0.00017 0.00140
Cu7 -0.00072 -0.00260 -0.00172
Cu8 0.00389 -0.00056 -0.00462
Cu9 0.00794 -0.01226 0.02757

Cl31 moved by 0.00584 0.00436 0.01311; energy -112418.657347
B1 -0.00264 -0.00325 0.00153
B2 0.00375 0.00011 0.00439
Al1 -0.00058 0.00301 -0.00344
Al2 -0.00173 0.00183 0.00116
Al3 -0.00160 0.00107 -0.00124
P1 0.00026 -0.00127 -0.00388
P2 -0.00004 -0.00173 -0.00027
Cl1 0.00559 -0.00282 0.00698
Cl2 0.00362 0.00296 0.00471
Cl3 -0.00028 0.00241 0.00208
Cl4 -0.00020 0.00098 0.00100
Cl5 0.00040 -0.00089 -0.00010
Cl6 -0.00078 -0.00372 0.00913
Cl7 -0.00084 0.00004 0.00180
Cl8 0.00121 -0.00050 0.00086
Cl9 0.00692 -0.00321 0.01044
Cl10 -0.00079 -0.00327 -0.00038
Cl11 -0.00035 -0.00199 -0.00103
Cl12 0.00049 -0.00139 0.00114
Cl13 0.00194 0.00048 -0.00030
Cl14 0.00144 0.00145 -0.00134
Cl15 0.00336 -0.00156 -0.00091
Cl16 0.00384 0.00242 -0.00012
Cl17 0.00011 0.00071 0.00050
Cl18 -0.00029 -0.00014 0.00073
Cl19 0.00024 -0.00020 -0.00046
Cl20 0.00028 0.00046 0.00093
Cl21 -0.00091 -0.00195 -0.00124
Cl22 0.00093 0.00147 -0.00137
Cl23 -0.00223 0.00087 0.00207
Cl24 0.00026 0.00239 0.00093
Cl25 0.00155 -0.00054 -0.00123
Cl26 0.00017 0.00047 0.00018
Cl27 0.00056 0.00083 -0.00013
Cl28 0.00166 0.00137 0.00054
Cl29 -0.00268 0.00308 0.00029
Cl30 -0.00214 -0.00191 0.00512
Cl31 -0.04333 -0.02627 -0.09936
Cl32 0.00023 0.00004 -0.00154
Cl33 -0.00094 -0.00035 -0.00091
Cl34 0.00001 0.00517 0.00059
Cl35 -0.00056 -0.00097 -0.00069
Cl36 -0.00156 -0.00389 0.00120
Co1 0.00124 -0.00073 -0.00111
Co2 -0.00265 0.00362 0.00211
Cu1 -0.00110 -0.00016 0.00054
Cu2 -0.00035 0.00051 -0.00047
Cu3 0.00149 0.00052 0.00056
Cu4 0.03061 0.03924 0.01795
Cu5 -0.00012 0.00005 0.00089
Cu6 -0.00075 0.00011 0.00077
Cu7 -0.00144 0.00027 0.00014
Cu8 -0.00958 0.00281 0.01523
Cu9 0.00835 -0.01801 0.02503

Cl31 moved by -0.00584 -0.00436 -0.01311; energy -112418.657370
B1 -0.00086 -0.00095 0.00322
B2 0.00136 0.00070 -0.00018
Al1 0.00222 -0.00099 0.00186
Al2 -0.00038 -0.00496 -0.00046
Al3 -0.00143 0.00093 0.00003
P1 0.00071 -0.00041 0.00250
P2 -0.00083 0.00070 -0.00084
Cl1 -0.00865 -0.00242 -0.00313
Cl2 -0.00052 -0.00181 -0.00473
Cl3 0.00044 0.00190 0.00087
Cl4 -0.00191 -0.00104 -0.00050
Cl5 -0.00001 0.00039 -0.00054
Cl6 0.00231 0.00130 -0.01082
Cl7 0.00037 0.00065 -0.00049
Cl8 0.00048 -0.00052 -0.00010
Cl9 -0.00977 0.00371 -0.01207
Cl10 -0.00114 -0.00204 -0.00117
Cl11 -0.00108 -0.00151 -0.00031
Cl12 -0.00014 0.00337 -0.00043
Cl13 0.00178 0.00022 -0.00032
Cl14 0.00117 0.00149 -0.00130
Cl15 0.00091 -0.00153 0.00025
Cl16 -0.00523 -0.00212 -0.00168
Cl17 -0.00093 0.00005 0.00097
Cl18 -0.00004 -0.00033 0.00068
Cl19 0.00061 -0.00109 0.00024
Cl20 0.00047 0.00020 0.00096
Cl21 -0.00070 -0.00183 -0.00140
Cl22 0.00042 0.00126 -0.00155
Cl23 -0.00259 0.00080 0.00155
Cl24 0.00052 0.00219 0.00034
Cl25 0.00151 -0.00049 -0.00118
Cl26 -0.00003 0.00084 -0.00077
Cl27 0.00043 0.00056 -0.00045
Cl28 0.00179 0.00134 0.00021
Cl29 0.00222 -0.00139 -0.00127
Cl30 0.00242 0.00121 -0.00682
Cl31 0.04042 0.02123 0.09890
Cl32 -0.00310 -0.00040 0.00092
Cl33 -0.00059 -0.00046 -0.00030
Cl34 -0.00510 -0.00752 -0.00239
Cl35 -0.00056 -0.00093 0.00006
Cl36 -0.00153 0.00101 -0.00270
Co1 0.00103 -0.00043 -0.00027
Co2 0.00087 0.00380 -0.00008
Cu1 -0.00108 -0.00106 0.00085
Cu2 0.00027 0.00144 0.00166
Cu3 0.00229 0.00028 0.00007
Cu4 -0.02415 -0.03588 -0.01802
Cu5 -0.00039 -0.00045 0.00113
Cu6 -0.00139 0.00074 0.00200
Cu7 -0.00050 -0.00273 -0.00207
Cu8 0.01393 -0.00382 -0.01865
Cu9 -0.00633 0.02677 -0.02226

Cl32 moved by 0.01500 0.00000 0.00001; energy -112418.657487
B1 -0.00379 -0.00096 0.00116
B2 0.00242 -0.00017 0.00255
Al1 0.00076 0.00131 -0.00039
Al2 -0.00348 -0.00046 0.00292
Al3 -0.00009 0.00004 -0.00150
P1 0.00117 -0.00156 0.00119
P2 -0.00024 -0.00028 -0.00063
Cl1 -0.00218 -0.00198 0.00094
Cl2 0.00199 0.00000 -0.00316
Cl3 0.00056 0.00210 0.00083
Cl4 -0.00118 0.00007 0.00003
Cl5 0.00028 -0.00044 -0.00038
Cl6 0.00064 -0.00119 -0.00098
Cl7 -0.00018 0.00030 0.00057
Cl8 0.00086 -0.00061 0.00024
Cl9 -0.00099 -0.00037 -0.00105
Cl10 -0.00085 -0.00269 -0.00110
Cl11 0.00867 0.00020 -0.00398
Cl12 0.00146 0.00131 0.00007
Cl13 0.00215 -0.00039 -0.00025
Cl14 0.00716 -0.00509 -0.00469
Cl15 0.00279 -0.00416 0.00043
Cl16 0.00050 0.00053 -0.00063
Cl17 -0.00078 0.00072 0.00084
Cl18 -0.00002 -0.00064 0.00109
Cl19 0.00068 -0.00067 -0.00055
Cl20 0.00002 0.00017 0.00085
Cl21 -0.00069 -0.00214 -0.00112
Cl22 0.00322 0.00136 0.00413
Cl23 -0.00264 0.00102 0.00260
Cl24 0.00064 0.00248 0.00116
Cl25 0.00272 0.00129 -0.00722
Cl26 -0.00016 0.00084 -0.00017
Cl27 0.00040 0.00090 -0.00017
Cl28 0.00171 -0.00043 0.00193
Cl29 -0.00044 0.00551 0.00015
Cl30 0.00259 -0.00057 0.00379
Cl31 0.01006 0.00214 -0.00371
Cl32 -0.09091 0.02497 -0.00384
Cl33 -0.00080 0.00010 -0.00060
Cl34 -0.00244 -0.00098 -0.00126
Cl35 -0.00041 -0.00089 -0.00044
Cl36 -0.00150 -0.00127 -0.00085
Co1 0.00083 0.00024 -0.00285
Co2 0.01999 -0.01450 0.03505
Cu1 -0.00155 -0.00019 0.00082
Cu2 -0.00018 0.00102 0.00037
Cu3 0.04238 -0.00477 -0.02187
Cu4 0.00055 -0.00034 -0.00094
Cu5 -0.00027 -0.00024 0.00088
Cu6 -0.00048 0.00040 0.00144
Cu7 -0.00142 -0.00253 -0.00156
Cu8 -0.00071 -0.00149 -0.00299
Cu9 0.00117 0.00301 0.00283

Cl32 moved by -0.01500 0.00000 -0.00001; energy -112418.657517
B1 0.00027 -0.00323 0.00351
B2 0.00266 0.00095 0.00168
Al1 0.00085 0.00073 -0.00120
Al2 0.00131 -0.00271 -0.00225
Al3 -0.00288 0.00188 0.00025
P1 -0.00020 -0.00014 -0.00254
P2 -0.00065 -0.00076 -0.00048
Cl1 -0.00070 -0.00334 0.00302
Cl2 0.00120 0.00126 0.00321
Cl3 -0.00039 0.00222 0.00211
Cl4 -0.00091 -0.00010 0.00048
Cl5 0.00011 -0.00006 -0.00026
Cl6 0.00081 -0.00126 -0.00054
Cl7 -0.00029 0.00038 0.00074
Cl8 0.00083 -0.00041 0.00052
Cl9 -0.00210 0.00095 -0.00090
Cl10 -0.00107 -0.00261 -0.00045
Cl11 -0.01032 -0.00379 0.00265
Cl12 -0.00111 0.00070 0.00064
Cl13 0.00158 0.00106 -0.00036
Cl14 -0.00461 0.00816 0.00218
Cl15 0.00154 0.00119 -0.00113
Cl16 -0.00192 -0.00025 -0.00114
Cl17 -0.00002 0.00002 0.00062
Cl18 -0.00032 0.00018 0.00030
Cl19 0.00016 -0.00062 0.00036
Cl20 0.00074 0.00050 0.00105
Cl21 -0.00090 -0.00166 -0.00150
Cl22 -0.00193 0.00137 -0.00698
Cl23 -0.00220 0.00065 0.00107
Cl24 0.00014 0.00211 0.00015
Cl25 0.00033 -0.00225 0.00482
Cl26 0.00029 0.00048 -0.00043
Cl27 0.00059 0.00050 -0.00041
Cl28 0.00171 0.00313 -0.00116
Cl29 -0.00004 -0.00378 -0.00112
Cl30 -0.00225 -0.00008 -0.00548
Cl31 -0.01119 -0.00279 0.00358
Cl32 0.09063 -0.02638 0.00143
Cl33 -0.00072 -0.00090 -0.00061
Cl34 -0.00269 -0.00154 -0.00057
Cl35 -0.00070 -0.00099 -0.00020
Cl36 -0.00159 -0.00156 -0.00066
Co1 0.00143 -0.00138 0.00134
Co2 -0.02157 0.02220 -0.03375
Cu1 -0.00063 -0.00103 0.00057
Cu2 0.00010 0.00096 0.00079
Cu3 -0.04163 0.00606 0.02485
Cu4 0.00373 0.00097 -0.00039
Cu5 -0.00024 -0.00017 0.00115
Cu6 -0.00163 0.00044 0.00132
Cu7 -0.00051 0.00005 -0.00039
Cu8 0.00585 0.00051 -0.00070
Cu9 0.00109 0.00419 0.00120

Cl32 moved by 0.00570 0.01387 0.00000; energy -112418.657892
B1 -0.00034 -0.00193 0.00125
B2 0.00282 -0.00125 0.00228
Al1 0.00084 0.00073 -0.00063
Al2 -0.00296 -0.00068 0.00248
Al3 -0.00130 -0.00062 -0.00015
P1 -0.00007 -0.00023 -0.00143
P2 -0.00056 -0.00086 -0.00035
Cl1 -0.00052 -0.00236 -0.00152
Cl2 0.00129 0.00078 0.00121
Cl3 0.00025 0.00211 0.00166
Cl4 -0.00109 -0.00015 0.00027
Cl5 0.00016 -0.00012 -0.00039
Cl6 0.00076 -0.00116 -0.00090
Cl7 -0.00022 0.00041 0.00067
Cl8 0.00090 -0.00047 0.00021
Cl9 -0.00119 -0.00036 -0.00105
Cl10 -0.00086 -0.00257 -0.00112
Cl11 0.00615 -0.00018 -0.00216
Cl12 0.00105 0.00118 0.00016
Cl13 0.00160 0.00073 -0.00010
Cl14 0.00030 0.00393 -0.00084
Cl15 -0.00080 0.00052 -0.00103
Cl16 -0.00088 0.00002 -0.00083
Cl17 -0.00059 0.00077 0.00075
Cl18 -0.00011 -0.00058 0.00076
Cl19 0.00061 -0.00065 -0.00031
Cl20 0.00039 0.00030 0.00099
Cl21 -0.00077 -0.00198 -0.00137
Cl22 0.00226 0.00033 0.00158
Cl23 -0.00241 0.00088 0.00215
Cl24 0.00054 0.00227 0.00089
Cl25 0.00216 0.00083 -0.00672
Cl26 -0.00010 0.00105 -0.00080
Cl27 0.00076 0.00115 -0.00019
Cl28 0.00039 0.00454 -0.00199
Cl29 0.00146 0.00992 0.00164
Cl30 0.00141 -0.00076 0.00136
Cl31 0.00560 0.00036 -0.00212
Cl32 -0.01246 -0.03612 0.03555
Cl33 -0.00133 0.00102 -0.00055
Cl34 -0.00247 -0.00096 -0.00126
Cl35 -0.00062 -0.00073 -0.00028
Cl36 -0.00124 -0.00089 -0.00062
Co1 0.00108 -0.00010 -0.00165
Co2 -0.01124 0.02121 -0.02478
Cu1 -0.00094 -0.00036 0.00096
Cu2 0.00002 0.00120 0.00111
Cu3 0.00991 -0.00403 -0.00401
Cu4 0.00156 0.00007 -0.00088
Cu5 -0.00036 -0.00041 0.00108
Cu6 -0.00094 0.00144 0.00170
Cu7 -0.00192 -0.00177 -0.00160
Cu8 0.00326 0.00134 -0.00129
Cu9 0.00077 0.00321 0.00222

Cl32 moved by -0.00570 -0.01387 0.00000; energy -112418.657914
B1 -0.00316 -0.00227 0.00347
B2 0.00224 0.00206 0.00195
Al1 0.00077 0.00131 -0.00097
Al2 0.00086 -0.00249 -0.00182
Al3 -0.00171 0.00261 -0.00108
P1 0.00105 -0.00146 0.00004
P2 -0.00033 -0.00019 -0.00075
Cl1 -0.00234 -0.00296 0.00545
Cl2 0.00189 0.00050 -0.00108
Cl3 -0.00011 0.00221 0.00130
Cl4 -0.00100 0.00012 0.00025
Cl5 0.00023 -0.00038 -0.00024
Cl6 0.00069 -0.00130 -0.00061
Cl7 -0.00025 0.00026 0.00065
Cl8 0.00079 -0.00056 0.00055
Cl9 -0.00191 0.00096 -0.00091
Cl10 -0.00107 -0.00274 -0.00042
Cl11 -0.00765 -0.00333 0.00080
Cl12 -0.00071 0.00083 0.00056
Cl13 0.00212 -0.00004 -0.00052
Cl14 0.00235 -0.00106 -0.00179
Cl15 0.00510 -0.00348 0.00031
Cl16 -0.00057 0.00026 -0.00095
Cl17 -0.00020 -0.00004 0.00071
Cl18 -0.00022 0.00012 0.00062
Cl19 0.00023 -0.00064 0.00013
Cl20 0.00038 0.00037 0.00091
Cl21 -0.00082 -0.00182 -0.00125
Cl22 -0.00093 0.00243 -0.00438
Cl23 -0.00242 0.00079 0.00152
Cl24 0.00025 0.00232 0.00042
Cl25 0.00091 -0.00183 0.00432
Cl26 0.00025 0.00025 0.00021
Cl27 0.00023 0.00024 -0.00040
Cl28 0.00311 -0.00191 0.00281
Cl29 -0.00186 -0.00791 -0.00254
Cl30 -0.00110 0.00011 -0.00315
Cl31 -0.00699 -0.00111 0.00208
Cl32 0.00909 0.03562 -0.03636
Cl33 -0.00018 -0.00188 -0.00066
Cl34 -0.00266 -0.00157 -0.00056
Cl35 -0.00049 -0.00115 -0.00035
Cl36 -0.00186 -0.00195 -0.00088
Co1 0.00117 -0.00103 0.00013
Co2 0.00926 -0.01424 0.02673
Cu1 -0.00125 -0.00086 0.00042
Cu2 -0.00009 0.00077 0.00005
Cu3 -0.00599 0.00507 0.00461
Cu4 0.00275 0.00057 -0.00044
Cu5 -0.00015 0.00001 0.00095
Cu6 -0.00119 -0.00058 0.00107
Cu7 -0.00002 -0.00067 -0.00036
Cu8 0.00205 -0.00233 -0.00234
Cu9 0.00149 0.00400 0.00179

Cl32 moved by 0.00584 0.00436 0.01311; energy -112418.657535
B1 -0.00337 -0.00257 0.00578
B2 0.00306 -0.00038 0.00286
Al1 0.00110 0.00164 -0.00124
Al2 -0.00242 -0.00116 0.00134
Al3 -0.00142 0.00297 -0.00136
P1 0.00071 -0.00192 -0.00174
P2 -0.00027 -0.00087 -0.00059
Cl1 -0.00394 -0.00497 0.00649
Cl2 0.00003 0.00203 0.00268
Cl3 -0.00060 0.00246 0.00195
Cl4 -0.00076 0.00062 0.00020
Cl5 0.00027 -0.00061 -0.00021
Cl6 0.00052 -0.00135 -0.00056
Cl7 -0.00036 0.00030 0.00085
Cl8 0.00056 -0.00071 0.00072
Cl9 -0.00115 -0.00005 -0.00101
Cl10 -0.00092 -0.00267 -0.00083
Cl11 0.00280 -0.00009 -0.00101
Cl12 0.00072 0.00107 0.00021
Cl13 0.00230 0.00011 -0.00100
Cl14 -0.00139 0.00467 -0.00190
Cl15 0.00376 -0.00360 -0.00145
Cl16 -0.00006 0.00031 -0.00116
Cl17 -0.00075 0.00095 0.00086
Cl18 -0.00003 -0.00059 0.00111
Cl19 0.00062 -0.00062 -0.00071
Cl20 0.00016 0.00029 0.00081
Cl21 -0.00057 -0.00249 -0.00100
Cl22 0.00643 0.00107 0.00659
Cl23 -0.00244 0.00103 0.00308
Cl24 0.00096 0.00265 0.00154
Cl25 -0.00015 -0.00426 0.00746
Cl26 0.00033 0.00009 0.00054
Cl27 0.00028 0.00047 -0.00019
Cl28 0.00225 -0.00108 0.00180
Cl29 0.00033 0.00779 -0.00003
Cl30 0.00386 -0.00087 0.00584
Cl31 0.00401 0.00026 -0.00277
Cl32 -0.03112 0.02907 -0.09315
Cl33 -0.00112 0.00032 -0.00053
Cl34 -0.00247 -0.00085 -0.00155
Cl35 -0.00054 -0.00086 -0.00045
Cl36 -0.00177 -0.00133 -0.00095
Co1 0.00028 0.00089 -0.00409
Co2 0.03009 -0.02843 0.06560
Cu1 -0.00165 -0.00006 0.00067
Cu2 -0.00017 0.00066 -0.00083
Cu3 -0.00622 -0.00009 0.00080
Cu4 0.00103 -0.00004 -0.00039
Cu5 -0.00024 -0.00014 0.00069
Cu6 -0.00068 0.00081 0.00184
Cu7 -0.00172 -0.00256 -0.00183
Cu8 -0.00027 -0.00097 -0.00249
Cu9 0.00209 0.00368 0.00273

Cl32 moved by -0.00584 -0.00436 -0.01311; energy -112418.657549
B1 -0.00014 -0.00163 -0.00107
B2 0.00202 0.00116 0.00138
Al1 0.00052 0.00041 -0.00035
Al2 0.00028 -0.00199 -0.00063
Al3 -0.00159 -0.00098 0.00014
P1 0.00025 0.00023 0.00034
P2 -0.00062 -0.00018 -0.00052
Cl1 0.00110 -0.00032 -0.00253
Cl2 0.00321 -0.00078 -0.00258
Cl3 0.00075 0.00186 0.00101
Cl4 -0.00134 -0.00064 0.00032
Cl5 0.00011 0.00011 -0.00042
Cl6 0.00094 -0.00110 -0.00095
Cl7 -0.00011 0.00038 0.00047
Cl8 0.00113 -0.00032 0.00004
Cl9 -0.00194 0.00063 -0.00095
Cl10 -0.00101 -0.00263 -0.00072
Cl11 -0.00417 -0.00339 -0.00036
Cl12 -0.00036 0.00094 0.00049
Cl13 0.00143 0.00057 0.00038
Cl14 0.00403 -0.00176 -0.00075
Cl15 0.00060 0.00058 0.00076
Cl16 -0.00138 -0.00004 -0.00062
Cl17 -0.00004 -0.00021 0.00061
Cl18 -0.00030 0.00013 0.00029
Cl19 0.00022 -0.00066 0.00052
Cl20 0.00060 0.00038 0.00109
Cl21 -0.00102 -0.00130 -0.00163
Cl22 -0.00523 0.00168 -0.00956
Cl23 -0.00239 0.00064 0.00059
Cl24 -0.00018 0.00194 -0.00024
Cl25 0.00316 0.00321 -0.00981
Cl26 -0.00019 0.00121 -0.00113
Cl27 0.00070 0.00092 -0.00039
Cl28 0.00119 0.00376 -0.00107
Cl29 -0.00078 -0.00596 -0.00096
Cl30 -0.00344 0.00020 -0.00743
Cl31 -0.00551 -0.00102 0.00274
Cl32 0.02927 -0.03208 0.09577
Cl33 -0.00040 -0.00113 -0.00068
Cl34 -0.00265 -0.00167 -0.00028
Cl35 -0.00057 -0.00103 -0.00018
Cl36 -0.00133 -0.00151 -0.00055
Co1 0.00197 -0.00204 0.00260
Co2 -0.03350 0.03829 -0.06681
Cu1 -0.00054 -0.00116 0.00073
Cu2 0.00008 0.00133 0.00199
Cu3 0.01011 0.00084 -0.00041
Cu4 0.00327 0.00068 -0.00093
Cu5 -0.00027 -0.00027 0.00133
Cu6 -0.00144 0.00005 0.00094
Cu7 -0.00022 0.00009 -0.00013
Cu8 0.00556 0.00006 -0.00118
Cu9 0.00016 0.00353 0.00129

Cl33 moved by 0.01500 0.00000 0.00001; energy -112418.657739
B1 -0.00275 -0.00191 0.00220
B2 0.04164 -0.03441 -0.00734
Al1 0.00082 0.00110 -0.00079
Al2 -0.00115 -0.00111 0.00072
Al3 -0.00096 0.00114 -0.00035
P1 0.00057 -0.00089 -0.00064
P2 -0.00268 0.00010 -0.00188
Cl1 -0.00090 -0.00215 0.00232
Cl2 0.00360 0.00222 -0.00118
Cl3 -0.00001 0.00215 0.00152
Cl4 -0.00072 0.00007 -0.00048
Cl5 0.00016 -0.00025 -0.00035
Cl6 0.00054 -0.00110 -0.00061
Cl7 -0.00019 0.00032 0.00063
Cl8 0.00088 -0.00048 0.00043
Cl9 -0.00138 -0.00028 -0.00094
Cl10 -0.00096 -0.00274 -0.00082
Cl11 -0.00063 -0.00178 -0.00075
Cl12 0.00012 0.00093 0.00026
Cl13 0.00204 0.00019 -0.00032
Cl14 0.00153 0.00130 -0.00111
Cl15 0.00245 -0.00174 -0.00055
Cl16 -0.00033 0.00017 -0.00067
Cl17 -0.00024 0.00015 0.00080
Cl18 0.00182 -0.00049 0.00187
Cl19 0.00147 -0.00066 -0.00037
Cl20 0.00077 0.00060 0.00148
Cl21 -0.00062 -0.00231 -0.00157
Cl22 0.00097 0.00092 -0.00105
Cl23 -0.00260 0.00086 0.00226
Cl24 0.00032 0.00220 0.00072
Cl25 0.00154 -0.00056 -0.00124
Cl26 -0.00002 0.00066 -0.00027
Cl27 0.00091 0.00076 -0.00180
Cl28 0.00261 0.00206 0.00276
Cl29 -0.00052 0.00076 -0.00056
Cl30 0.00007 -0.00036 -0.00086
Cl31 -0.00090 -0.00032 -0.00016
Cl32 -0.00147 -0.00078 -0.00052
Cl33 -0.05828 0.04955 0.00898
Cl34 -0.00302 -0.01293 0.00705
Cl35 0.01347 -0.02634 -0.01402
Cl36 -0.00325 0.01847 0.00482
Co1 0.00118 -0.00012 -0.00104
Co2 -0.00121 0.00432 0.00092
Cu1 -0.00115 -0.00068 0.00075
Cu2 -0.00005 0.00090 0.00026
Cu3 0.00164 0.00057 0.00045
Cu4 0.00196 0.00145 -0.00030
Cu5 -0.00051 -0.00017 0.00133
Cu6 -0.00093 0.00047 0.00138
Cu7 -0.00005 -0.00136 -0.00144
Cu8 0.00277 -0.00046 -0.00172
Cu9 0.00164 0.00195 0.00181

Cl33 moved by -0.01500 0.00000 -0.00001; energy -112418.657759
B1 -0.00077 -0.00230 0.00256
B2 -0.03711 0.03491 0.01161
Al1 0.00081 0.00094 -0.00081
Al2 -0.00095 -0.00204 -0.00005
Al3 -0.00209 0.00085 -0.00088
P1 0.00040 -0.00077 -0.00080
P2 0.00184 -0.00118 0.00081
Cl1 -0.00196 -0.00309 0.00164
Cl2 -0.00034 -0.00089 0.00128
Cl3 0.00016 0.00217 0.00143
Cl4 -0.00138 -0.00011 0.00100
Cl5 0.00023 -0.00026 -0.00028
Cl6 0.00091 -0.00135 -0.00091
Cl7 -0.00028 0.00037 0.00070
Cl8 0.00081 -0.00055 0.00034
Cl9 -0.00172 0.00088 -0.00101
Cl10 -0.00097 -0.00257 -0.00073
Cl11 -0.00082 -0.00172 -0.00058
Cl12 0.00022 0.00108 0.00045
Cl13 0.00168 0.00051 -0.00030
Cl14 0.00108 0.00164 -0.00153
Cl15 0.00181 -0.00135 -0.00011
Cl16 -0.00111 0.00011 -0.00111
Cl17 -0.00056 0.00060 0.00067
Cl18 -0.00227 0.00003 -0.00050
Cl19 -0.00067 -0.00062 0.00016
Cl20 -0.00002 0.00006 0.00040
Cl21 -0.00099 -0.00146 -0.00107
Cl22 0.00038 0.00183 -0.00189
Cl23 -0.00222 0.00081 0.00137
Cl24 0.00046 0.00238 0.00056
Cl25 0.00152 -0.00047 -0.00118
Cl26 0.00016 0.00064 -0.00032
Cl27 0.00008 0.00063 0.00125
Cl28 0.00085 0.00066 -0.00197
Cl29 0.00007 0.00094 -0.00041
Cl30 0.00023 -0.00029 -0.00095
Cl31 -0.00061 -0.00043 0.00016
Cl32 -0.00140 0.00042 -0.00012
Cl33 0.05724 -0.04986 -0.00987
Cl34 -0.00222 0.01049 -0.00895
Cl35 -0.01448 0.02402 0.01310
Cl36 0.00031 -0.02123 -0.00631
Co1 0.00108 -0.00105 -0.00032
Co2 -0.00060 0.00308 0.00113
Cu1 -0.00103 -0.00054 0.00065
Cu2 -0.00003 0.00105 0.00091
Cu3 0.00215 0.00023 0.00017
Cu4 0.00234 -0.00082 -0.00102
Cu5 0.00001 -0.00024 0.00069
Cu6 -0.00121 0.00036 0.00138
Cu7 -0.00188 -0.00111 -0.00050
Cu8 0.00222 -0.00065 -0.00210
Cu9 0.00062 0.00524 0.00219

Cl33 moved by 0.00570 0.01387 0.00000; energy -112418.656728
B1 -0.00093 -0.00200 0.00303
B2 -0.01598 0.14260 0.02679
Al1 0.00074 0.00141 -0.00216
Al2 0.00010 -0.00249 -0.00065
Al3 -0.00105 0.00087 -0.00283
P1 -0.00004 -0.00271 0.00209
P2 0.00120 -0.00011 -0.00042
Cl1 0.00054 -0.00088 0.00254
Cl2 0.00348 0.00256 -0.00297
Cl3 0.00039 0.00218 0.00103
Cl4 0.00002 0.00118 -0.00068
Cl5 0.00041 -0.00057 0.00021
Cl6 0.00071 -0.00091 -0.00003
Cl7 -0.00054 0.00029 0.00098
Cl8 0.00095 -0.00044 0.00049
Cl9 -0.00213 0.00168 -0.00119
Cl10 -0.00110 -0.00257 -0.00065
Cl11 -0.00134 -0.00156 0.00003
Cl12 0.00007 0.00117 0.00046
Cl13 0.00153 0.00038 -0.00042
Cl14 0.00113 0.00168 -0.00165
Cl15 0.00195 -0.00144 -0.00033
Cl16 -0.00130 0.00015 -0.00102
Cl17 -0.00036 0.00004 0.00069
Cl18 0.00070 0.00038 0.00039
Cl19 0.00010 -0.00041 0.00067
Cl20 0.00018 0.00029 0.00074
Cl21 -0.00102 -0.00159 -0.00114
Cl22 0.00060 0.00297 -0.00247
Cl23 -0.00212 0.00082 0.00120
Cl24 0.00031 0.00237 0.00046
Cl25 0.00146 -0.00032 -0.00101
Cl26 0.00008 0.00043 0.00044
Cl27 0.00028 0.00023 -0.00023
Cl28 0.00309 0.00202 0.00325
Cl29 -0.00012 0.00097 -0.00080
Cl30 0.00027 0.00011 -0.00114
Cl31 -0.00092 0.00042 -0.00021
Cl32 -0.00099 0.00088 -0.00025
Cl33 0.02134 -0.21605 -0.02888
Cl34 -0.01104 0.01987 -0.01692
Cl35 -0.01319 0.00470 0.00557
Cl36 0.00982 0.04403 0.01328
Co1 0.00126 -0.00100 0.00036
Co2 -0.00182 0.00206 0.00173
Cu1 -0.00179 -0.00095 0.00023
Cu2 0.00000 0.00085 0.00006
Cu3 0.00188 -0.00020 0.00009
Cu4 0.00262 -0.00133 -0.00081
Cu5 0.00022 -0.00014 0.00064
Cu6 -0.00124 0.00014 0.00163
Cu7 -0.00177 -0.00115 0.00012
Cu8 0.00194 -0.00103 -0.00161
Cu9 0.00144 0.00014 0.00129

Cl33 moved by -0.00570 -0.01387 0.00000; energy -112418.656700
B1 -0.00259 -0.00221 0.00173
B2 0.02518 -0.15229 -0.02461
Al1 0.00086 0.00062 0.00057
Al2 -0.00220 -0.00064 0.00133
Al3 -0.00195 0.00114 0.00159
P1 0.00102 0.00108 -0.00346
P2 -0.00212 -0.00091 -0.00071
Cl1 -0.00343 -0.00438 0.00141
Cl2 -0.00020 -0.00122 0.00302
Cl3 -0.00023 0.00213 0.00191
Cl4 -0.00212 -0.00124 0.00119
Cl5 -0.00002 0.00007 -0.00084
Cl6 0.00075 -0.00153 -0.00148
Cl7 0.00008 0.00040 0.00034
Cl8 0.00075 -0.00058 0.00027
Cl9 -0.00097 -0.00110 -0.00076
Cl10 -0.00082 -0.00274 -0.00089
Cl11 -0.00011 -0.00194 -0.00136
Cl12 0.00028 0.00084 0.00025
Cl13 0.00219 0.00032 -0.00020
Cl14 0.00148 0.00126 -0.00099
Cl15 0.00232 -0.00165 -0.00033
Cl16 -0.00013 0.00014 -0.00076
Cl17 -0.00044 0.00069 0.00077
Cl18 -0.00105 -0.00085 0.00104
Cl19 0.00075 -0.00087 -0.00088
Cl20 0.00060 0.00039 0.00116
Cl21 -0.00058 -0.00218 -0.00151
Cl22 0.00073 -0.00021 -0.00049
Cl23 -0.00270 0.00085 0.00243
Cl24 0.00046 0.00221 0.00081
Cl25 0.00160 -0.00071 -0.00140
Cl26 0.00005 0.00087 -0.00103
Cl27 0.00071 0.00115 -0.00038
Cl28 0.00037 0.00068 -0.00247
Cl29 -0.00033 0.00074 -0.00017
Cl30 0.00003 -0.00076 -0.00065
Cl31 -0.00058 -0.00116 0.00020
Cl32 -0.00188 -0.00120 -0.00038
Cl33 -0.02688 0.22710 0.02997
Cl34 0.00614 -0.02268 0.01539
Cl35 0.01204 -0.00636 -0.00614
Cl36 -0.01327 -0.04834 -0.01534
Co1 0.00102 -0.00018 -0.00172
Co2 0.00002 0.00534 0.00031
Cu1 -0.00039 -0.00027 0.00116
Cu2 -0.00008 0.00110 0.00112
Cu3 0.00191 0.00099 0.00053
Cu4 0.00170 0.00197 -0.00049
Cu5 -0.00073 -0.00026 0.00139
Cu6 -0.00089 0.00069 0.00113
Cu7 -0.00015 -0.00133 -0.00206
Cu8 0.00305 -0.00009 -0.00221
Cu9 0.00077 0.00710 0.00272

Cl33 moved by 0.00584 0.00436 0.01311; energy -112418.657646
B1 -0.00176 -0.00209 0.00273
B2 0.00072 0.05706 0.03473
Al1 0.00069 0.00108 -0.00186
Al2 -0.00085 -0.00145 0.00020
Al3 -0.00114 0.00042 -0.00180
P1 0.00106 -0.00044 0.00062
P2 -0.00067 -0.00006 0.00003
Cl1 -0.00006 -0.00150 0.00243
Cl2 0.00181 0.00098 -0.00101
Cl3 -0.00006 0.00214 0.00134
Cl4 -0.00210 -0.00076 0.00173
Cl5 0.00038 -0.00041 0.00005
Cl6 0.00079 -0.00105 -0.00028
Cl7 -0.00045 0.00034 0.00092
Cl8 0.00099 -0.00042 0.00056
Cl9 -0.00148 -0.00008 -0.00090
Cl10 -0.00100 -0.00268 -0.00064
Cl11 -0.00081 -0.00173 -0.00054
Cl12 0.00017 0.00104 0.00036
Cl13 0.00177 0.00037 -0.00044
Cl14 0.00126 0.00153 -0.00147
Cl15 0.00225 -0.00153 -0.00046
Cl16 -0.00063 0.00014 -0.00115
Cl17 -0.00032 0.00015 0.00069
Cl18 0.00065 -0.00002 0.00071
Cl19 0.00106 -0.00054 -0.00004
Cl20 0.00048 0.00033 0.00075
Cl21 -0.00100 -0.00165 -0.00107
Cl22 0.00080 0.00198 -0.00181
Cl23 -0.00244 0.00089 0.00201
Cl24 0.00025 0.00227 0.00061
Cl25 0.00145 -0.00025 -0.00110
Cl26 0.00010 0.00057 0.00032
Cl27 -0.00061 0.00059 0.00225
Cl28 0.00460 0.00295 0.00543
Cl29 -0.00042 0.00092 -0.00075
Cl30 0.00021 -0.00017 -0.00086
Cl31 -0.00082 -0.00005 -0.00045
Cl32 -0.00130 0.00004 -0.00029
Cl33 -0.00080 -0.08715 -0.05154
Cl34 -0.00011 -0.01600 0.00310
Cl35 -0.01294 0.00817 0.00027
Cl36 0.00581 0.03280 0.00427
Co1 0.00144 -0.00079 -0.00030
Co2 -0.00168 0.00289 0.00132
Cu1 -0.00179 -0.00091 0.00033
Cu2 -0.00013 0.00081 0.00005
Cu3 0.00183 0.00019 0.00029
Cu4 0.00194 0.00178 0.00006
Cu5 0.00027 -0.00019 0.00064
Cu6 -0.00095 0.00035 0.00145
Cu7 -0.00035 -0.00108 -0.00134
Cu8 0.00237 -0.00062 -0.00161
Cu9 0.00150 0.00085 0.00148

Cl33 moved by -0.00584 -0.00436 -0.01311; energy -112418.657678
B1 -0.00176 -0.00211 0.00202
B2 0.00495 -0.05698 -0.02986
Al1 0.00093 0.00096 0.00026
Al2 -0.00125 -0.00170 0.00047
Al3 -0.00188 0.00156 0.00057
P1 -0.00009 -0.00121 -0.00202
P2 -0.00021 -0.00099 -0.00112
Cl1 -0.00281 -0.00374 0.00153
Cl2 0.00136 0.00029 0.00113
Cl3 0.00021 0.00217 0.00161
Cl4 0.00003 0.00073 -0.00127
Cl5 0.00001 -0.00009 -0.00068
Cl6 0.00067 -0.00139 -0.00123
Cl7 -0.00002 0.00035 0.00040
Cl8 0.00070 -0.00060 0.00021
Cl9 -0.00163 0.00068 -0.00105
Cl10 -0.00093 -0.00263 -0.00091
Cl11 -0.00064 -0.00177 -0.00079
Cl12 0.00017 0.00097 0.00035
Cl13 0.00195 0.00032 -0.00018
Cl14 0.00135 0.00141 -0.00117
Cl15 0.00202 -0.00157 -0.00020
Cl16 -0.00081 0.00014 -0.00063
Cl17 -0.00048 0.00059 0.00078
Cl18 -0.00099 -0.00043 0.00068
Cl19 -0.00026 -0.00075 -0.00018
Cl20 0.00029 0.00034 0.00114
Cl21 -0.00061 -0.00212 -0.00157
Cl22 0.00055 0.00075 -0.00113
Cl23 -0.00238 0.00078 0.00162
Cl24 0.00053 0.00231 0.00066
Cl25 0.00161 -0.00077 -0.00132
Cl26 0.00004 0.00073 -0.00090
Cl27 0.00155 0.00079 -0.00276
Cl28 -0.00101 -0.00016 -0.00445
Cl29 -0.00003 0.00078 -0.00022
Cl30 0.00009 -0.00048 -0.00094
Cl31 -0.00069 -0.00071 0.00045
Cl32 -0.00157 -0.00039 -0.00034
Cl33 -0.00122 0.08747 0.04939
Cl34 -0.00508 0.01352 -0.00507
Cl35 0.01182 -0.00996 -0.00076
Cl36 -0.00900 -0.03627 -0.00572
Co1 0.00082 -0.00038 -0.00107
Co2 -0.00012 0.00450 0.00074
Cu1 -0.00041 -0.00032 0.00107
Cu2 0.00005 0.00115 0.00113
Cu3 0.00195 0.00060 0.00033
Cu4 0.00237 -0.00114 -0.00138
Cu5 -0.00076 -0.00021 0.00138
Cu6 -0.00118 0.00049 0.00131
Cu7 -0.00158 -0.00139 -0.00060
Cu8 0.00262 -0.00050 -0.00221
Cu9 0.00073 0.00636 0.00254

Cl34 moved by 0.01500 0.00000 0.00001; energy -112418.657559
B1 -0.00393 -0.00252 0.00174
B2 0.02296 0.00129 0.00433
Al1 0.00084 0.00086 -0.00101
Al2 -0.00114 -0.00078 0.00076
Al3 -0.00100 0.00109 -0.00070
P1 0.00041 -0.00083 -0.00111
P2 -0.00121 -0.00050 -0.00051
Cl1 -0.00110 -0.00235 0.00213
Cl2 0.00164 0.00057 0.00038
Cl3 0.00003 0.00216 0.00152
Cl4 -0.00095 0.00012 0.00032
Cl5 0.00012 -0.00020 -0.00017
Cl6 0.00068 -0.00116 -0.00054
Cl7 -0.00027 0.00035 0.00069
Cl8 0.00125 -0.00037 0.00077
Cl9 -0.00109 -0.00206 0.00002
Cl10 -0.00083 -0.00298 -0.00071
Cl11 -0.00064 -0.00185 -0.00073
Cl12 0.00006 0.00089 0.00029
Cl13 0.00961 0.00077 -0.00115
Cl14 0.00175 0.00140 -0.00092
Cl15 0.00308 -0.00161 -0.00070
Cl16 0.00584 -0.00288 -0.00388
Cl17 -0.00024 0.00029 0.00071
Cl18 -0.00015 -0.00018 0.00081
Cl19 0.00066 -0.00058 -0.00034
Cl20 0.00047 0.00042 0.00105
Cl21 -0.00078 -0.00197 -0.00138
Cl22 0.00080 0.00124 -0.00144
Cl23 -0.00105 0.00158 0.00162
Cl24 0.00022 0.00225 0.00073
Cl25 0.00151 -0.00068 -0.00121
Cl26 0.00007 0.00064 -0.00022
Cl27 0.00207 -0.00207 -0.00217
Cl28 0.00184 0.00249 0.00084
Cl29 0.01153 0.00541 -0.00015
Cl30 0.00005 -0.00040 -0.00077
Cl31 0.00068 0.00119 0.00178
Cl32 -0.00132 -0.00014 -0.00029
Cl33 -0.00112 -0.00956 0.00545
Cl34 -0.08040 -0.00315 0.00757
Cl35 0.00047 0.00182 -0.01603
Cl36 0.00984 0.00002 0.01798
Co1 0.00119 -0.00041 -0.00088
Co2 -0.00139 0.00390 0.00102
Cu1 -0.00114 -0.00058 0.00061
Cu2 -0.00034 0.00082 0.00033
Cu3 0.00173 0.00048 0.00033
Cu4 -0.00167 -0.00271 -0.00108
Cu5 -0.00042 -0.00015 0.00122
Cu6 -0.00083 0.00025 0.00235
Cu7 0.01668 0.00738 -0.01922
Cu8 0.00362 0.00004 -0.00182
Cu9 0.00133 0.00293 0.00177

Cl34 moved by -0.01500 0.00000 -0.00001; energy -112418.657630
B1 0.00039 -0.00166 0.00301
B2 -0.01788 -0.00023 -0.00049
Al1 0.00076 0.00116 -0.00059
Al2 -0.00098 -0.00232 -0.00006
Al3 -0.00201 0.00089 -0.00054
P1 0.00055 -0.00082 -0.00032
P2 0.00033 -0.00056 -0.00058
Cl1 -0.00177 -0.00289 0.00183
Cl2 0.00155 0.00070 -0.00024
Cl3 0.00012 0.00215 0.00143
Cl4 -0.00115 -0.00016 0.00020
Cl5 0.00027 -0.00030 -0.00047
Cl6 0.00078 -0.00129 -0.00097
Cl7 -0.00019 0.00033 0.00063
Cl8 0.00046 -0.00064 0.00002
Cl9 -0.00198 0.00259 -0.00194
Cl10 -0.00110 -0.00233 -0.00084
Cl11 -0.00079 -0.00165 -0.00062
Cl12 0.00028 0.00112 0.00042
Cl13 -0.00550 -0.00006 0.00050
Cl14 0.00087 0.00154 -0.00171
Cl15 0.00120 -0.00149 0.00004
Cl16 -0.00722 0.00311 0.00206
Cl17 -0.00056 0.00045 0.00075
Cl18 -0.00018 -0.00028 0.00059
Cl19 0.00018 -0.00071 0.00014
Cl20 0.00029 0.00025 0.00084
Cl21 -0.00082 -0.00182 -0.00127
Cl22 0.00055 0.00148 -0.00149
Cl23 -0.00376 0.00010 0.00200
Cl24 0.00057 0.00233 0.00055
Cl25 0.00155 -0.00034 -0.00120
Cl26 0.00007 0.00066 -0.00037
Cl27 -0.00112 0.00352 0.00164
Cl28 0.00159 0.00023 -0.00009
Cl29 -0.01231 -0.00384 -0.00083
Cl30 0.00025 -0.00024 -0.00104
Cl31 -0.00218 -0.00189 -0.00177
Cl32 -0.00157 -0.00024 -0.00035
Cl33 -0.00031 0.00869 -0.00665
Cl34 0.07636 0.00093 -0.01000
Cl35 -0.00171 -0.00372 0.01540
Cl36 -0.01302 -0.00290 -0.01983
Co1 0.00107 -0.00075 -0.00049
Co2 -0.00041 0.00354 0.00103
Cu1 -0.00104 -0.00065 0.00078
Cu2 0.00028 0.00114 0.00084
Cu3 0.00205 0.00032 0.00029
Cu4 0.00581 0.00378 -0.00020
Cu5 -0.00009 -0.00025 0.00080
Cu6 -0.00135 0.00058 0.00039
Cu7 -0.01947 -0.01069 0.01858
Cu8 0.00138 -0.00115 -0.00201
Cu9 0.00092 0.00427 0.00225

Cl34 moved by 0.00570 0.01387 0.00000; energy -112418.657292
B1 -0.00101 -0.00018 0.00286
B2 0.01517 0.01019 0.02365
Al1 0.00115 0.00167 -0.00051
Al2 -0.00074 -0.00178 0.00033
Al3 -0.00141 0.00101 -0.00110
P1 -0.00011 -0.00200 -0.00055
P2 -0.00012 -0.00108 -0.00068
Cl1 -0.00146 -0.00258 0.00200
Cl2 0.00155 0.00068 -0.00001
Cl3 0.00020 0.00222 0.00145
Cl4 -0.00043 0.00077 0.00043
Cl5 0.00015 -0.00043 -0.00047
Cl6 0.00066 -0.00135 -0.00084
Cl7 -0.00030 0.00026 0.00063
Cl8 0.00062 -0.00071 0.00026
Cl9 -0.00179 0.00266 0.00011
Cl10 -0.00117 -0.00245 -0.00099
Cl11 -0.00074 -0.00170 -0.00063
Cl12 0.00010 0.00106 0.00030
Cl13 0.00568 -0.00055 -0.00075
Cl14 0.00143 0.00139 -0.00133
Cl15 0.00201 -0.00183 -0.00026
Cl16 -0.00621 0.00272 0.00151
Cl17 -0.00029 0.00037 0.00065
Cl18 -0.00013 0.00011 0.00041
Cl19 0.00023 -0.00055 0.00034
Cl20 0.00028 0.00051 0.00109
Cl21 -0.00069 -0.00227 -0.00137
Cl22 0.00063 0.00178 -0.00186
Cl23 -0.00004 0.00107 -0.00085
Cl24 0.00041 0.00233 0.00055
Cl25 0.00147 -0.00039 -0.00120
Cl26 0.00009 0.00056 -0.00021
Cl27 -0.00055 0.00105 0.00058
Cl28 0.00293 0.00534 0.00229
Cl29 0.00835 0.00331 -0.00060
Cl30 0.00010 -0.00004 -0.00096
Cl31 0.00173 0.00845 0.00366
Cl32 -0.00114 0.00003 -0.00006
Cl33 -0.01189 0.02203 -0.01783
Cl34 -0.03424 -0.11127 0.01207
Cl35 0.00334 -0.00268 -0.01508
Cl36 0.00250 -0.00374 0.00731
Co1 0.00047 -0.00026 -0.00012
Co2 -0.00099 0.00333 0.00072
Cu1 -0.00137 -0.00092 0.00069
Cu2 0.00002 0.00107 0.00080
Cu3 0.00183 0.00021 0.00036
Cu4 -0.00501 0.05199 -0.00244
Cu5 -0.00005 -0.00005 0.00095
Cu6 -0.00152 0.00005 0.00222
Cu7 0.01414 0.00572 -0.01751
Cu8 0.00460 0.00088 -0.00209
Cu9 0.00156 0.00398 0.00207

Cl34 moved by -0.00570 -0.01387 0.00000; energy -112418.657338
B1 -0.00251 -0.00398 0.00191
B2 -0.00991 -0.00905 -0.01954
Al1 0.00046 0.00036 -0.00109
Al2 -0.00136 -0.00140 0.00036
Al3 -0.00161 0.00097 -0.00014
P1 0.00107 0.00034 -0.00087
P2 -0.00075 0.00002 -0.00042
Cl1 -0.00141 -0.00267 0.00196
Cl2 0.00164 0.00060 0.00014
Cl3 -0.00004 0.00209 0.00150
Cl4 -0.00166 -0.00080 0.00009
Cl5 0.00024 -0.00007 -0.00017
Cl6 0.00079 -0.00110 -0.00068
Cl7 -0.00017 0.00042 0.00069
Cl8 0.00107 -0.00031 0.00050
Cl9 -0.00127 -0.00213 -0.00202
Cl10 -0.00077 -0.00285 -0.00057
Cl11 -0.00071 -0.00179 -0.00072
Cl12 0.00026 0.00096 0.00041
Cl13 -0.00188 0.00120 0.00012
Cl14 0.00118 0.00154 -0.00130
Cl15 0.00226 -0.00128 -0.00040
Cl16 0.00484 -0.00246 -0.00333
Cl17 -0.00051 0.00037 0.00081
Cl18 -0.00021 -0.00057 0.00098
Cl19 0.00060 -0.00073 -0.00054
Cl20 0.00048 0.00017 0.00080
Cl21 -0.00092 -0.00151 -0.00128
Cl22 0.00073 0.00095 -0.00106
Cl23 -0.00479 0.00061 0.00452
Cl24 0.00037 0.00225 0.00073
Cl25 0.00158 -0.00063 -0.00122
Cl26 0.00005 0.00074 -0.00038
Cl27 0.00152 0.00034 -0.00115
Cl28 0.00058 -0.00243 -0.00144
Cl29 -0.00894 -0.00163 -0.00037
Cl30 0.00021 -0.00059 -0.00085
Cl31 -0.00336 -0.00944 -0.00379
Cl32 -0.00174 -0.00040 -0.00058
Cl33 0.01007 -0.02248 0.01627
Cl34 0.02907 0.11268 -0.01455
Cl35 -0.00452 0.00068 0.01447
Cl36 -0.00556 0.00095 -0.00877
Co1 0.00180 -0.00090 -0.00126
Co2 -0.00081 0.00409 0.00132
Cu1 -0.00082 -0.00031 0.00070
Cu2 -0.00009 0.00088 0.00037
Cu3 0.00196 0.00059 0.00027
Cu4 0.01037 -0.05556 0.00126
Cu5 -0.00045 -0.00035 0.00107
Cu6 -0.00063 0.00079 0.00053
Cu7 -0.01685 -0.00834 0.01650
Cu8 0.00036 -0.00202 -0.00173
Cu9 0.00068 0.00321 0.00193

Cl34 moved by 0.00584 0.00436 0.01311; energy -112418.657572
B1 -0.00234 -0.00205 0.00303
B2 0.00766 0.01909 0.00108
Al1 0.00038 -0.00014 -0.00226
Al2 -0.00166 0.00169 0.00132
Al3 -0.00233 0.00043 -0.00133
P1 0.00106 0.00056 -0.00199
P2 -0.00128 0.00032 -0.00010
Cl1 -0.00079 -0.00203 0.00227
Cl2 0.00177 0.00040 0.00095
Cl3 -0.00008 0.00210 0.00173
Cl4 -0.00153 -0.00075 0.00031
Cl5 0.00018 0.00008 0.00033
Cl6 0.00085 -0.00102 -0.00004
Cl7 -0.00046 0.00044 0.00098
Cl8 0.00213 0.00010 0.00148
Cl9 0.00096 -0.00542 0.00161
Cl10 -0.00072 -0.00337 -0.00020
Cl11 -0.00042 -0.00199 -0.00102
Cl12 -0.00008 0.00057 0.00020
Cl13 0.00450 0.00056 -0.00120
Cl14 0.00125 0.00158 -0.00156
Cl15 0.00257 -0.00172 -0.00072
Cl16 -0.00263 0.00143 -0.00051
Cl17 -0.00028 0.00020 0.00071
Cl18 -0.00012 -0.00047 0.00114
Cl19 0.00079 -0.00059 -0.00083
Cl20 0.00063 0.00013 0.00069
Cl21 -0.00108 -0.00130 -0.00103
Cl22 0.00082 0.00112 -0.00070
Cl23 -0.00439 0.00041 0.01009
Cl24 0.00001 0.00214 0.00082
Cl25 0.00158 -0.00037 -0.00110
Cl26 0.00028 0.00070 0.00022
Cl27 -0.00066 0.00284 0.00087
Cl28 0.00274 0.00431 0.00138
Cl29 0.00153 0.00133 -0.00009
Cl30 0.00008 -0.00072 -0.00058
Cl31 0.00260 0.00463 0.00156
Cl32 -0.00161 -0.00031 -0.00066
Cl33 0.00269 -0.01405 0.00273
Cl34 -0.02565 -0.02808 -0.06933
Cl35 -0.01363 -0.00630 0.02496
Cl36 0.02184 0.00096 0.02752
Co1 0.00289 -0.00109 -0.00188
Co2 -0.00135 0.00362 0.00145
Cu1 -0.00136 -0.00026 0.00027
Cu2 -0.00094 0.00045 -0.00037
Cu3 0.00179 0.00047 0.00036
Cu4 -0.00260 0.01830 -0.00012
Cu5 0.00002 -0.00014 0.00067
Cu6 -0.00004 0.00069 0.00137
Cu7 0.00013 -0.00146 -0.00543
Cu8 0.00290 0.00010 -0.00129
Cu9 0.00140 0.00186 0.00223

Cl34 moved by -0.00584 -0.00436 -0.01311; energy -112418.657623
B1 -0.00118 -0.00212 0.00173
B2 -0.00305 -0.01744 0.00072
Al1 0.00121 0.00216 0.00066
Al2 -0.00045 -0.00485 -0.00064
Al3 -0.00069 0.00154 0.00010
P1 -0.00010 -0.00220 0.00055
P2 0.00041 -0.00138 -0.00100
Cl1 -0.00208 -0.00322 0.00170
Cl2 0.00142 0.00087 -0.00080
Cl3 0.00024 0.00221 0.00123
Cl4 -0.00057 0.00070 0.00021
Cl5 0.00020 -0.00058 -0.00096
Cl6 0.00061 -0.00143 -0.00147
Cl7 0.00000 0.00025 0.00034
Cl8 -0.00038 -0.00111 -0.00065
Cl9 -0.00406 0.00605 -0.00354
Cl10 -0.00121 -0.00193 -0.00136
Cl11 -0.00102 -0.00151 -0.00033
Cl12 0.00043 0.00144 0.00051
Cl13 -0.00077 0.00011 0.00056
Cl14 0.00136 0.00135 -0.00108
Cl15 0.00170 -0.00139 0.00006
Cl16 0.00115 -0.00112 -0.00125
Cl17 -0.00052 0.00054 0.00075
Cl18 -0.00021 0.00001 0.00025
Cl19 0.00004 -0.00070 0.00063
Cl20 0.00013 0.00054 0.00121
Cl21 -0.00052 -0.00248 -0.00161
Cl22 0.00054 0.00160 -0.00222
Cl23 -0.00043 0.00125 -0.00633
Cl24 0.00077 0.00244 0.00045
Cl25 0.00148 -0.00065 -0.00131
Cl26 -0.00014 0.00061 -0.00081
Cl27 0.00162 -0.00144 -0.00145
Cl28 0.00073 -0.00150 -0.00061
Cl29 -0.00191 0.00039 -0.00086
Cl30 0.00022 0.00007 -0.00122
Cl31 -0.00415 -0.00539 -0.00158
Cl32 -0.00127 -0.00007 0.00002
Cl33 -0.00418 0.01317 -0.00382
Cl34 0.02119 0.02450 0.07075
Cl35 0.01275 0.00454 -0.02593
Cl36 -0.02563 -0.00382 -0.02985
Co1 -0.00061 -0.00007 0.00049
Co2 -0.00044 0.00380 0.00058
Cu1 -0.00083 -0.00096 0.00113
Cu2 0.00086 0.00151 0.00153
Cu3 0.00199 0.00034 0.00027
Cu4 0.00705 -0.01774 -0.00108
Cu5 -0.00053 -0.00026 0.00135
Cu6 -0.00210 0.00014 0.00140
Cu7 -0.00205 -0.00098 0.00338
Cu8 0.00213 -0.00119 -0.00254
Cu9 0.00083 0.00535 0.00176

Cl35 moved by 0.01500 0.00000 0.00001; energy -112418.656637
B1 -0.00400 0.00004 0.00228
B2 0.13877 -0.02440 -0.06459
Al1 0.00151 0.00161 -0.00064
Al2 -0.00068 -0.00235 0.00152
Al3 -0.00153 0.00159 -0.00003
P1 0.00007 -0.00299 -0.00010
P2 -0.00390 -0.00119 -0.00241
Cl1 -0.00097 -0.00191 0.00230
Cl2 0.00152 0.00103 -0.00017
Cl3 -0.00009 0.00234 0.00150
Cl4 -0.00057 0.00028 0.00072
Cl5 0.00023 -0.00015 -0.00005
Cl6 0.00047 -0.00108 -0.00036
Cl7 -0.00028 0.00025 0.00069
Cl8 0.00061 -0.00060 0.00033
Cl9 -0.00184 0.00083 -0.00115
Cl10 -0.00129 -0.00230 -0.00150
Cl11 -0.00048 -0.00184 -0.00106
Cl12 0.00002 0.00106 0.00017
Cl13 0.00537 -0.00140 0.00313
Cl14 0.00191 0.00079 -0.00060
Cl15 0.00260 -0.00197 -0.00089
Cl16 0.00033 -0.00204 0.00087
Cl17 -0.00002 0.00019 0.00083
Cl18 0.00007 -0.00041 0.00181
Cl19 0.00146 -0.00035 -0.00057
Cl20 0.00096 0.00150 0.00218
Cl21 0.00016 -0.00372 -0.00219
Cl22 0.00093 0.00114 -0.00122
Cl23 -0.00214 0.00081 0.00104
Cl24 0.00037 0.00216 0.00053
Cl25 0.00166 -0.00079 -0.00129
Cl26 0.00011 0.00056 -0.00036
Cl27 0.00075 0.00053 -0.00075
Cl28 0.00150 0.00116 0.00012
Cl29 -0.00034 0.00116 -0.00123
Cl30 0.00004 -0.00011 -0.00117
Cl31 -0.00107 0.00019 -0.00005
Cl32 -0.00129 -0.00032 -0.00032
Cl33 0.01320 -0.01966 -0.01445
Cl34 -0.00141 0.00253 -0.01776
Cl35 -0.20369 0.03272 0.10037
Cl36 0.04657 0.01052 -0.00964
Co1 0.00052 0.00083 -0.00051
Co2 -0.00161 0.00406 0.00120
Cu1 -0.00081 -0.00069 0.00086
Cu2 0.00023 0.00095 0.00015
Cu3 0.00165 0.00069 0.00045
Cu4 0.00338 -0.00020 -0.00084
Cu5 -0.00064 0.00005 0.00181
Cu6 -0.00136 0.00019 0.00169
Cu7 -0.00136 -0.00166 -0.00018
Cu8 0.00256 -0.00090 -0.00166
Cu9 0.00183 0.00127 0.00122

Cl35 moved by -0.01500 0.00000 -0.00001; energy -112418.656600
B1 0.00046 -0.00419 0.00247
B2 -0.14318 0.02778 0.07683
Al1 0.00012 0.00039 -0.00098
Al2 -0.00141 -0.00080 -0.00083
Al3 -0.00150 0.00040 -0.00118
P1 0.00094 0.00136 -0.00131
P2 0.00298 0.00008 0.00128
Cl1 -0.00189 -0.00334 0.00166
Cl2 0.00166 0.00024 0.00029
Cl3 0.00023 0.00198 0.00145
Cl4 -0.00154 -0.00037 -0.00019
Cl5 0.00015 -0.00034 -0.00058
Cl6 0.00098 -0.00135 -0.00115
Cl7 -0.00020 0.00043 0.00064
Cl8 0.00108 -0.00042 0.00044
Cl9 -0.00126 -0.00024 -0.00080
Cl10 -0.00064 -0.00300 -0.00006
Cl11 -0.00096 -0.00166 -0.00029
Cl12 0.00033 0.00095 0.00054
Cl13 -0.00155 0.00206 -0.00363
Cl14 0.00071 0.00213 -0.00203
Cl15 0.00167 -0.00113 0.00023
Cl16 -0.00178 0.00229 -0.00264
Cl17 -0.00078 0.00057 0.00064
Cl18 -0.00040 -0.00005 -0.00041
Cl19 -0.00060 -0.00092 0.00036
Cl20 -0.00018 -0.00079 -0.00025
Cl21 -0.00174 -0.00011 -0.00048
Cl22 0.00043 0.00159 -0.00170
Cl23 -0.00268 0.00086 0.00258
Cl24 0.00040 0.00241 0.00075
Cl25 0.00140 -0.00023 -0.00113
Cl26 0.00003 0.00074 -0.00023
Cl27 0.00024 0.00085 0.00016
Cl28 0.00195 0.00155 0.00062
Cl29 -0.00010 0.00054 0.00027
Cl30 0.00027 -0.00054 -0.00063
Cl31 -0.00044 -0.00094 0.00004
Cl32 -0.00159 -0.00005 -0.00032
Cl33 -0.01475 0.01911 0.01345
Cl34 -0.00359 -0.00505 0.01588
Cl35 0.21338 -0.03694 -0.10964
Cl36 -0.05118 -0.01379 0.00846
Co1 0.00173 -0.00197 -0.00086
Co2 -0.00019 0.00337 0.00084
Cu1 -0.00137 -0.00052 0.00052
Cu2 -0.00031 0.00100 0.00103
Cu3 0.00212 0.00012 0.00018
Cu4 0.00094 0.00084 -0.00048
Cu5 0.00014 -0.00045 0.00023
Cu6 -0.00078 0.00065 0.00107
Cu7 -0.00058 -0.00082 -0.00175
Cu8 0.00244 -0.00021 -0.00216
Cu9 0.00039 0.00593 0.00280

Cl35 moved by 0.00570 0.01387 0.00000; energy -112418.657795
B1 -0.00177 -0.00088 0.00273
B2 0.03516 0.02333 -0.00980
Al1 0.00097 0.00120 -0.00141
Al2 -0.00077 -0.00177 0.00046
Al3 -0.00160 0.00111 -0.00096
P1 -0.00060 -0.00225 0.00005
P2 -0.00086 -0.00024 -0.00072
Cl1 -0.00123 -0.00225 0.00205
Cl2 0.00156 0.00125 -0.00026
Cl3 0.00033 0.00208 0.00132
Cl4 -0.00145 0.00372 -0.00218
Cl5 0.00045 -0.00024 0.00019
Cl6 0.00092 -0.00054 0.00000
Cl7 -0.00040 0.00031 0.00078
Cl8 0.00089 -0.00046 0.00043
Cl9 -0.00165 0.00048 -0.00103
Cl10 -0.00105 -0.00259 -0.00085
Cl11 -0.00080 -0.00173 -0.00063
Cl12 0.00010 0.00103 0.00034
Cl13 0.00292 -0.00063 0.00066
Cl14 0.00134 0.00123 -0.00133
Cl15 0.00220 -0.00167 -0.00046
Cl16 -0.00257 0.00220 -0.00251
Cl17 -0.00031 0.00013 0.00074
Cl18 -0.00009 -0.00017 0.00081
Cl19 0.00053 -0.00056 -0.00010
Cl20 0.00086 0.00044 0.00098
Cl21 -0.00070 -0.00251 -0.00154
Cl22 0.00078 0.00146 -0.00149
Cl23 -0.00225 0.00084 0.00128
Cl24 0.00031 0.00221 0.00054
Cl25 0.00155 -0.00055 -0.00117
Cl26 0.00014 0.00060 -0.00013
Cl27 0.00057 0.00056 -0.00025
Cl28 0.00173 0.00131 0.00040
Cl29 -0.00030 0.00101 -0.00083
Cl30 0.00013 -0.00019 -0.00103
Cl31 -0.00077 -0.00015 -0.00009
Cl32 -0.00134 -0.00004 -0.00032
Cl33 -0.01877 0.00728 0.00904
Cl34 0.00045 -0.00249 -0.01336
Cl35 -0.04779 -0.03512 0.02188
Cl36 0.02949 -0.00073 -0.00631
Co1 0.00097 0.00008 -0.00042
Co2 -0.00124 0.00335 0.00118
Cu1 -0.00115 -0.00062 0.00057
Cu2 0.00003 0.00097 0.00037
Cu3 0.00186 0.00035 0.00030
Cu4 0.00230 -0.00009 -0.00025
Cu5 -0.00014 -0.00021 0.00126
Cu6 -0.00118 0.00029 0.00155
Cu7 -0.00128 -0.00160 -0.00049
Cu8 0.00237 -0.00080 -0.00178
Cu9 0.00113 0.00231 0.00182

Cl35 moved by -0.00570 -0.01387 0.00000; energy -112418.657829
B1 -0.00176 -0.00329 0.00201
B2 -0.02932 -0.02240 0.01370
Al1 0.00065 0.00084 -0.00019
Al2 -0.00134 -0.00138 0.00024
Al3 -0.00143 0.00089 -0.00025
P1 0.00154 0.00057 -0.00147
P2 -0.00005 -0.00084 -0.00039
Cl1 -0.00163 -0.00299 0.00191
Cl2 0.00163 0.00007 0.00040
Cl3 -0.00018 0.00224 0.00163
Cl4 -0.00068 -0.00368 0.00262
Cl5 -0.00007 -0.00026 -0.00083
Cl6 0.00052 -0.00194 -0.00154
Cl7 -0.00007 0.00037 0.00055
Cl8 0.00080 -0.00056 0.00034
Cl9 -0.00145 0.00012 -0.00092
Cl10 -0.00088 -0.00271 -0.00071
Cl11 -0.00063 -0.00177 -0.00072
Cl12 0.00025 0.00099 0.00037
Cl13 0.00080 0.00130 -0.00128
Cl14 0.00127 0.00170 -0.00130
Cl15 0.00207 -0.00144 -0.00020
Cl16 0.00118 -0.00196 0.00077
Cl17 -0.00049 0.00061 0.00073
Cl18 -0.00024 -0.00028 0.00058
Cl19 0.00031 -0.00072 -0.00011
Cl20 -0.00008 0.00023 0.00093
Cl21 -0.00091 -0.00129 -0.00110
Cl22 0.00058 0.00126 -0.00144
Cl23 -0.00257 0.00084 0.00234
Cl24 0.00047 0.00237 0.00073
Cl25 0.00151 -0.00047 -0.00125
Cl26 0.00000 0.00070 -0.00046
Cl27 0.00042 0.00082 -0.00033
Cl28 0.00171 0.00140 0.00034
Cl29 -0.00015 0.00069 -0.00014
Cl30 0.00017 -0.00045 -0.00078
Cl31 -0.00074 -0.00059 0.00008
Cl32 -0.00154 -0.00033 -0.00033
Cl33 0.01718 -0.00818 -0.01026
Cl34 -0.00552 0.00009 0.01139
Cl35 0.04638 0.03294 -0.02204
Cl36 -0.03299 -0.00194 0.00488
Co1 0.00128 -0.00123 -0.00096
Co2 -0.00056 0.00408 0.00086
Cu1 -0.00103 -0.00060 0.00083
Cu2 -0.00010 0.00099 0.00080
Cu3 0.00192 0.00046 0.00033
Cu4 0.00202 0.00073 -0.00106
Cu5 -0.00037 -0.00019 0.00077
Cu6 -0.00096 0.00055 0.00121
Cu7 -0.00066 -0.00087 -0.00144
Cu8 0.00263 -0.00032 -0.00204
Cu9 0.00111 0.00486 0.00219

Cl35 moved by 0.00584 0.00436 0.01311; energy -112418.657764
B1 -0.00180 -0.00166 0.00307
B2 -0.01777 0.01811 0.04239
Al1 0.00076 0.00028 -0.00190
Al2 -0.00089 -0.00113 0.00023
Al3 -0.00173 0.00068 -0.00128
P1 0.00127 -0.00013 -0.00014
P2 0.00053 0.00033 0.00031
Cl1 -0.00123 -0.00251 0.00195
Cl2 0.00152 0.00081 -0.00022
Cl3 0.00006 0.00216 0.00149
Cl4 -0.00126 -0.00258 0.00130
Cl5 0.00101 0.00005 0.00114
Cl6 0.00104 -0.00056 -0.00009
Cl7 -0.00044 0.00041 0.00092
Cl8 0.00112 -0.00028 0.00060
Cl9 -0.00142 -0.00007 -0.00094
Cl10 -0.00094 -0.00271 -0.00074
Cl11 -0.00081 -0.00181 -0.00062
Cl12 0.00007 0.00090 0.00038
Cl13 0.00546 -0.00058 0.00285
Cl14 0.00126 0.00134 -0.00138
Cl15 0.00231 -0.00150 -0.00051
Cl16 0.00008 -0.00127 -0.00043
Cl17 -0.00046 0.00017 0.00071
Cl18 -0.00027 -0.00025 0.00054
Cl19 0.00005 -0.00068 -0.00016
Cl20 0.00060 0.00001 0.00007
Cl21 -0.00114 -0.00144 -0.00100
Cl22 0.00070 0.00145 -0.00143
Cl23 -0.00281 0.00076 0.00300
Cl24 0.00025 0.00225 0.00070
Cl25 0.00154 -0.00043 -0.00110
Cl26 0.00016 0.00066 0.00002
Cl27 0.00046 0.00096 -0.00004
Cl28 0.00189 0.00142 0.00051
Cl29 -0.00065 0.00078 -0.00074
Cl30 0.00019 -0.00048 -0.00072
Cl31 -0.00074 -0.00056 -0.00033
Cl32 -0.00147 -0.00010 -0.00044
Cl33 -0.01450 0.00716 0.00092
Cl34 -0.01522 -0.00903 0.02515
Cl35 0.02018 -0.01897 -0.06549
Cl36 0.01697 0.00095 -0.00944
Co1 0.00166 -0.00083 -0.00086
Co2 -0.00110 0.00336 0.00128
Cu1 -0.00134 -0.00041 0.00026
Cu2 -0.00037 0.00078 0.00031
Cu3 0.00188 0.00039 0.00027
Cu4 0.00179 0.00114 -0.00050
Cu5 -0.00003 -0.00021 0.00078
Cu6 -0.00073 0.00051 0.00133
Cu7 0.00089 0.00002 -0.00241
Cu8 0.00245 -0.00044 -0.00184
Cu9 0.00097 0.00276 0.00227

Cl35 moved by -0.00584 -0.00436 -0.01311; energy -112418.657785
B1 -0.00173 -0.00257 0.00169
B2 0.02274 -0.01750 -0.03881
Al1 0.00086 0.00177 0.00032
Al2 -0.00122 -0.00201 0.00047
Al3 -0.00131 0.00132 0.00006
P1 -0.00033 -0.00154 -0.00131
P2 -0.00143 -0.00139 -0.00142
Cl1 -0.00165 -0.00273 0.00201
Cl2 0.00167 0.00046 0.00037
Cl3 0.00009 0.00215 0.00146
Cl4 -0.00082 0.00259 -0.00078
Cl5 -0.00067 -0.00056 -0.00185
Cl6 0.00041 -0.00192 -0.00144
Cl7 -0.00003 0.00027 0.00039
Cl8 0.00057 -0.00074 0.00016
Cl9 -0.00167 0.00066 -0.00101
Cl10 -0.00099 -0.00259 -0.00082
Cl11 -0.00062 -0.00169 -0.00073
Cl12 0.00027 0.00111 0.00032
Cl13 -0.00159 0.00125 -0.00334
Cl14 0.00135 0.00159 -0.00126
Cl15 0.00196 -0.00160 -0.00014
Cl16 -0.00151 0.00155 -0.00136
Cl17 -0.00034 0.00057 0.00075
Cl18 -0.00006 -0.00022 0.00086
Cl19 0.00079 -0.00061 -0.00004
Cl20 0.00014 0.00066 0.00181
Cl21 -0.00045 -0.00237 -0.00165
Cl22 0.00066 0.00127 -0.00149
Cl23 -0.00201 0.00091 0.00064
Cl24 0.00053 0.00233 0.00058
Cl25 0.00153 -0.00060 -0.00131
Cl26 -0.00001 0.00064 -0.00062
Cl27 0.00053 0.00043 -0.00055
Cl28 0.00155 0.00129 0.00023
Cl29 0.00019 0.00092 -0.00023
Cl30 0.00011 -0.00017 -0.00109
Cl31 -0.00077 -0.00019 0.00032
Cl32 -0.00141 -0.00027 -0.00021
Cl33 0.01295 -0.00805 -0.00228
Cl34 0.00981 0.00634 -0.02664
Cl35 -0.02109 0.01755 0.06520
Cl36 -0.01996 -0.00375 0.00805
Co1 0.00060 -0.00031 -0.00053
Co2 -0.00070 0.00406 0.00076
Cu1 -0.00084 -0.00082 0.00115
Cu2 0.00029 0.00117 0.00086
Cu3 0.00190 0.00041 0.00036
Cu4 0.00252 -0.00050 -0.00081
Cu5 -0.00047 -0.00019 0.00126
Cu6 -0.00140 0.00033 0.00143
Cu7 -0.00280 -0.00249 0.00046
Cu8 0.00255 -0.00067 -0.00198
Cu9 0.00129 0.00442 0.00174

Cl36 moved by 0.01500 0.00000 0.00001; energy -112418.656908
B1 -0.00348 -0.00097 0.00259
B2 0.09450 0.03778 0.02295
Al1 0.00109 0.00012 -0.00171
Al2 -0.00081 -0.00125 0.00073
Al3 -0.00150 0.00080 -0.00200
P1 0.00035 -0.00248 0.00021
P2 -0.00334 -0.00063 -0.00160
Cl1 0.00664 0.00491 0.00606
Cl2 0.00145 0.00087 -0.00038
Cl3 -0.00022 0.00242 0.00143
Cl4 -0.00050 0.00077 0.00026
Cl5 0.00003 -0.00007 -0.00040
Cl6 0.00186 -0.00297 -0.00320
Cl7 -0.00043 0.00040 0.00092
Cl8 0.00107 -0.00019 0.00072
Cl9 -0.00154 -0.00006 -0.00102
Cl10 -0.00110 -0.00266 -0.00085
Cl11 -0.00070 -0.00184 -0.00074
Cl12 0.00006 0.00094 0.00031
Cl13 0.00241 -0.00052 -0.00026
Cl14 0.00165 0.00117 -0.00104
Cl15 0.00272 -0.00204 -0.00092
Cl16 -0.00017 0.00003 -0.00082
Cl17 -0.00003 -0.00003 0.00081
Cl18 0.00234 -0.00206 0.00081
Cl19 0.00201 -0.00111 -0.00028
Cl20 0.00056 0.00095 0.00174
Cl21 -0.00071 -0.00235 -0.00140
Cl22 0.00119 0.00167 -0.00141
Cl23 -0.00247 0.00085 0.00257
Cl24 0.00025 0.00220 0.00056
Cl25 0.00156 -0.00050 -0.00107
Cl26 0.00016 0.00049 0.00034
Cl27 0.00049 0.00086 0.00005
Cl28 0.00168 0.00157 0.00079
Cl29 0.00101 0.00285 -0.00663
Cl30 0.00009 -0.00018 -0.00099
Cl31 -0.00147 -0.00222 0.00091
Cl32 -0.00140 0.00014 -0.00070
Cl33 -0.00261 0.01273 0.00425
Cl34 0.00891 -0.00160 0.02144
Cl35 0.04903 0.01298 -0.00561
Cl36 -0.16958 -0.05620 -0.03897
Co1 0.00112 -0.00009 -0.00082
Co2 -0.00240 0.00326 0.00287
Cu1 -0.00136 -0.00066 0.00034
Cu2 0.00018 0.00053 -0.00119
Cu3 0.00177 0.00043 0.00032
Cu4 0.00246 0.00180 -0.00043
Cu5 -0.00010 -0.00010 0.00110
Cu6 -0.00068 0.00011 0.00190
Cu7 0.00032 -0.00060 -0.00181
Cu8 0.00256 -0.00082 -0.00142
Cu9 0.00507 -0.00945 0.00072

Cl36 moved by -0.01500 0.00000 -0.00001; energy -112418.656991
B1 -0.00003 -0.00323 0.00215
B2 -0.08311 -0.03204 -0.01561
Al1 0.00052 0.00192 0.00007
Al2 -0.00129 -0.00190 -0.00005
Al3 -0.00153 0.00119 0.00080
P1 0.00061 0.00082 -0.00165
P2 0.00251 -0.00047 0.00053
Cl1 -0.00950 -0.01025 -0.00215
Cl2 0.00174 0.00039 0.00053
Cl3 0.00037 0.00189 0.00153
Cl4 -0.00160 -0.00082 0.00026
Cl5 0.00035 -0.00043 -0.00021
Cl6 -0.00041 0.00056 0.00170
Cl7 -0.00005 0.00028 0.00041
Cl8 0.00063 -0.00083 0.00005
Cl9 -0.00156 0.00065 -0.00093
Cl10 -0.00082 -0.00265 -0.00070
Cl11 -0.00074 -0.00166 -0.00060
Cl12 0.00029 0.00107 0.00040
Cl13 0.00131 0.00121 -0.00036
Cl14 0.00096 0.00176 -0.00160
Cl15 0.00154 -0.00106 0.00027
Cl16 -0.00127 0.00025 -0.00096
Cl17 -0.00077 0.00078 0.00064
Cl18 -0.00276 0.00169 0.00059
Cl19 -0.00120 -0.00015 0.00007
Cl20 0.00019 -0.00028 0.00016
Cl21 -0.00089 -0.00143 -0.00124
Cl22 0.00016 0.00106 -0.00151
Cl23 -0.00234 0.00082 0.00107
Cl24 0.00053 0.00238 0.00072
Cl25 0.00150 -0.00052 -0.00135
Cl26 -0.00002 0.00082 -0.00095
Cl27 0.00050 0.00053 -0.00063
Cl28 0.00177 0.00114 -0.00005
Cl29 -0.00146 -0.00119 0.00578
Cl30 0.00022 -0.00048 -0.00081
Cl31 -0.00006 0.00154 -0.00092
Cl32 -0.00149 -0.00052 0.00005
Cl33 0.00096 -0.01371 -0.00550
Cl34 -0.01395 -0.00093 -0.02293
Cl35 -0.04871 -0.01440 0.00479
Cl36 0.15911 0.04813 0.03413
Co1 0.00114 -0.00108 -0.00056
Co2 0.00061 0.00418 -0.00083
Cu1 -0.00083 -0.00056 0.00105
Cu2 -0.00026 0.00142 0.00237
Cu3 0.00201 0.00038 0.00031
Cu4 0.00185 -0.00114 -0.00087
Cu5 -0.00040 -0.00030 0.00092
Cu6 -0.00145 0.00074 0.00085
Cu7 -0.00225 -0.00187 -0.00014
Cu8 0.00242 -0.00028 -0.00239
Cu9 -0.00303 0.01656 0.00329

Cl36 moved by 0.00570 0.01387 0.00000; energy -112418.656729
B1 -0.00298 -0.00106 0.00277
B2 0.06736 0.06073 0.02134
Al1 0.00082 0.00103 -0.00267
Al2 -0.00039 -0.00150 0.00052
Al3 -0.00142 0.00091 -0.00245
P1 0.00023 -0.00258 0.00089
P2 -0.00155 -0.00069 -0.00057
Cl1 0.00899 0.00828 0.00752
Cl2 0.00130 0.00083 -0.00086
Cl3 -0.00005 0.00238 0.00127
Cl4 -0.00050 0.00080 0.00035
Cl5 0.00017 -0.00046 -0.00007
Cl6 -0.00131 0.00268 0.00222
Cl7 -0.00047 0.00034 0.00091
Cl8 0.00112 -0.00026 0.00074
Cl9 -0.00164 0.00017 -0.00101
Cl10 -0.00114 -0.00264 -0.00083
Cl11 -0.00087 -0.00179 -0.00057
Cl12 -0.00008 0.00115 0.00022
Cl13 0.00228 -0.00035 -0.00026
Cl14 0.00154 0.00129 -0.00118
Cl15 0.00256 -0.00188 -0.00085
Cl16 -0.00030 -0.00004 -0.00087
Cl17 -0.00015 0.00026 0.00073
Cl18 -0.00085 0.00053 0.00087
Cl19 0.00020 0.00027 -0.00049
Cl20 0.00036 0.00067 0.00136
Cl21 -0.00079 -0.00222 -0.00136
Cl22 0.00113 0.00185 -0.00165
Cl23 -0.00239 0.00087 0.00240
Cl24 0.00013 0.00233 0.00055
Cl25 0.00154 -0.00048 -0.00102
Cl26 0.00021 0.00044 0.00056
Cl27 0.00044 0.00075 0.00010
Cl28 0.00178 0.00157 0.00107
Cl29 0.00129 0.00212 -0.00618
Cl30 0.00016 -0.00011 -0.00101
Cl31 -0.00315 0.00739 -0.00406
Cl32 -0.00128 0.00042 -0.00059
Cl33 0.01720 0.04397 0.01710
Cl34 0.00308 -0.00433 0.01038
Cl35 0.02940 0.00015 -0.00348
Cl36 -0.11625 -0.16043 -0.04819
Co1 0.00127 -0.00029 -0.00050
Co2 -0.00205 0.00296 0.00284
Cu1 -0.00155 -0.00073 0.00031
Cu2 0.00020 0.00060 -0.00104
Cu3 0.00186 0.00029 0.00025
Cu4 0.00239 0.00152 -0.00073
Cu5 0.00003 -0.00010 0.00098
Cu6 -0.00074 -0.00003 0.00184
Cu7 -0.00012 -0.00061 -0.00148
Cu8 0.00210 -0.00103 -0.00094
Cu9 -0.00911 0.03406 0.00485

Cl36 moved by -0.00570 -0.01387 0.00000; energy -112418.656807
B1 -0.00054 -0.00315 0.00197
B2 -0.05564 -0.05619 -0.01420
Al1 0.00078 0.00101 0.00106
Al2 -0.00172 -0.00164 0.00016
Al3 -0.00161 0.00108 0.00123
P1 0.00073 0.00094 -0.00233
P2 0.00064 -0.00037 -0.00052
Cl1 -0.01218 -0.01387 -0.00378
Cl2 0.00189 0.00043 0.00101
Cl3 0.00021 0.00193 0.00168
Cl4 -0.00160 -0.00084 0.00017
Cl5 0.00021 -0.00004 -0.00054
Cl6 0.00284 -0.00520 -0.00378
Cl7 -0.00001 0.00034 0.00042
Cl8 0.00058 -0.00077 0.00003
Cl9 -0.00147 0.00041 -0.00095
Cl10 -0.00079 -0.00267 -0.00072
Cl11 -0.00057 -0.00171 -0.00077
Cl12 0.00043 0.00086 0.00050
Cl13 0.00144 0.00105 -0.00036
Cl14 0.00107 0.00165 -0.00145
Cl15 0.00171 -0.00122 0.00020
Cl16 -0.00113 0.00033 -0.00091
Cl17 -0.00065 0.00048 0.00073
Cl18 0.00053 -0.00100 0.00053
Cl19 0.00064 -0.00155 0.00027
Cl20 0.00041 0.00000 0.00054
Cl21 -0.00082 -0.00156 -0.00129
Cl22 0.00021 0.00087 -0.00128
Cl23 -0.00243 0.00080 0.00123
Cl24 0.00065 0.00225 0.00073
Cl25 0.00152 -0.00054 -0.00140
Cl26 -0.00007 0.00086 -0.00116
Cl27 0.00055 0.00064 -0.00068
Cl28 0.00167 0.00114 -0.00033
Cl29 -0.00175 -0.00042 0.00528
Cl30 0.00015 -0.00054 -0.00079
Cl31 0.00173 -0.00833 0.00418
Cl32 -0.00160 -0.00079 -0.00006
Cl33 -0.01814 -0.04336 -0.01767
Cl34 -0.00829 0.00171 -0.01226
Cl35 -0.03024 -0.00222 0.00284
Cl36 0.10510 0.15644 0.04379
Co1 0.00101 -0.00087 -0.00088
Co2 0.00026 0.00446 -0.00081
Cu1 -0.00064 -0.00049 0.00108
Cu2 -0.00029 0.00136 0.00224
Cu3 0.00192 0.00051 0.00038
Cu4 0.00192 -0.00086 -0.00059
Cu5 -0.00053 -0.00031 0.00105
Cu6 -0.00139 0.00088 0.00092
Cu7 -0.00180 -0.00186 -0.00046
Cu8 0.00289 -0.00008 -0.00288
Cu9 0.01223 -0.03001 -0.00135

Cl36 moved by 0.00584 0.00436 0.01311; energy -112418.657106
B1 -0.00330 -0.00136 0.00301
B2 0.07045 0.04444 0.03906
Al1 0.00038 0.00053 -0.00295
Al2 -0.00081 -0.00095 0.00046
Al3 -0.00142 0.00066 -0.00213
P1 0.00037 -0.00213 0.00048
P2 -0.00223 -0.00026 -0.00048
Cl1 0.00780 0.00654 0.00619
Cl2 0.00145 0.00086 -0.00058
Cl3 -0.00009 0.00235 0.00135
Cl4 -0.00056 0.00075 0.00017
Cl5 -0.00050 -0.00005 0.00336
Cl6 -0.00146 0.00156 0.00284
Cl7 -0.00066 0.00042 0.00120
Cl8 0.00143 -0.00005 0.00091
Cl9 -0.00144 -0.00023 -0.00095
Cl10 -0.00105 -0.00275 -0.00070
Cl11 -0.00076 -0.00185 -0.00067
Cl12 -0.00002 0.00087 0.00044
Cl13 0.00229 -0.00023 -0.00049
Cl14 0.00144 0.00135 -0.00130
Cl15 0.00278 -0.00189 -0.00108
Cl16 0.00002 0.00004 -0.00093
Cl17 -0.00014 0.00012 0.00074
Cl18 -0.00035 0.00003 0.00108
Cl19 0.00154 -0.00106 -0.00025
Cl20 0.00048 0.00061 0.00121
Cl21 -0.00086 -0.00209 -0.00129
Cl22 0.00112 0.00176 -0.00151
Cl23 -0.00256 0.00087 0.00264
Cl24 0.00017 0.00228 0.00079
Cl25 0.00151 -0.00043 -0.00104
Cl26 0.00010 0.00052 0.00030
Cl27 0.00038 0.00082 0.00004
Cl28 0.00176 0.00161 0.00090
Cl29 -0.00351 -0.00075 0.00300
Cl30 0.00014 -0.00035 -0.00066
Cl31 -0.00114 -0.00030 0.00125
Cl32 -0.00146 0.00025 -0.00072
Cl33 0.00926 0.02864 0.00516
Cl34 0.01918 -0.00151 0.03015
Cl35 0.01397 0.00104 -0.00730
Cl36 -0.11592 -0.09759 -0.07921
Co1 0.00141 -0.00045 -0.00084
Co2 -0.00211 0.00288 0.00288
Cu1 -0.00159 -0.00045 0.00002
Cu2 0.00006 0.00054 -0.00114
Cu3 0.00186 0.00038 0.00026
Cu4 0.00209 0.00203 -0.00047
Cu5 0.00004 -0.00009 0.00091
Cu6 -0.00104 0.00024 0.00126
Cu7 0.00064 -0.00016 -0.00281
Cu8 0.00260 -0.00069 -0.00171
Cu9 -0.00174 0.01265 -0.00083

Cl36 moved by -0.00584 -0.00436 -0.01311; energy -112418.657184
B1 -0.00021 -0.00285 0.00173
B2 -0.05931 -0.03951 -0.03341
Al1 0.00123 0.00151 0.00136
Al2 -0.00130 -0.00219 0.00023
Al3 -0.00160 0.00133 0.00092
P1 0.00059 0.00050 -0.00192
P2 0.00137 -0.00079 -0.00065
Cl1 -0.01087 -0.01202 -0.00231
Cl2 0.00175 0.00041 0.00073
Cl3 0.00025 0.00195 0.00160
Cl4 -0.00153 -0.00080 0.00035
Cl5 0.00092 -0.00046 -0.00413
Cl6 0.00295 -0.00403 -0.00439
Cl7 0.00020 0.00026 0.00011
Cl8 0.00026 -0.00098 -0.00015
Cl9 -0.00166 0.00082 -0.00101
Cl10 -0.00087 -0.00255 -0.00085
Cl11 -0.00068 -0.00165 -0.00068
Cl12 0.00037 0.00114 0.00026
Cl13 0.00142 0.00092 -0.00013
Cl14 0.00117 0.00159 -0.00133
Cl15 0.00149 -0.00121 0.00043
Cl16 -0.00145 0.00024 -0.00085
Cl17 -0.00066 0.00062 0.00073
Cl18 0.00003 -0.00051 0.00032
Cl19 -0.00072 -0.00022 0.00006
Cl20 0.00028 0.00006 0.00068
Cl21 -0.00075 -0.00169 -0.00135
Cl22 0.00022 0.00096 -0.00141
Cl23 -0.00227 0.00080 0.00098
Cl24 0.00061 0.00230 0.00048
Cl25 0.00155 -0.00059 -0.00137
Cl26 0.00004 0.00079 -0.00090
Cl27 0.00060 0.00057 -0.00062
Cl28 0.00168 0.00110 -0.00016
Cl29 0.00301 0.00243 -0.00398
Cl30 0.00016 -0.00029 -0.00115
Cl31 -0.00038 -0.00037 -0.00131
Cl32 -0.00143 -0.00062 0.00008
Cl33 -0.01060 -0.02897 -0.00639
Cl34 -0.02360 -0.00106 -0.03106
Cl35 -0.01534 -0.00302 0.00659
Cl36 0.10619 0.09073 0.07563
Co1 0.00086 -0.00072 -0.00053
Co2 0.00033 0.00455 -0.00086
Cu1 -0.00058 -0.00078 0.00138
Cu2 -0.00014 0.00142 0.00233
Cu3 0.00192 0.00043 0.00037
Cu4 0.00223 -0.00137 -0.00084
Cu5 -0.00055 -0.00032 0.00111
Cu6 -0.00109 0.00059 0.00151
Cu7 -0.00254 -0.00230 0.00086
Cu8 0.00239 -0.00043 -0.00210
Cu9 0.00407 -0.00575 0.00501

Co1 moved by 0.01500 0.00000 0.00001; energy -112418.657289
B1 -0.00250 -0.00261 0.00353
B2 0.00240 0.00032 -0.00007
Al1 0.00581 0.00039 0.00033
Al2 -0.00116 -0.00331 0.00140
Al3 -0.00273 0.00291 -0.00137
P1 0.00421 -0.00506 -0.00028
P2 -0.00119 0.00134 -0.00158
Cl1 -0.00306 -0.00317 0.00126
Cl2 0.00100 0.00134 -0.00105
Cl3 -0.00246 0.00402 0.00242
Cl4 -0.00148 0.00049 0.00022
Cl5 -0.00042 0.00018 -0.00037
Cl6 -0.00085 -0.00059 -0.00089
Cl7 -0.00205 0.00102 0.00072
Cl8 -0.00160 -0.00169 -0.00006
Cl9 -0.00175 0.00143 -0.00097
Cl10 -0.00130 -0.00184 -0.00176
Cl11 -0.00037 -0.00168 -0.00105
Cl12 0.00029 0.00131 0.00025
Cl13 0.00195 0.00028 -0.00047
Cl14 0.00130 0.00177 -0.00185
Cl15 0.00282 -0.00232 -0.00082
Cl16 -0.00078 0.00022 -0.00108
Cl17 0.00033 -0.00028 0.00012
Cl18 -0.00004 -0.00057 0.00135
Cl19 -0.00006 -0.00070 0.00004
Cl20 0.00051 -0.00045 0.00070
Cl21 0.01123 -0.02957 -0.00725
Cl22 0.01110 -0.00862 0.01589
Cl23 0.04500 -0.00360 -0.02820
Cl24 0.04971 0.03746 0.01650
Cl25 0.00193 -0.00148 -0.00148
Cl26 0.00054 -0.00049 0.00002
Cl27 0.00132 -0.00004 -0.00043
Cl28 0.00185 0.00119 0.00038
Cl29 -0.00059 0.00036 0.00006
Cl30 0.00117 -0.00099 -0.00097
Cl31 -0.00112 -0.00019 0.00022
Cl32 -0.00175 -0.00012 -0.00116
Cl33 -0.00072 -0.00029 -0.00031
Cl34 -0.00251 -0.00200 0.00131
Cl35 -0.00116 -0.00086 0.00053
Cl36 -0.00156 -0.00127 -0.00048
Co1 -0.12031 0.00697 -0.00408
Co2 0.00167 0.00575 0.00603
Cu1 -0.00079 -0.00044 0.00085
Cu2 0.00537 0.00268 0.00174
Cu3 0.00197 0.00059 0.00070
Cu4 0.00239 0.00023 -0.00073
Cu5 -0.00019 -0.00147 0.00332
Cu6 -0.00397 0.00122 0.00650
Cu7 -0.00259 -0.00115 -0.00709
Cu8 0.00257 -0.00030 -0.00179
Cu9 0.00264 0.00365 0.00130

Co1 moved by -0.01500 0.00000 -0.00001; energy -112418.657258
B1 -0.00102 -0.00159 0.00120
B2 0.00269 0.00048 0.00431
Al1 -0.00421 0.00166 -0.00196
Al2 -0.00094 0.00017 -0.00071
Al3 -0.00031 -0.00092 0.00014
P1 -0.00324 0.00336 -0.00114
P2 0.00033 -0.00240 0.00047
Cl1 0.00019 -0.00207 0.00268
Cl2 0.00219 -0.00007 0.00118
Cl3 0.00260 0.00031 0.00054
Cl4 -0.00061 -0.00051 0.00030
Cl5 0.00081 -0.00068 -0.00026
Cl6 0.00233 -0.00188 -0.00062
Cl7 0.00158 -0.00034 0.00060
Cl8 0.00331 0.00068 0.00082
Cl9 -0.00135 -0.00085 -0.00099
Cl10 -0.00063 -0.00347 0.00020
Cl11 -0.00107 -0.00181 -0.00029
Cl12 0.00005 0.00070 0.00046
Cl13 0.00176 0.00041 -0.00014
Cl14 0.00132 0.00117 -0.00078
Cl15 0.00144 -0.00076 0.00017
Cl16 -0.00066 0.00006 -0.00070
Cl17 -0.00113 0.00103 0.00135
Cl18 -0.00030 0.00011 0.00004
Cl19 0.00089 -0.00058 -0.00023
Cl20 0.00025 0.00111 0.00119
Cl21 -0.01241 0.02581 0.00461
Cl22 -0.00991 0.01128 -0.01859
Cl23 -0.04732 0.00492 0.02939
Cl24 -0.05119 -0.03532 -0.01662
Cl25 0.00114 0.00045 -0.00093
Cl26 -0.00040 0.00178 -0.00061
Cl27 -0.00032 0.00143 -0.00016
Cl28 0.00159 0.00152 0.00037
Cl29 0.00012 0.00134 -0.00104
Cl30 -0.00087 0.00034 -0.00083
Cl31 -0.00039 -0.00057 -0.00023
Cl32 -0.00113 -0.00025 0.00054
Cl33 -0.00081 -0.00052 -0.00090
Cl34 -0.00262 -0.00052 -0.00313
Cl35 0.00005 -0.00103 -0.00117
Cl36 -0.00154 -0.00157 -0.00103
Co1 0.12207 -0.00525 0.00626
Co2 -0.00350 0.00162 -0.00396
Cu1 -0.00139 -0.00078 0.00054
Cu2 -0.00543 -0.00071 -0.00061
Cu3 0.00182 0.00021 -0.00008
Cu4 0.00193 0.00041 -0.00058
Cu5 -0.00030 0.00106 -0.00125
Cu6 0.00186 -0.00038 -0.00371
Cu7 0.00066 -0.00133 0.00516
Cu8 0.00242 -0.00082 -0.00203
Cu9 -0.00039 0.00355 0.00272

Co1 moved by 0.00570 0.01387 0.00000; energy -112418.657068
B1 -0.00141 -0.00274 0.00470
B2 0.00068 0.00066 0.00281
Al1 -0.00030 -0.00003 0.00001
Al2 -0.00180 -0.00077 -0.00271
Al3 0.00020 0.00532 -0.00280
P1 0.00163 -0.00281 -0.00067
P2 0.00294 0.00385 -0.00256
Cl1 -0.00124 -0.00201 0.00110
Cl2 0.00140 0.00097 -0.00029
Cl3 -0.00088 0.00321 0.00194
Cl4 -0.00114 0.00039 0.00022
Cl5 0.00034 -0.00058 -0.00028
Cl6 0.00085 -0.00052 -0.00101
Cl7 0.00109 0.00151 0.00094
Cl8 0.00121 -0.00019 0.00017
Cl9 -0.00124 -0.00007 -0.00067
Cl10 0.00004 -0.00439 0.00158
Cl11 -0.00122 -0.00179 0.00011
Cl12 0.00065 0.00100 0.00073
Cl13 0.00180 0.00059 -0.00044
Cl14 0.00082 0.00220 -0.00269
Cl15 0.00236 -0.00076 -0.00103
Cl16 -0.00104 -0.00010 -0.00153
Cl17 0.00001 -0.00154 0.00020
Cl18 -0.00033 -0.00099 0.00137
Cl19 -0.00116 0.00006 0.00088
Cl20 -0.00100 0.00033 0.00098
Cl21 -0.02326 0.08187 0.01715
Cl22 -0.00142 0.01995 -0.01918
Cl23 0.01047 0.00215 -0.00476
Cl24 0.05229 0.04545 0.01848
Cl25 0.00186 -0.00250 -0.00104
Cl26 -0.00084 -0.00097 0.00095
Cl27 -0.00074 -0.00050 0.00082
Cl28 0.00084 0.00077 0.00095
Cl29 -0.00053 0.00069 -0.00034
Cl30 0.00117 -0.00197 -0.00140
Cl31 -0.00060 -0.00021 -0.00024
Cl32 -0.00081 0.00000 0.00055
Cl33 -0.00031 -0.00095 -0.00070
Cl34 -0.00238 -0.00129 -0.00076
Cl35 0.00051 -0.00079 -0.00089
Cl36 -0.00109 -0.00126 -0.00074
Co1 -0.03642 -0.14554 -0.01382
Co2 -0.00272 -0.00200 0.00233
Cu1 -0.00116 0.00058 0.00070
Cu2 0.00105 0.00111 0.00103
Cu3 0.00219 0.00061 0.00027
Cu4 0.00168 0.00020 -0.00063
Cu5 -0.00259 0.00175 -0.00475
Cu6 -0.00246 0.00077 0.00736
Cu7 -0.00161 -0.00173 -0.00299
Cu8 0.00220 -0.00055 -0.00157
Cu9 0.00146 0.00361 0.00217

Co1 moved by -0.00570 -0.01387 0.00000; energy -112418.657069
B1 -0.00210 -0.00146 0.00004
B2 0.00441 0.00013 0.00143
Al1 0.00190 0.00205 -0.00160
Al2 -0.00030 -0.00237 0.00337
Al3 -0.00322 -0.00330 0.00155
P1 -0.00066 0.00115 -0.00073
P2 -0.00386 -0.00491 0.00148
Cl1 -0.00163 -0.00328 0.00284
Cl2 0.00180 0.00030 0.00042
Cl3 0.00104 0.00111 0.00101
Cl4 -0.00096 -0.00042 0.00030
Cl5 0.00004 0.00009 -0.00035
Cl6 0.00061 -0.00193 -0.00050
Cl7 -0.00155 -0.00084 0.00037
Cl8 0.00049 -0.00082 0.00059
Cl9 -0.00186 0.00065 -0.00128
Cl10 -0.00196 -0.00092 -0.00311
Cl11 -0.00021 -0.00170 -0.00145
Cl12 -0.00031 0.00101 -0.00002
Cl13 0.00192 0.00011 -0.00018
Cl14 0.00180 0.00073 0.00007
Cl15 0.00195 -0.00225 0.00033
Cl16 -0.00040 0.00038 -0.00026
Cl17 -0.00079 0.00228 0.00126
Cl18 -0.00001 0.00054 0.00001
Cl19 0.00201 -0.00135 -0.00108
Cl20 0.00176 0.00034 0.00092
Cl21 0.01971 -0.08140 -0.01880
Cl22 0.00292 -0.01703 0.01646
Cl23 -0.01549 -0.00065 0.00856
Cl24 -0.05507 -0.04314 -0.01896
Cl25 0.00121 0.00147 -0.00137
Cl26 0.00097 0.00225 -0.00152
Cl27 0.00172 0.00189 -0.00140
Cl28 0.00261 0.00194 -0.00021
Cl29 0.00007 0.00102 -0.00065
Cl30 -0.00087 0.00133 -0.00038
Cl31 -0.00091 -0.00055 0.00024
Cl32 -0.00208 -0.00035 -0.00113
Cl33 -0.00121 0.00014 -0.00050
Cl34 -0.00274 -0.00123 -0.00107
Cl35 -0.00162 -0.00110 0.00025
Cl36 -0.00201 -0.00158 -0.00076
Co1 0.04428 0.14244 0.01286
Co2 0.00089 0.00933 -0.00038
Cu1 -0.00102 -0.00181 0.00069
Cu2 -0.00116 0.00084 0.00011
Cu3 0.00160 0.00019 0.00034
Cu4 0.00264 0.00044 -0.00070
Cu5 0.00209 -0.00215 0.00680
Cu6 0.00034 0.00008 -0.00459
Cu7 -0.00032 -0.00074 0.00108
Cu8 0.00279 -0.00056 -0.00226
Cu9 0.00079 0.00360 0.00185

Co1 moved by 0.00584 0.00436 0.01311; energy -112418.657224
B1 -0.00221 -0.00175 0.00579
B2 0.00242 -0.00142 0.00293
Al1 0.00150 -0.00013 -0.00202
Al2 -0.00293 -0.00119 0.00066
Al3 -0.00178 0.00165 -0.00180
P1 0.00278 0.00005 -0.00256
P2 0.00038 -0.00009 -0.00160
Cl1 -0.00410 -0.00330 0.00324
Cl2 0.00164 0.00041 0.00124
Cl3 -0.00089 0.00285 0.00210
Cl4 -0.00185 -0.00042 0.00027
Cl5 0.00013 -0.00019 -0.00009
Cl6 0.00030 -0.00092 0.00013
Cl7 -0.00017 0.00119 0.00142
Cl8 0.00174 0.00004 0.00062
Cl9 -0.00115 -0.00027 -0.00121
Cl10 -0.00030 -0.00366 0.00001
Cl11 0.00003 -0.00191 -0.00136
Cl12 0.00084 0.00109 0.00023
Cl13 0.00214 -0.00043 -0.00087
Cl14 0.00084 0.00205 -0.00288
Cl15 0.00311 -0.00289 -0.00199
Cl16 -0.00081 -0.00041 -0.00195
Cl17 -0.00093 0.00035 0.00051
Cl18 -0.00017 -0.00074 0.00139
Cl19 -0.00008 -0.00044 -0.00047
Cl20 -0.00001 0.00051 0.00095
Cl21 -0.00875 0.03248 0.01106
Cl22 0.01518 -0.02335 0.04400
Cl23 -0.01355 0.00355 0.01921
Cl24 0.04795 0.03953 0.02283
Cl25 0.00167 -0.00111 -0.00154
Cl26 -0.00003 0.00039 0.00074
Cl27 0.00063 0.00077 0.00029
Cl28 0.00156 0.00117 0.00040
Cl29 -0.00094 0.00024 -0.00062
Cl30 0.00101 -0.00239 -0.00113
Cl31 -0.00078 -0.00049 -0.00037
Cl32 -0.00316 -0.00018 -0.00277
Cl33 -0.00092 0.00057 -0.00040
Cl34 -0.00266 -0.00086 -0.00157
Cl35 -0.00024 -0.00068 -0.00056
Cl36 -0.00152 -0.00110 -0.00085
Co1 -0.04770 -0.05295 -0.10678
Co2 0.00840 0.00893 0.00945
Cu1 -0.00123 0.00036 0.00090
Cu2 -0.00134 -0.00054 -0.00259
Cu3 0.00230 0.00067 0.00081
Cu4 0.00135 0.00033 -0.00011
Cu5 -0.00138 0.00001 -0.00181
Cu6 0.00010 0.00213 0.00746
Cu7 -0.00127 -0.00140 0.00033
Cu8 0.00279 0.00025 -0.00103
Cu9 0.00208 0.00367 0.00198

Co1 moved by -0.00584 -0.00436 -0.01311; energy -112418.657232
B1 -0.00131 -0.00244 -0.00103
B2 0.00267 0.00221 0.00130
Al1 0.00011 0.00216 0.00043
Al2 0.00083 -0.00197 0.00002
Al3 -0.00124 0.00033 0.00060
P1 -0.00181 -0.00173 0.00115
P2 -0.00128 -0.00096 0.00049
Cl1 0.00122 -0.00198 0.00072
Cl2 0.00155 0.00086 -0.00111
Cl3 0.00104 0.00148 0.00085
Cl4 -0.00025 0.00039 0.00025
Cl5 0.00025 -0.00030 -0.00054
Cl6 0.00115 -0.00154 -0.00165
Cl7 -0.00031 -0.00051 -0.00011
Cl8 -0.00005 -0.00106 0.00014
Cl9 -0.00195 0.00086 -0.00075
Cl10 -0.00163 -0.00164 -0.00155
Cl11 -0.00146 -0.00158 0.00001
Cl12 -0.00050 0.00092 0.00048
Cl13 0.00158 0.00112 0.00024
Cl14 0.00178 0.00088 0.00026
Cl15 0.00120 -0.00014 0.00129
Cl16 -0.00063 0.00069 0.00016
Cl17 0.00014 0.00039 0.00095
Cl18 -0.00016 0.00028 0.00001
Cl19 0.00091 -0.00084 0.00029
Cl20 0.00078 0.00017 0.00095
Cl21 0.00689 -0.03604 -0.01407
Cl22 -0.01293 0.02441 -0.04432
Cl23 0.00890 -0.00181 -0.01539
Cl24 -0.05012 -0.03730 -0.02234
Cl25 0.00139 0.00009 -0.00087
Cl26 0.00018 0.00091 -0.00133
Cl27 0.00036 0.00062 -0.00089
Cl28 0.00190 0.00155 0.00034
Cl29 0.00049 0.00147 -0.00037
Cl30 -0.00072 0.00176 -0.00067
Cl31 -0.00073 -0.00026 0.00037
Cl32 0.00027 -0.00016 0.00219
Cl33 -0.00060 -0.00137 -0.00081
Cl34 -0.00246 -0.00166 -0.00025
Cl35 -0.00088 -0.00120 -0.00007
Cl36 -0.00157 -0.00174 -0.00065
Co1 0.05209 0.05565 0.10375
Co2 -0.01016 -0.00161 -0.00741
Cu1 -0.00094 -0.00159 0.00049
Cu2 0.00124 0.00250 0.00374
Cu3 0.00149 0.00013 -0.00019
Cu4 0.00297 0.00031 -0.00121
Cu5 0.00089 -0.00045 0.00386
Cu6 -0.00228 -0.00132 -0.00472
Cu7 -0.00066 -0.00105 -0.00225
Cu8 0.00220 -0.00138 -0.00280
Cu9 0.00017 0.00353 0.00203

Co2 moved by 0.01500 0.00000 0.00001; energy -112418.657261
B1 0.00438 -0.00602 -0.00413
B2 0.00498 0.00167 0.00305
Al1 0.00309 0.00162 -0.00253
Al2 0.00079 -0.00185 -0.00063
Al3 -0.00271 0.00038 -0.00119
P1 0.00052 -0.00547 -0.00284
P2 0.00017 -0.00051 -0.00055
Cl1 0.04433 0.01995 -0.03682
Cl2 0.00158 0.00104 0.00178
Cl3 -0.00188 0.00341 0.00229
Cl4 0.00056 0.00234 0.00038
Cl5 -0.00006 -0.00050 -0.00004
Cl6 -0.00016 -0.00142 -0.00004
Cl7 -0.00119 0.00037 0.00108
Cl8 -0.00010 -0.00067 0.00155
Cl9 -0.00211 0.00063 -0.00079
Cl10 -0.00122 -0.00243 -0.00067
Cl11 -0.00128 -0.00162 -0.00018
Cl12 -0.00037 0.00095 0.00041
Cl13 0.00085 0.00164 0.00050
Cl14 0.00192 0.00054 0.00077
Cl15 0.01210 -0.02126 -0.00370
Cl16 -0.00286 0.00032 0.00022
Cl17 0.00028 0.00016 0.00070
Cl18 -0.00047 0.00015 0.00018
Cl19 -0.00010 -0.00030 0.00062
Cl20 0.00053 0.00011 0.00111
Cl21 -0.00174 -0.00007 -0.00289
Cl22 0.03703 0.03683 0.01834
Cl23 -0.00027 0.00103 0.00060
Cl24 -0.00102 0.00160 -0.00106
Cl25 0.00212 -0.00042 -0.00270
Cl26 0.00069 0.00015 0.00068
Cl27 0.00107 0.00102 -0.00020
Cl28 0.00168 0.00156 0.00026
Cl29 -0.00019 0.00027 -0.00085
Cl30 0.00016 -0.00063 -0.00118
Cl31 -0.00231 -0.00075 -0.00121
Cl32 0.01919 -0.01999 0.03372
Cl33 -0.00106 -0.00127 -0.00107
Cl34 -0.00305 -0.00116 -0.00124
Cl35 -0.00126 -0.00102 -0.00021
Cl36 -0.00305 -0.00204 -0.00127
Co1 0.00372 -0.00360 0.00973
Co2 -0.12197 -0.00868 -0.01216
Cu1 -0.00084 -0.00046 0.00056
Cu2 -0.00113 -0.00152 -0.00555
Cu3 -0.00075 0.00106 0.00220
Cu4 0.00414 0.00075 -0.00080
Cu5 -0.00002 -0.00051 0.00196
Cu6 -0.00155 0.00050 0.00186
Cu7 -0.00061 -0.00115 -0.00080
Cu8 0.00397 0.00033 -0.00022
Cu9 0.00552 0.00493 0.00298

Co2 moved by -0.01500 0.00000 -0.00001; energy -112418.657292
B1 -0.00777 0.00195 0.00886
B2 0.00010 -0.00087 0.00119
Al1 -0.00149 0.00042 0.00092
Al2 -0.00292 -0.00131 0.00132
Al3 -0.00029 0.00161 -0.00004
P1 0.00043 0.00381 0.00140
P2 -0.00106 -0.00056 -0.00056
Cl1 -0.04527 -0.02404 0.03830
Cl2 0.00161 0.00024 -0.00163
Cl3 0.00203 0.00090 0.00067
Cl4 -0.00265 -0.00238 0.00014
Cl5 0.00045 0.00001 -0.00059
Cl6 0.00163 -0.00104 -0.00147
Cl7 0.00072 0.00031 0.00024
Cl8 0.00179 -0.00035 -0.00079
Cl9 -0.00099 -0.00004 -0.00117
Cl10 -0.00070 -0.00288 -0.00087
Cl11 -0.00015 -0.00188 -0.00117
Cl12 0.00072 0.00106 0.00030
Cl13 0.00283 -0.00093 -0.00109
Cl14 0.00068 0.00240 -0.00337
Cl15 -0.00775 0.01867 0.00315
Cl16 0.00140 -0.00007 -0.00202
Cl17 -0.00107 0.00058 0.00077
Cl18 0.00013 -0.00060 0.00120
Cl19 0.00093 -0.00099 -0.00080
Cl20 0.00024 0.00058 0.00079
Cl21 0.00014 -0.00372 0.00028
Cl22 -0.03690 -0.03590 -0.02259
Cl23 -0.00455 0.00064 0.00305
Cl24 0.00179 0.00298 0.00235
Cl25 0.00093 -0.00060 0.00027
Cl26 -0.00054 0.00115 -0.00126
Cl27 -0.00008 0.00036 -0.00038
Cl28 0.00177 0.00114 0.00049
Cl29 -0.00026 0.00142 -0.00012
Cl30 0.00015 -0.00002 -0.00062
Cl31 0.00079 -0.00001 0.00119
Cl32 -0.02230 0.01928 -0.03361
Cl33 -0.00046 0.00046 -0.00013
Cl34 -0.00207 -0.00137 -0.00057
Cl35 0.00016 -0.00087 -0.00043
Cl36 -0.00005 -0.00079 -0.00023
Co1 -0.00145 0.00242 -0.01121
Co2 0.11958 0.01650 0.01725
Cu1 -0.00135 -0.00077 0.00083
Cu2 0.00107 0.00349 0.00675
Cu3 0.00456 -0.00023 -0.00165
Cu4 0.00018 -0.00011 -0.00052
Cu5 -0.00049 0.00011 0.00006
Cu6 -0.00058 0.00034 0.00090
Cu7 -0.00132 -0.00131 -0.00115
Cu8 0.00099 -0.00147 -0.00361
Cu9 -0.00328 0.00228 0.00101

Co2 moved by 0.00570 0.01387 0.00000; energy -112418.657119
B1 -0.01652 -0.00596 0.01625
B2 0.00310 0.00410 0.00344
Al1 0.00203 0.00200 -0.00155
Al2 0.00109 -0.00228 -0.00105
Al3 -0.00239 0.00234 -0.00243
P1 0.00028 -0.00440 0.00328
P2 0.00193 0.00352 -0.00212
Cl1 0.03517 0.01793 -0.02848
Cl2 0.00143 0.00118 -0.00148
Cl3 -0.00054 0.00273 0.00113
Cl4 0.00014 0.00192 -0.00010
Cl5 0.00015 -0.00078 -0.00014
Cl6 -0.00023 -0.00134 -0.00015
Cl7 -0.00069 0.00029 0.00083
Cl8 0.00033 -0.00041 0.00123
Cl9 -0.00182 0.00101 -0.00107
Cl10 -0.00119 -0.00271 -0.00045
Cl11 -0.00214 -0.00135 0.00030
Cl12 -0.00041 0.00086 0.00038
Cl13 0.00481 -0.00252 -0.00332
Cl14 0.00141 0.00325 -0.00510
Cl15 -0.00890 0.05495 0.00005
Cl16 0.00330 0.00213 -0.00106
Cl17 0.00010 -0.00111 0.00068
Cl18 0.00010 -0.00042 0.00158
Cl19 -0.00046 -0.00041 0.00082
Cl20 -0.00098 -0.00044 0.00038
Cl21 -0.00147 0.00107 -0.00123
Cl22 0.04472 0.05361 0.02454
Cl23 -0.00074 0.00125 0.00001
Cl24 -0.00151 0.00175 -0.00177
Cl25 0.00177 -0.00136 -0.00086
Cl26 0.00060 0.00004 0.00107
Cl27 0.00064 0.00056 -0.00008
Cl28 0.00166 0.00126 0.00062
Cl29 -0.00109 0.00184 -0.00187
Cl30 0.00078 -0.00036 -0.00022
Cl31 -0.00047 0.00005 -0.00113
Cl32 -0.01049 0.01723 -0.02349
Cl33 -0.00030 -0.00260 -0.00126
Cl34 -0.00259 -0.00167 -0.00106
Cl35 -0.00051 -0.00147 -0.00062
Cl36 -0.00255 -0.00223 -0.00145
Co1 0.00402 -0.00817 0.01012
Co2 -0.05693 -0.13312 0.01726
Cu1 -0.00121 -0.00018 0.00048
Cu2 -0.00221 -0.00133 -0.00442
Cu3 0.00341 -0.00038 -0.00095
Cu4 0.00160 0.00019 0.00001
Cu5 0.00000 0.00003 0.00109
Cu6 -0.00110 -0.00033 0.00237
Cu7 -0.00026 -0.00159 -0.00024
Cu8 0.00060 -0.00245 -0.00185
Cu9 0.00452 0.00427 0.00308

Co2 moved by -0.00570 -0.01387 0.00000; energy -112418.657023
B1 0.01299 0.00176 -0.01148
B2 0.00199 -0.00332 0.00079
Al1 -0.00042 0.00004 -0.00004
Al2 -0.00321 -0.00087 0.00174
Al3 -0.00062 -0.00034 0.00121
P1 0.00070 0.00273 -0.00467
P2 -0.00283 -0.00458 0.00100
Cl1 -0.03669 -0.02312 0.03110
Cl2 0.00176 0.00009 0.00160
Cl3 0.00068 0.00159 0.00182
Cl4 -0.00224 -0.00195 0.00061
Cl5 0.00024 0.00028 -0.00049
Cl6 0.00170 -0.00112 -0.00136
Cl7 0.00022 0.00039 0.00048
Cl8 0.00136 -0.00062 -0.00047
Cl9 -0.00128 -0.00042 -0.00088
Cl10 -0.00074 -0.00259 -0.00110
Cl11 0.00071 -0.00215 -0.00166
Cl12 0.00076 0.00116 0.00033
Cl13 -0.00111 0.00321 0.00271
Cl14 0.00120 -0.00031 0.00247
Cl15 0.01184 -0.05555 -0.00023
Cl16 -0.00474 -0.00185 -0.00073
Cl17 -0.00089 0.00184 0.00078
Cl18 -0.00043 -0.00003 -0.00019
Cl19 0.00129 -0.00088 -0.00100
Cl20 0.00175 0.00112 0.00153
Cl21 -0.00013 -0.00486 -0.00140
Cl22 -0.04642 -0.05331 -0.02995
Cl23 -0.00410 0.00042 0.00364
Cl24 0.00229 0.00283 0.00307
Cl25 0.00129 0.00033 -0.00155
Cl26 -0.00046 0.00126 -0.00166
Cl27 0.00035 0.00083 -0.00051
Cl28 0.00179 0.00144 0.00012
Cl29 0.00062 -0.00015 0.00088
Cl30 -0.00047 -0.00028 -0.00158
Cl31 -0.00105 -0.00080 0.00113
Cl32 0.00770 -0.01715 0.02282
Cl33 -0.00123 0.00181 0.00006
Cl34 -0.00254 -0.00085 -0.00077
Cl35 -0.00061 -0.00041 -0.00001
Cl36 -0.00055 -0.00060 -0.00005
Co1 -0.00177 0.00702 -0.01159
Co2 0.05815 0.13999 -0.01178
Cu1 -0.00097 -0.00105 0.00091
Cu2 0.00212 0.00331 0.00560
Cu3 0.00041 0.00119 0.00153
Cu4 0.00272 0.00045 -0.00133
Cu5 -0.00051 -0.00044 0.00094
Cu6 -0.00103 0.00116 0.00039
Cu7 -0.00167 -0.00087 -0.00170
Cu8 0.00438 0.00131 -0.00198
Cu9 -0.00230 0.00292 0.00091

Co2 moved by 0.00584 0.00436 0.01311; energy -112418.657105
B1 -0.00792 -0.00051 0.00341
B2 0.00206 0.00102 0.00168
Al1 0.00088 0.00029 0.00048
Al2 -0.00154 -0.00179 0.00195
Al3 -0.00197 -0.00258 0.00165
P1 -0.00257 0.00087 -0.00149
P2 0.00154 0.00249 -0.00236
Cl1 -0.01097 -0.00649 0.01656
Cl2 0.00264 -0.00009 0.00110
Cl3 0.00125 0.00158 0.00157
Cl4 -0.00056 -0.00006 0.00043
Cl5 0.00008 0.00017 -0.00060
Cl6 0.00137 -0.00106 -0.00146
Cl7 -0.00024 0.00037 0.00012
Cl8 0.00099 -0.00026 0.00019
Cl9 -0.00151 0.00025 -0.00126
Cl10 -0.00110 -0.00228 -0.00148
Cl11 0.00032 -0.00133 -0.00118
Cl12 0.00030 0.00106 0.00013
Cl13 0.00240 -0.00088 -0.00065
Cl14 0.00279 0.00063 -0.00103
Cl15 -0.00254 0.01591 0.00314
Cl16 0.00127 0.00119 -0.00024
Cl17 0.00013 -0.00094 0.00055
Cl18 -0.00008 -0.00026 0.00116
Cl19 -0.00061 -0.00055 0.00136
Cl20 -0.00039 -0.00045 0.00079
Cl21 -0.00214 0.00109 -0.00236
Cl22 0.04392 0.04834 0.03022
Cl23 -0.00167 0.00065 -0.00152
Cl24 -0.00144 0.00123 -0.00183
Cl25 0.00144 0.00134 -0.00319
Cl26 -0.00003 0.00144 -0.00161
Cl27 0.00093 0.00135 -0.00060
Cl28 0.00166 0.00232 -0.00068
Cl29 -0.00125 0.00006 -0.00176
Cl30 -0.00037 -0.00054 -0.00189
Cl31 -0.00190 -0.00057 0.00086
Cl32 0.03212 -0.03801 0.06813
Cl33 -0.00079 -0.00063 -0.00084
Cl34 -0.00271 -0.00164 -0.00051
Cl35 -0.00058 -0.00104 -0.00021
Cl36 -0.00066 -0.00080 -0.00032
Co1 0.00707 -0.00430 0.01211
Co2 -0.06348 -0.02061 -0.13087
Cu1 -0.00057 -0.00072 0.00123
Cu2 -0.00164 0.00074 0.00264
Cu3 -0.00213 -0.00021 0.00297
Cu4 0.00237 0.00062 -0.00059
Cu5 -0.00011 -0.00050 0.00200
Cu6 -0.00086 0.00065 0.00282
Cu7 0.00029 -0.00082 0.00062
Cu8 0.00687 0.00095 0.00046
Cu9 -0.00038 0.00337 0.00018

Co2 moved by -0.00584 -0.00436 -0.01311; energy -112418.657050
B1 0.00448 -0.00367 0.00121
B2 0.00302 -0.00023 0.00255
Al1 0.00072 0.00175 -0.00207
Al2 -0.00058 -0.00137 -0.00127
Al3 -0.00103 0.00456 -0.00286
P1 0.00355 -0.00256 0.00012
P2 -0.00244 -0.00356 0.00124
Cl1 0.00798 0.00116 -0.01223
Cl2 0.00055 0.00136 -0.00100
Cl3 -0.00110 0.00274 0.00138
Cl4 -0.00154 0.00002 0.00009
Cl5 0.00030 -0.00066 -0.00004
Cl6 0.00010 -0.00139 -0.00005
Cl7 -0.00023 0.00030 0.00119
Cl8 0.00071 -0.00076 0.00057
Cl9 -0.00158 0.00034 -0.00070
Cl10 -0.00083 -0.00302 -0.00006
Cl11 -0.00176 -0.00216 -0.00017
Cl12 0.00004 0.00095 0.00057
Cl13 0.00130 0.00159 0.00006
Cl14 -0.00017 0.00228 -0.00155
Cl15 0.00678 -0.01901 -0.00404
Cl16 -0.00274 -0.00092 -0.00154
Cl17 -0.00092 0.00168 0.00091
Cl18 -0.00026 -0.00019 0.00022
Cl19 0.00145 -0.00073 -0.00154
Cl20 0.00116 0.00113 0.00112
Cl21 0.00056 -0.00489 -0.00026
Cl22 -0.04587 -0.04887 -0.03503
Cl23 -0.00317 0.00101 0.00518
Cl24 0.00222 0.00336 0.00312
Cl25 0.00161 -0.00234 0.00076
Cl26 0.00017 -0.00013 0.00101
Cl27 0.00005 0.00004 0.00002
Cl28 0.00179 0.00040 0.00142
Cl29 0.00077 0.00163 0.00076
Cl30 0.00068 -0.00010 0.00011
Cl31 0.00038 -0.00019 -0.00086
Cl32 -0.03347 0.03520 -0.06553
Cl33 -0.00073 -0.00018 -0.00036
Cl34 -0.00242 -0.00088 -0.00130
Cl35 -0.00054 -0.00084 -0.00042
Cl36 -0.00244 -0.00205 -0.00118
Co1 -0.00489 0.00311 -0.01363
Co2 0.06367 0.03393 0.13157
Cu1 -0.00162 -0.00050 0.00016
Cu2 0.00158 0.00127 -0.00145
Cu3 0.00595 0.00102 -0.00238
Cu4 0.00195 0.00003 -0.00074
Cu5 -0.00040 0.00010 0.00003
Cu6 -0.00126 0.00018 -0.00006
Cu7 -0.00221 -0.00165 -0.00257
Cu8 -0.00189 -0.00210 -0.00429
Cu9 0.00260 0.00383 0.00382

Cu1 moved by 0.01500 0.00000 0.00001; energy -112418.657917
B1 -0.00131 -0.00214 0.00234
B2 0.00248 0.00150 0.00313
Al1 0.00104 -0.00334 -0.00148
Al2 0.00681 0.00432 0.00397
Al3 0.00775 0.00017 -0.00711
P1 0.00059 -0.00042 -0.00056
P2 0.00008 -0.00168 -0.00205
Cl1 -0.00123 -0.00265 0.00193
Cl2 0.00145 0.00057 0.00009
Cl3 0.00016 0.00202 0.00137
Cl4 -0.00117 -0.00010 0.00023
Cl5 0.00116 -0.00167 0.00780
Cl6 0.00058 -0.00057 -0.00111
Cl7 -0.00085 0.00117 0.00060
Cl8 0.00154 -0.00013 0.00084
Cl9 -0.00157 -0.00110 -0.00149
Cl10 -0.00215 -0.00276 -0.00187
Cl11 -0.00291 -0.00246 -0.00037
Cl12 0.00800 -0.00491 -0.01444
Cl13 0.00160 0.00047 -0.00027
Cl14 0.00113 0.00144 -0.00141
Cl15 0.00197 -0.00145 -0.00031
Cl16 -0.00077 0.00010 -0.00089
Cl17 -0.00064 0.00110 0.00083
Cl18 0.00007 -0.00041 0.00126
Cl19 0.00000 -0.00034 0.00011
Cl20 0.00048 0.00049 0.00110
Cl21 -0.00108 -0.00174 -0.00130
Cl22 0.00056 0.00132 -0.00150
Cl23 -0.00238 0.00095 0.00201
Cl24 0.00026 0.00236 0.00066
Cl25 0.00011 0.00062 -0.00070
Cl26 -0.00022 0.00072 0.00124
Cl27 -0.00165 0.00001 0.00002
Cl28 0.01386 0.01702 0.01601
Cl29 -0.00038 0.00094 -0.00064
Cl30 0.00122 -0.01769 -0.00623
Cl31 -0.00048 -0.00090 0.00004
Cl32 -0.00190 0.00017 -0.00088
Cl33 -0.00082 -0.00113 -0.00112
Cl34 -0.00261 -0.00154 -0.00110
Cl35 -0.00028 -0.00113 -0.00067
Cl36 -0.00181 -0.00180 -0.00108
Co1 0.00143 -0.00078 -0.00092
Co2 -0.00064 0.00348 0.00159
Cu1 -0.03433 0.00829 -0.00091
Cu2 -0.00022 0.00098 0.00054
Cu3 0.00277 0.00044 0.00075
Cu4 0.00200 0.00086 -0.00083
Cu5 0.00065 -0.00051 0.00085
Cu6 -0.00075 0.00013 0.00153
Cu7 -0.00084 -0.00106 -0.00098
Cu8 0.00233 -0.00095 -0.00057
Cu9 0.00089 0.00369 0.00198

Cu1 moved by -0.01500 0.00000 -0.00001; energy -112418.657950
B1 -0.00223 -0.00205 0.00242
B2 0.00260 -0.00071 0.00110
Al1 0.00058 0.00538 -0.00012
Al2 -0.00892 -0.00749 -0.00331
Al3 -0.01076 0.00182 0.00584
P1 0.00038 -0.00123 -0.00087
P2 -0.00096 0.00062 0.00097
Cl1 -0.00164 -0.00260 0.00203
Cl2 0.00174 0.00070 0.00005
Cl3 -0.00001 0.00229 0.00158
Cl4 -0.00092 0.00006 0.00029
Cl5 -0.00087 0.00113 -0.00816
Cl6 0.00087 -0.00188 -0.00041
Cl7 0.00037 -0.00048 0.00073
Cl8 0.00015 -0.00090 -0.00006
Cl9 -0.00151 0.00173 -0.00046
Cl10 0.00026 -0.00256 0.00034
Cl11 0.00150 -0.00103 -0.00098
Cl12 -0.00666 0.00678 0.01403
Cl13 0.00213 0.00022 -0.00035
Cl14 0.00149 0.00149 -0.00123
Cl15 0.00230 -0.00166 -0.00035
Cl16 -0.00066 0.00018 -0.00089
Cl17 -0.00016 -0.00037 0.00064
Cl18 -0.00041 -0.00004 0.00013
Cl19 0.00083 -0.00095 -0.00030
Cl20 0.00029 0.00019 0.00079
Cl21 -0.00053 -0.00204 -0.00135
Cl22 0.00079 0.00140 -0.00143
Cl23 -0.00245 0.00072 0.00161
Cl24 0.00052 0.00221 0.00061
Cl25 0.00292 -0.00162 -0.00171
Cl26 0.00034 0.00056 -0.00180
Cl27 0.00261 0.00137 -0.00059
Cl28 -0.01165 -0.01549 -0.01617
Cl29 -0.00006 0.00073 -0.00031
Cl30 -0.00053 0.01689 0.00456
Cl31 -0.00103 0.00014 -0.00003
Cl32 -0.00098 -0.00054 0.00023
Cl33 -0.00070 0.00034 -0.00008
Cl34 -0.00251 -0.00099 -0.00072
Cl35 -0.00083 -0.00076 0.00003
Cl36 -0.00128 -0.00104 -0.00042
Co1 0.00083 -0.00038 -0.00045
Co2 -0.00115 0.00395 0.00046
Cu1 0.03209 -0.00801 0.00394
Cu2 0.00014 0.00098 0.00063
Cu3 0.00101 0.00036 -0.00012
Cu4 0.00231 -0.00022 -0.00049
Cu5 -0.00115 0.00011 0.00117
Cu6 -0.00139 0.00072 0.00122
Cu7 -0.00109 -0.00140 -0.00097
Cu8 0.00266 -0.00016 -0.00328
Cu9 0.00136 0.00351 0.00203

Cu1 moved by 0.00570 0.01387 0.00000; energy -112418.657711
B1 -0.00171 -0.00134 0.00234
B2 0.00246 0.00120 0.00195
Al1 -0.00097 0.00528 -0.00048
Al2 0.00197 -0.00090 0.00169
Al3 0.00697 -0.00132 -0.00672
P1 0.00076 0.00015 -0.00047
P2 -0.00098 -0.00116 -0.00072
Cl1 -0.00153 -0.00278 0.00214
Cl2 0.00144 0.00046 -0.00006
Cl3 0.00001 0.00202 0.00144
Cl4 -0.00128 -0.00080 0.00031
Cl5 -0.00166 -0.00100 -0.00746
Cl6 0.00103 -0.00214 0.00001
Cl7 0.00042 -0.00008 0.00017
Cl8 0.00069 -0.00156 0.00054
Cl9 -0.00190 0.00019 -0.00116
Cl10 -0.00110 -0.00230 -0.00144
Cl11 -0.00147 -0.00188 -0.00052
Cl12 0.00035 -0.00247 -0.00184
Cl13 0.00182 -0.00015 -0.00036
Cl14 0.00131 0.00127 -0.00119
Cl15 0.00214 -0.00165 -0.00035
Cl16 -0.00085 -0.00003 -0.00091
Cl17 -0.00044 0.00068 0.00071
Cl18 -0.00002 -0.00014 0.00078
Cl19 0.00066 -0.00094 0.00017
Cl20 0.00059 0.00049 0.00101
Cl21 -0.00083 -0.00228 -0.00129
Cl22 0.00052 0.00124 -0.00161
Cl23 -0.00278 0.00042 0.00166
Cl24 0.00093 0.00138 -0.00032
Cl25 0.00085 0.00101 -0.00077
Cl26 -0.00075 0.00091 0.00092
Cl27 -0.00132 0.00006 0.00003
Cl28 0.01591 0.01461 0.01638
Cl29 -0.00020 0.00047 -0.00015
Cl30 -0.01404 0.05109 0.01445
Cl31 -0.00073 -0.00077 0.00057
Cl32 -0.00123 0.00004 -0.00016
Cl33 -0.00085 -0.00099 -0.00098
Cl34 -0.00255 -0.00169 -0.00052
Cl35 -0.00052 -0.00099 -0.00021
Cl36 -0.00169 -0.00166 -0.00065
Co1 0.00141 0.00047 -0.00020
Co2 -0.00066 0.00400 0.00093
Cu1 -0.00470 -0.06513 -0.01440
Cu2 0.00056 0.00121 0.00043
Cu3 0.00207 0.00039 0.00050
Cu4 0.00221 0.00090 -0.00090
Cu5 0.00006 -0.00034 0.00078
Cu6 -0.00242 0.00226 0.00089
Cu7 -0.00081 -0.00065 -0.00113
Cu8 0.00175 0.00105 -0.00536
Cu9 0.00111 0.00391 0.00150

Cu1 moved by -0.00570 -0.01387 0.00000; energy -112418.657748
B1 -0.00182 -0.00287 0.00241
B2 0.00262 -0.00041 0.00230
Al1 0.00260 -0.00331 -0.00112
Al2 -0.00402 -0.00218 -0.00098
Al3 -0.01000 0.00330 0.00548
P1 0.00021 -0.00180 -0.00096
P2 0.00011 0.00010 -0.00039
Cl1 -0.00134 -0.00246 0.00182
Cl2 0.00175 0.00081 0.00021
Cl3 0.00015 0.00229 0.00151
Cl4 -0.00082 0.00077 0.00021
Cl5 0.00219 0.00060 0.00695
Cl6 0.00042 -0.00029 -0.00155
Cl7 -0.00089 0.00076 0.00116
Cl8 0.00101 0.00053 0.00024
Cl9 -0.00116 0.00041 -0.00080
Cl10 -0.00083 -0.00300 -0.00012
Cl11 0.00001 -0.00162 -0.00082
Cl12 -0.00015 0.00435 0.00267
Cl13 0.00190 0.00084 -0.00025
Cl14 0.00130 0.00166 -0.00145
Cl15 0.00213 -0.00145 -0.00031
Cl16 -0.00058 0.00032 -0.00087
Cl17 -0.00037 0.00008 0.00076
Cl18 -0.00031 -0.00033 0.00063
Cl19 0.00018 -0.00033 -0.00040
Cl20 0.00017 0.00018 0.00088
Cl21 -0.00077 -0.00150 -0.00136
Cl22 0.00083 0.00149 -0.00131
Cl23 -0.00204 0.00125 0.00198
Cl24 -0.00015 0.00320 0.00160
Cl25 0.00219 -0.00202 -0.00164
Cl26 0.00088 0.00038 -0.00149
Cl27 0.00229 0.00133 -0.00060
Cl28 -0.01405 -0.01270 -0.01670
Cl29 -0.00026 0.00124 -0.00083
Cl30 0.01297 -0.04829 -0.01528
Cl31 -0.00077 0.00002 -0.00060
Cl32 -0.00166 -0.00041 -0.00049
Cl33 -0.00068 0.00020 -0.00023
Cl34 -0.00258 -0.00084 -0.00130
Cl35 -0.00058 -0.00090 -0.00044
Cl36 -0.00140 -0.00118 -0.00086
Co1 0.00086 -0.00164 -0.00119
Co2 -0.00114 0.00342 0.00112
Cu1 0.00541 0.06126 0.01563
Cu2 -0.00064 0.00074 0.00074
Cu3 0.00172 0.00042 0.00013
Cu4 0.00209 -0.00025 -0.00042
Cu5 -0.00056 -0.00006 0.00124
Cu6 0.00030 -0.00143 0.00187
Cu7 -0.00111 -0.00183 -0.00081
Cu8 0.00325 -0.00216 0.00154
Cu9 0.00115 0.00329 0.00251

Cu1 moved by 0.00584 0.00436 0.01311; energy -112418.657863
B1 -0.00183 -0.00149 0.00251
B2 0.00263 0.00173 0.00343
Al1 0.00294 -0.00932 -0.00430
Al2 -0.00345 -0.00408 -0.00280
Al3 0.00664 -0.00065 -0.00892
P1 0.00153 -0.00006 0.00006
P2 -0.00115 -0.00058 0.00044
Cl1 -0.00117 -0.00262 0.00171
Cl2 0.00130 0.00058 -0.00056
Cl3 -0.00015 0.00213 0.00145
Cl4 -0.00169 -0.00066 0.00025
Cl5 0.00412 -0.00287 0.01669
Cl6 0.00036 0.00041 -0.00148
Cl7 -0.00136 0.00106 0.00148
Cl8 0.00164 0.00059 0.00104
Cl9 -0.00133 0.00106 -0.00072
Cl10 -0.00077 -0.00282 0.00017
Cl11 -0.00022 -0.00136 -0.00047
Cl12 -0.00449 0.00353 0.00666
Cl13 0.00186 -0.00006 -0.00034
Cl14 0.00132 0.00144 -0.00128
Cl15 0.00223 -0.00161 -0.00047
Cl16 -0.00078 -0.00001 -0.00093
Cl17 -0.00022 0.00009 0.00072
Cl18 -0.00018 0.00000 0.00026
Cl19 0.00057 -0.00054 -0.00021
Cl20 0.00061 0.00044 0.00090
Cl21 -0.00097 -0.00196 -0.00129
Cl22 0.00056 0.00133 -0.00173
Cl23 -0.00248 0.00070 0.00183
Cl24 0.00057 0.00194 0.00017
Cl25 0.00053 0.00056 -0.00048
Cl26 -0.00002 0.00046 0.00179
Cl27 -0.00147 0.00006 0.00030
Cl28 0.01708 0.01823 0.01783
Cl29 -0.00027 0.00078 -0.00038
Cl30 -0.00681 0.02187 0.00306
Cl31 -0.00076 -0.00041 0.00000
Cl32 -0.00139 0.00019 -0.00057
Cl33 -0.00076 -0.00124 -0.00110
Cl34 -0.00265 -0.00144 -0.00124
Cl35 -0.00032 -0.00120 -0.00083
Cl36 -0.00198 -0.00183 -0.00127
Co1 0.00143 -0.00035 -0.00043
Co2 -0.00087 0.00359 0.00178
Cu1 -0.01307 -0.03070 -0.03249
Cu2 -0.00019 0.00097 0.00063
Cu3 0.00198 0.00015 0.00029
Cu4 0.00213 0.00050 -0.00068
Cu5 0.00040 -0.00018 0.00071
Cu6 -0.00165 0.00116 0.00110
Cu7 -0.00089 -0.00105 -0.00110
Cu8 0.00200 0.00010 -0.00364
Cu9 0.00089 0.00345 0.00248

Cu1 moved by -0.00584 -0.00436 -0.01311; energy -112418.657857
B1 -0.00170 -0.00271 0.00225
B2 0.00245 -0.00093 0.00081
Al1 -0.00131 0.01131 0.00268
Al2 0.00140 0.00096 0.00347
Al3 -0.00964 0.00263 0.00765
P1 -0.00056 -0.00158 -0.00149
P2 0.00028 -0.00048 -0.00154
Cl1 -0.00170 -0.00263 0.00225
Cl2 0.00189 0.00069 0.00071
Cl3 0.00030 0.00218 0.00150
Cl4 -0.00041 0.00061 0.00027
Cl5 -0.00331 0.00159 -0.01620
Cl6 0.00110 -0.00285 -0.00003
Cl7 0.00090 -0.00039 -0.00016
Cl8 0.00004 -0.00163 -0.00027
Cl9 -0.00176 -0.00047 -0.00123
Cl10 -0.00115 -0.00249 -0.00172
Cl11 -0.00121 -0.00214 -0.00088
Cl12 0.00506 -0.00143 -0.00596
Cl13 0.00186 0.00075 -0.00028
Cl14 0.00130 0.00150 -0.00136
Cl15 0.00204 -0.00149 -0.00019
Cl16 -0.00065 0.00030 -0.00085
Cl17 -0.00058 0.00064 0.00075
Cl18 -0.00016 -0.00045 0.00111
Cl19 0.00025 -0.00076 0.00002
Cl20 0.00016 0.00024 0.00100
Cl21 -0.00064 -0.00182 -0.00135
Cl22 0.00079 0.00139 -0.00120
Cl23 -0.00235 0.00097 0.00180
Cl24 0.00021 0.00263 0.00110
Cl25 0.00251 -0.00156 -0.00193
Cl26 0.00016 0.00084 -0.00236
Cl27 0.00243 0.00132 -0.00088
Cl28 -0.01558 -0.01681 -0.01794
Cl29 -0.00017 0.00089 -0.00057
Cl30 0.00693 -0.02220 -0.00516
Cl31 -0.00076 -0.00034 -0.00001
Cl32 -0.00150 -0.00056 -0.00008
Cl33 -0.00076 0.00044 -0.00011
Cl34 -0.00248 -0.00109 -0.00057
Cl35 -0.00078 -0.00070 0.00019
Cl36 -0.00112 -0.00101 -0.00023
Co1 0.00084 -0.00081 -0.00094
Co2 -0.00093 0.00384 0.00026
Cu1 0.01230 0.03117 0.03401
Cu2 0.00012 0.00099 0.00054
Cu3 0.00180 0.00065 0.00034
Cu4 0.00218 0.00015 -0.00064
Cu5 -0.00090 -0.00022 0.00131
Cu6 -0.00049 -0.00030 0.00166
Cu7 -0.00104 -0.00140 -0.00084
Cu8 0.00299 -0.00121 -0.00021
Cu9 0.00136 0.00375 0.00153

Cu2 moved by 0.01500 0.00000 0.00001; energy -112418.657750
B1 -0.00168 -0.00350 0.00188
B2 0.00263 0.00037 0.00306
Al1 0.01189 0.00789 0.00258
Al2 -0.00056 -0.00123 0.00031
Al3 -0.00284 0.00058 0.00003
P1 0.01601 -0.03028 0.00943
P2 -0.00022 -0.00048 -0.00087
Cl1 0.00071 -0.00143 -0.00046
Cl2 0.00099 -0.00049 -0.00038
Cl3 0.00258 -0.00307 0.00270
Cl4 -0.00077 0.00531 -0.00044
Cl5 -0.00023 -0.00246 -0.00065
Cl6 0.00007 -0.00115 -0.00238
Cl7 -0.00291 -0.00005 0.00126
Cl8 0.00604 0.00476 -0.01681
Cl9 -0.00162 0.00008 -0.00097
Cl10 -0.00118 -0.00269 -0.00081
Cl11 -0.00086 -0.00170 -0.00061
Cl12 -0.00001 0.00082 0.00036
Cl13 0.00160 0.00111 0.00020
Cl14 0.00117 0.00173 -0.00136
Cl15 0.00218 -0.00124 -0.00034
Cl16 -0.00042 0.00043 -0.00071
Cl17 -0.00040 0.00041 0.00081
Cl18 -0.00004 -0.00034 0.00085
Cl19 0.00027 -0.00049 -0.00008
Cl20 0.00034 0.00024 0.00090
Cl21 -0.00180 -0.00073 -0.00102
Cl22 0.00119 0.00153 -0.00015
Cl23 0.01938 0.00070 0.01138
Cl24 -0.00095 0.00180 0.00080
Cl25 0.00161 -0.00050 -0.00133
Cl26 0.00060 0.00091 -0.00050
Cl27 0.00047 0.00139 -0.00034
Cl28 0.00237 0.00098 0.00011
Cl29 -0.00035 0.00069 -0.00133
Cl30 0.00027 -0.00114 -0.00082
Cl31 -0.00055 -0.00055 -0.00039
Cl32 -0.00157 -0.00008 -0.00045
Cl33 -0.00077 -0.00035 -0.00072
Cl34 -0.00287 -0.00108 -0.00187
Cl35 -0.00028 -0.00099 -0.00081
Cl36 -0.00132 -0.00124 -0.00080
Co1 0.00654 -0.00161 -0.00427
Co2 -0.00199 0.00183 0.00029
Cu1 -0.00127 0.00011 0.00036
Cu2 -0.05740 0.02153 -0.00388
Cu3 0.00198 0.00015 0.00038
Cu4 0.00192 0.00032 -0.00065
Cu5 0.00051 0.00006 0.00124
Cu6 -0.00028 0.00041 0.00181
Cu7 -0.00122 -0.00083 0.00430
Cu8 0.00235 -0.00034 -0.00187
Cu9 0.00066 0.00385 0.00303

Cu2 moved by -0.01500 0.00000 -0.00001; energy -112418.657743
B1 -0.00185 -0.00070 0.00287
B2 0.00244 0.00040 0.00120
Al1 -0.01026 -0.00581 -0.00430
Al2 -0.00155 -0.00191 0.00037
Al3 -0.00019 0.00139 -0.00124
P1 -0.01506 0.02781 -0.01050
P2 -0.00064 -0.00059 -0.00022
Cl1 -0.00346 -0.00405 0.00422
Cl2 0.00216 0.00175 0.00054
Cl3 -0.00237 0.00727 0.00023
Cl4 -0.00128 -0.00517 0.00094
Cl5 0.00061 0.00197 0.00003
Cl6 0.00141 -0.00131 0.00088
Cl7 0.00246 0.00074 0.00007
Cl8 -0.00374 -0.00525 0.01672
Cl9 -0.00148 0.00050 -0.00098
Cl10 -0.00075 -0.00261 -0.00074
Cl11 -0.00058 -0.00180 -0.00074
Cl12 0.00036 0.00119 0.00035
Cl13 0.00212 -0.00042 -0.00082
Cl14 0.00144 0.00120 -0.00128
Cl15 0.00209 -0.00186 -0.00032
Cl16 -0.00101 -0.00015 -0.00107
Cl17 -0.00040 0.00034 0.00065
Cl18 -0.00030 -0.00012 0.00054
Cl19 0.00056 -0.00079 -0.00012
Cl20 0.00042 0.00043 0.00099
Cl21 0.00019 -0.00303 -0.00161
Cl22 0.00015 0.00117 -0.00275
Cl23 -0.02654 0.00094 -0.00918
Cl24 0.00170 0.00277 0.00048
Cl25 0.00145 -0.00051 -0.00108
Cl26 -0.00046 0.00041 -0.00010
Cl27 0.00052 0.00001 -0.00024
Cl28 0.00108 0.00173 0.00063
Cl29 -0.00011 0.00101 0.00034
Cl30 0.00004 0.00048 -0.00098
Cl31 -0.00095 -0.00021 0.00038
Cl32 -0.00132 -0.00030 -0.00020
Cl33 -0.00076 -0.00044 -0.00049
Cl34 -0.00226 -0.00144 0.00004
Cl35 -0.00082 -0.00090 0.00015
Cl36 -0.00176 -0.00159 -0.00070
Co1 -0.00426 0.00044 0.00280
Co2 0.00021 0.00560 0.00175
Cu1 -0.00091 -0.00133 0.00103
Cu2 0.05884 -0.01913 0.00731
Cu3 0.00180 0.00065 0.00024
Cu4 0.00239 0.00033 -0.00067
Cu5 -0.00101 -0.00048 0.00078
Cu6 -0.00184 0.00044 0.00094
Cu7 -0.00071 -0.00166 -0.00622
Cu8 0.00264 -0.00076 -0.00194
Cu9 0.00157 0.00335 0.00099

Cu2 moved by 0.00570 0.01387 0.00000; energy -112418.657506
B1 -0.00214 -0.00301 0.00249
B2 0.00314 0.00055 0.00314
Al1 0.00725 0.00509 -0.00013
Al2 -0.00093 -0.00093 0.00044
Al3 -0.00283 0.00116 -0.00190
P1 -0.01866 0.06914 -0.02442
P2 -0.00029 -0.00018 -0.00061
Cl1 -0.00014 0.01165 0.02123
Cl2 0.00155 0.00080 0.00234
Cl3 0.00191 0.00160 0.00013
Cl4 -0.00342 0.00410 -0.00171
Cl5 -0.00022 -0.00140 -0.00018
Cl6 0.00021 -0.00106 -0.00133
Cl7 -0.00157 0.00008 0.00104
Cl8 0.01367 0.00754 -0.01982
Cl9 -0.00155 0.00005 -0.00088
Cl10 -0.00107 -0.00271 -0.00075
Cl11 -0.00070 -0.00176 -0.00070
Cl12 0.00004 0.00084 0.00033
Cl13 0.00179 0.00068 -0.00003
Cl14 0.00123 0.00169 -0.00146
Cl15 0.00262 -0.00152 -0.00072
Cl16 -0.00041 0.00036 -0.00083
Cl17 -0.00039 0.00029 0.00075
Cl18 -0.00010 -0.00033 0.00081
Cl19 0.00042 -0.00052 -0.00017
Cl20 0.00021 0.00021 0.00086
Cl21 -0.00133 -0.00086 -0.00095
Cl22 0.00133 0.00180 -0.00037
Cl23 0.00168 -0.00081 0.00441
Cl24 -0.00067 0.00184 0.00082
Cl25 0.00176 -0.00086 -0.00109
Cl26 0.00062 0.00059 0.00054
Cl27 0.00078 0.00139 -0.00011
Cl28 0.00192 0.00109 0.00051
Cl29 -0.00048 0.00070 -0.00137
Cl30 0.00017 -0.00097 -0.00087
Cl31 -0.00086 -0.00045 -0.00056
Cl32 -0.00147 0.00006 -0.00080
Cl33 -0.00084 -0.00047 -0.00076
Cl34 -0.00283 -0.00104 -0.00182
Cl35 -0.00047 -0.00096 -0.00070
Cl36 -0.00187 -0.00156 -0.00098
Co1 0.00472 -0.00148 -0.00415
Co2 -0.00361 0.00165 0.00195
Cu1 -0.00116 -0.00010 0.00048
Cu2 -0.00447 -0.09607 0.02112
Cu3 0.00188 0.00028 0.00031
Cu4 0.00206 0.00031 -0.00043
Cu5 0.00012 -0.00006 0.00111
Cu6 -0.00038 0.00046 0.00180
Cu7 -0.00118 -0.00067 0.00260
Cu8 0.00247 -0.00031 -0.00169
Cu9 0.00250 0.00406 0.00307

Cu2 moved by -0.00570 -0.01387 0.00000; energy -112418.657463
B1 -0.00139 -0.00118 0.00225
B2 0.00193 0.00024 0.00108
Al1 -0.00570 -0.00308 -0.00150
Al2 -0.00118 -0.00224 0.00025
Al3 -0.00018 0.00084 0.00068
P1 0.02168 -0.07530 0.02494
P2 -0.00058 -0.00088 -0.00049
Cl1 -0.00293 -0.01675 -0.01640
Cl2 0.00168 0.00049 -0.00217
Cl3 -0.00173 0.00277 0.00283
Cl4 0.00123 -0.00459 0.00229
Cl5 0.00060 0.00090 -0.00046
Cl6 0.00129 -0.00139 -0.00016
Cl7 0.00114 0.00061 0.00027
Cl8 -0.01132 -0.00839 0.01957
Cl9 -0.00155 0.00055 -0.00107
Cl10 -0.00086 -0.00260 -0.00081
Cl11 -0.00074 -0.00173 -0.00065
Cl12 0.00031 0.00118 0.00038
Cl13 0.00193 0.00000 -0.00059
Cl14 0.00138 0.00125 -0.00117
Cl15 0.00164 -0.00158 0.00007
Cl16 -0.00103 -0.00008 -0.00095
Cl17 -0.00042 0.00045 0.00071
Cl18 -0.00024 -0.00013 0.00058
Cl19 0.00042 -0.00077 -0.00003
Cl20 0.00055 0.00046 0.00103
Cl21 -0.00026 -0.00293 -0.00170
Cl22 0.00002 0.00091 -0.00258
Cl23 -0.00660 0.00258 -0.00088
Cl24 0.00146 0.00275 0.00046
Cl25 0.00130 -0.00016 -0.00132
Cl26 -0.00049 0.00073 -0.00113
Cl27 0.00021 -0.00001 -0.00047
Cl28 0.00152 0.00162 0.00024
Cl29 0.00002 0.00100 0.00041
Cl30 0.00013 0.00033 -0.00093
Cl31 -0.00065 -0.00030 0.00056
Cl32 -0.00141 -0.00044 0.00016
Cl33 -0.00069 -0.00032 -0.00044
Cl34 -0.00230 -0.00150 0.00001
Cl35 -0.00063 -0.00093 0.00006
Cl36 -0.00122 -0.00127 -0.00052
Co1 -0.00253 0.00032 0.00281
Co2 0.00186 0.00581 0.00009
Cu1 -0.00102 -0.00113 0.00092
Cu2 0.00203 0.10249 -0.02173
Cu3 0.00191 0.00053 0.00031
Cu4 0.00225 0.00034 -0.00090
Cu5 -0.00064 -0.00035 0.00091
Cu6 -0.00176 0.00037 0.00096
Cu7 -0.00074 -0.00182 -0.00459
Cu8 0.00253 -0.00080 -0.00213
Cu9 -0.00027 0.00314 0.00094

Cu2 moved by 0.00584 0.00436 0.01311; energy -112418.657697
B1 -0.00346 -0.00230 0.00430
B2 0.00468 0.00073 0.00425
Al1 -0.00094 0.00062 -0.00642
Al2 -0.00139 -0.00068 0.00084
Al3 -0.00206 0.00003 -0.00166
P1 0.00715 -0.01539 0.00567
P2 -0.00047 -0.00024 -0.00065
Cl1 -0.00145 0.02458 0.02846
Cl2 0.00336 -0.00373 0.00332
Cl3 0.00018 0.00231 0.00126
Cl4 -0.00158 0.00340 -0.00066
Cl5 0.00029 0.00003 0.00037
Cl6 0.00071 -0.00147 0.00079
Cl7 0.00036 0.00052 0.00107
Cl8 -0.00578 -0.00574 0.01643
Cl9 -0.00149 -0.00023 -0.00111
Cl10 -0.00097 -0.00266 -0.00082
Cl11 -0.00044 -0.00182 -0.00094
Cl12 0.00015 0.00089 0.00021
Cl13 0.00224 -0.00019 -0.00065
Cl14 0.00134 0.00163 -0.00194
Cl15 0.00407 -0.00211 -0.00199
Cl16 -0.00019 0.00028 -0.00107
Cl17 -0.00036 0.00028 0.00074
Cl18 -0.00012 -0.00028 0.00091
Cl19 0.00043 -0.00053 -0.00023
Cl20 0.00027 0.00029 0.00087
Cl21 -0.00129 -0.00100 -0.00063
Cl22 0.00229 0.00206 0.00038
Cl23 0.01615 0.00100 0.01464
Cl24 -0.00078 0.00180 0.00109
Cl25 0.00162 -0.00048 -0.00121
Cl26 0.00036 0.00102 0.00088
Cl27 0.00073 0.00141 -0.00016
Cl28 0.00168 0.00149 0.00043
Cl29 -0.00046 0.00071 -0.00138
Cl30 0.00007 -0.00085 -0.00109
Cl31 -0.00131 -0.00050 -0.00107
Cl32 -0.00165 0.00050 -0.00203
Cl33 -0.00108 -0.00079 -0.00097
Cl34 -0.00295 -0.00085 -0.00241
Cl35 -0.00084 -0.00101 -0.00067
Cl36 -0.00314 -0.00232 -0.00157
Co1 0.00477 -0.00114 -0.00637
Co2 -0.00742 0.00003 0.00640
Cu1 -0.00120 -0.00038 0.00065
Cu2 -0.02065 -0.00360 -0.06482
Cu3 0.00164 0.00040 0.00051
Cu4 0.00233 0.00043 -0.00004
Cu5 -0.00023 -0.00025 0.00087
Cu6 -0.00044 0.00045 0.00178
Cu7 -0.00069 -0.00084 0.00293
Cu8 0.00261 -0.00030 -0.00123
Cu9 0.00533 0.00478 0.00376

Cu2 moved by -0.00584 -0.00436 -0.01311; energy -112418.657680
B1 -0.00006 -0.00189 0.00045
B2 0.00039 0.00004 0.00000
Al1 0.00251 0.00138 0.00476
Al2 -0.00072 -0.00249 -0.00017
Al3 -0.00096 0.00194 0.00045
P1 -0.00622 0.01366 -0.00730
P2 -0.00039 -0.00083 -0.00044
Cl1 -0.00168 -0.02782 -0.02181
Cl2 -0.00018 0.00495 -0.00319
Cl3 -0.00010 0.00207 0.00170
Cl4 -0.00049 -0.00335 0.00120
Cl5 0.00010 -0.00053 -0.00100
Cl6 0.00078 -0.00099 -0.00229
Cl7 -0.00081 0.00017 0.00026
Cl8 0.00775 0.00484 -0.01561
Cl9 -0.00161 0.00083 -0.00084
Cl10 -0.00096 -0.00263 -0.00073
Cl11 -0.00100 -0.00168 -0.00040
Cl12 0.00020 0.00112 0.00051
Cl13 0.00148 0.00088 0.00003
Cl14 0.00127 0.00131 -0.00069
Cl15 0.00020 -0.00099 0.00134
Cl16 -0.00124 0.00000 -0.00071
Cl17 -0.00044 0.00047 0.00072
Cl18 -0.00022 -0.00018 0.00048
Cl19 0.00040 -0.00075 0.00003
Cl20 0.00049 0.00038 0.00102
Cl21 -0.00031 -0.00277 -0.00202
Cl22 -0.00094 0.00066 -0.00330
Cl23 -0.02287 0.00071 -0.01198
Cl24 0.00155 0.00277 0.00019
Cl25 0.00143 -0.00054 -0.00120
Cl26 -0.00022 0.00029 -0.00148
Cl27 0.00026 -0.00001 -0.00042
Cl28 0.00176 0.00122 0.00031
Cl29 0.00000 0.00098 0.00039
Cl30 0.00023 0.00019 -0.00071
Cl31 -0.00020 -0.00026 0.00107
Cl32 -0.00123 -0.00088 0.00139
Cl33 -0.00045 0.00001 -0.00024
Cl34 -0.00218 -0.00168 0.00058
Cl35 -0.00026 -0.00088 0.00002
Cl36 0.00006 -0.00050 0.00007
Co1 -0.00248 -0.00004 0.00498
Co2 0.00564 0.00740 -0.00435
Cu1 -0.00098 -0.00084 0.00075
Cu2 0.02253 0.00338 0.06439
Cu3 0.00214 0.00041 0.00012
Cu4 0.00197 0.00022 -0.00128
Cu5 -0.00028 -0.00017 0.00116
Cu6 -0.00168 0.00039 0.00098
Cu7 -0.00126 -0.00162 -0.00483
Cu8 0.00238 -0.00081 -0.00260
Cu9 -0.00310 0.00243 0.00027

Cu3 moved by 0.01500 0.00000 0.00001; energy -112418.657748
B1 -0.00100 -0.00436 0.00519
B2 0.00311 0.00023 0.00204
Al1 0.00117 0.00095 -0.00124
Al2 0.00730 -0.00215 -0.00734
Al3 -0.00135 -0.00317 -0.00069
P1 0.00025 -0.00111 -0.00200
P2 -0.00044 0.00044 0.00137
Cl1 -0.00181 -0.00293 0.00269
Cl2 0.00185 0.00051 0.00100
Cl3 -0.00031 0.00242 0.00187
Cl4 -0.00087 0.00020 0.00042
Cl5 0.00001 -0.00017 -0.00022
Cl6 0.00067 -0.00125 -0.00060
Cl7 -0.00031 0.00033 0.00084
Cl8 0.00068 -0.00051 0.00052
Cl9 -0.00279 0.00148 -0.00024
Cl10 -0.00112 -0.00317 0.00102
Cl11 0.01312 0.01314 0.01285
Cl12 -0.00219 0.00045 0.00099
Cl13 0.00158 0.00104 -0.00068
Cl14 0.00121 -0.01078 -0.00329
Cl15 0.00313 -0.00216 -0.00084
Cl16 -0.00084 0.00067 -0.00119
Cl17 -0.00002 -0.00038 0.00059
Cl18 -0.00044 0.00016 -0.00013
Cl19 0.00066 -0.00072 -0.00025
Cl20 0.00014 0.00009 0.00076
Cl21 -0.00071 -0.00207 -0.00135
Cl22 0.00121 0.00150 -0.00115
Cl23 -0.00244 0.00078 0.00174
Cl24 0.00034 0.00217 0.00061
Cl25 0.00105 -0.00283 0.00938
Cl26 -0.00022 0.00129 -0.00066
Cl27 0.00128 0.00100 0.00016
Cl28 0.00109 0.00213 0.00025
Cl29 -0.00017 0.00034 -0.00075
Cl30 -0.00065 -0.00041 -0.00135
Cl31 -0.00187 -0.00065 0.00014
Cl32 0.04200 -0.00904 -0.02665
Cl33 -0.00102 -0.00031 -0.00059
Cl34 -0.00272 -0.00127 -0.00095
Cl35 -0.00079 -0.00088 -0.00025
Cl36 -0.00167 -0.00140 -0.00073
Co1 0.00121 -0.00028 -0.00039
Co2 -0.00350 0.00639 -0.00337
Cu1 -0.00021 -0.00079 0.00046
Cu2 0.00006 0.00092 0.00028
Cu3 -0.06013 0.00995 0.00970
Cu4 0.00310 0.00024 -0.00032
Cu5 -0.00043 0.00009 0.00094
Cu6 -0.00170 0.00027 0.00124
Cu7 -0.00072 -0.00096 -0.00092
Cu8 0.00490 0.00081 -0.00075
Cu9 0.00135 0.00375 0.00186

Cu3 moved by -0.01500 0.00000 -0.00001; energy -112418.657698
B1 -0.00255 0.00018 -0.00054
B2 0.00196 0.00057 0.00219
Al1 0.00045 0.00109 -0.00035
Al2 -0.00943 -0.00102 0.00798
Al3 -0.00167 0.00512 -0.00054
P1 0.00071 -0.00055 0.00059
P2 -0.00043 -0.00149 -0.00247
Cl1 -0.00106 -0.00231 0.00124
Cl2 0.00134 0.00076 -0.00087
Cl3 0.00046 0.00189 0.00109
Cl4 -0.00122 -0.00023 0.00010
Cl5 0.00037 -0.00033 -0.00042
Cl6 0.00078 -0.00121 -0.00091
Cl7 -0.00016 0.00035 0.00047
Cl8 0.00101 -0.00052 0.00024
Cl9 -0.00033 -0.00088 -0.00170
Cl10 -0.00081 -0.00215 -0.00255
Cl11 -0.01605 -0.01798 -0.01494
Cl12 0.00252 0.00156 -0.00028
Cl13 0.00215 -0.00038 0.00007
Cl14 0.00165 0.01383 0.00082
Cl15 0.00112 -0.00091 0.00021
Cl16 -0.00059 -0.00037 -0.00058
Cl17 -0.00078 0.00111 0.00088
Cl18 0.00010 -0.00062 0.00152
Cl19 0.00017 -0.00057 0.00006
Cl20 0.00062 0.00059 0.00114
Cl21 -0.00090 -0.00171 -0.00128
Cl22 0.00012 0.00123 -0.00175
Cl23 -0.00238 0.00090 0.00190
Cl24 0.00043 0.00240 0.00068
Cl25 0.00181 0.00189 -0.01169
Cl26 0.00036 0.00002 0.00006
Cl27 -0.00028 0.00039 -0.00074
Cl28 0.00235 0.00059 0.00050
Cl29 -0.00028 0.00139 -0.00022
Cl30 0.00096 -0.00025 -0.00044
Cl31 0.00038 -0.00010 -0.00014
Cl32 -0.04188 0.00828 0.02368
Cl33 -0.00051 -0.00049 -0.00061
Cl34 -0.00240 -0.00126 -0.00087
Cl35 -0.00032 -0.00101 -0.00039
Cl36 -0.00142 -0.00144 -0.00077
Co1 0.00106 -0.00087 -0.00103
Co2 0.00180 0.00097 0.00540
Cu1 -0.00197 -0.00044 0.00092
Cu2 -0.00013 0.00104 0.00089
Cu3 0.06238 -0.00755 -0.00616
Cu4 0.00120 0.00040 -0.00100
Cu5 -0.00008 -0.00049 0.00108
Cu6 -0.00042 0.00056 0.00152
Cu7 -0.00121 -0.00151 -0.00103
Cu8 0.00008 -0.00194 -0.00309
Cu9 0.00090 0.00345 0.00216

Cu3 moved by 0.00570 0.01387 0.00000; energy -112418.657881
B1 -0.00592 0.00223 -0.00932
B2 0.00238 0.00117 0.00205
Al1 0.00101 0.00198 -0.00043
Al2 0.00725 -0.00368 -0.00751
Al3 -0.00318 0.00360 -0.00152
P1 0.00024 -0.00120 -0.00112
P2 -0.00001 0.00050 0.00024
Cl1 -0.00173 -0.00268 0.00235
Cl2 0.00169 0.00063 0.00035
Cl3 0.00002 0.00211 0.00159
Cl4 -0.00082 0.00028 0.00031
Cl5 0.00017 -0.00063 -0.00026
Cl6 0.00069 -0.00131 -0.00081
Cl7 -0.00048 -0.00003 0.00055
Cl8 0.00082 -0.00076 0.00013
Cl9 -0.00229 0.00210 -0.00036
Cl10 -0.00169 -0.00317 0.00083
Cl11 0.01373 0.01100 0.01262
Cl12 -0.00200 0.00054 0.00108
Cl13 0.00260 -0.00222 0.00156
Cl14 -0.00938 0.02973 0.00934
Cl15 0.00169 -0.00112 0.00108
Cl16 0.00108 0.00105 0.00041
Cl17 -0.00013 -0.00035 0.00067
Cl18 -0.00024 0.00013 0.00027
Cl19 0.00028 -0.00073 -0.00004
Cl20 0.00012 0.00014 0.00066
Cl21 -0.00081 -0.00211 -0.00116
Cl22 0.00096 0.00181 -0.00149
Cl23 -0.00247 0.00075 0.00172
Cl24 0.00017 0.00225 0.00035
Cl25 -0.00163 0.00129 -0.01044
Cl26 0.00023 0.00024 0.00009
Cl27 0.00061 -0.00024 -0.00005
Cl28 0.00209 0.00115 0.00011
Cl29 -0.00077 0.00070 -0.00067
Cl30 0.00006 0.00003 -0.00120
Cl31 -0.00096 -0.00029 0.00001
Cl32 0.00939 -0.00611 -0.00722
Cl33 -0.00070 -0.00102 -0.00067
Cl34 -0.00255 -0.00149 -0.00082
Cl35 -0.00038 -0.00108 -0.00037
Cl36 -0.00157 -0.00153 -0.00074
Co1 0.00133 -0.00033 -0.00042
Co2 -0.00132 0.00373 -0.00129
Cu1 -0.00072 -0.00071 0.00034
Cu2 -0.00024 0.00093 0.00057
Cu3 -0.01186 -0.03982 0.00661
Cu4 0.00201 0.00017 -0.00030
Cu5 0.00008 0.00041 0.00077
Cu6 -0.00065 -0.00029 0.00169
Cu7 -0.00071 -0.00092 -0.00078
Cu8 0.00336 -0.00048 -0.00137
Cu9 0.00119 0.00365 0.00202

Cu3 moved by -0.00570 -0.01387 0.00000; energy -112418.657848
B1 0.00240 -0.00639 0.01411
B2 0.00271 -0.00039 0.00219
Al1 0.00062 0.00005 -0.00118
Al2 -0.00932 0.00052 0.00816
Al3 0.00016 -0.00163 0.00029
P1 0.00073 -0.00047 -0.00032
P2 -0.00086 -0.00155 -0.00132
Cl1 -0.00115 -0.00257 0.00162
Cl2 0.00151 0.00064 -0.00020
Cl3 0.00012 0.00221 0.00137
Cl4 -0.00127 -0.00032 0.00020
Cl5 0.00022 0.00013 -0.00038
Cl6 0.00077 -0.00114 -0.00071
Cl7 0.00001 0.00071 0.00077
Cl8 0.00087 -0.00027 0.00064
Cl9 -0.00083 -0.00149 -0.00158
Cl10 -0.00024 -0.00215 -0.00235
Cl11 -0.01697 -0.01550 -0.01479
Cl12 0.00232 0.00147 -0.00036
Cl13 0.00111 0.00294 -0.00219
Cl14 0.01097 -0.02458 -0.01163
Cl15 0.00260 -0.00196 -0.00178
Cl16 -0.00252 -0.00077 -0.00220
Cl17 -0.00067 0.00109 0.00080
Cl18 -0.00010 -0.00058 0.00111
Cl19 0.00056 -0.00056 -0.00016
Cl20 0.00064 0.00053 0.00123
Cl21 -0.00079 -0.00167 -0.00148
Cl22 0.00041 0.00092 -0.00141
Cl23 -0.00236 0.00093 0.00192
Cl24 0.00061 0.00233 0.00094
Cl25 0.00486 -0.00215 0.00804
Cl26 -0.00009 0.00106 -0.00069
Cl27 0.00038 0.00162 -0.00052
Cl28 0.00136 0.00156 0.00063
Cl29 0.00033 0.00102 -0.00031
Cl30 0.00025 -0.00068 -0.00060
Cl31 -0.00056 -0.00046 -0.00001
Cl32 -0.01246 0.00545 0.00675
Cl33 -0.00083 0.00023 -0.00054
Cl34 -0.00258 -0.00104 -0.00100
Cl35 -0.00073 -0.00081 -0.00027
Cl36 -0.00152 -0.00131 -0.00076
Co1 0.00093 -0.00083 -0.00098
Co2 -0.00050 0.00373 0.00323
Cu1 -0.00146 -0.00051 0.00105
Cu2 0.00016 0.00102 0.00059
Cu3 0.01849 0.03944 -0.00560
Cu4 0.00231 0.00047 -0.00102
Cu5 -0.00059 -0.00080 0.00125
Cu6 -0.00150 0.00111 0.00105
Cu7 -0.00122 -0.00155 -0.00116
Cu8 0.00166 -0.00062 -0.00244
Cu9 0.00107 0.00355 0.00200

Cu3 moved by 0.00584 0.00436 0.01311; energy -112418.657930
B1 -0.00354 -0.00300 -0.00287
B2 0.00244 0.00097 0.00213
Al1 0.00103 0.00110 -0.00065
Al2 0.00640 -0.00297 -0.00885
Al3 0.00113 -0.00948 -0.00379
P1 -0.00042 -0.00089 -0.00005
P2 -0.00024 0.00092 0.00190
Cl1 -0.00126 -0.00245 0.00155
Cl2 0.00155 0.00073 -0.00035
Cl3 0.00085 0.00209 0.00120
Cl4 -0.00089 0.00013 0.00026
Cl5 0.00008 -0.00027 -0.00025
Cl6 0.00071 -0.00121 -0.00091
Cl7 -0.00023 0.00027 0.00067
Cl8 0.00077 -0.00051 0.00031
Cl9 -0.00249 0.00147 -0.00013
Cl10 -0.00073 -0.00314 0.00114
Cl11 0.01116 0.01049 0.01163
Cl12 -0.00220 0.00053 0.00125
Cl13 0.00232 -0.00065 0.00072
Cl14 -0.00197 0.01065 0.00407
Cl15 0.00229 -0.00228 0.00020
Cl16 0.00008 0.00066 -0.00037
Cl17 -0.00010 -0.00040 0.00063
Cl18 -0.00039 0.00006 -0.00016
Cl19 0.00097 -0.00072 -0.00049
Cl20 -0.00023 -0.00014 0.00068
Cl21 -0.00076 -0.00185 -0.00139
Cl22 0.00075 0.00194 -0.00150
Cl23 -0.00248 0.00088 0.00179
Cl24 -0.00001 0.00199 0.00041
Cl25 0.00585 -0.00540 0.02542
Cl26 -0.00081 0.00281 -0.00121
Cl27 0.00142 0.00192 0.00047
Cl28 0.00035 0.00222 0.00117
Cl29 -0.00017 0.00120 -0.00049
Cl30 -0.00049 -0.00046 -0.00063
Cl31 -0.00047 -0.00012 -0.00010
Cl32 -0.00713 0.00006 -0.00096
Cl33 -0.00069 -0.00083 -0.00060
Cl34 -0.00259 -0.00130 -0.00086
Cl35 -0.00044 -0.00103 -0.00040
Cl36 -0.00158 -0.00151 -0.00078
Co1 0.00155 -0.00060 -0.00011
Co2 -0.00008 0.00259 0.00167
Cu1 -0.00036 -0.00067 0.00033
Cu2 -0.00001 0.00092 0.00067
Cu3 -0.01185 -0.00588 -0.03251
Cu4 0.00230 0.00005 -0.00057
Cu5 -0.00041 -0.00004 0.00100
Cu6 -0.00135 -0.00010 0.00114
Cu7 -0.00087 -0.00139 -0.00109
Cu8 0.00210 -0.00088 -0.00254
Cu9 0.00118 0.00354 0.00222

Cu3 moved by -0.00584 -0.00436 -0.01311; energy -112418.657897
B1 0.00002 -0.00119 0.00761
B2 0.00264 -0.00018 0.00211
Al1 0.00059 0.00094 -0.00095
Al2 -0.00852 -0.00015 0.00956
Al3 -0.00415 0.01148 0.00257
P1 0.00139 -0.00077 -0.00139
P2 -0.00063 -0.00197 -0.00300
Cl1 -0.00162 -0.00279 0.00242
Cl2 0.00165 0.00054 0.00050
Cl3 -0.00070 0.00223 0.00176
Cl4 -0.00120 -0.00017 0.00026
Cl5 0.00031 -0.00024 -0.00038
Cl6 0.00074 -0.00124 -0.00060
Cl7 -0.00024 0.00041 0.00065
Cl8 0.00092 -0.00051 0.00046
Cl9 -0.00062 -0.00087 -0.00181
Cl10 -0.00120 -0.00217 -0.00268
Cl11 -0.01406 -0.01498 -0.01343
Cl12 0.00254 0.00148 -0.00054
Cl13 0.00141 0.00132 -0.00134
Cl14 0.00456 -0.00767 -0.00681
Cl15 0.00199 -0.00082 -0.00087
Cl16 -0.00152 -0.00036 -0.00142
Cl17 -0.00070 0.00114 0.00084
Cl18 0.00006 -0.00052 0.00155
Cl19 -0.00014 -0.00057 0.00029
Cl20 0.00099 0.00082 0.00121
Cl21 -0.00084 -0.00193 -0.00125
Cl22 0.00062 0.00079 -0.00144
Cl23 -0.00235 0.00079 0.00184
Cl24 0.00080 0.00260 0.00089
Cl25 -0.00235 0.00343 -0.02613
Cl26 0.00095 -0.00151 0.00062
Cl27 -0.00044 -0.00055 -0.00105
Cl28 0.00311 0.00048 -0.00044
Cl29 -0.00028 0.00051 -0.00049
Cl30 0.00080 -0.00019 -0.00117
Cl31 -0.00105 -0.00063 0.00010
Cl32 0.00402 -0.00027 0.00055
Cl33 -0.00084 0.00004 -0.00060
Cl34 -0.00254 -0.00123 -0.00096
Cl35 -0.00067 -0.00086 -0.00024
Cl36 -0.00151 -0.00132 -0.00073
Co1 0.00071 -0.00057 -0.00129
Co2 -0.00174 0.00484 0.00027
Cu1 -0.00183 -0.00055 0.00107
Cu2 -0.00007 0.00103 0.00049
Cu3 0.01693 0.00840 0.03188
Cu4 0.00201 0.00060 -0.00075
Cu5 -0.00009 -0.00036 0.00102
Cu6 -0.00080 0.00091 0.00162
Cu7 -0.00105 -0.00107 -0.00086
Cu8 0.00291 -0.00023 -0.00128
Cu9 0.00107 0.00366 0.00179

Cu4 moved by 0.01500 0.00000 0.00001; energy -112418.657984
B1 0.00848 0.00514 0.00716
B2 0.00216 -0.00077 0.00518
Al1 0.00101 0.00109 0.00029
Al2 -0.00100 -0.00680 -0.00049
Al3 -0.00113 0.00057 -0.00097
P1 0.00058 -0.00030 0.00126
P2 0.00017 0.00013 -0.00083
Cl1 -0.00228 -0.00274 0.00189
Cl2 0.00136 0.00086 -0.00118
Cl3 0.00052 0.00192 0.00111
Cl4 -0.00137 -0.00040 -0.00024
Cl5 0.00024 -0.00038 -0.00044
Cl6 0.00063 -0.00104 -0.00158
Cl7 -0.00009 0.00035 0.00038
Cl8 0.00070 -0.00061 0.00004
Cl9 0.00032 -0.00145 0.00706
Cl10 -0.00130 -0.00173 -0.00120
Cl11 -0.00107 -0.00087 -0.00076
Cl12 0.00099 0.00153 0.00076
Cl13 0.00092 -0.00201 -0.00082
Cl14 -0.00062 0.00172 -0.00297
Cl15 -0.00156 -0.00192 0.00073
Cl16 0.00157 -0.00420 -0.00962
Cl17 -0.00102 0.00043 0.00090
Cl18 0.00000 -0.00052 0.00107
Cl19 0.00048 -0.00074 -0.00026
Cl20 -0.00001 0.00018 0.00078
Cl21 -0.00086 -0.00165 -0.00086
Cl22 0.00032 0.00157 -0.00121
Cl23 -0.00232 0.00065 0.00129
Cl24 0.00036 0.00240 0.00076
Cl25 0.00131 -0.00017 -0.00122
Cl26 -0.00001 0.00072 -0.00026
Cl27 0.00035 0.00105 -0.00008
Cl28 0.00163 0.00149 0.00055
Cl29 0.00260 0.00005 -0.00015
Cl30 0.00059 0.00003 -0.00122
Cl31 0.01474 0.02468 0.01537
Cl32 -0.00302 -0.00017 -0.00089
Cl33 -0.00095 0.00018 -0.00095
Cl34 -0.00626 -0.00820 -0.00244
Cl35 0.00067 -0.00130 -0.00116
Cl36 -0.00124 -0.00127 -0.00101
Co1 0.00136 -0.00119 -0.00151
Co2 0.00108 0.00230 0.00085
Cu1 -0.00124 -0.00048 0.00070
Cu2 -0.00027 0.00098 0.00090
Cu3 0.00283 -0.00015 0.00024
Cu4 -0.02853 -0.00676 -0.01255
Cu5 -0.00015 -0.00036 0.00070
Cu6 -0.00002 0.00012 0.00132
Cu7 0.00299 -0.00273 -0.00496
Cu8 0.00388 -0.00133 -0.00411
Cu9 0.00147 0.00210 0.00468

Cu4 moved by -0.01500 0.00000 -0.00001; energy -112418.657918
B1 -0.01196 -0.00936 -0.00245
B2 0.00292 0.00156 -0.00098
Al1 0.00061 0.00095 -0.00188
Al2 -0.00113 0.00378 0.00121
Al3 -0.00190 0.00143 -0.00025
P1 0.00038 -0.00138 -0.00271
P2 -0.00105 -0.00118 -0.00026
Cl1 -0.00059 -0.00251 0.00207
Cl2 0.00183 0.00041 0.00132
Cl3 -0.00037 0.00240 0.00185
Cl4 -0.00072 0.00037 0.00077
Cl5 0.00015 -0.00012 -0.00019
Cl6 0.00082 -0.00141 0.00006
Cl7 -0.00038 0.00033 0.00094
Cl8 0.00099 -0.00041 0.00073
Cl9 -0.00342 0.00177 -0.00870
Cl10 -0.00062 -0.00360 -0.00034
Cl11 -0.00035 -0.00263 -0.00060
Cl12 -0.00066 0.00046 -0.00005
Cl13 0.00281 0.00271 0.00020
Cl14 0.00324 0.00121 0.00035
Cl15 0.00585 -0.00118 -0.00139
Cl16 -0.00219 0.00446 0.00731
Cl17 0.00022 0.00031 0.00056
Cl18 -0.00033 0.00006 0.00032
Cl19 0.00036 -0.00054 0.00007
Cl20 0.00078 0.00050 0.00111
Cl21 -0.00074 -0.00213 -0.00179
Cl22 0.00103 0.00116 -0.00172
Cl23 -0.00250 0.00102 0.00232
Cl24 0.00043 0.00218 0.00052
Cl25 0.00175 -0.00086 -0.00120
Cl26 0.00015 0.00058 -0.00034
Cl27 0.00063 0.00033 -0.00050
Cl28 0.00181 0.00122 0.00020
Cl29 -0.00314 0.00168 -0.00082
Cl30 -0.00031 -0.00068 -0.00057
Cl31 -0.01689 -0.02664 -0.01613
Cl32 0.00015 -0.00020 0.00026
Cl33 -0.00057 -0.00098 -0.00025
Cl34 0.00122 0.00530 0.00077
Cl35 -0.00178 -0.00059 0.00054
Cl36 -0.00185 -0.00153 -0.00050
Co1 0.00090 0.00003 0.00014
Co2 -0.00288 0.00514 0.00119
Cu1 -0.00093 -0.00074 0.00069
Cu2 0.00020 0.00098 0.00028
Cu3 0.00094 0.00096 0.00039
Cu4 0.03307 0.00888 0.01177
Cu5 -0.00036 -0.00003 0.00132
Cu6 -0.00213 0.00072 0.00143
Cu7 -0.00524 0.00059 0.00331
Cu8 0.00100 0.00015 0.00030
Cu9 0.00078 0.00509 -0.00066

Cu4 moved by 0.00570 0.01387 0.00000; energy -112418.657535
B1 0.00288 -0.00067 0.00366
B2 -0.00002 0.00349 -0.00732
Al1 0.00125 0.00109 -0.00003
Al2 -0.00290 0.00147 -0.00063
Al3 -0.00145 0.00176 -0.00013
P1 0.00092 -0.00109 0.00008
P2 -0.00057 0.00075 -0.00068
Cl1 -0.00194 -0.00254 0.00178
Cl2 0.00143 0.00085 -0.00077
Cl3 0.00011 0.00220 0.00150
Cl4 -0.00135 -0.00025 0.00010
Cl5 0.00014 -0.00035 -0.00031
Cl6 0.00060 -0.00095 -0.00158
Cl7 -0.00017 0.00028 0.00048
Cl8 0.00062 -0.00064 0.00008
Cl9 -0.00751 0.00378 -0.01278
Cl10 -0.00068 -0.00317 -0.00040
Cl11 -0.00007 -0.00197 -0.00101
Cl12 0.00022 -0.00005 0.00072
Cl13 0.00102 0.00006 -0.00037
Cl14 0.00057 0.00197 -0.00237
Cl15 0.00060 -0.00144 0.00027
Cl16 -0.00099 -0.00211 -0.00256
Cl17 -0.00061 -0.00001 0.00095
Cl18 -0.00011 -0.00049 0.00108
Cl19 0.00060 -0.00075 -0.00041
Cl20 0.00022 0.00014 0.00078
Cl21 -0.00078 -0.00176 -0.00114
Cl22 0.00048 0.00143 -0.00143
Cl23 -0.00260 0.00121 0.00216
Cl24 0.00045 0.00244 0.00069
Cl25 0.00154 -0.00073 -0.00121
Cl26 0.00002 0.00059 -0.00045
Cl27 0.00066 0.00036 -0.00059
Cl28 0.00151 0.00099 0.00017
Cl29 0.00049 0.00140 -0.00040
Cl30 -0.00001 0.00008 -0.00109
Cl31 0.02790 0.03320 0.02584
Cl32 -0.00265 -0.00017 -0.00065
Cl33 0.00020 -0.00224 0.00102
Cl34 -0.00750 0.05334 0.00057
Cl35 -0.00056 -0.00129 0.00049
Cl36 -0.00009 -0.00074 0.00012
Co1 0.00114 -0.00090 -0.00093
Co2 0.00026 0.00287 0.00119
Cu1 -0.00065 -0.00020 0.00054
Cu2 -0.00013 0.00097 0.00082
Cu3 0.00218 0.00007 0.00007
Cu4 -0.01526 -0.08854 -0.01156
Cu5 -0.00054 -0.00001 0.00102
Cu6 -0.00086 -0.00013 0.00140
Cu7 -0.00408 -0.00346 0.00250
Cu8 0.00441 -0.00171 -0.00447
Cu9 0.00166 0.00160 0.00521

Cu4 moved by -0.00570 -0.01387 0.00000; energy -112418.657507
B1 -0.00635 -0.00352 0.00106
B2 0.00513 -0.00270 0.01165
Al1 0.00037 0.00095 -0.00155
Al2 0.00082 -0.00469 0.00129
Al3 -0.00157 0.00022 -0.00110
P1 0.00004 -0.00056 -0.00148
P2 -0.00029 -0.00181 -0.00042
Cl1 -0.00095 -0.00271 0.00217
Cl2 0.00176 0.00042 0.00090
Cl3 0.00005 0.00211 0.00144
Cl4 -0.00074 0.00021 0.00041
Cl5 0.00025 -0.00015 -0.00034
Cl6 0.00085 -0.00150 0.00004
Cl7 -0.00030 0.00041 0.00084
Cl8 0.00106 -0.00038 0.00068
Cl9 0.00461 -0.00297 0.01102
Cl10 -0.00126 -0.00211 -0.00116
Cl11 -0.00137 -0.00152 -0.00032
Cl12 0.00014 0.00209 0.00000
Cl13 0.00271 0.00063 -0.00025
Cl14 0.00205 0.00097 -0.00026
Cl15 0.00367 -0.00166 -0.00092
Cl16 -0.00041 0.00236 0.00080
Cl17 -0.00019 0.00076 0.00052
Cl18 -0.00022 0.00003 0.00032
Cl19 0.00023 -0.00054 0.00021
Cl20 0.00054 0.00053 0.00112
Cl21 -0.00082 -0.00202 -0.00151
Cl22 0.00087 0.00130 -0.00149
Cl23 -0.00223 0.00045 0.00145
Cl24 0.00033 0.00214 0.00059
Cl25 0.00151 -0.00029 -0.00120
Cl26 0.00012 0.00071 -0.00014
Cl27 0.00032 0.00103 0.00001
Cl28 0.00193 0.00173 0.00058
Cl29 -0.00094 0.00030 -0.00055
Cl30 0.00030 -0.00073 -0.00069
Cl31 -0.03166 -0.03597 -0.02793
Cl32 -0.00023 -0.00019 0.00001
Cl33 -0.00175 0.00148 -0.00225
Cl34 0.00139 -0.05154 -0.00249
Cl35 -0.00052 -0.00060 -0.00117
Cl36 -0.00303 -0.00210 -0.00165
Co1 0.00112 -0.00026 -0.00045
Co2 -0.00204 0.00455 0.00085
Cu1 -0.00154 -0.00103 0.00086
Cu2 0.00005 0.00099 0.00036
Cu3 0.00160 0.00073 0.00056
Cu4 0.02258 0.08666 0.01223
Cu5 0.00004 -0.00040 0.00100
Cu6 -0.00127 0.00097 0.00136
Cu7 0.00214 0.00105 -0.00446
Cu8 0.00052 0.00055 0.00066
Cu9 0.00058 0.00558 -0.00119

Cu4 moved by 0.00584 0.00436 0.01311; energy -112418.657819
B1 -0.00210 -0.00377 -0.00064
B2 0.00162 -0.00142 -0.00225
Al1 0.00151 0.00056 0.00089
Al2 0.00044 -0.01325 -0.00435
Al3 -0.00109 0.00097 -0.00037
P1 0.00073 0.00020 0.00216
P2 -0.00053 0.00032 -0.00058
Cl1 -0.00200 -0.00292 0.00148
Cl2 0.00127 0.00096 -0.00166
Cl3 0.00051 0.00184 0.00080
Cl4 -0.00157 -0.00071 -0.00036
Cl5 0.00012 -0.00008 -0.00053
Cl6 0.00045 -0.00073 -0.00205
Cl7 -0.00005 0.00052 0.00031
Cl8 0.00034 -0.00075 -0.00015
Cl9 0.00113 0.00111 0.01433
Cl10 -0.00183 -0.00015 -0.00181
Cl11 -0.00178 -0.00094 0.00042
Cl12 0.00116 0.00212 0.00128
Cl13 0.00181 0.00068 -0.00002
Cl14 0.00123 0.00135 -0.00052
Cl15 0.00233 -0.00117 0.00000
Cl16 -0.00152 0.00176 0.00208
Cl17 -0.00059 0.00021 0.00092
Cl18 -0.00012 -0.00045 0.00082
Cl19 0.00054 -0.00077 -0.00021
Cl20 0.00028 0.00015 0.00096
Cl21 -0.00086 -0.00159 -0.00151
Cl22 0.00049 0.00122 -0.00159
Cl23 -0.00259 0.00126 0.00311
Cl24 0.00048 0.00231 0.00054
Cl25 0.00141 -0.00047 -0.00117
Cl26 -0.00001 0.00070 -0.00053
Cl27 0.00029 0.00068 -0.00034
Cl28 0.00168 0.00138 0.00040
Cl29 -0.00007 0.00127 -0.00015
Cl30 0.00045 -0.00024 -0.00058
Cl31 0.02214 0.03270 0.01992
Cl32 -0.00250 -0.00029 -0.00017
Cl33 -0.00019 -0.00113 0.00050
Cl34 -0.00536 0.01167 0.00030
Cl35 -0.00039 -0.00070 -0.00020
Cl36 -0.00082 -0.00127 -0.00040
Co1 0.00113 -0.00079 -0.00043
Co2 -0.00012 0.00375 0.00094
Cu1 -0.00114 -0.00061 0.00075
Cu2 -0.00012 0.00119 0.00129
Cu3 0.00254 0.00036 0.00010
Cu4 -0.02187 -0.03449 -0.03428
Cu5 -0.00012 -0.00086 0.00108
Cu6 -0.00107 0.00026 0.00125
Cu7 -0.00200 -0.00166 0.00072
Cu8 0.00516 -0.00153 -0.00532
Cu9 0.00122 0.00121 0.00484

Cu4 moved by -0.00584 -0.00436 -0.01311; energy -112418.657798
B1 -0.00143 -0.00046 0.00534
B2 0.00344 0.00221 0.00633
Al1 0.00012 0.00147 -0.00247
Al2 -0.00256 0.01008 0.00498
Al3 -0.00194 0.00103 -0.00085
P1 0.00024 -0.00186 -0.00357
P2 -0.00035 -0.00136 -0.00052
Cl1 -0.00087 -0.00233 0.00248
Cl2 0.00192 0.00032 0.00178
Cl3 -0.00035 0.00247 0.00216
Cl4 -0.00053 0.00067 0.00087
Cl5 0.00027 -0.00042 -0.00011
Cl6 0.00101 -0.00171 0.00051
Cl7 -0.00042 0.00016 0.00100
Cl8 0.00135 -0.00028 0.00091
Cl9 -0.00380 -0.00123 -0.01524
Cl10 -0.00010 -0.00515 0.00025
Cl11 0.00035 -0.00256 -0.00177
Cl12 -0.00081 -0.00012 -0.00057
Cl13 0.00192 0.00004 -0.00059
Cl14 0.00139 0.00159 -0.00211
Cl15 0.00197 -0.00192 -0.00065
Cl16 0.00013 -0.00142 -0.00379
Cl17 -0.00022 0.00054 0.00055
Cl18 -0.00021 -0.00002 0.00058
Cl19 0.00031 -0.00052 0.00000
Cl20 0.00048 0.00051 0.00093
Cl21 -0.00074 -0.00219 -0.00114
Cl22 0.00086 0.00151 -0.00134
Cl23 -0.00224 0.00042 0.00054
Cl24 0.00031 0.00227 0.00074
Cl25 0.00166 -0.00056 -0.00125
Cl26 0.00015 0.00060 -0.00007
Cl27 0.00070 0.00071 -0.00024
Cl28 0.00176 0.00133 0.00034
Cl29 -0.00037 0.00044 -0.00080
Cl30 -0.00015 -0.00040 -0.00120
Cl31 -0.02580 -0.03600 -0.02122
Cl32 -0.00040 -0.00008 -0.00048
Cl33 -0.00133 0.00029 -0.00169
Cl34 0.00021 -0.01441 -0.00216
Cl35 -0.00073 -0.00118 -0.00043
Cl36 -0.00229 -0.00149 -0.00112
Co1 0.00113 -0.00038 -0.00095
Co2 -0.00167 0.00367 0.00111
Cu1 -0.00103 -0.00061 0.00064
Cu2 0.00004 0.00076 -0.00011
Cu3 0.00124 0.00044 0.00052
Cu4 0.02793 0.03847 0.03331
Cu5 -0.00039 0.00045 0.00095
Cu6 -0.00106 0.00058 0.00151
Cu7 -0.00001 -0.00075 -0.00263
Cu8 -0.00016 0.00039 0.00147
Cu9 0.00107 0.00599 -0.00077

Cu5 moved by 0.01500 0.00000 0.00001; energy -112418.657892
B1 -0.00174 -0.00115 0.00336
B2 0.00278 -0.00063 0.00140
Al1 0.00928 0.00054 -0.00827
Al2 -0.00082 -0.00344 0.00433
Al3 0.00676 0.00739 0.00274
P1 0.00059 -0.00118 -0.00117
P2 -0.00034 -0.00005 -0.00028
Cl1 -0.00172 -0.00257 0.00209
Cl2 0.00167 0.00064 0.00031
Cl3 -0.00017 0.00248 0.00173
Cl4 -0.00101 0.00007 0.00031
Cl5 -0.00120 0.00083 0.00037
Cl6 0.00026 -0.00156 0.00093
Cl7 0.01512 0.01316 0.01625
Cl8 -0.00127 -0.00126 0.00095
Cl9 -0.00185 0.00111 -0.00144
Cl10 -0.00103 -0.00932 -0.00333
Cl11 0.00002 -0.00198 -0.00133
Cl12 -0.00033 0.00156 -0.00023
Cl13 0.00183 -0.00035 -0.00076
Cl14 0.00131 0.00127 -0.00159
Cl15 0.00236 -0.00169 -0.00060
Cl16 -0.00099 -0.00017 -0.00129
Cl17 -0.00043 0.00015 0.00067
Cl18 -0.00065 -0.00043 0.00073
Cl19 0.00056 -0.00069 -0.00028
Cl20 0.00018 0.00044 0.00092
Cl21 -0.00244 -0.00405 0.01204
Cl22 0.00044 0.00154 -0.00174
Cl23 -0.00242 0.00122 0.00173
Cl24 0.00097 0.00216 0.00124
Cl25 0.00155 -0.00221 -0.00152
Cl26 -0.00074 0.00009 -0.00127
Cl27 0.01395 -0.00146 -0.02375
Cl28 -0.00051 0.00081 0.00065
Cl29 0.00008 0.00102 -0.00065
Cl30 -0.00004 -0.00029 -0.00098
Cl31 -0.00088 -0.00024 0.00016
Cl32 -0.00145 -0.00029 -0.00026
Cl33 -0.00103 0.00023 -0.00010
Cl34 -0.00273 -0.00098 -0.00062
Cl35 -0.00094 -0.00066 0.00001
Cl36 -0.00139 -0.00118 -0.00056
Co1 0.00121 -0.00320 -0.00118
Co2 -0.00066 0.00389 0.00104
Cu1 -0.00019 -0.00065 0.00106
Cu2 0.00073 0.00107 0.00024
Cu3 0.00172 0.00083 0.00006
Cu4 0.00226 -0.00003 -0.00043
Cu5 -0.03828 -0.00205 -0.00174
Cu6 -0.00159 0.00112 0.00144
Cu7 -0.00081 -0.00268 -0.00116
Cu8 0.00258 -0.00063 -0.00189
Cu9 0.00142 0.00346 0.00168

Cu5 moved by -0.01500 0.00000 -0.00001; energy -112418.657897
B1 -0.00179 -0.00304 0.00140
B2 0.00229 0.00142 0.00284
Al1 -0.00763 0.00147 0.00661
Al2 -0.00130 0.00029 -0.00363
Al3 -0.00975 -0.00540 -0.00401
P1 0.00037 -0.00048 -0.00026
P2 -0.00052 -0.00101 -0.00080
Cl1 -0.00116 -0.00268 0.00188
Cl2 0.00152 0.00064 -0.00017
Cl3 0.00032 0.00183 0.00122
Cl4 -0.00108 -0.00010 0.00021
Cl5 0.00156 -0.00131 -0.00100
Cl6 0.00117 -0.00091 -0.00242
Cl7 -0.01729 -0.01369 -0.01582
Cl8 0.00292 0.00022 -0.00018
Cl9 -0.00125 -0.00052 -0.00051
Cl10 -0.00080 0.00424 0.00184
Cl11 -0.00146 -0.00151 -0.00002
Cl12 0.00069 0.00046 0.00095
Cl13 0.00190 0.00103 0.00014
Cl14 0.00130 0.00166 -0.00105
Cl15 0.00192 -0.00141 -0.00007
Cl16 -0.00044 0.00044 -0.00049
Cl17 -0.00037 0.00060 0.00080
Cl18 0.00032 -0.00003 0.00067
Cl19 0.00027 -0.00059 0.00007
Cl20 0.00057 0.00024 0.00097
Cl21 0.00049 0.00049 -0.01490
Cl22 0.00090 0.00119 -0.00120
Cl23 -0.00240 0.00044 0.00192
Cl24 -0.00017 0.00244 0.00005
Cl25 0.00152 0.00121 -0.00090
Cl26 0.00093 0.00122 0.00071
Cl27 -0.01180 0.00296 0.02164
Cl28 0.00397 0.00191 0.00009
Cl29 -0.00054 0.00067 -0.00032
Cl30 0.00034 -0.00035 -0.00082
Cl31 -0.00064 -0.00052 -0.00017
Cl32 -0.00143 -0.00008 -0.00039
Cl33 -0.00050 -0.00102 -0.00110
Cl34 -0.00240 -0.00155 -0.00120
Cl35 -0.00016 -0.00123 -0.00065
Cl36 -0.00170 -0.00166 -0.00095
Co1 0.00109 0.00194 -0.00022
Co2 -0.00112 0.00354 0.00102
Cu1 -0.00199 -0.00058 0.00034
Cu2 -0.00079 0.00088 0.00092
Cu3 0.00206 -0.00003 0.00056
Cu4 0.00204 0.00068 -0.00088
Cu5 0.03844 0.00239 0.00637
Cu6 -0.00054 -0.00028 0.00131
Cu7 -0.00112 0.00022 -0.00079
Cu8 0.00242 -0.00048 -0.00193
Cu9 0.00084 0.00374 0.00233

Cu5 moved by 0.00570 0.01387 0.00000; energy -112418.657936
B1 -0.00160 -0.00118 0.00250
B2 0.00237 -0.00010 0.00184
Al1 0.00932 -0.00109 -0.00871
Al2 -0.00473 0.00171 -0.00927
Al3 0.00192 0.00182 -0.00030
P1 0.00026 0.00097 -0.00018
P2 0.00005 -0.00040 -0.00026
Cl1 -0.00154 -0.00274 0.00200
Cl2 0.00160 0.00049 -0.00006
Cl3 0.00051 0.00170 0.00119
Cl4 -0.00139 -0.00102 0.00000
Cl5 -0.00055 0.00147 0.00027
Cl6 -0.00012 -0.00145 0.00086
Cl7 0.01206 0.01086 0.01632
Cl8 -0.00137 -0.00131 0.00112
Cl9 -0.00073 -0.00161 0.00015
Cl10 -0.00623 0.01351 0.00691
Cl11 -0.00106 -0.00242 0.00079
Cl12 0.00146 0.00163 0.00137
Cl13 0.00179 -0.00031 -0.00067
Cl14 0.00135 0.00115 -0.00126
Cl15 0.00225 -0.00173 -0.00018
Cl16 -0.00113 -0.00017 -0.00092
Cl17 -0.00047 0.00039 0.00063
Cl18 -0.00058 -0.00034 0.00065
Cl19 0.00037 -0.00066 -0.00018
Cl20 0.00029 0.00005 0.00114
Cl21 -0.00511 -0.00134 -0.01270
Cl22 0.00083 0.00118 -0.00108
Cl23 -0.00281 0.00108 0.00152
Cl24 0.00109 0.00238 0.00058
Cl25 0.00086 -0.00094 -0.00115
Cl26 0.00004 0.00082 -0.00078
Cl27 0.00939 -0.00007 -0.01036
Cl28 0.00119 0.00131 0.00052
Cl29 0.00013 0.00068 -0.00042
Cl30 0.00025 -0.00061 -0.00084
Cl31 -0.00072 -0.00043 0.00033
Cl32 -0.00148 -0.00042 -0.00016
Cl33 -0.00083 -0.00011 -0.00043
Cl34 -0.00258 -0.00103 -0.00080
Cl35 -0.00047 -0.00094 -0.00028
Cl36 -0.00140 -0.00126 -0.00062
Co1 0.00000 0.00085 -0.00090
Co2 -0.00109 0.00413 0.00072
Cu1 -0.00103 -0.00065 0.00099
Cu2 0.00050 0.00105 0.00029
Cu3 0.00209 0.00106 0.00010
Cu4 0.00204 0.00044 -0.00128
Cu5 -0.01602 -0.02856 0.01126
Cu6 -0.00178 0.00068 0.00121
Cu7 -0.00100 -0.00174 -0.00100
Cu8 0.00243 -0.00033 -0.00199
Cu9 0.00140 0.00352 0.00153

Cu5 moved by -0.00570 -0.01387 0.00000; energy -112418.657944
B1 -0.00193 -0.00302 0.00226
B2 0.00271 0.00088 0.00240
Al1 -0.00770 0.00312 0.00712
Al2 0.00264 -0.00485 0.00997
Al3 -0.00495 0.00015 -0.00096
P1 0.00070 -0.00264 -0.00125
P2 -0.00092 -0.00066 -0.00083
Cl1 -0.00134 -0.00251 0.00196
Cl2 0.00159 0.00078 0.00020
Cl3 -0.00036 0.00262 0.00176
Cl4 -0.00070 0.00099 0.00052
Cl5 0.00093 -0.00197 -0.00090
Cl6 0.00156 -0.00100 -0.00236
Cl7 -0.01396 -0.01085 -0.01584
Cl8 0.00305 0.00028 -0.00036
Cl9 -0.00237 0.00221 -0.00211
Cl10 0.00367 -0.01749 -0.00840
Cl11 -0.00036 -0.00108 -0.00215
Cl12 -0.00113 0.00038 -0.00067
Cl13 0.00193 0.00100 0.00005
Cl14 0.00126 0.00179 -0.00138
Cl15 0.00203 -0.00137 -0.00048
Cl16 -0.00030 0.00045 -0.00086
Cl17 -0.00034 0.00035 0.00083
Cl18 0.00025 -0.00012 0.00074
Cl19 0.00046 -0.00063 -0.00003
Cl20 0.00047 0.00062 0.00075
Cl21 0.00364 -0.00216 0.00969
Cl22 0.00052 0.00155 -0.00186
Cl23 -0.00203 0.00060 0.00212
Cl24 -0.00031 0.00217 0.00072
Cl25 0.00221 -0.00007 -0.00127
Cl26 0.00012 0.00049 0.00020
Cl27 -0.00819 0.00124 0.00968
Cl28 0.00226 0.00141 0.00023
Cl29 -0.00058 0.00101 -0.00056
Cl30 0.00005 -0.00003 -0.00097
Cl31 -0.00079 -0.00033 -0.00033
Cl32 -0.00141 0.00005 -0.00049
Cl33 -0.00069 -0.00068 -0.00077
Cl34 -0.00255 -0.00150 -0.00102
Cl35 -0.00064 -0.00095 -0.00037
Cl36 -0.00169 -0.00158 -0.00088
Co1 0.00229 -0.00210 -0.00047
Co2 -0.00069 0.00329 0.00133
Cu1 -0.00114 -0.00058 0.00041
Cu2 -0.00058 0.00090 0.00088
Cu3 0.00169 -0.00026 0.00052
Cu4 0.00227 0.00020 -0.00003
Cu5 0.01721 0.02754 -0.00799
Cu6 -0.00034 0.00017 0.00155
Cu7 -0.00093 -0.00072 -0.00095
Cu8 0.00257 -0.00078 -0.00183
Cu9 0.00085 0.00368 0.00248

Cu5 moved by 0.00584 0.00436 0.01311; energy -112418.657689
B1 -0.00172 -0.00098 0.00385
B2 0.00171 0.00041 0.00276
Al1 0.00770 -0.00021 -0.00932
Al2 -0.00214 -0.00204 -0.00302
Al3 -0.00316 -0.00081 -0.00406
P1 0.00043 -0.00038 -0.00067
P2 0.00081 -0.00036 0.00053
Cl1 -0.00170 -0.00266 0.00210
Cl2 0.00162 0.00059 0.00011
Cl3 0.00016 0.00211 0.00145
Cl4 -0.00119 -0.00027 0.00020
Cl5 -0.00066 0.00074 0.00044
Cl6 0.00068 -0.00157 0.00078
Cl7 0.01400 0.01316 0.01388
Cl8 -0.00106 -0.00117 0.00122
Cl9 -0.00132 -0.00002 -0.00064
Cl10 -0.00159 -0.00097 0.00051
Cl11 -0.00073 -0.00160 -0.00055
Cl12 0.00043 0.00164 0.00048
Cl13 0.00187 -0.00044 -0.00077
Cl14 0.00120 0.00140 -0.00185
Cl15 0.00233 -0.00166 -0.00096
Cl16 -0.00096 -0.00030 -0.00146
Cl17 -0.00062 0.00029 0.00065
Cl18 -0.00056 -0.00006 0.00041
Cl19 0.00039 -0.00069 -0.00034
Cl20 -0.00025 0.00040 0.00082
Cl21 0.00981 -0.01345 0.05654
Cl22 0.00002 0.00213 -0.00217
Cl23 -0.00310 0.00119 0.00255
Cl24 0.00113 0.00294 0.00142
Cl25 0.00159 -0.00021 -0.00093
Cl26 0.00023 0.00042 0.00075
Cl27 -0.00891 0.00241 0.00910
Cl28 0.00207 0.00164 0.00070
Cl29 -0.00001 0.00047 -0.00058
Cl30 0.00016 -0.00031 -0.00085
Cl31 -0.00070 -0.00039 0.00000
Cl32 -0.00157 -0.00018 -0.00055
Cl33 -0.00057 -0.00060 -0.00075
Cl34 -0.00243 -0.00125 -0.00117
Cl35 0.00006 -0.00092 -0.00075
Cl36 -0.00137 -0.00137 -0.00077
Co1 0.00279 -0.00710 -0.00251
Co2 -0.00007 0.00362 0.00163
Cu1 -0.00097 -0.00079 0.00071
Cu2 0.00054 0.00104 0.00016
Cu3 0.00184 0.00053 0.00026
Cu4 0.00188 0.00039 -0.00065
Cu5 -0.01909 0.00222 -0.06879
Cu6 -0.00151 0.00069 0.00114
Cu7 -0.00116 -0.00092 -0.00116
Cu8 0.00243 -0.00038 -0.00184
Cu9 0.00124 0.00361 0.00196

Cu5 moved by -0.00584 -0.00436 -0.01311; energy -112418.657678
B1 -0.00180 -0.00323 0.00089
B2 0.00338 0.00037 0.00147
Al1 -0.00609 0.00224 0.00775
Al2 0.00002 -0.00108 0.00364
Al3 0.00021 0.00286 0.00286
P1 0.00053 -0.00127 -0.00076
P2 -0.00168 -0.00069 -0.00163
Cl1 -0.00117 -0.00258 0.00186
Cl2 0.00157 0.00068 0.00003
Cl3 0.00000 0.00220 0.00150
Cl4 -0.00091 0.00023 0.00032
Cl5 0.00103 -0.00122 -0.00107
Cl6 0.00076 -0.00089 -0.00228
Cl7 -0.01612 -0.01345 -0.01308
Cl8 0.00274 0.00014 -0.00046
Cl9 -0.00177 0.00058 -0.00130
Cl10 -0.00027 -0.00447 -0.00210
Cl11 -0.00071 -0.00190 -0.00079
Cl12 -0.00008 0.00038 0.00023
Cl13 0.00185 0.00113 0.00015
Cl14 0.00142 0.00153 -0.00078
Cl15 0.00194 -0.00144 0.00031
Cl16 -0.00048 0.00058 -0.00032
Cl17 -0.00018 0.00045 0.00081
Cl18 0.00023 -0.00040 0.00099
Cl19 0.00045 -0.00060 0.00014
Cl20 0.00101 0.00026 0.00107
Cl21 -0.01062 0.00813 -0.05517
Cl22 0.00135 0.00058 -0.00074
Cl23 -0.00172 0.00047 0.00107
Cl24 -0.00035 0.00163 -0.00015
Cl25 0.00147 -0.00081 -0.00148
Cl26 -0.00007 0.00089 -0.00135
Cl27 0.01008 -0.00093 -0.00960
Cl28 0.00135 0.00107 0.00004
Cl29 -0.00044 0.00122 -0.00040
Cl30 0.00014 -0.00035 -0.00095
Cl31 -0.00081 -0.00036 0.00000
Cl32 -0.00131 -0.00019 -0.00009
Cl33 -0.00095 -0.00018 -0.00045
Cl34 -0.00270 -0.00128 -0.00064
Cl35 -0.00116 -0.00097 0.00011
Cl36 -0.00171 -0.00147 -0.00073
Co1 -0.00052 0.00594 0.00118
Co2 -0.00174 0.00380 0.00040
Cu1 -0.00121 -0.00043 0.00070
Cu2 -0.00062 0.00091 0.00101
Cu3 0.00194 0.00028 0.00036
Cu4 0.00243 0.00026 -0.00067
Cu5 0.01915 -0.00010 0.06723
Cu6 -0.00062 0.00016 0.00161
Cu7 -0.00076 -0.00156 -0.00079
Cu8 0.00257 -0.00073 -0.00199
Cu9 0.00101 0.00359 0.00204

Cu6 moved by 0.01500 0.00000 0.00001; energy -112418.657882
B1 -0.00066 -0.00415 0.00655
B2 0.00190 0.00078 0.00064
Al1 0.00289 0.00009 -0.00234
Al2 0.00007 -0.00190 0.00013
Al3 -0.00237 0.00183 -0.00030
P1 0.00138 -0.00122 -0.00080
P2 -0.00059 -0.00028 -0.00065
Cl1 -0.00131 -0.00264 0.00177
Cl2 0.00146 0.00067 -0.00004
Cl3 -0.00054 0.00249 0.00165
Cl4 -0.00126 -0.00027 0.00034
Cl5 -0.00030 0.00078 -0.00023
Cl6 0.00056 -0.00117 -0.00039
Cl7 -0.00071 0.00025 0.00171
Cl8 0.00026 -0.00062 0.00052
Cl9 -0.00207 0.00065 -0.00094
Cl10 -0.00109 -0.00238 -0.00088
Cl11 -0.00119 -0.00193 -0.00050
Cl12 -0.00030 0.00120 0.00047
Cl13 0.00161 0.00104 -0.00067
Cl14 0.00145 0.00260 -0.00393
Cl15 0.00269 -0.00152 -0.00095
Cl16 -0.00185 -0.00009 -0.00185
Cl17 -0.00012 -0.00008 0.00062
Cl18 -0.00024 -0.00012 0.00059
Cl19 0.00010 -0.00076 0.00049
Cl20 0.00059 0.00039 0.00097
Cl21 -0.00050 -0.00161 -0.00134
Cl22 0.00126 0.00150 -0.00130
Cl23 0.00098 0.00167 0.00331
Cl24 0.01583 0.00771 -0.02978
Cl25 0.00198 -0.00104 -0.00131
Cl26 0.00020 0.00044 -0.00033
Cl27 0.00075 0.00063 -0.00038
Cl28 0.00208 0.00152 0.00029
Cl29 0.00176 0.01140 -0.02678
Cl30 0.00004 -0.00073 0.00078
Cl31 -0.00094 -0.00058 0.00050
Cl32 -0.00087 -0.00029 -0.00011
Cl33 -0.00062 -0.00064 -0.00045
Cl34 -0.00230 -0.00186 0.00035
Cl35 -0.00084 -0.00094 0.00019
Cl36 -0.00115 -0.00122 -0.00097
Co1 -0.00184 -0.00091 0.00208
Co2 -0.00138 0.00387 0.00141
Cu1 -0.00077 -0.00222 0.00042
Cu2 0.00076 0.00140 0.00082
Cu3 0.00125 0.00111 0.00004
Cu4 0.00321 0.00011 -0.00107
Cu5 -0.00077 -0.00076 0.00093
Cu6 -0.03920 -0.01289 0.06146
Cu7 0.01056 0.00391 -0.00389
Cu8 0.00905 -0.00697 -0.00851
Cu9 0.00112 0.00372 0.00165

Cu6 moved by -0.01500 0.00000 -0.00001; energy -112418.657919
B1 -0.00288 0.00000 -0.00191
B2 0.00316 -0.00001 0.00358
Al1 -0.00127 0.00193 0.00079
Al2 -0.00218 -0.00125 0.00056
Al3 -0.00067 0.00016 -0.00092
P1 -0.00041 -0.00046 -0.00062
P2 -0.00027 -0.00073 -0.00044
Cl1 -0.00156 -0.00261 0.00218
Cl2 0.00173 0.00061 0.00017
Cl3 0.00069 0.00183 0.00130
Cl4 -0.00084 0.00024 0.00018
Cl5 0.00068 -0.00127 -0.00041
Cl6 0.00089 -0.00127 -0.00114
Cl7 0.00025 0.00042 -0.00042
Cl8 0.00142 -0.00041 0.00024
Cl9 -0.00102 -0.00006 -0.00102
Cl10 -0.00084 -0.00293 -0.00068
Cl11 -0.00025 -0.00156 -0.00085
Cl12 0.00065 0.00081 0.00024
Cl13 0.00211 -0.00036 0.00006
Cl14 0.00121 0.00032 0.00138
Cl15 0.00157 -0.00158 0.00032
Cl16 0.00045 0.00038 0.00010
Cl17 -0.00068 0.00081 0.00084
Cl18 -0.00009 -0.00036 0.00080
Cl19 0.00073 -0.00052 -0.00069
Cl20 0.00016 0.00027 0.00092
Cl21 -0.00110 -0.00216 -0.00130
Cl22 0.00010 0.00123 -0.00162
Cl23 -0.00582 0.00001 0.00029
Cl24 -0.01474 -0.00310 0.03150
Cl25 0.00109 0.00002 -0.00110
Cl26 -0.00006 0.00086 -0.00027
Cl27 0.00024 0.00076 -0.00020
Cl28 0.00137 0.00120 0.00046
Cl29 -0.00263 -0.00975 0.02604
Cl30 0.00022 0.00016 -0.00255
Cl31 -0.00057 -0.00018 -0.00052
Cl32 -0.00202 -0.00008 -0.00053
Cl33 -0.00090 -0.00015 -0.00075
Cl34 -0.00282 -0.00067 -0.00217
Cl35 -0.00026 -0.00095 -0.00083
Cl36 -0.00192 -0.00161 -0.00054
Co1 0.00398 -0.00030 -0.00346
Co2 -0.00041 0.00354 0.00063
Cu1 -0.00141 0.00097 0.00096
Cu2 -0.00081 0.00056 0.00037
Cu3 0.00254 -0.00033 0.00059
Cu4 0.00110 0.00053 -0.00026
Cu5 0.00028 0.00036 0.00110
Cu6 0.03598 0.01356 -0.05850
Cu7 -0.01149 -0.00593 0.00147
Cu8 -0.00380 0.00556 0.00429
Cu9 0.00114 0.00349 0.00237

Cu6 moved by 0.00570 0.01387 0.00000; energy -112418.657927
B1 -0.00157 -0.00335 0.00463
B2 0.00241 0.00114 0.00127
Al1 -0.00090 0.00157 0.00074
Al2 -0.00120 -0.00140 -0.00027
Al3 -0.00099 0.00311 -0.00049
P1 0.00053 -0.00165 -0.00052
P2 -0.00036 -0.00061 -0.00103
Cl1 -0.00136 -0.00250 0.00191
Cl2 0.00156 0.00077 0.00000
Cl3 -0.00008 0.00224 0.00143
Cl4 -0.00087 0.00034 0.00018
Cl5 0.00061 -0.00113 -0.00038
Cl6 0.00077 -0.00116 -0.00106
Cl7 0.00009 0.00061 -0.00043
Cl8 0.00101 -0.00050 0.00030
Cl9 -0.00149 0.00044 -0.00095
Cl10 -0.00090 -0.00298 -0.00046
Cl11 -0.00094 -0.00183 -0.00054
Cl12 0.00040 0.00080 0.00030
Cl13 0.00175 0.00091 -0.00047
Cl14 0.00125 0.00199 -0.00278
Cl15 0.00259 -0.00137 -0.00073
Cl16 -0.00099 0.00017 -0.00131
Cl17 -0.00047 0.00066 0.00071
Cl18 -0.00011 -0.00022 0.00099
Cl19 0.00044 -0.00048 -0.00052
Cl20 0.00034 0.00032 0.00097
Cl21 -0.00082 -0.00157 -0.00137
Cl22 0.00080 0.00151 -0.00165
Cl23 0.00060 0.00138 0.00382
Cl24 0.01178 0.00798 -0.02334
Cl25 0.00171 -0.00130 -0.00148
Cl26 0.00003 0.00026 -0.00013
Cl27 0.00011 0.00039 -0.00060
Cl28 0.00153 0.00097 0.00037
Cl29 0.00337 0.01553 -0.03807
Cl30 0.00034 -0.00069 -0.00126
Cl31 -0.00106 0.00023 -0.00026
Cl32 -0.00125 0.00079 -0.00017
Cl33 -0.00066 -0.00078 -0.00054
Cl34 -0.00261 -0.00180 0.00003
Cl35 -0.00087 -0.00099 0.00008
Cl36 -0.00168 -0.00167 -0.00078
Co1 0.00073 -0.00069 0.00185
Co2 -0.00101 0.00300 0.00164
Cu1 -0.00124 0.00073 0.00083
Cu2 0.00025 0.00119 0.00069
Cu3 0.00152 0.00005 -0.00004
Cu4 0.00228 -0.00019 -0.00072
Cu5 0.00020 -0.00044 0.00097
Cu6 -0.02801 -0.02535 0.05665
Cu7 0.00962 0.00222 -0.00174
Cu8 0.00159 -0.00002 0.00166
Cu9 0.00123 0.00334 0.00206

Cu6 moved by -0.00570 -0.01387 0.00000; energy -112418.657931
B1 -0.00196 -0.00085 0.00009
B2 0.00265 -0.00037 0.00295
Al1 0.00251 0.00045 -0.00229
Al2 -0.00091 -0.00173 0.00095
Al3 -0.00203 -0.00114 -0.00073
P1 0.00044 -0.00002 -0.00091
P2 -0.00051 -0.00042 -0.00006
Cl1 -0.00152 -0.00275 0.00205
Cl2 0.00163 0.00050 0.00013
Cl3 0.00023 0.00208 0.00153
Cl4 -0.00122 -0.00038 0.00034
Cl5 -0.00023 0.00064 -0.00027
Cl6 0.00068 -0.00128 -0.00047
Cl7 -0.00054 0.00006 0.00172
Cl8 0.00067 -0.00053 0.00046
Cl9 -0.00160 0.00014 -0.00100
Cl10 -0.00103 -0.00233 -0.00109
Cl11 -0.00050 -0.00167 -0.00081
Cl12 -0.00006 0.00121 0.00041
Cl13 0.00197 -0.00022 -0.00015
Cl14 0.00138 0.00095 0.00017
Cl15 0.00169 -0.00173 0.00008
Cl16 -0.00044 0.00011 -0.00047
Cl17 -0.00033 0.00007 0.00074
Cl18 -0.00022 -0.00026 0.00039
Cl19 0.00040 -0.00081 0.00033
Cl20 0.00042 0.00035 0.00092
Cl21 -0.00079 -0.00219 -0.00127
Cl22 0.00057 0.00122 -0.00127
Cl23 -0.00542 0.00028 -0.00021
Cl24 -0.01076 -0.00292 0.02439
Cl25 0.00135 0.00029 -0.00093
Cl26 0.00011 0.00105 -0.00047
Cl27 0.00089 0.00102 0.00002
Cl28 0.00192 0.00174 0.00037
Cl29 -0.00379 -0.01405 0.03639
Cl30 -0.00009 0.00010 -0.00057
Cl31 -0.00044 -0.00099 0.00026
Cl32 -0.00164 -0.00118 -0.00047
Cl33 -0.00087 0.00000 -0.00066
Cl34 -0.00251 -0.00074 -0.00185
Cl35 -0.00023 -0.00090 -0.00072
Cl36 -0.00139 -0.00115 -0.00073
Co1 0.00147 -0.00055 -0.00323
Co2 -0.00080 0.00443 0.00039
Cu1 -0.00094 -0.00197 0.00056
Cu2 -0.00032 0.00077 0.00049
Cu3 0.00228 0.00078 0.00069
Cu4 0.00203 0.00084 -0.00061
Cu5 -0.00070 0.00001 0.00105
Cu6 0.02509 0.02570 -0.05257
Cu7 -0.01106 -0.00453 -0.00043
Cu8 0.00343 -0.00102 -0.00557
Cu9 0.00103 0.00387 0.00195

Cu6 moved by 0.00584 0.00436 0.01311; energy -112418.657251
B1 -0.00080 -0.00371 0.00526
B2 0.00184 0.00014 0.00172
Al1 0.00076 0.00132 -0.00134
Al2 -0.00062 -0.00135 -0.00022
Al3 -0.00184 0.00170 -0.00077
P1 0.00036 -0.00109 -0.00016
P2 -0.00072 -0.00185 0.00096
Cl1 -0.00138 -0.00276 0.00155
Cl2 0.00150 0.00073 -0.00026
Cl3 0.00019 0.00202 0.00125
Cl4 -0.00097 0.00000 0.00025
Cl5 0.00015 -0.00017 -0.00027
Cl6 0.00099 -0.00146 -0.00090
Cl7 -0.00070 0.00062 0.00073
Cl8 0.00074 -0.00057 0.00048
Cl9 -0.00169 0.00028 -0.00083
Cl10 -0.00095 -0.00274 -0.00054
Cl11 -0.00107 -0.00194 -0.00049
Cl12 0.00001 0.00097 0.00042
Cl13 0.00167 0.00103 -0.00055
Cl14 0.00194 0.00238 -0.00352
Cl15 0.00239 -0.00157 -0.00082
Cl16 -0.00153 -0.00005 -0.00160
Cl17 -0.00054 0.00103 0.00070
Cl18 -0.00023 -0.00018 0.00001
Cl19 0.00078 -0.00071 -0.00038
Cl20 0.00053 0.00050 0.00092
Cl21 -0.00085 -0.00242 -0.00146
Cl22 0.00012 0.00123 -0.00241
Cl23 0.00051 0.00130 0.00234
Cl24 -0.02657 -0.00355 0.08557
Cl25 0.00173 -0.00093 -0.00114
Cl26 0.00013 0.00045 -0.00013
Cl27 0.00065 0.00076 -0.00023
Cl28 0.00182 0.00138 0.00045
Cl29 -0.00663 -0.02461 0.07673
Cl30 0.00030 0.00049 -0.00186
Cl31 -0.00024 -0.00053 -0.00076
Cl32 -0.00118 0.00035 0.00011
Cl33 -0.00069 -0.00034 -0.00055
Cl34 -0.00164 -0.00115 -0.00083
Cl35 -0.00046 -0.00091 -0.00024
Cl36 -0.00102 -0.00120 -0.00123
Co1 0.00466 0.00313 0.00371
Co2 -0.00065 0.00429 0.00231
Cu1 -0.00092 -0.00114 0.00050
Cu2 0.00066 0.00141 0.00083
Cu3 0.00148 0.00083 -0.00017
Cu4 0.00243 0.00014 -0.00091
Cu5 -0.00020 -0.00061 0.00078
Cu6 0.03327 0.01836 -0.16412
Cu7 -0.00460 -0.00099 -0.00310
Cu8 -0.00391 0.00796 0.00174
Cu9 0.00101 0.00372 0.00246

Cu6 moved by -0.00584 -0.00436 -0.01311; energy -112418.657226
B1 -0.00274 -0.00046 -0.00058
B2 0.00322 0.00064 0.00249
Al1 0.00089 0.00071 -0.00024
Al2 -0.00150 -0.00180 0.00091
Al3 -0.00119 0.00029 -0.00045
P1 0.00061 -0.00060 -0.00127
P2 -0.00015 0.00083 -0.00206
Cl1 -0.00150 -0.00250 0.00240
Cl2 0.00169 0.00054 0.00040
Cl3 -0.00004 0.00230 0.00171
Cl4 -0.00113 -0.00003 0.00027
Cl5 0.00023 -0.00032 -0.00038
Cl6 0.00045 -0.00099 -0.00062
Cl7 0.00022 0.00007 0.00058
Cl8 0.00094 -0.00046 0.00028
Cl9 -0.00141 0.00031 -0.00112
Cl10 -0.00098 -0.00256 -0.00102
Cl11 -0.00036 -0.00156 -0.00086
Cl12 0.00034 0.00104 0.00029
Cl13 0.00206 -0.00035 -0.00006
Cl14 0.00067 0.00054 0.00095
Cl15 0.00188 -0.00153 0.00018
Cl16 0.00012 0.00033 -0.00017
Cl17 -0.00026 -0.00031 0.00075
Cl18 -0.00010 -0.00029 0.00137
Cl19 0.00004 -0.00057 0.00019
Cl20 0.00023 0.00017 0.00098
Cl21 -0.00075 -0.00133 -0.00117
Cl22 0.00125 0.00150 -0.00051
Cl23 -0.00526 0.00038 0.00120
Cl24 0.02521 0.00747 -0.08017
Cl25 0.00133 -0.00009 -0.00127
Cl26 0.00001 0.00086 -0.00046
Cl27 0.00035 0.00063 -0.00035
Cl28 0.00162 0.00133 0.00030
Cl29 0.00759 0.02807 -0.08117
Cl30 -0.00002 -0.00110 0.00002
Cl31 -0.00127 -0.00022 0.00076
Cl32 -0.00172 -0.00076 -0.00077
Cl33 -0.00083 -0.00045 -0.00065
Cl34 -0.00346 -0.00138 -0.00100
Cl35 -0.00064 -0.00098 -0.00040
Cl36 -0.00205 -0.00163 -0.00027
Co1 -0.00245 -0.00431 -0.00506
Co2 -0.00115 0.00312 -0.00029
Cu1 -0.00126 -0.00009 0.00090
Cu2 -0.00071 0.00056 0.00035
Cu3 0.00231 -0.00003 0.00081
Cu4 0.00188 0.00050 -0.00042
Cu5 -0.00031 0.00020 0.00125
Cu6 -0.03480 -0.01849 0.16648
Cu7 0.00251 -0.00152 0.00111
Cu8 0.00912 -0.00921 -0.00567
Cu9 0.00124 0.00349 0.00155

Cu7 moved by 0.01500 0.00000 0.00001; energy -112418.657646
B1 0.00073 -0.00228 0.00301
B2 -0.00253 0.00295 -0.00659
Al1 0.00187 0.00122 -0.00124
Al2 -0.00051 -0.00266 0.00024
Al3 -0.00333 0.00101 -0.00085
P1 0.00096 -0.00046 -0.00076
P2 -0.00010 -0.00080 0.00041
Cl1 -0.00117 -0.00264 0.00175
Cl2 0.00156 0.00060 0.00016
Cl3 -0.00002 0.00214 0.00145
Cl4 -0.00121 -0.00021 0.00023
Cl5 0.00005 -0.00020 -0.00022
Cl6 0.00063 -0.00124 -0.00066
Cl7 -0.00086 0.00045 0.00114
Cl8 0.00017 -0.00087 0.00020
Cl9 -0.00085 -0.00014 -0.00039
Cl10 -0.00110 -0.00243 -0.00085
Cl11 -0.00098 -0.00162 -0.00059
Cl12 0.00014 0.00114 0.00039
Cl13 0.00137 0.00073 -0.00026
Cl14 0.00066 0.00167 -0.00195
Cl15 0.00059 -0.00168 -0.00035
Cl16 -0.00265 -0.00022 -0.00109
Cl17 -0.00051 0.00060 0.00059
Cl18 -0.00022 -0.00059 0.00044
Cl19 0.00047 -0.00062 -0.00035
Cl20 0.00031 0.00027 0.00077
Cl21 -0.00066 -0.00199 -0.00128
Cl22 0.00067 0.00134 -0.00181
Cl23 0.00127 -0.00006 0.01833
Cl24 0.00241 0.00272 -0.00108
Cl25 0.00171 -0.00051 -0.00113
Cl26 0.00028 0.00047 -0.00019
Cl27 0.00121 0.00123 0.00029
Cl28 0.00204 0.00109 0.00015
Cl29 0.03691 -0.00176 0.03252
Cl30 0.00042 0.00061 -0.00151
Cl31 -0.00049 -0.00077 -0.00053
Cl32 -0.00190 -0.00103 -0.00070
Cl33 0.00015 -0.00165 0.00011
Cl34 0.01592 0.00838 -0.01132
Cl35 -0.00094 -0.00112 0.00202
Cl36 -0.00026 -0.00104 0.00035
Co1 -0.00053 -0.00061 -0.00030
Co2 -0.00055 0.00434 0.00210
Cu1 -0.00097 -0.00050 0.00069
Cu2 -0.00027 0.00085 0.00108
Cu3 0.00213 0.00058 0.00025
Cu4 0.00642 -0.00486 -0.00207
Cu5 -0.00009 -0.00030 0.00074
Cu6 0.00938 0.00681 -0.00953
Cu7 -0.07004 -0.01947 -0.02241
Cu8 0.00144 0.00957 -0.00133
Cu9 0.00091 0.00355 0.00196

Cu7 moved by -0.01500 0.00000 -0.00001; energy -112418.657658
B1 -0.00425 -0.00191 0.00173
B2 0.00757 -0.00220 0.01082
Al1 -0.00024 0.00083 -0.00035
Al2 -0.00160 -0.00049 0.00044
Al3 0.00029 0.00098 -0.00038
P1 0.00001 -0.00124 -0.00066
P2 -0.00076 -0.00025 -0.00149
Cl1 -0.00171 -0.00261 0.00219
Cl2 0.00163 0.00068 -0.00003
Cl3 0.00016 0.00219 0.00151
Cl4 -0.00088 0.00018 0.00028
Cl5 0.00034 -0.00030 -0.00042
Cl6 0.00082 -0.00122 -0.00086
Cl7 0.00039 0.00023 0.00018
Cl8 0.00151 -0.00016 0.00057
Cl9 -0.00223 0.00070 -0.00155
Cl10 -0.00082 -0.00288 -0.00069
Cl11 -0.00046 -0.00187 -0.00076
Cl12 0.00021 0.00087 0.00033
Cl13 0.00236 -0.00004 -0.00035
Cl14 0.00197 0.00126 -0.00067
Cl15 0.00368 -0.00143 -0.00032
Cl16 0.00122 0.00051 -0.00069
Cl17 -0.00029 0.00015 0.00087
Cl18 -0.00012 0.00013 0.00094
Cl19 0.00037 -0.00067 0.00015
Cl20 0.00045 0.00040 0.00112
Cl21 -0.00093 -0.00180 -0.00136
Cl22 0.00068 0.00139 -0.00113
Cl23 -0.00638 0.00168 -0.01480
Cl24 -0.00166 0.00185 0.00244
Cl25 0.00135 -0.00051 -0.00128
Cl26 -0.00013 0.00083 -0.00040
Cl27 -0.00022 0.00017 -0.00086
Cl28 0.00140 0.00162 0.00060
Cl29 -0.04028 0.00303 -0.03579
Cl30 -0.00010 -0.00126 -0.00028
Cl31 -0.00103 0.00001 0.00052
Cl32 -0.00099 0.00065 0.00005
Cl33 -0.00167 0.00086 -0.00132
Cl34 -0.02023 -0.01027 0.00850
Cl35 -0.00016 -0.00077 -0.00266
Cl36 -0.00284 -0.00180 -0.00189
Co1 0.00272 -0.00055 -0.00106
Co2 -0.00125 0.00310 -0.00004
Cu1 -0.00121 -0.00072 0.00071
Cu2 0.00023 0.00112 0.00011
Cu3 0.00165 0.00023 0.00037
Cu4 -0.00181 0.00525 0.00051
Cu5 -0.00041 -0.00010 0.00127
Cu6 -0.01268 -0.00649 0.01286
Cu7 0.07144 0.01776 0.02350
Cu8 0.00358 -0.01075 -0.00254
Cu9 0.00134 0.00366 0.00206

Cu7 moved by 0.00570 0.01387 0.00000; energy -112418.657836
B1 -0.00104 -0.00342 0.00224
B2 -0.00109 0.00308 -0.00477
Al1 0.00116 0.00126 -0.00042
Al2 -0.00192 -0.00036 -0.00011
Al3 0.00193 0.00453 0.00127
P1 0.00058 -0.00093 -0.00067
P2 -0.00024 -0.00003 -0.00043
Cl1 -0.00127 -0.00247 0.00182
Cl2 0.00154 0.00079 -0.00013
Cl3 -0.00005 0.00230 0.00151
Cl4 -0.00117 -0.00005 0.00017
Cl5 0.00018 -0.00048 -0.00027
Cl6 0.00067 -0.00115 -0.00103
Cl7 -0.00019 0.00045 0.00061
Cl8 0.00049 -0.00070 0.00010
Cl9 -0.00156 -0.00013 -0.00101
Cl10 -0.00049 -0.00325 -0.00047
Cl11 -0.00061 -0.00206 -0.00060
Cl12 0.00029 0.00084 0.00042
Cl13 0.00142 0.00103 -0.00018
Cl14 0.00103 0.00171 -0.00161
Cl15 0.00178 -0.00145 -0.00043
Cl16 -0.00078 0.00059 -0.00066
Cl17 -0.00059 0.00059 0.00078
Cl18 -0.00032 -0.00086 0.00097
Cl19 0.00064 -0.00060 -0.00061
Cl20 0.00017 0.00013 0.00087
Cl21 -0.00075 -0.00143 -0.00160
Cl22 0.00064 0.00131 -0.00182
Cl23 -0.00283 0.00064 0.01041
Cl24 0.00168 0.00259 -0.00036
Cl25 0.00139 -0.00178 -0.00137
Cl26 -0.00037 0.00032 -0.00109
Cl27 -0.00111 -0.00123 -0.00185
Cl28 0.00077 0.00067 0.00041
Cl29 0.02111 -0.00022 0.01931
Cl30 -0.00024 0.00193 -0.00199
Cl31 -0.00092 0.00095 0.00101
Cl32 -0.00280 -0.00056 -0.00131
Cl33 -0.00054 -0.00072 -0.00016
Cl34 0.01303 0.00600 -0.01030
Cl35 -0.00108 -0.00122 0.00212
Cl36 -0.00048 -0.00089 0.00041
Co1 0.00062 -0.00113 -0.00059
Co2 -0.00069 0.00356 0.00196
Cu1 -0.00088 -0.00005 0.00064
Cu2 0.00024 0.00135 0.00087
Cu3 0.00223 0.00068 -0.00006
Cu4 0.00218 -0.00320 -0.00041
Cu5 -0.00154 -0.00020 0.00184
Cu6 0.00733 0.00438 -0.00500
Cu7 -0.04444 -0.02980 -0.01239
Cu8 0.00579 0.01540 0.00160
Cu9 0.00112 0.00326 0.00237

Cu7 moved by -0.00570 -0.01387 0.00000; energy -112418.657873
B1 -0.00248 -0.00078 0.00250
B2 0.00621 -0.00234 0.00910
Al1 0.00045 0.00077 -0.00116
Al2 -0.00019 -0.00277 0.00079
Al3 -0.00490 -0.00251 -0.00246
P1 0.00037 -0.00072 -0.00076
P2 -0.00063 -0.00103 -0.00066
Cl1 -0.00160 -0.00278 0.00214
Cl2 0.00165 0.00048 0.00027
Cl3 0.00021 0.00201 0.00144
Cl4 -0.00092 0.00001 0.00035
Cl5 0.00020 -0.00001 -0.00037
Cl6 0.00078 -0.00130 -0.00049
Cl7 -0.00027 0.00023 0.00071
Cl8 0.00120 -0.00033 0.00066
Cl9 -0.00153 0.00072 -0.00094
Cl10 -0.00144 -0.00206 -0.00108
Cl11 -0.00083 -0.00144 -0.00074
Cl12 0.00006 0.00117 0.00029
Cl13 0.00231 -0.00034 -0.00043
Cl14 0.00159 0.00122 -0.00101
Cl15 0.00248 -0.00166 -0.00023
Cl16 -0.00064 -0.00031 -0.00112
Cl17 -0.00021 0.00016 0.00068
Cl18 -0.00002 0.00039 0.00042
Cl19 0.00020 -0.00069 0.00041
Cl20 0.00059 0.00055 0.00102
Cl21 -0.00085 -0.00234 -0.00105
Cl22 0.00071 0.00141 -0.00110
Cl23 -0.00219 0.00091 -0.00699
Cl24 -0.00091 0.00199 0.00166
Cl25 0.00167 0.00074 -0.00105
Cl26 0.00051 0.00098 0.00048
Cl27 0.00205 0.00259 0.00125
Cl28 0.00266 0.00204 0.00034
Cl29 -0.02213 0.00212 -0.02066
Cl30 0.00057 -0.00261 0.00022
Cl31 -0.00057 -0.00171 -0.00102
Cl32 -0.00008 0.00019 0.00067
Cl33 -0.00100 -0.00004 -0.00105
Cl34 -0.01743 -0.00828 0.00759
Cl35 -0.00001 -0.00067 -0.00279
Cl36 -0.00263 -0.00195 -0.00193
Co1 0.00168 -0.00004 -0.00079
Co2 -0.00111 0.00388 0.00008
Cu1 -0.00129 -0.00118 0.00076
Cu2 -0.00033 0.00060 0.00030
Cu3 0.00155 0.00013 0.00069
Cu4 0.00211 0.00390 -0.00091
Cu5 0.00102 -0.00021 0.00020
Cu6 -0.01015 -0.00369 0.00799
Cu7 0.04373 0.02858 0.01207
Cu8 -0.00131 -0.01794 -0.00590
Cu9 0.00113 0.00395 0.00165

Cu7 moved by 0.00584 0.00436 0.01311; energy -112418.657440
B1 -0.00165 -0.00240 0.00214
B2 0.00179 -0.00053 0.00386
Al1 0.00190 0.00174 -0.00030
Al2 -0.00135 -0.00141 -0.00023
Al3 -0.00049 0.00290 -0.00109
P1 0.00118 -0.00353 0.00044
P2 -0.00003 -0.00084 0.00067
Cl1 -0.00184 -0.00310 0.00070
Cl2 0.00122 0.00119 -0.00112
Cl3 -0.00072 0.00283 0.00161
Cl4 -0.00091 0.00050 0.00021
Cl5 0.00010 -0.00049 -0.00038
Cl6 0.00058 -0.00128 -0.00114
Cl7 -0.00058 0.00034 0.00089
Cl8 -0.00035 -0.00115 0.00004
Cl9 -0.00131 0.00008 -0.00090
Cl10 -0.00076 -0.00290 -0.00045
Cl11 -0.00078 -0.00188 -0.00051
Cl12 0.00025 0.00102 0.00050
Cl13 0.00196 0.00044 -0.00028
Cl14 0.00107 0.00136 -0.00125
Cl15 0.00194 -0.00179 -0.00076
Cl16 -0.00024 0.00015 -0.00093
Cl17 -0.00060 0.00075 0.00072
Cl18 -0.00029 -0.00058 0.00026
Cl19 0.00063 -0.00068 -0.00048
Cl20 0.00012 0.00026 0.00087
Cl21 -0.00008 -0.00275 -0.00186
Cl22 0.00062 0.00147 -0.00322
Cl23 0.01194 0.00238 0.05302
Cl24 0.00151 0.00258 0.00116
Cl25 0.00155 -0.00103 -0.00106
Cl26 -0.00010 -0.00013 -0.00035
Cl27 0.00020 0.00014 -0.00057
Cl28 0.00130 0.00117 0.00072
Cl29 0.04382 0.00107 0.02835
Cl30 0.00023 0.00024 -0.00120
Cl31 -0.00093 0.00072 0.00110
Cl32 -0.00250 -0.00090 -0.00122
Cl33 -0.00085 0.00035 -0.00085
Cl34 -0.00946 -0.00584 -0.00020
Cl35 -0.00015 -0.00092 -0.00069
Cl36 -0.00157 -0.00132 -0.00154
Co1 -0.00479 -0.00049 0.00302
Co2 -0.00059 0.00446 0.00292
Cu1 -0.00100 -0.00055 0.00060
Cu2 0.00454 0.00255 0.00214
Cu3 0.00211 0.00070 -0.00001
Cu4 -0.00029 0.00259 0.00075
Cu5 -0.00077 -0.00019 0.00107
Cu6 0.00229 0.00381 -0.00483
Cu7 -0.05286 -0.01832 -0.08225
Cu8 0.00359 0.01313 -0.00075
Cu9 0.00140 0.00405 0.00267

Cu7 moved by -0.00584 -0.00436 -0.01311; energy -112418.657498
B1 -0.00185 -0.00181 0.00260
B2 0.00325 0.00135 0.00026
Al1 -0.00028 0.00029 -0.00130
Al2 -0.00075 -0.00176 0.00092
Al3 -0.00255 -0.00092 -0.00013
P1 -0.00022 0.00193 -0.00189
P2 -0.00084 -0.00021 -0.00177
Cl1 -0.00102 -0.00214 0.00328
Cl2 0.00198 0.00007 0.00128
Cl3 0.00089 0.00147 0.00134
Cl4 -0.00118 -0.00055 0.00031
Cl5 0.00028 -0.00001 -0.00026
Cl6 0.00087 -0.00116 -0.00037
Cl7 0.00011 0.00034 0.00043
Cl8 0.00205 0.00013 0.00073
Cl9 -0.00180 0.00052 -0.00106
Cl10 -0.00117 -0.00240 -0.00111
Cl11 -0.00066 -0.00162 -0.00084
Cl12 0.00010 0.00099 0.00021
Cl13 0.00175 0.00026 -0.00034
Cl14 0.00155 0.00158 -0.00139
Cl15 0.00231 -0.00130 0.00010
Cl16 -0.00120 0.00013 -0.00085
Cl17 -0.00020 -0.00001 0.00075
Cl18 -0.00004 0.00012 0.00113
Cl19 0.00020 -0.00060 0.00028
Cl20 0.00064 0.00041 0.00102
Cl21 -0.00154 -0.00100 -0.00078
Cl22 0.00074 0.00125 0.00033
Cl23 -0.01562 -0.00064 -0.04441
Cl24 -0.00074 0.00199 0.00012
Cl25 0.00151 0.00001 -0.00135
Cl26 0.00025 0.00143 -0.00025
Cl27 0.00079 0.00129 -0.00002
Cl28 0.00214 0.00154 0.00002
Cl29 -0.04743 0.00038 -0.03072
Cl30 0.00008 -0.00089 -0.00059
Cl31 -0.00055 -0.00150 -0.00111
Cl32 -0.00038 0.00053 0.00059
Cl33 -0.00067 -0.00117 -0.00034
Cl34 0.00423 0.00319 -0.00131
Cl35 -0.00098 -0.00098 0.00009
Cl36 -0.00149 -0.00149 0.00003
Co1 0.00713 -0.00068 -0.00441
Co2 -0.00121 0.00296 -0.00089
Cu1 -0.00118 -0.00067 0.00080
Cu2 -0.00469 -0.00062 -0.00097
Cu3 0.00167 0.00011 0.00064
Cu4 0.00469 -0.00199 -0.00210
Cu5 0.00027 -0.00022 0.00095
Cu6 -0.00447 -0.00300 0.00765
Cu7 0.05316 0.01673 0.07652
Cu8 0.00124 -0.01480 -0.00313
Cu9 0.00084 0.00315 0.00133

Cu8 moved by 0.01500 0.00000 0.00001; energy -112418.658061
B1 0.00075 -0.00167 0.00337
B2 0.00246 0.00157 0.00191
Al1 0.00087 0.00105 -0.00206
Al2 0.00137 -0.00277 0.00019
Al3 -0.00197 0.00185 -0.00101
P1 0.00063 -0.00057 -0.00073
P2 -0.00034 -0.00152 0.00016
Cl1 -0.00030 -0.00228 0.00116
Cl2 0.00148 0.00054 0.00022
Cl3 0.00009 0.00211 0.00133
Cl4 -0.00097 -0.00003 0.00035
Cl5 0.00013 -0.00005 -0.00019
Cl6 0.00080 -0.00152 0.00047
Cl7 -0.00066 0.00045 0.00114
Cl8 0.00099 -0.00045 0.00052
Cl9 -0.00032 0.00014 -0.00027
Cl10 -0.00129 -0.00241 -0.00097
Cl11 -0.00204 -0.00176 -0.00010
Cl12 -0.00038 0.00126 0.00016
Cl13 0.00150 0.00054 -0.00037
Cl14 0.00038 0.00183 -0.00177
Cl15 0.00091 -0.00098 -0.00006
Cl16 -0.00268 -0.00053 -0.00123
Cl17 -0.00023 0.00075 0.00035
Cl18 -0.00014 -0.00048 0.00026
Cl19 0.00040 -0.00055 0.00015
Cl20 0.00051 0.00049 0.00089
Cl21 -0.00091 -0.00173 -0.00133
Cl22 -0.00011 0.00134 -0.00267
Cl23 -0.00151 0.00119 0.00259
Cl24 0.00087 0.00146 -0.00055
Cl25 0.00156 -0.00098 -0.00058
Cl26 0.00021 0.00053 -0.00012
Cl27 0.00059 0.00048 -0.00025
Cl28 0.00216 0.00120 0.00063
Cl29 0.00235 -0.00324 0.00672
Cl30 -0.00105 0.00016 0.00703
Cl31 0.00991 -0.00616 -0.01671
Cl32 -0.00481 0.00176 -0.00292
Cl33 -0.00049 -0.00110 -0.00063
Cl34 -0.00144 0.00058 -0.00158
Cl35 -0.00049 -0.00111 -0.00035
Cl36 -0.00147 -0.00187 -0.00051
Co1 0.00120 -0.00094 -0.00027
Co2 0.00059 0.00107 0.00626
Cu1 -0.00125 -0.00135 0.00045
Cu2 -0.00018 0.00100 0.00077
Cu3 0.00429 0.00033 -0.00120
Cu4 0.00365 0.00185 0.00122
Cu5 -0.00017 -0.00031 0.00094
Cu6 0.00521 -0.00303 -0.00753
Cu7 -0.00208 0.00312 -0.00056
Cu8 -0.01859 0.00575 0.00767
Cu9 0.00004 0.00500 -0.00038

Cu8 moved by -0.01500 0.00000 -0.00001; energy -112418.657985
B1 -0.00427 -0.00253 0.00138
B2 0.00261 -0.00080 0.00232
Al1 0.00076 0.00098 0.00047
Al2 -0.00348 -0.00038 0.00050
Al3 -0.00106 0.00013 -0.00022
P1 0.00033 -0.00109 -0.00070
P2 -0.00053 0.00047 -0.00125
Cl1 -0.00258 -0.00298 0.00280
Cl2 0.00171 0.00073 -0.00008
Cl3 0.00007 0.00220 0.00163
Cl4 -0.00112 -0.00001 0.00017
Cl5 0.00025 -0.00044 -0.00045
Cl6 0.00065 -0.00093 -0.00199
Cl7 0.00019 0.00023 0.00018
Cl8 0.00070 -0.00058 0.00024
Cl9 -0.00270 0.00043 -0.00163
Cl10 -0.00063 -0.00290 -0.00058
Cl11 0.00060 -0.00173 -0.00125
Cl12 0.00074 0.00074 0.00056
Cl13 0.00222 0.00015 -0.00025
Cl14 0.00223 0.00111 -0.00087
Cl15 0.00336 -0.00213 -0.00060
Cl16 0.00123 0.00081 -0.00055
Cl17 -0.00057 -0.00001 0.00112
Cl18 -0.00019 0.00002 0.00112
Cl19 0.00042 -0.00074 -0.00033
Cl20 0.00026 0.00018 0.00100
Cl21 -0.00069 -0.00204 -0.00132
Cl22 0.00147 0.00139 -0.00025
Cl23 -0.00332 0.00048 0.00101
Cl24 -0.00009 0.00313 0.00186
Cl25 0.00150 -0.00005 -0.00184
Cl26 -0.00006 0.00078 -0.00048
Cl27 0.00040 0.00091 -0.00033
Cl28 0.00128 0.00152 0.00012
Cl29 -0.00291 0.00532 -0.00769
Cl30 0.00111 -0.00044 -0.00930
Cl31 -0.01090 0.00520 0.01567
Cl32 0.00173 -0.00229 0.00217
Cl33 -0.00104 0.00032 -0.00058
Cl34 -0.00367 -0.00308 -0.00024
Cl35 -0.00061 -0.00078 -0.00029
Cl36 -0.00161 -0.00096 -0.00099
Co1 0.00105 -0.00023 -0.00111
Co2 -0.00239 0.00637 -0.00424
Cu1 -0.00093 0.00014 0.00094
Cu2 0.00011 0.00096 0.00040
Cu3 -0.00053 0.00047 0.00183
Cu4 0.00076 -0.00117 -0.00258
Cu5 -0.00033 -0.00009 0.00109
Cu6 -0.00763 0.00425 0.01069
Cu7 0.00007 -0.00544 -0.00137
Cu8 0.02381 -0.00783 -0.01032
Cu9 0.00221 0.00220 0.00442

Cu8 moved by 0.00570 0.01387 0.00000; energy -112418.657902
B1 -0.00105 -0.00189 0.00293
B2 0.00283 0.00197 0.00130
Al1 0.00007 0.00165 -0.00055
Al2 -0.00098 -0.00241 -0.00031
Al3 0.00000 0.00278 -0.00107
P1 0.00028 -0.00154 -0.00002
P2 -0.00047 -0.00043 -0.00192
Cl1 -0.00088 -0.00223 0.00140
Cl2 0.00147 0.00088 -0.00023
Cl3 0.00024 0.00213 0.00125
Cl4 -0.00078 0.00044 0.00017
Cl5 0.00033 -0.00064 -0.00044
Cl6 0.00090 -0.00134 -0.00078
Cl7 0.00014 0.00022 0.00037
Cl8 0.00094 -0.00056 0.00033
Cl9 -0.00092 0.00057 -0.00053
Cl10 -0.00092 -0.00274 -0.00061
Cl11 -0.00139 -0.00176 -0.00033
Cl12 0.00032 0.00120 0.00034
Cl13 0.00170 0.00049 -0.00034
Cl14 0.00104 0.00184 -0.00140
Cl15 0.00166 -0.00085 -0.00022
Cl16 -0.00158 0.00003 -0.00085
Cl17 -0.00014 -0.00012 0.00086
Cl18 -0.00020 0.00039 0.00104
Cl19 0.00010 -0.00047 0.00022
Cl20 0.00057 0.00049 0.00112
Cl21 -0.00084 -0.00190 -0.00139
Cl22 -0.00010 0.00143 -0.00266
Cl23 -0.00171 0.00180 0.00353
Cl24 -0.00011 0.00258 0.00063
Cl25 0.00115 -0.00113 -0.00070
Cl26 -0.00007 0.00037 -0.00008
Cl27 -0.00019 -0.00032 -0.00064
Cl28 0.00132 0.00089 0.00079
Cl29 -0.00743 0.00946 -0.00920
Cl30 -0.00086 0.01213 -0.02873
Cl31 0.00211 -0.00214 -0.00223
Cl32 -0.00368 0.00275 -0.00221
Cl33 -0.00057 -0.00117 -0.00054
Cl34 -0.00157 0.00067 -0.00114
Cl35 -0.00085 -0.00112 -0.00003
Cl36 -0.00177 -0.00196 -0.00056
Co1 0.00139 -0.00081 0.00026
Co2 0.00049 0.00049 0.00499
Cu1 -0.00152 0.00088 0.00087
Cu2 0.00010 0.00115 0.00079
Cu3 0.00407 -0.00008 -0.00101
Cu4 0.00206 0.00005 -0.00040
Cu5 -0.00029 0.00001 0.00112
Cu6 -0.00447 0.00193 0.00869
Cu7 0.00828 0.01397 0.00577
Cu8 0.00065 -0.04153 0.02080
Cu9 0.00113 0.00343 0.00156

Cu8 moved by -0.00570 -0.01387 0.00000; energy -112418.657900
B1 -0.00247 -0.00230 0.00182
B2 0.00224 -0.00118 0.00291
Al1 0.00155 0.00039 -0.00103
Al2 -0.00115 -0.00076 0.00099
Al3 -0.00302 -0.00079 -0.00014
P1 0.00067 -0.00013 -0.00141
P2 -0.00039 -0.00061 0.00082
Cl1 -0.00199 -0.00302 0.00256
Cl2 0.00172 0.00039 0.00038
Cl3 -0.00008 0.00218 0.00170
Cl4 -0.00131 -0.00047 0.00035
Cl5 0.00006 0.00013 -0.00020
Cl6 0.00056 -0.00110 -0.00074
Cl7 -0.00060 0.00046 0.00095
Cl8 0.00075 -0.00047 0.00043
Cl9 -0.00219 0.00004 -0.00143
Cl10 -0.00101 -0.00256 -0.00094
Cl11 -0.00005 -0.00174 -0.00102
Cl12 0.00005 0.00080 0.00037
Cl13 0.00202 0.00020 -0.00028
Cl14 0.00158 0.00110 -0.00124
Cl15 0.00261 -0.00225 -0.00043
Cl16 0.00013 0.00025 -0.00092
Cl17 -0.00066 0.00087 0.00060
Cl18 -0.00013 -0.00086 0.00035
Cl19 0.00073 -0.00082 -0.00042
Cl20 0.00018 0.00017 0.00077
Cl21 -0.00076 -0.00188 -0.00126
Cl22 0.00146 0.00129 -0.00026
Cl23 -0.00308 -0.00013 0.00012
Cl24 0.00088 0.00200 0.00065
Cl25 0.00191 0.00011 -0.00173
Cl26 0.00021 0.00093 -0.00051
Cl27 0.00118 0.00170 0.00006
Cl28 0.00211 0.00181 -0.00005
Cl29 0.00655 -0.00711 0.00806
Cl30 0.00141 -0.01265 0.02761
Cl31 -0.00369 0.00136 0.00241
Cl32 0.00065 -0.00323 0.00146
Cl33 -0.00095 0.00038 -0.00066
Cl34 -0.00351 -0.00317 -0.00069
Cl35 -0.00026 -0.00077 -0.00061
Cl36 -0.00132 -0.00087 -0.00094
Co1 0.00086 -0.00036 -0.00164
Co2 -0.00229 0.00694 -0.00297
Cu1 -0.00067 -0.00206 0.00051
Cu2 -0.00018 0.00081 0.00039
Cu3 -0.00031 0.00089 0.00165
Cu4 0.00233 0.00060 -0.00098
Cu5 -0.00022 -0.00041 0.00090
Cu6 0.00224 -0.00108 -0.00580
Cu7 -0.00970 -0.01490 -0.00722
Cu8 0.00422 0.03814 -0.02576
Cu9 0.00112 0.00376 0.00247

Cu8 moved by 0.00584 0.00436 0.01311; energy -112418.657710
B1 -0.00083 -0.00251 0.00227
B2 0.00165 0.00077 0.00133
Al1 0.00104 -0.00067 -0.00040
Al2 0.00083 -0.00199 -0.00077
Al3 -0.00227 0.00135 -0.00068
P1 0.00144 0.00027 0.00080
P2 -0.00168 -0.00005 0.00024
Cl1 -0.00118 -0.00252 0.00065
Cl2 0.00117 0.00082 -0.00113
Cl3 0.00019 0.00199 0.00121
Cl4 -0.00166 -0.00105 0.00030
Cl5 -0.00032 0.00135 -0.00056
Cl6 0.00057 -0.00069 -0.00147
Cl7 -0.00023 0.00047 0.00061
Cl8 0.00098 -0.00028 0.00029
Cl9 -0.00076 0.00023 0.00005
Cl10 -0.00113 -0.00260 -0.00072
Cl11 -0.00190 -0.00187 0.00002
Cl12 -0.00056 0.00104 0.00080
Cl13 0.00165 0.00085 -0.00025
Cl14 0.00078 0.00178 -0.00122
Cl15 0.00140 -0.00081 -0.00013
Cl16 -0.00122 0.00021 -0.00064
Cl17 -0.00003 -0.00045 0.00068
Cl18 -0.00017 0.00012 -0.00019
Cl19 0.00052 -0.00082 0.00078
Cl20 0.00092 0.00055 0.00106
Cl21 -0.00083 -0.00183 -0.00151
Cl22 -0.00031 0.00117 -0.00288
Cl23 -0.00130 0.00168 0.00380
Cl24 -0.00021 0.00233 0.00130
Cl25 0.00184 -0.00100 -0.00040
Cl26 0.00022 0.00071 -0.00042
Cl27 0.00056 0.00040 -0.00034
Cl28 0.00236 0.00173 0.00079
Cl29 0.00265 -0.00218 -0.00371
Cl30 0.00770 -0.02569 0.05016
Cl31 -0.01195 0.00622 0.01553
Cl32 -0.00414 0.00212 -0.00216
Cl33 -0.00046 -0.00062 -0.00043
Cl34 -0.00187 -0.00039 -0.00049
Cl35 -0.00041 -0.00101 -0.00027
Cl36 -0.00117 -0.00097 -0.00087
Co1 0.00133 -0.00047 0.00047
Co2 0.00142 0.00143 0.00559
Cu1 -0.00008 -0.00409 -0.00032
Cu2 0.00000 0.00124 0.00131
Cu3 0.00424 0.00032 -0.00162
Cu4 0.00056 -0.00100 -0.00206
Cu5 -0.00023 -0.00025 0.00112
Cu6 -0.00610 0.00573 0.00556
Cu7 0.00216 0.00810 0.00103
Cu8 0.00380 0.00821 -0.07586
Cu9 0.00105 0.00259 0.00376

Cu8 moved by -0.00584 -0.00436 -0.01311; energy -112418.657747
B1 -0.00270 -0.00169 0.00248
B2 0.00342 0.00002 0.00287
Al1 0.00058 0.00270 -0.00117
Al2 -0.00295 -0.00117 0.00145
Al3 -0.00075 0.00065 -0.00054
P1 -0.00049 -0.00194 -0.00222
P2 0.00082 -0.00099 -0.00134
Cl1 -0.00170 -0.00273 0.00331
Cl2 0.00202 0.00046 0.00127
Cl3 -0.00004 0.00233 0.00175
Cl4 -0.00043 0.00102 0.00022
Cl5 0.00070 -0.00185 -0.00008
Cl6 0.00088 -0.00176 -0.00006
Cl7 -0.00024 0.00021 0.00071
Cl8 0.00071 -0.00074 0.00047
Cl9 -0.00232 0.00038 -0.00200
Cl10 -0.00080 -0.00270 -0.00083
Cl11 0.00047 -0.00162 -0.00137
Cl12 0.00092 0.00096 -0.00009
Cl13 0.00207 -0.00016 -0.00037
Cl14 0.00184 0.00116 -0.00142
Cl15 0.00288 -0.00229 -0.00052
Cl16 -0.00020 0.00008 -0.00114
Cl17 -0.00078 0.00120 0.00079
Cl18 -0.00017 -0.00058 0.00159
Cl19 0.00032 -0.00047 -0.00099
Cl20 -0.00016 0.00011 0.00083
Cl21 -0.00077 -0.00195 -0.00114
Cl22 0.00167 0.00156 -0.00004
Cl23 -0.00349 0.00001 -0.00013
Cl24 0.00097 0.00226 0.00001
Cl25 0.00122 -0.00003 -0.00202
Cl26 -0.00007 0.00059 -0.00018
Cl27 0.00043 0.00099 -0.00024
Cl28 0.00108 0.00099 -0.00005
Cl29 -0.00294 0.00374 0.00301
Cl30 -0.00734 0.02324 -0.04916
Cl31 0.01120 -0.00706 -0.01598
Cl32 0.00099 -0.00267 0.00139
Cl33 -0.00106 -0.00018 -0.00077
Cl34 -0.00326 -0.00217 -0.00130
Cl35 -0.00070 -0.00088 -0.00036
Cl36 -0.00192 -0.00186 -0.00063
Co1 0.00092 -0.00070 -0.00184
Co2 -0.00322 0.00598 -0.00356
Cu1 -0.00210 0.00289 0.00170
Cu2 -0.00008 0.00072 -0.00013
Cu3 -0.00048 0.00049 0.00226
Cu4 0.00372 0.00162 0.00072
Cu5 -0.00028 -0.00015 0.00090
Cu6 0.00373 -0.00468 -0.00267
Cu7 -0.00396 -0.00992 -0.00296
Cu8 0.00061 -0.00797 0.06933
Cu9 0.00122 0.00460 0.00028

Cu9 moved by 0.01500 0.00000 0.00001; energy -112418.657957
B1 0.00034 -0.00162 0.00165
B2 -0.00105 0.00181 0.00199
Al1 -0.00314 0.00547 -0.00846
Al2 -0.00061 -0.00158 0.00026
Al3 -0.00129 0.00095 0.00059
P1 -0.00066 0.00128 -0.00124
P2 -0.00033 -0.00138 -0.00098
Cl1 0.01385 -0.00108 0.01026
Cl2 0.00183 0.00019 0.00010
Cl3 0.00124 0.00158 0.00122
Cl4 -0.00146 -0.00098 0.00035
Cl5 0.00076 -0.00127 0.00036
Cl6 0.01474 -0.00944 -0.01066
Cl7 -0.00066 -0.00008 0.00180
Cl8 0.00245 -0.00029 0.00076
Cl9 -0.00165 0.00039 -0.00105
Cl10 -0.00103 -0.00269 -0.00079
Cl11 -0.00096 -0.00173 -0.00058
Cl12 0.00002 0.00098 0.00032
Cl13 0.00150 0.00060 -0.00014
Cl14 0.00103 0.00143 -0.00127
Cl15 0.00069 -0.00114 0.00076
Cl16 -0.00134 -0.00033 -0.00101
Cl17 -0.00040 0.00051 0.00098
Cl18 -0.00014 -0.00014 0.00063
Cl19 0.00027 -0.00057 0.00008
Cl20 0.00059 0.00053 0.00103
Cl21 -0.00143 -0.00167 -0.00128
Cl22 -0.00064 0.00065 -0.00184
Cl23 -0.00291 0.00066 0.00104
Cl24 -0.00018 0.00233 0.00076
Cl25 0.00141 -0.00036 -0.00128
Cl26 -0.00021 0.00106 -0.00131
Cl27 0.00023 0.00057 -0.00047
Cl28 0.00197 0.00130 0.00019
Cl29 0.00018 0.00055 -0.00054
Cl30 0.00029 -0.00041 -0.00104
Cl31 0.00063 -0.00846 0.01044
Cl32 -0.00139 -0.00061 0.00090
Cl33 -0.00024 -0.00023 -0.00044
Cl34 -0.00235 -0.00087 -0.00080
Cl35 0.00018 -0.00123 -0.00074
Cl36 0.00265 -0.01463 -0.00146
Co1 0.00264 -0.00084 -0.00019
Co2 0.00350 0.00559 -0.00328
Cu1 -0.00132 -0.00054 0.00051
Cu2 -0.00049 0.00266 0.00505
Cu3 0.00212 0.00037 0.00028
Cu4 0.00251 0.00076 -0.00088
Cu5 0.00004 -0.00003 0.00095
Cu6 -0.00108 0.00053 0.00122
Cu7 -0.00118 -0.00115 -0.00058
Cu8 0.00141 -0.00010 -0.00168
Cu9 -0.03093 0.02272 -0.00051

Cu9 moved by -0.01500 0.00000 -0.00001; energy -112418.657917
B1 -0.00385 -0.00257 0.00310
B2 0.00607 -0.00098 0.00227
Al1 0.00477 -0.00342 0.00689
Al2 -0.00150 -0.00157 0.00043
Al3 -0.00174 0.00104 -0.00181
P1 0.00162 -0.00291 -0.00019
P2 -0.00054 0.00033 -0.00012
Cl1 -0.01868 -0.00466 -0.00719
Cl2 0.00136 0.00108 0.00004
Cl3 -0.00107 0.00273 0.00173
Cl4 -0.00065 0.00093 0.00016
Cl5 -0.00038 0.00079 -0.00101
Cl6 -0.01271 0.00665 0.00820
Cl7 0.00019 0.00076 -0.00050
Cl8 -0.00076 -0.00074 -0.00001
Cl9 -0.00145 0.00021 -0.00090
Cl10 -0.00090 -0.00261 -0.00077
Cl11 -0.00048 -0.00176 -0.00076
Cl12 0.00033 0.00103 0.00039
Cl13 0.00222 0.00009 -0.00048
Cl14 0.00157 0.00151 -0.00137
Cl15 0.00357 -0.00196 -0.00142
Cl16 -0.00009 0.00061 -0.00077
Cl17 -0.00039 0.00022 0.00048
Cl18 -0.00020 -0.00031 0.00076
Cl19 0.00055 -0.00071 -0.00027
Cl20 0.00018 0.00014 0.00086
Cl21 -0.00018 -0.00210 -0.00137
Cl22 0.00198 0.00208 -0.00109
Cl23 -0.00191 0.00101 0.00259
Cl24 0.00096 0.00225 0.00051
Cl25 0.00165 -0.00066 -0.00114
Cl26 0.00035 0.00024 0.00072
Cl27 0.00076 0.00082 -0.00011
Cl28 0.00147 0.00141 0.00056
Cl29 -0.00064 0.00116 -0.00042
Cl30 0.00001 -0.00024 -0.00077
Cl31 -0.00231 0.00791 -0.01050
Cl32 -0.00150 0.00022 -0.00153
Cl33 -0.00126 -0.00054 -0.00076
Cl34 -0.00277 -0.00165 -0.00101
Cl35 -0.00126 -0.00067 0.00008
Cl36 -0.00544 0.01172 0.00003
Co1 -0.00038 -0.00033 -0.00119
Co2 -0.00529 0.00184 0.00529
Cu1 -0.00086 -0.00068 0.00089
Cu2 0.00042 -0.00071 -0.00387
Cu3 0.00166 0.00043 0.00034
Cu4 0.00181 -0.00013 -0.00045
Cu5 -0.00054 -0.00038 0.00107
Cu6 -0.00105 0.00031 0.00154
Cu7 -0.00075 -0.00131 -0.00136
Cu8 0.00358 -0.00101 -0.00215
Cu9 0.03444 -0.01492 0.00634

Cu9 moved by 0.00570 0.01387 0.00000; energy -112418.657894
B1 -0.00094 -0.00237 0.00202
B2 0.01211 0.00810 0.00783
Al1 0.00025 0.00058 -0.00174
Al2 -0.00140 -0.00112 0.00004
Al3 -0.00140 0.00133 0.00003
P1 0.00047 0.00109 -0.00027
P2 -0.00188 0.00072 -0.00105
Cl1 0.00577 -0.00466 0.00613
Cl2 0.00169 0.00079 -0.00051
Cl3 0.00078 0.00171 0.00130
Cl4 -0.00177 -0.00117 0.00011
Cl5 0.00032 -0.00001 0.00012
Cl6 -0.00180 -0.00226 0.00359
Cl7 -0.00038 0.00034 0.00085
Cl8 0.00158 -0.00027 0.00015
Cl9 -0.00121 0.00024 -0.00054
Cl10 -0.00090 -0.00280 -0.00066
Cl11 -0.00073 -0.00181 -0.00068
Cl12 0.00017 0.00072 0.00057
Cl13 0.00161 0.00078 -0.00025
Cl14 0.00118 0.00155 -0.00133
Cl15 0.00144 -0.00122 0.00016
Cl16 -0.00065 0.00021 -0.00082
Cl17 -0.00036 -0.00012 0.00084
Cl18 0.00004 -0.00060 0.00145
Cl19 0.00085 -0.00068 -0.00059
Cl20 0.00070 0.00029 0.00095
Cl21 -0.00095 -0.00162 -0.00132
Cl22 -0.00010 0.00088 -0.00161
Cl23 -0.00275 0.00080 0.00123
Cl24 0.00019 0.00229 0.00064
Cl25 0.00150 -0.00059 -0.00120
Cl26 -0.00002 0.00087 -0.00076
Cl27 0.00041 0.00058 -0.00046
Cl28 0.00179 0.00123 0.00023
Cl29 -0.00034 0.00136 -0.00096
Cl30 0.00003 -0.00038 -0.00065
Cl31 -0.00674 0.01511 -0.02254
Cl32 -0.00196 -0.00052 0.00051
Cl33 -0.00207 -0.00314 -0.00181
Cl34 -0.00309 -0.00047 -0.00263
Cl35 -0.00240 -0.00143 -0.00028
Cl36 -0.01235 0.03210 0.00206
Co1 0.00176 -0.00070 -0.00044
Co2 0.00199 0.00460 -0.00145
Cu1 -0.00110 -0.00030 0.00034
Cu2 0.00001 0.00198 0.00331
Cu3 0.00211 0.00039 0.00018
Cu4 0.00090 -0.00094 -0.00218
Cu5 -0.00027 -0.00016 0.00107
Cu6 -0.00096 0.00015 0.00149
Cu7 -0.00109 -0.00152 -0.00022
Cu8 0.00338 -0.00108 -0.00323
Cu9 0.00657 -0.04884 0.01304

Cu9 moved by -0.00570 -0.01387 0.00000; energy -112418.657794
B1 -0.00259 -0.00182 0.00274
B2 -0.00725 -0.00720 -0.00363
Al1 0.00134 0.00150 0.00010
Al2 -0.00071 -0.00203 0.00064
Al3 -0.00163 0.00066 -0.00126
P1 0.00048 -0.00277 -0.00117
P2 0.00103 -0.00179 -0.00004
Cl1 -0.00912 -0.00055 -0.00245
Cl2 0.00149 0.00044 0.00065
Cl3 -0.00063 0.00261 0.00165
Cl4 -0.00032 0.00115 0.00042
Cl5 0.00007 -0.00050 -0.00077
Cl6 0.00316 -0.00014 -0.00483
Cl7 -0.00011 0.00034 0.00050
Cl8 0.00012 -0.00076 0.00062
Cl9 -0.00190 0.00036 -0.00141
Cl10 -0.00103 -0.00251 -0.00089
Cl11 -0.00070 -0.00169 -0.00067
Cl12 0.00018 0.00129 0.00014
Cl13 0.00211 -0.00009 -0.00037
Cl14 0.00143 0.00139 -0.00131
Cl15 0.00283 -0.00188 -0.00082
Cl16 -0.00078 0.00007 -0.00096
Cl17 -0.00045 0.00086 0.00063
Cl18 -0.00038 0.00014 -0.00007
Cl19 -0.00002 -0.00060 0.00040
Cl20 0.00006 0.00038 0.00094
Cl21 -0.00066 -0.00216 -0.00132
Cl22 0.00145 0.00185 -0.00132
Cl23 -0.00208 0.00087 0.00241
Cl24 0.00059 0.00229 0.00064
Cl25 0.00156 -0.00043 -0.00122
Cl26 0.00017 0.00043 0.00017
Cl27 0.00058 0.00081 -0.00011
Cl28 0.00165 0.00148 0.00052
Cl29 -0.00012 0.00034 0.00000
Cl30 0.00027 -0.00027 -0.00116
Cl31 0.00569 -0.01605 0.02327
Cl32 -0.00092 0.00015 -0.00116
Cl33 0.00059 0.00244 0.00065
Cl34 -0.00201 -0.00205 0.00087
Cl35 0.00136 -0.00044 -0.00038
Cl36 0.00866 -0.03184 -0.00303
Co1 0.00051 -0.00047 -0.00094
Co2 -0.00380 0.00282 0.00350
Cu1 -0.00109 -0.00092 0.00106
Cu2 -0.00010 -0.00003 -0.00214
Cu3 0.00167 0.00042 0.00045
Cu4 0.00340 0.00157 0.00086
Cu5 -0.00023 -0.00024 0.00095
Cu6 -0.00117 0.00069 0.00126
Cu7 -0.00083 -0.00094 -0.00173
Cu8 0.00162 -0.00003 -0.00059
Cu9 -0.00345 0.05285 -0.01026

Cu9 moved by 0.00584 0.00436 0.01311; energy -112418.657917
B1 -0.00020 -0.00157 0.00228
B2 0.00631 0.00464 0.00434
Al1 0.00164 -0.00225 0.00530
Al2 -0.00007 -0.00231 0.00116
Al3 -0.00140 0.00080 0.00061
P1 0.00037 0.00171 -0.00177
P2 -0.00125 -0.00031 -0.00110
Cl1 0.01191 -0.00166 0.00882
Cl2 0.00180 0.00014 0.00062
Cl3 0.00056 0.00166 0.00147
Cl4 -0.00164 -0.00130 0.00034
Cl5 -0.00012 0.00095 -0.00061
Cl6 -0.01218 0.00532 0.00777
Cl7 0.00047 0.00068 -0.00061
Cl8 0.00059 -0.00064 -0.00102
Cl9 -0.00197 0.00059 -0.00140
Cl10 -0.00114 -0.00238 -0.00123
Cl11 -0.00091 -0.00168 -0.00070
Cl12 -0.00012 0.00149 -0.00018
Cl13 0.00158 0.00041 -0.00030
Cl14 0.00118 0.00144 -0.00135
Cl15 0.00098 -0.00131 0.00047
Cl16 -0.00141 -0.00024 -0.00117
Cl17 -0.00021 0.00020 0.00033
Cl18 -0.00007 -0.00032 0.00109
Cl19 0.00049 -0.00067 -0.00006
Cl20 0.00073 0.00042 0.00102
Cl21 -0.00056 -0.00170 -0.00140
Cl22 -0.00011 0.00076 -0.00135
Cl23 -0.00269 0.00065 0.00097
Cl24 0.00065 0.00202 0.00025
Cl25 0.00146 -0.00036 -0.00138
Cl26 -0.00018 0.00105 -0.00117
Cl27 0.00044 0.00061 -0.00058
Cl28 0.00189 0.00137 0.00002
Cl29 0.00007 0.00071 -0.00072
Cl30 0.00039 -0.00019 -0.00160
Cl31 0.00689 -0.02668 0.02521
Cl32 -0.00088 -0.00050 0.00071
Cl33 -0.00121 -0.00184 -0.00120
Cl34 -0.00288 -0.00072 -0.00114
Cl35 -0.00164 -0.00107 0.00012
Cl36 -0.00489 0.00849 -0.00379
Co1 0.00111 -0.00029 -0.00035
Co2 0.00207 0.00517 -0.00334
Cu1 -0.00118 -0.00096 0.00118
Cu2 0.00074 0.00238 0.00379
Cu3 0.00189 0.00045 0.00051
Cu4 0.00419 0.00212 -0.00013
Cu5 -0.00046 -0.00048 0.00121
Cu6 -0.00135 0.00055 0.00191
Cu7 -0.00111 -0.00095 -0.00005
Cu8 0.00038 -0.00017 0.00027
Cu9 -0.00892 0.00574 -0.04206

Cu9 moved by -0.00584 -0.00436 -0.01311; energy -112418.657817
B1 -0.00332 -0.00263 0.00247
B2 -0.00121 -0.00378 -0.00005
Al1 0.00001 0.00425 -0.00687
Al2 -0.00204 -0.00084 -0.00048
Al3 -0.00163 0.00119 -0.00184
P1 0.00060 -0.00335 0.00034
P2 0.00037 -0.00074 0.00000
Cl1 -0.01620 -0.00381 -0.00524
Cl2 0.00139 0.00112 -0.00048
Cl3 -0.00041 0.00265 0.00148
Cl4 -0.00046 0.00126 0.00018
Cl5 0.00050 -0.00144 -0.00005
Cl6 0.01441 -0.00792 -0.00980
Cl7 -0.00094 0.00000 0.00192
Cl8 0.00110 -0.00038 0.00180
Cl9 -0.00113 0.00002 -0.00056
Cl10 -0.00079 -0.00292 -0.00033
Cl11 -0.00053 -0.00182 -0.00064
Cl12 0.00047 0.00052 0.00089
Cl13 0.00213 0.00028 -0.00032
Cl14 0.00144 0.00149 -0.00129
Cl15 0.00328 -0.00179 -0.00113
Cl16 -0.00001 0.00052 -0.00061
Cl17 -0.00059 0.00054 0.00113
Cl18 -0.00026 -0.00014 0.00031
Cl19 0.00035 -0.00062 -0.00015
Cl20 0.00004 0.00025 0.00088
Cl21 -0.00104 -0.00208 -0.00124
Cl22 0.00146 0.00197 -0.00158
Cl23 -0.00215 0.00102 0.00264
Cl24 0.00013 0.00256 0.00103
Cl25 0.00160 -0.00066 -0.00103
Cl26 0.00033 0.00025 0.00058
Cl27 0.00055 0.00078 0.00001
Cl28 0.00156 0.00134 0.00073
Cl29 -0.00054 0.00101 -0.00023
Cl30 -0.00009 -0.00045 -0.00021
Cl31 -0.00811 0.02446 -0.02406
Cl32 -0.00200 0.00012 -0.00134
Cl33 -0.00031 0.00105 0.00000
Cl34 -0.00223 -0.00173 -0.00066
Cl35 0.00053 -0.00082 -0.00076
Cl36 0.00175 -0.01122 0.00211
Co1 0.00115 -0.00088 -0.00103
Co2 -0.00385 0.00227 0.00538
Cu1 -0.00100 -0.00026 0.00022
Cu2 -0.00083 -0.00044 -0.00261
Cu3 0.00189 0.00035 0.00011
Cu4 0.00012 -0.00147 -0.00122
Cu5 -0.00004 0.00007 0.00081
Cu6 -0.00078 0.00029 0.00085
Cu7 -0.00082 -0.00152 -0.00189
Cu8 0.00461 -0.00095 -0.00409
Cu9 0.01155 0.00300 0.04591
```

The force constants are Φ(iα, jβ) = −ΔF(jβ)/Δu(iα), with the forces at rest taken off. In the first cell the force on B1 changes by -0.19696 eV/Å along its shift, so its spring that way is 0.19696/0.015 = 13.131 eV/Å² from this one sense. The two senses are averaged, and symmetry supplies the other atoms.

An exact Φ is symmetric, and each row sums to zero over the atoms, since moving the whole crystal costs nothing. The raw one is asymmetric by 0.0006 eV/Å² in root mean square and 0.016 at most, and its sums miss zero by up to 0.00091. Both faults were taken out. That repair, weighted by the masses and applied to a mode's eigenvector, measures the mode's noise, which is taken as no less than the root-mean-square asymmetry divided by the mode's mean mass, weighted by the squared displacements. For the lowest mode its size is 4.25e-05 eV/Å²/amu, which is worth 521.47 × √4.25e-05 = 3.4 cm⁻¹. A mode whose frequency is under its own noise can't be told from zero.

Each site's own block of Φ gives the springs that hold it when all other atoms stand still, and the frequencies at which it would rattle alone:

| Site | Atoms | Principal springs (eV/Å²) | Lone frequencies (cm⁻¹) |
| --- | --- | --- | --- |
| B1 | 1 | 11.04 14.65 20.44 | 527 607 717 |
| B2 | 1 | 5.80 17.24 23.27 | 382 659 765 |
| Al1 | 1 | 14.56 15.53 16.40 | 383 396 407 |
| Al2 | 1 | 14.44 15.40 16.71 | 382 394 410 |
| Al3 | 1 | 13.38 15.28 19.04 | 367 392 438 |
| P1 | 1 | 17.69 18.96 23.10 | 394 408 450 |
| P2 | 1 | 30.77 31.32 31.77 | 520 524 528 |
| Cl1 | 1 | 2.66 6.04 9.08 | 143 215 264 |
| Cl2 | 1 | 2.17 2.44 15.34 | 129 137 343 |
| Cl3 | 1 | 2.16 2.77 14.64 | 129 146 335 |
| Cl4 | 1 | 2.13 2.80 16.36 | 128 146 354 |
| Cl5 | 1 | 1.70 3.97 13.12 | 114 174 317 |
| Cl6 | 1 | 1.25 4.69 12.38 | 98 190 308 |
| Cl7 | 1 | 1.71 4.84 12.10 | 115 193 305 |
| Cl8 | 1 | 1.35 5.39 12.62 | 102 203 311 |
| Cl9 | 1 | 1.94 4.74 11.84 | 122 191 301 |
| Cl10 | 1 | 2.03 4.52 12.90 | 125 186 315 |
| Cl11 | 1 | 1.73 4.87 12.18 | 115 193 306 |
| Cl12 | 1 | 1.63 4.12 12.58 | 112 178 311 |
| Cl13 | 1 | 3.29 3.41 18.56 | 159 162 377 |
| Cl14 | 1 | 3.17 6.83 13.12 | 156 229 317 |
| Cl15 | 1 | 3.19 7.93 11.78 | 156 247 301 |
| Cl16 | 1 | 3.43 4.71 14.92 | 162 190 338 |
| Cl17 | 1 | 2.64 2.81 21.86 | 142 147 409 |
| Cl18 | 1 | 2.59 2.65 22.39 | 141 143 414 |
| Cl19 | 1 | 2.53 2.86 22.54 | 139 148 416 |
| Cl20 | 1 | 2.48 3.00 22.83 | 138 152 418 |
| Cl21 | 1 | 1.33 6.83 8.83 | 101 229 260 |
| Cl22 | 1 | 0.95 5.83 8.81 | 85 212 260 |
| Cl23 | 1 | 1.01 7.67 8.10 | 88 243 249 |
| Cl24 | 1 | 1.57 7.17 10.05 | 110 234 278 |
| Cl25 | 1 | 1.82 4.89 11.95 | 118 194 303 |
| Cl26 | 1 | 1.56 1.83 16.08 | 109 118 351 |
| Cl27 | 1 | 1.80 5.34 10.80 | 117 202 288 |
| Cl28 | 1 | 1.60 5.18 12.65 | 111 199 311 |
| Cl29 | 1 | 1.84 5.15 11.26 | 119 199 294 |
| Cl30 | 1 | 1.35 5.62 8.42 | 102 208 254 |
| Cl31 | 1 | 3.43 5.84 7.54 | 162 212 241 |
| Cl32 | 1 | 1.58 6.32 9.45 | 110 220 269 |
| Cl33 | 1 | 2.91 3.11 18.51 | 149 154 377 |
| Cl34 | 1 | 4.85 5.97 8.26 | 193 214 252 |
| Cl35 | 1 | 2.84 3.24 18.91 | 148 158 381 |
| Cl36 | 1 | 3.02 6.97 15.01 | 152 231 339 |
| Co1 | 1 | 7.18 8.26 10.80 | 182 195 223 |
| Co2 | 1 | 6.89 9.44 11.27 | 178 209 228 |
| Cu1 | 1 | 1.59 2.33 5.20 | 83 100 149 |
| Cu2 | 1 | 3.42 4.53 8.97 | 121 139 196 |
| Cu3 | 1 | 2.33 3.17 4.45 | 100 116 138 |
| Cu4 | 1 | 1.24 2.70 6.26 | 73 107 164 |
| Cu5 | 1 | 1.73 2.59 5.54 | 86 105 154 |
| Cu6 | 1 | 0.97 1.46 16.71 | 64 79 267 |
| Cu7 | 1 | 1.14 3.70 6.75 | 70 126 170 |
| Cu8 | 1 | 1.10 2.80 6.85 | 69 109 171 |
| Cu9 | 1 | 1.55 3.07 5.30 | 81 115 151 |

### The modes

Dividing Φ by the square roots of the two masses gives the dynamical matrix, whose eigenvalues are the squared frequencies. Three are the crystal's rigid translations, which leaves 159 optical modes. The matrix was first split by the point group's representations, so that each mode has a label however close two frequencies lie. By symmetry the optical modes are 159A, allowed in both Raman and infrared spectra.

For the highest mode the eigenvalue is 2.4805 eV/Å²/amu, and 521.47 × √2.4805 = 821.3 cm⁻¹. These are transverse frequencies, without the field of a long polar wave. The number of atoms that take part is the inverse of the sum of the squares of their shares of the kinetic energy.

| Mode | cm⁻¹ | THz | Symmetry | Allowed in | Atoms taking part | Kinetic energy and motion |
| --- | --- | --- | --- | --- | --- | --- |
| 1 | 27.5 | 0.82 | A | Raman and infrared | 4.4 | Cu 72%, Cl 25% |
| 2 | 32.9 | 0.99 | A | Raman and infrared | 7.6 | Cu 70%, Cl 25% |
| 3 | 34.0 | 1.02 | A | Raman and infrared | 19.7 | Cu 54%, Cl 39% |
| 4 | 36.0 | 1.08 | A | Raman and infrared | 21.4 | Cl 70%, Cu 22% |
| 5 | 37.3 | 1.12 | A | Raman and infrared | 25.4 | Cl 65%, Cu 25% |
| 6 | 39.3 | 1.18 | A | Raman and infrared | 23.3 | Cl 56%, Cu 33% |
| 7 | 41.5 | 1.24 | A | Raman and infrared | 17.8 | Cu 51%, Cl 39% |
| 8 | 41.7 | 1.25 | A | Raman and infrared | 19.4 | Cl 52%, Cu 40% |
| 9 | 43.0 | 1.29 | A | Raman and infrared | 25.3 | Cl 56%, Cu 33% |
| 10 | 43.9 | 1.32 | A | Raman and infrared | 15.3 | Cl 64%, Cu 26% |
| 11 | 46.2 | 1.39 | A | Raman and infrared | 24.3 | Cl 56%, Cu 32% |
| 12 | 46.7 | 1.40 | A | Raman and infrared | 31.1 | Cl 55%, Cu 36% |
| 13 | 47.6 | 1.43 | A | Raman and infrared | 22.9 | Cl 49%, Cu 36% |
| 14 | 48.8 | 1.46 | A | Raman and infrared | 22.3 | Cl 52%, Cu 38% |
| 15 | 49.3 | 1.48 | A | Raman and infrared | 15.5 | Cu 50%, Cl 45% |
| 16 | 49.6 | 1.49 | A | Raman and infrared | 21.0 | Cl 48%, Cu 44% |
| 17 | 51.1 | 1.53 | A | Raman and infrared | 19.5 | Cu 46%, Cl 44% |
| 18 | 51.8 | 1.55 | A | Raman and infrared | 25.5 | Cl 61%, Cu 31% |
| 19 | 52.9 | 1.59 | A | Raman and infrared | 25.7 | Cl 60%, Cu 31% |
| 20 | 54.6 | 1.64 | A | Raman and infrared | 19.6 | Cl 54%, Cu 40% |
| 21 | 55.7 | 1.67 | A | Raman and infrared | 18.3 | Cl 68%, Cu 27% |
| 22 | 56.6 | 1.70 | A | Raman and infrared | 16.4 | Cl 46%, Cu 45% |
| 23 | 58.7 | 1.76 | A | Raman and infrared | 25.4 | Cl 59%, Cu 37% |
| 24 | 58.8 | 1.76 | A | Raman and infrared | 24.4 | Cl 54%, Cu 41% |
| 25 | 60.4 | 1.81 | A | Raman and infrared | 21.8 | Cl 55%, Cu 36% |
| 26 | 61.2 | 1.83 | A | Raman and infrared | 25.3 | Cl 50%, Cu 40% |
| 27 | 62.9 | 1.89 | A | Raman and infrared | 23.3 | Cl 62%, Cu 33% |
| 28 | 63.7 | 1.91 | A | Raman and infrared | 21.6 | Cl 55%, Cu 34% |
| 29 | 64.1 | 1.92 | A | Raman and infrared | 24.5 | Cl 73%, Cu 21% |
| 30 | 64.7 | 1.94 | A | Raman and infrared | 26.0 | Cl 65%, Cu 29% |
| 31 | 66.2 | 1.98 | A | Raman and infrared | 29.1 | Cl 55%, Cu 34% |
| 32 | 68.2 | 2.04 | A | Raman and infrared | 29.7 | Cl 57%, Cu 31% |
| 33 | 69.5 | 2.08 | A | Raman and infrared | 24.0 | Cl 65%, Cu 29% |
| 34 | 70.4 | 2.11 | A | Raman and infrared | 22.7 | Cl 69%, Cu 21% |
| 35 | 71.5 | 2.14 | A | Raman and infrared | 27.7 | Cl 63%, Cu 27% |
| 36 | 72.9 | 2.18 | A | Raman and infrared | 26.1 | Cl 52%, Cu 42% |
| 37 | 74.2 | 2.23 | A | Raman and infrared | 19.5 | Cl 69%, Cu 24% |
| 38 | 74.8 | 2.24 | A | Raman and infrared | 26.7 | Cl 58%, Cu 30% |
| 39 | 76.8 | 2.30 | A | Raman and infrared | 27.8 | Cl 57%, Cu 32% |
| 40 | 77.5 | 2.32 | A | Raman and infrared | 33.1 | Cl 63%, Cu 24% |
| 41 | 78.0 | 2.34 | A | Raman and infrared | 22.6 | Cl 69%, Cu 21% |
| 42 | 80.1 | 2.40 | A | Raman and infrared | 18.6 | Cl 65%, Cu 27% |
| 43 | 81.0 | 2.43 | A | Raman and infrared | 16.1 | Cl 77%, Cu 18% |
| 44 | 81.7 | 2.45 | A | Raman and infrared | 25.2 | Cl 71%, Cu 21% |
| 45 | 83.3 | 2.50 | A | Raman and infrared | 16.5 | Cl 77% |
| 46 | 83.8 | 2.51 | A | Raman and infrared | 25.9 | Cl 76%, Cu 16% |
| 47 | 86.0 | 2.58 | A | Raman and infrared | 29.2 | Cl 80% |
| 48 | 87.2 | 2.61 | A | Raman and infrared | 10.7 | Cl 49%, Cu 41% |
| 49 | 88.0 | 2.64 | A | Raman and infrared | 28.0 | Cl 79% |
| 50 | 89.7 | 2.69 | A | Raman and infrared | 25.0 | Cl 68%, Cu 22% |
| 51 | 91.8 | 2.75 | A | Raman and infrared | 12.9 | Cl 76%, Cu 15% |
| 52 | 94.2 | 2.82 | A | Raman and infrared | 17.5 | Cl 68%, Cu 25% |
| 53 | 96.9 | 2.90 | A | Raman and infrared | 20.2 | Cl 71%, Cu 18% |
| 54 | 97.0 | 2.91 | A | Raman and infrared | 28.3 | Cl 76% |
| 55 | 99.5 | 2.98 | A | Raman and infrared | 15.0 | Cl 75%, Cu 18% |
| 56 | 100.8 | 3.02 | A | Raman and infrared | 20.7 | Cl 85% |
| 57 | 102.3 | 3.07 | A | Raman and infrared | 20.3 | Cl 62%, Cu 26% |
| 58 | 103.4 | 3.10 | A | Raman and infrared | 19.9 | Cl 85% |
| 59 | 105.2 | 3.15 | A | Raman and infrared | 18.3 | Cl 74%, Cu 18% |
| 60 | 106.0 | 3.18 | A | Raman and infrared | 17.7 | Cl 69%, Co 16% |
| 61 | 107.7 | 3.23 | A | Raman and infrared | 16.4 | Cl 62%, Cu 22% |
| 62 | 110.3 | 3.31 | A | Raman and infrared | 16.3 | Cl 75% |
| 63 | 112.9 | 3.38 | A | Raman and infrared | 10.8 | Cl 83% |
| 64 | 115.6 | 3.46 | A | Raman and infrared | 21.5 | Cl 65%, Cu 24% |
| 65 | 120.7 | 3.62 | A | Raman and infrared | 16.8 | Cl 74%, Cu 21% |
| 66 | 123.7 | 3.71 | A | Raman and infrared | 19.5 | Cl 87% |
| 67 | 125.8 | 3.77 | A | Raman and infrared | 18.9 | Cl 82% |
| 68 | 130.4 | 3.91 | A | Raman and infrared | 11.6 | Cl 69% |
| 69 | 133.2 | 3.99 | A | Raman and infrared | 7.5 | Cl 76%, Cu 19% |
| 70 | 134.8 | 4.04 | A | Raman and infrared | 6.5 | Cl 70%, Cu 24% |
| 71 | 135.7 | 4.07 | A | Raman and infrared | 10.2 | Cl 49%, Cu 39% |
| 72 | 138.7 | 4.16 | A | Raman and infrared | 15.0 | Cl 80% |
| 73 | 144.1 | 4.32 | A | Raman and infrared | 16.6 | Cl 88% |
| 74 | 145.5 | 4.36 | A | Raman and infrared | 8.7 | Cl 78%, Cu 19% |
| 75 | 147.5 | 4.42 | A | Raman and infrared | 7.6 | Cl 79%, Cu 18% |
| 76 | 155.1 | 4.65 | A | Raman and infrared | 16.0 | Cl 76%, Al 16% |
| 77 | 158.3 | 4.74 | A | Raman and infrared | 11.7 | Cl 78%, Cu 15% |
| 78 | 159.5 | 4.78 | A | Raman and infrared | 17.1 | Cl 78% |
| 79 | 161.8 | 4.85 | A | Raman and infrared | 14.5 | Cl 76%, Al 15% |
| 80 | 164.9 | 4.94 | A | Raman and infrared | 12.8 | Cl 76% |
| 81 | 165.6 | 4.96 | A | Raman and infrared | 13.9 | Cl 77%, Al 17% |
| 82 | 168.1 | 5.04 | A | Raman and infrared | 13.3 | Cl 82% |
| 83 | 170.9 | 5.12 | A | Raman and infrared | 9.9 | Cl 72% |
| 84 | 173.8 | 5.21 | A | Raman and infrared | 4.7 | Cl 99% |
| 85 | 175.9 | 5.27 | A | Raman and infrared | 5.3 | Cl 95% |
| 86 | 176.6 | 5.29 | A | Raman and infrared | 20.2 | Cl 80% |
| 87 | 180.2 | 5.40 | A | Raman and infrared | 12.6 | Cl 77%, Cu 21% |
| 88 | 184.4 | 5.53 | A | Raman and infrared | 11.6 | Cl 82%, Cu 17% |
| 89 | 187.6 | 5.62 | A | Raman and infrared | 11.8 | Cl 78%, Cu 19% |
| 90 | 192.4 | 5.77 | A | Raman and infrared | 9.9 | Cl 84% |
| 91 | 194.3 | 5.82 | A | Raman and infrared | 5.7 | Cl 88% |
| 92 | 203.3 | 6.10 | A | Raman and infrared | 5.6 | Cl 85% |
| 93 | 205.7 | 6.17 | A | Raman and infrared | 18.4 | Cl 87% |
| 94 | 208.3 | 6.24 | A | Raman and infrared | 5.4 | Cl 86% |
| 95 | 208.7 | 6.26 | A | Raman and infrared | 10.0 | Cl 86% |
| 96 | 211.4 | 6.34 | A | Raman and infrared | 8.6 | Cl 87% |
| 97 | 213.9 | 6.41 | A | Raman and infrared | 17.7 | Cl 83% |
| 98 | 216.1 | 6.48 | A | Raman and infrared | 3.6 | Cl 85% |
| 99 | 218.8 | 6.56 | A | Raman and infrared | 12.2 | Cl 85% |
| 100 | 221.4 | 6.64 | A | Raman and infrared | 8.8 | Cl 88% |
| 101 | 230.3 | 6.91 | A | Raman and infrared | 4.4 | Cl 87% |
| 102 | 231.8 | 6.95 | A | Raman and infrared | 10.6 | Cl 87% |
| 103 | 235.7 | 7.07 | A | Raman and infrared | 14.4 | Cl 84% |
| 104 | 238.8 | 7.16 | A | Raman and infrared | 15.6 | Cl 89% |
| 105 | 240.3 | 7.20 | A | Raman and infrared | 15.7 | Cl 88% |
| 106 | 240.4 | 7.21 | A | Raman and infrared | 13.1 | Cl 84% |
| 107 | 242.1 | 7.26 | A | Raman and infrared | 10.8 | Cl 84% |
| 108 | 243.0 | 7.29 | A | Raman and infrared | 8.7 | Cl 85% |
| 109 | 243.9 | 7.31 | A | Raman and infrared | 16.4 | Cl 87% |
| 110 | 245.2 | 7.35 | A | Raman and infrared | 6.5 | Cl 84% |
| 111 | 248.4 | 7.45 | A | Raman and infrared | 7.9 | Cl 85% |
| 112 | 249.7 | 7.49 | A | Raman and infrared | 5.3 | Cl 72%, Cu 25% |
| 113 | 252.9 | 7.58 | A | Raman and infrared | 14.3 | Cl 80% |
| 114 | 253.8 | 7.61 | A | Raman and infrared | 11.9 | Cl 83% |
| 115 | 265.0 | 7.94 | A | Raman and infrared | 5.6 | Cl 80%, Cu 18% |
| 116 | 266.1 | 7.98 | A | Raman and infrared | 7.3 | Cl 82% |
| 117 | 269.2 | 8.07 | A | Raman and infrared | 7.8 | Cl 80% |
| 118 | 270.8 | 8.12 | A | Raman and infrared | 7.9 | Cl 90% |
| 119 | 277.9 | 8.33 | A | Raman and infrared | 9.8 | Cl 81% |
| 120 | 279.7 | 8.39 | A | Raman and infrared | 11.0 | Cl 79% |
| 121 | 285.3 | 8.55 | A | Raman and infrared | 4.1 | Cl 76%, Cu 22% |
| 122 | 287.9 | 8.63 | A | Raman and infrared | 4.1 | Cl 67%, Co 31% |
| 123 | 291.4 | 8.74 | A | Raman and infrared | 10.8 | Cl 90% |
| 124 | 293.0 | 8.78 | A | Raman and infrared | 6.8 | Cl 85% |
| 125 | 295.2 | 8.85 | A | Raman and infrared | 7.8 | Cl 92% |
| 126 | 298.7 | 8.95 | A | Raman and infrared | 3.8 | Cl 91% |
| 127 | 303.1 | 9.09 | A | Raman and infrared | 8.9 | Cl 79% |
| 128 | 304.3 | 9.12 | A | Raman and infrared | 7.9 | Cl 73% |
| 129 | 317.0 | 9.50 | A | Raman and infrared | 6.2 | Cl 73%, Co 26% |
| 130 | 325.0 | 9.74 | A | Raman and infrared | 2.6 | Cl 58%, Co 41% |
| 131 | 334.9 | 10.04 | A | Raman and infrared | 3.4 | Cl 63%, Co 36% |
| 132 | 335.8 | 10.07 | A | Raman and infrared | 9.0 | Cl 97% |
| 133 | 337.7 | 10.12 | A | Raman and infrared | 11.8 | Cl 97% |
| 134 | 340.2 | 10.20 | A | Raman and infrared | 6.2 | Cl 99% |
| 135 | 346.4 | 10.39 | A | Raman and infrared | 4.1 | Cl 64%, B 34% |
| 136 | 380.7 | 11.41 | A | Raman and infrared | 2.8 | Cl 53%, Cu 46% |
| 137 | 394.9 | 11.84 | A | Raman and infrared | 4.4 | Cl 96% |
| 138 | 435.8 | 13.07 | A | Raman and infrared | 4.1 | Cl 100% |
| 139 | 443.0 | 13.28 | A | Raman and infrared | 2.5 | Al 64%, Cl 35% |
| 140 | 461.4 | 13.83 | A | Raman and infrared | 3.4 | Al 63%, Cl 36% |
| 141 | 462.5 | 13.87 | A | Raman and infrared | 3.5 | Al 63%, Cl 36% |
| 142 | 467.2 | 14.01 | A | Raman and infrared | 6.8 | Cl 51%, B 29%, Al 19% |
| 143 | 474.4 | 14.22 | A | Raman and infrared | 6.8 | Al 61%, Cl 36% |
| 144 | 479.1 | 14.36 | A | Raman and infrared | 7.8 | Al 51%, Cl 37% |
| 145 | 480.8 | 14.41 | A | Raman and infrared | 4.9 | Al 63%, Cl 34% |
| 146 | 487.2 | 14.60 | A | Raman and infrared | 4.5 | Cl 36%, P 35%, Al 29% |
| 147 | 491.0 | 14.72 | A | Raman and infrared | 3.4 | Al 54%, Cl 35% |
| 148 | 499.9 | 14.99 | A | Raman and infrared | 6.1 | Al 49%, Cl 34%, P 16% |
| 149 | 507.2 | 15.21 | A | Raman and infrared | 2.5 | P 59%, Cl 36% |
| 150 | 531.0 | 15.92 | A | Raman and infrared | 2.9 | P 54%, Cl 33% |
| 151 | 534.8 | 16.03 | A | Raman and infrared | 2.7 | Al 55%, Cl 35% |
| 152 | 558.5 | 16.74 | A | Raman and infrared | 1.4 | B 85%; stretches B–Cl |
| 153 | 634.1 | 19.01 | A | Raman and infrared | 2.1 | P 64%, Cl 35% |
| 154 | 640.8 | 19.21 | A | Raman and infrared | 2.2 | P 63%, Cl 35% |
| 155 | 644.3 | 19.32 | A | Raman and infrared | 3.1 | P 50%, Cl 30%, B 20% |
| 156 | 646.3 | 19.38 | A | Raman and infrared | 2.2 | B 65%, Cl 18%, P 16%; stretches B–Cl |
| 157 | 706.7 | 21.19 | A | Raman and infrared | 1.4 | B 85%; stretches B–Cl |
| 158 | 768.4 | 23.04 | A | Raman and infrared | 1.3 | B 86%; stretches B–Cl |
| 159 | 821.3 | 24.62 | A | Raman and infrared | 1.3 | B 86%; stretches B–Cl |

The eigenvectors of the lowest and highest modes follow, weighted by mass and of unit length, with one partner of any degenerate set:

| Atom | 27 cm⁻¹ (A) | 33 cm⁻¹ (A) | 34 cm⁻¹ (A) | 768 cm⁻¹ (A) | 821 cm⁻¹ (A) |
| --- | --- | --- | --- | --- | --- |
| B1 | -0.008 0.020 -0.010 | -0.017 0.037 -0.005 | -0.019 0.015 0.016 | -0.033 -0.909 -0.170 | -0.023 0.042 -0.007 |
| B2 | -0.033 -0.006 -0.002 | -0.017 -0.038 0.000 | -0.022 -0.062 -0.037 | -0.001 -0.053 -0.017 | 0.609 -0.587 -0.379 |
| Al1 | -0.008 -0.002 -0.040 | 0.030 0.014 0.046 | -0.055 0.037 -0.061 | 0.002 0.000 0.015 | 0.002 0.002 0.004 |
| Al2 | 0.019 0.034 0.014 | 0.051 0.024 0.026 | 0.063 -0.003 0.018 | 0.011 0.014 -0.003 | -0.002 -0.002 0.006 |
| Al3 | -0.029 0.041 0.010 | 0.050 0.045 -0.023 | 0.033 -0.001 -0.030 | -0.006 0.003 0.006 | 0.000 0.002 0.009 |
| P1 | -0.019 0.022 -0.022 | 0.024 0.026 -0.015 | 0.068 -0.048 0.006 | 0.002 -0.002 -0.004 | -0.001 -0.003 -0.006 |
| P2 | -0.034 0.034 0.125 | 0.057 0.067 0.043 | 0.104 -0.015 0.028 | 0.013 0.025 -0.017 | -0.027 -0.007 -0.011 |
| Cl1 | -0.044 0.021 -0.045 | -0.053 0.003 -0.036 | -0.121 -0.070 -0.048 | 0.000 0.000 -0.001 | 0.002 0.002 0.002 |
| Cl2 | -0.037 0.034 -0.020 | 0.037 0.067 -0.014 | 0.071 0.012 0.012 | 0.000 0.001 0.002 | 0.001 0.000 0.004 |
| Cl3 | -0.011 0.024 0.000 | 0.042 0.062 -0.008 | 0.079 -0.058 0.030 | -0.002 0.001 0.001 | -0.002 0.001 0.001 |
| Cl4 | -0.018 0.018 -0.014 | 0.068 -0.012 0.020 | 0.096 -0.076 0.052 | 0.000 0.001 0.000 | 0.001 0.002 0.000 |
| Cl5 | -0.003 -0.003 0.007 | 0.069 0.026 0.053 | -0.045 0.053 -0.139 | 0.000 -0.001 -0.001 | -0.001 0.000 -0.002 |
| Cl6 | -0.022 -0.022 -0.053 | -0.021 -0.004 0.058 | -0.065 0.037 -0.074 | -0.001 0.002 -0.006 | -0.001 0.000 -0.001 |
| Cl7 | -0.002 -0.009 -0.025 | 0.042 0.017 0.060 | -0.035 0.004 -0.041 | 0.000 -0.001 -0.005 | 0.001 0.000 -0.001 |
| Cl8 | -0.037 0.035 -0.038 | 0.017 0.068 0.017 | -0.067 0.018 -0.041 | 0.000 0.000 -0.004 | -0.001 -0.001 -0.001 |
| Cl9 | 0.003 0.040 0.007 | -0.004 0.014 0.013 | 0.031 -0.018 0.078 | -0.001 -0.006 0.003 | 0.000 0.001 -0.001 |
| Cl10 | -0.006 0.029 0.020 | 0.074 0.034 0.028 | 0.039 -0.062 0.003 | 0.000 -0.002 0.002 | -0.001 0.001 -0.003 |
| Cl11 | 0.033 0.060 0.034 | 0.068 0.083 0.040 | 0.109 0.053 0.065 | -0.004 -0.003 0.003 | 0.002 0.000 -0.002 |
| Cl12 | 0.001 0.060 0.025 | 0.088 -0.012 0.026 | 0.076 0.043 -0.065 | -0.006 -0.005 -0.003 | 0.000 0.000 -0.001 |
| Cl13 | -0.044 0.036 -0.037 | -0.067 0.059 -0.036 | -0.044 0.038 -0.039 | -0.067 0.327 0.052 | 0.006 -0.017 0.000 |
| Cl14 | -0.027 0.061 -0.007 | -0.044 0.115 0.025 | -0.019 0.101 0.068 | -0.005 0.041 -0.007 | 0.003 -0.004 0.005 |
| Cl15 | 0.002 0.039 0.002 | -0.023 0.061 0.005 | -0.027 -0.005 0.035 | 0.006 0.035 -0.003 | 0.002 -0.003 -0.001 |
| Cl16 | -0.001 0.022 -0.023 | 0.005 0.010 -0.010 | -0.019 -0.015 0.086 | 0.081 0.098 0.061 | 0.002 -0.002 0.002 |
| Cl17 | -0.011 0.047 0.097 | 0.076 0.078 0.031 | 0.107 -0.015 0.008 | 0.002 -0.007 0.000 | 0.001 0.000 0.000 |
| Cl18 | -0.099 0.032 0.155 | 0.031 0.073 0.058 | 0.084 0.005 0.048 | 0.005 -0.006 0.011 | 0.002 -0.003 0.008 |
| Cl19 | 0.008 -0.008 0.187 | 0.070 0.038 0.060 | 0.124 -0.035 0.046 | -0.007 -0.001 0.006 | 0.007 0.000 -0.005 |
| Cl20 | -0.036 0.065 0.084 | 0.052 0.090 0.031 | 0.122 -0.024 0.018 | -0.009 -0.008 -0.004 | 0.009 0.008 0.007 |
| Cl21 | -0.038 0.003 -0.002 | 0.052 -0.036 -0.038 | 0.009 -0.051 -0.011 | -0.001 0.001 -0.003 | 0.001 -0.004 -0.001 |
| Cl22 | -0.018 0.031 0.012 | -0.009 0.007 -0.028 | -0.072 -0.055 0.058 | 0.001 -0.001 -0.002 | 0.001 -0.003 0.002 |
| Cl23 | -0.036 0.058 -0.014 | -0.004 -0.042 -0.080 | -0.021 -0.067 0.057 | 0.001 0.000 0.000 | 0.000 0.000 0.001 |
| Cl24 | 0.015 -0.072 0.035 | -0.030 -0.033 0.004 | -0.043 -0.046 0.022 | 0.001 0.000 0.000 | 0.000 -0.001 0.000 |
| Cl25 | -0.001 0.061 -0.004 | 0.070 0.060 0.028 | 0.049 -0.006 0.037 | 0.001 -0.002 -0.001 | 0.000 -0.001 -0.001 |
| Cl26 | -0.040 0.080 0.024 | 0.050 0.048 -0.025 | 0.046 -0.032 -0.050 | 0.000 0.000 -0.002 | 0.000 0.001 -0.003 |
| Cl27 | -0.023 0.039 0.013 | 0.057 0.077 -0.041 | 0.029 -0.020 -0.013 | 0.001 0.000 -0.001 | 0.001 0.000 -0.003 |
| Cl28 | -0.030 0.021 0.014 | 0.057 0.054 -0.029 | 0.001 0.028 -0.087 | 0.004 -0.001 -0.003 | -0.001 -0.001 -0.003 |
| Cl29 | -0.020 -0.124 0.080 | -0.075 -0.044 -0.010 | -0.036 0.103 0.047 | 0.000 0.001 0.000 | 0.000 0.000 0.000 |
| Cl30 | 0.003 0.009 -0.017 | 0.019 -0.047 0.006 | 0.025 0.070 -0.033 | 0.000 -0.002 0.001 | 0.000 0.000 0.000 |
| Cl31 | 0.111 -0.008 -0.156 | -0.060 -0.007 0.063 | -0.022 0.055 -0.030 | -0.006 -0.002 0.000 | -0.001 0.000 0.001 |
| Cl32 | 0.019 -0.022 -0.044 | -0.065 0.016 -0.029 | 0.006 0.066 0.020 | 0.002 -0.001 0.000 | 0.000 -0.002 0.000 |
| Cl33 | -0.023 -0.002 -0.004 | 0.033 -0.044 -0.031 | 0.040 -0.085 -0.102 | -0.004 0.020 0.003 | -0.074 0.233 0.046 |
| Cl34 | -0.019 0.001 -0.005 | -0.067 -0.046 -0.003 | -0.029 -0.042 -0.020 | 0.000 0.006 0.001 | -0.013 0.014 0.012 |
| Cl35 | -0.092 -0.045 -0.039 | -0.055 -0.123 -0.021 | -0.067 -0.212 -0.069 | -0.001 0.004 0.003 | -0.218 0.063 0.147 |
| Cl36 | -0.091 0.001 0.057 | -0.068 -0.029 0.015 | -0.083 -0.075 -0.006 | 0.006 0.006 0.003 | -0.035 0.016 0.004 |
| Co1 | -0.048 0.004 0.007 | 0.012 -0.053 -0.085 | -0.043 -0.092 0.050 | -0.001 0.000 0.002 | -0.001 0.003 -0.002 |
| Co2 | -0.014 0.041 0.001 | -0.076 0.068 -0.042 | -0.105 -0.029 0.029 | -0.006 -0.001 0.004 | 0.000 0.004 -0.001 |
| Cu1 | -0.036 -0.038 0.045 | 0.144 -0.052 0.051 | 0.008 0.158 -0.288 | 0.000 0.001 0.001 | 0.001 0.000 0.001 |
| Cu2 | -0.041 0.017 -0.055 | -0.032 0.001 -0.067 | 0.030 -0.120 -0.048 | -0.002 0.000 0.001 | 0.000 0.000 -0.001 |
| Cu3 | 0.099 0.154 -0.004 | 0.028 0.227 0.170 | 0.105 0.217 0.158 | -0.002 0.003 -0.003 | 0.000 0.001 0.001 |
| Cu4 | 0.009 -0.006 0.001 | 0.101 -0.049 -0.077 | -0.112 -0.062 0.250 | 0.010 -0.002 -0.007 | 0.001 -0.001 -0.003 |
| Cu5 | -0.057 0.032 0.005 | 0.140 0.066 -0.045 | 0.012 -0.139 -0.035 | 0.002 0.001 0.001 | -0.001 0.000 0.002 |
| Cu6 | 0.296 -0.572 0.071 | -0.174 -0.054 -0.030 | -0.067 0.096 0.040 | -0.001 -0.001 -0.001 | 0.000 0.000 0.000 |
| Cu7 | 0.011 -0.045 -0.040 | -0.026 -0.435 -0.092 | -0.065 0.225 0.091 | 0.000 -0.002 0.000 | 0.002 0.001 0.000 |
| Cu8 | 0.392 -0.181 -0.163 | -0.449 -0.279 -0.054 | 0.087 0.216 0.006 | 0.001 0.000 -0.001 | 0.001 0.000 0.000 |
| Cu9 | -0.076 0.043 -0.153 | -0.122 -0.067 0.063 | -0.229 -0.146 -0.159 | 0.001 0.000 0.001 | 0.003 -0.001 0.000 |

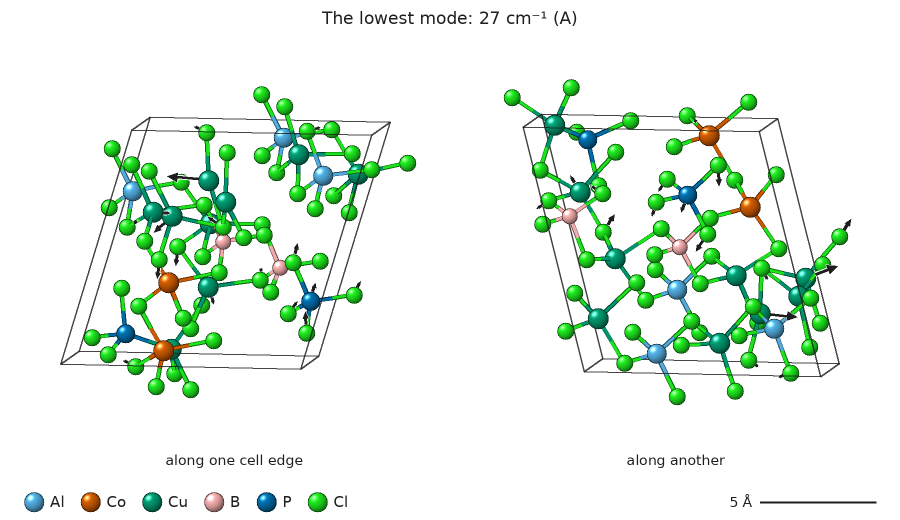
The lowest mode of polymorph F2 of Al3Co2Cu9B2P2Cl36, at 27 cm⁻¹ (A). Its kinetic energy and motion: Cu 72%, Cl 25%. The arrows give the atoms' displacements, much enlarged and seen along two edges of the cell. Those under 15% of the largest are left out.

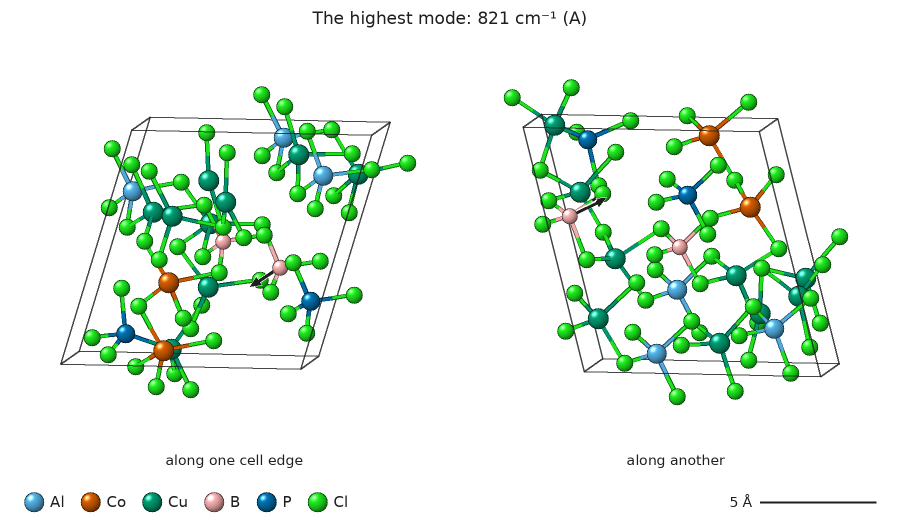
The highest mode of polymorph F2 of Al3Co2Cu9B2P2Cl36, at 821 cm⁻¹ (A). Its kinetic energy and motion: B 86%; stretches B–Cl. The arrows give the atoms' displacements, much enlarged and seen along two edges of the cell. Those under 15% of the largest are left out.

### Convergence and error bars

To test the settings, a mode was frozen in, by 0.03 Å for the atom that moves most, in both senses. The table has its normal coordinate Q in Å √amu, and the returned forces projected on it, in eV/(Å √amu). The frequency is 521.47 times the root of (F₋ − F₊)/2Q.

| Mode | k-mesh | Cutoff (eV) | Q | F₊ | F₋ | cm⁻¹ |
| --- | --- | --- | --- | --- | --- | --- |
| 27 cm⁻¹ (A) | 3×3×3 | 500 | 0.36906 | -0.000855 | 0.001193 | 27.47 |
| 27 cm⁻¹ (A) | 5×5×4 | 500 | 0.36906 | -0.000854 | 0.001193 | 27.46 |
| 27 cm⁻¹ (A) | 3×3×3 | 650 | 0.36906 | -0.000843 | 0.001209 | 27.49 |
| 821 cm⁻¹ (A) | 3×3×3 | 500 | 0.10644 | -0.266879 | 0.262619 | 822.40 |
| 821 cm⁻¹ (A) | 5×5×4 | 500 | 0.10644 | -0.266879 | 0.262619 | 822.40 |
| 821 cm⁻¹ (A) | 3×3×3 | 650 | 0.10644 | -0.266839 | 0.262583 | 822.35 |

So the mode at 27 cm⁻¹ (A) moves by 0.01 for the finer mesh, 0.02 for the higher cutoff, 0.01 for freezing the mode in place of single atoms and 0.21 for the noise in the force constants, which add in quadrature to ±0.3 cm⁻¹.

So the mode at 821 cm⁻¹ (A) moves by 0.00 for the finer mesh, 0.06 for the higher cutoff, 1.11 for freezing the mode in place of single atoms and 0.11 for the noise in the force constants, which add in quadrature to ±1.2 cm⁻¹.

The error bars are numerical, and rounded up. They leave out the functional's own error, which is usually the larger, and all effects of temperature.

### Against the learned potential

The search kept no frequencies for this cell, so they can't be compared.

```
Our DFT code, r²SCAN+rVV10+U with spin, the search for a lower electronic state: 54 atoms (P1 at rest), 2×2×2 k-points, 500 eV, 30 s on one NVIDIA GB200 GPU
Our DFT code, r²SCAN+rVV10+U with spin, a relaxation of the cell and the atoms: 54 atoms (P1 at rest), 3×3×3 k-points, 500 eV, 3.6 min on one NVIDIA GB200 GPU
Our DFT code, r²SCAN+rVV10+U with spin, the forces and stress at rest: 54 atoms (P1 at rest), 3×3×3 k-points, 500 eV, 22 s on one NVIDIA GB200 GPU
Our DFT code, r²SCAN+rVV10+U with spin, the forces of a displaced cell: 54 atoms (P1 at rest), 3×3×3 k-points, 500 eV, 21 s (median of 324 runs) on one NVIDIA GB200 GPU
Our DFT code, r²SCAN+rVV10+U with spin, the forces of a frozen mode: 54 atoms (P1 at rest), 3×3×3 k-points, 500 eV, 24 s (median of 4 runs) on one NVIDIA GB200 GPU
Our DFT code, r²SCAN+rVV10+U with spin, the forces of a frozen mode: 54 atoms (P1 at rest), 5×5×4 k-points, 500 eV, 67 s (median of 4 runs) on one NVIDIA GB200 GPU
Our DFT code, r²SCAN+rVV10+U with spin, the forces of a frozen mode: 54 atoms (P1 at rest), 3×3×3 k-points, 650 eV, 33 s (median of 4 runs) on one NVIDIA GB200 GPU
```

### Limits

Only Γ was calculated, so these modes say nothing of distortions that enlarge the cell. They are harmonic, at 0 K.

## Permittivity and Born charges: polymorph F2 of Al3Co2Cu9B2P2Cl36

The state of this polymorph that was run is F2-1.

### The electrons' response

A steady field polarises the electrons while the nuclei stay where they are. Density-functional perturbation theory gives that response, local fields included, here in HSE06 in our DFT code, starting from a mesh of 2×2×2 k-points. The cell is the one that was relaxed for the vibrations, in r²SCAN+rVV10 with a Hubbard U of 4.46 eV on Co, and the axes are its Cartesian ones. The gap in this run is 2.34 eV.

It printed the following, with the sites numbered from 0 in the order B1, B2, Al1, Al2, Al3, P1, P2, Cl1, Cl2, Cl3, Cl4, Cl5, Cl6, Cl7, Cl8, Cl9, Cl10, Cl11, Cl12, Cl13, Cl14, Cl15, Cl16, Cl17, Cl18, Cl19, Cl20, Cl21, Cl22, Cl23, Cl24, Cl25, Cl26, Cl27, Cl28, Cl29, Cl30, Cl31, Cl32, Cl33, Cl34, Cl35, Cl36, Co1, Co2, Cu1, Cu2, Cu3, Cu4, Cu5, Cu6, Cu7, Cu8, Cu9.

```
  ε∞ (high-frequency dielectric tensor):
        3.021455    -0.010106    -0.009675
       -0.010106     2.988287    -0.041660
       -0.009673    -0.041657     3.030028
  Born effective charges Z* (e; rows j = field, columns β = displacement):
    site 0:
         2.39778    0.16889    0.18368
        -0.28835    1.92383   -0.03921
        -0.20857   -0.03635    1.95021
    site 1:
         2.03356   -0.00300   -0.19862
         0.09483    2.34569   -0.32810
         0.12055   -0.14352    2.40819
    site 2:
         2.79577    0.10900   -0.39373
         0.16024    2.67491    0.16750
        -0.04804   -0.45672    2.34229
    site 3:
         2.79379   -0.13063   -0.06333
        -0.05741    2.60561   -0.33842
        -0.10328   -0.27281    2.19925
    site 4:
         2.68293   -0.01169   -0.06254
         0.21647    2.73542   -0.02431
         0.04882   -0.39137    2.12740
    site 5:
         2.35571   -0.11165   -0.01634
        -0.01215    2.51113    0.06058
        -0.03817    0.04687    2.31309
    site 6:
         2.85869    0.01174    0.08674
         0.06869    3.00339   -0.15459
         0.00178   -0.03622    2.97228
    site 7:
        -1.14393   -0.19485    0.32562
        -0.16248   -0.71091   -0.23951
         0.23545   -0.18208   -1.21923
    site 8:
        -0.27449    0.11841   -0.30967
         0.09090   -0.22946    0.06628
        -0.36483    0.22511   -1.49331
    site 9:
        -1.32709    0.54201    0.39355
         0.51971   -0.42824   -0.13302
         0.51213   -0.18362   -0.42304
    site 10:
        -0.68532   -0.69441   -0.04872
        -0.70955   -1.12781   -0.09136
        -0.12661   -0.19122   -0.12799
    site 11:
        -0.59206    0.25517    0.00570
         0.29620   -1.51667    0.02859
        -0.07789    0.27146   -0.61467
    site 12:
        -0.65147    0.06737    0.08953
         0.07630   -0.65740    0.24899
        -0.05893    0.34419   -1.40569
    site 13:
        -1.42505   -0.01182    0.51939
        -0.07483   -0.61024   -0.08463
         0.35907   -0.00450   -0.79440
    site 14:
        -1.24304   -0.53944   -0.02035
        -0.58299   -0.84542   -0.07306
        -0.01154    0.05934   -0.66195
    site 15:
        -0.66918    0.43618   -0.06937
         0.32053   -1.45068    0.04143
        -0.13503    0.18494   -0.68563
    site 16:
        -0.66823    0.27605   -0.29207
         0.29323   -1.07660    0.53302
        -0.20563    0.33840   -1.01369
    site 17:
        -1.29758   -0.11225    0.40846
        -0.18680   -0.59263    0.00637
         0.33538   -0.04681   -0.80363
    site 18:
        -1.29023   -0.32564   -0.03116
        -0.29266   -0.72174   -0.10094
         0.04696   -0.07140   -0.67224
    site 19:
        -0.47262    0.24104    0.06286
         0.21821   -1.34119   -0.08972
         0.10656   -0.14973   -0.40855
    site 20:
        -0.60627    0.19067   -0.40959
         0.21144   -0.65134    0.39513
        -0.26883    0.32807   -0.98428
    site 21:
        -1.16479    0.27592    0.61114
         0.28504   -0.66932   -0.17030
         0.62338   -0.20353   -0.80272
    site 22:
        -1.46058   -0.51848   -0.25034
        -0.25282   -0.52336   -0.13341
        -0.03569   -0.14753   -0.46592
    site 23:
        -0.09606    0.28609    0.01078
         0.27344   -1.09287   -0.07430
         0.03324   -0.07705   -0.02473
    site 24:
        -0.10841    0.07917   -0.30589
         0.10428   -0.09482    0.41119
        -0.28605    0.31166   -0.96233
    site 25:
        -0.61119    0.05793    0.46995
         0.02026   -0.00570   -0.05231
         0.54022   -0.07101   -0.33810
    site 26:
        -0.67382   -0.45631   -0.30284
        -0.49974   -0.30332   -0.18739
        -0.29235   -0.17134   -0.11137
    site 27:
        -0.64623    0.31311   -0.05617
         0.22558   -1.25681   -0.01927
        -0.06546    0.03946   -0.71338
    site 28:
        -0.87802   -0.16223   -0.41946
        -0.17536   -0.70716   -0.03216
        -0.53521   -0.02151   -1.34577
    site 29:
        -1.30874    0.02774   -0.09198
         0.03770   -0.44746   -0.17260
        -0.00469   -0.07890   -1.22758
    site 30:
        -0.87396   -0.27626   -0.07867
        -0.26338   -0.73192   -0.21217
        -0.16029   -0.13246   -0.83439
    site 31:
        -0.62515    0.34455   -0.04792
         0.30106   -1.44560    0.07997
        -0.11700    0.29385   -0.75028
    site 32:
        -0.62899    0.06041   -0.16740
         0.04614   -0.76959    0.23446
        -0.18352    0.23060   -1.22538
    site 33:
        -1.20949   -0.36891   -0.08990
        -0.40800   -1.00282   -0.21255
        -0.03959   -0.07399   -0.60159
    site 34:
        -1.31701   -0.06463    0.33082
        -0.15876   -0.61034   -0.03883
         0.23695    0.00110   -0.67894
    site 35:
        -0.66054    0.13007   -0.16537
         0.15852   -0.77452    0.17915
        -0.05985    0.01554   -0.61559
    site 36:
        -0.71007    0.15115   -0.03978
         0.20796   -1.29788    0.32074
         0.00066    0.19381   -0.94127
    site 37:
        -0.88028   -0.07336    0.03706
         0.01526   -0.67686   -0.05696
        -0.00663   -0.10407   -1.11612
    site 38:
        -0.99857   -0.06136   -0.21087
        -0.06632   -0.59409    0.09667
        -0.23721    0.16850   -1.20886
    site 39:
        -0.43214    0.19127    0.03767
         0.29627   -1.53206   -0.10621
        -0.03981    0.01253   -0.42823
    site 40:
        -0.46178    0.00934    0.03090
         0.07854   -0.74577    0.64988
        -0.09829    0.52888   -1.54059
    site 41:
        -1.05841    0.10667    0.53306
        -0.02158   -0.37048    0.09395
         0.56009   -0.05494   -0.80220
    site 42:
        -0.95034   -0.37269   -0.22998
        -0.43192   -0.80046   -0.16614
        -0.32792   -0.20795   -0.52755
    site 43:
         1.79438   -0.25336    0.04949
        -0.09508    1.91195    0.23604
         0.12712   -0.04659    1.87095
    site 44:
         1.81286   -0.04124   -0.11085
        -0.03559    1.50008    0.00692
         0.07733    0.16841    2.26363
    site 45:
         0.99752   -0.02002    0.01054
        -0.02739    1.05853   -0.10901
         0.03053   -0.15348    0.79086
    site 46:
         1.00333    0.28282   -0.05473
         0.25048    0.30029    0.21961
         0.10449    0.26254    1.09853
    site 47:
         1.01547    0.04508    0.05135
         0.03197    0.86652   -0.15407
         0.00942   -0.14171    0.67902
    site 48:
         1.16170    0.03385    0.07888
        -0.02716    0.84088   -0.20852
         0.13851   -0.11843    0.79798
    site 49:
         1.02525   -0.00293    0.00125
         0.00112    0.90473   -0.10737
        -0.01887   -0.16473    0.74956
    site 50:
         0.79387   -0.16683    0.01205
        -0.18557    0.73154   -0.04871
        -0.05848    0.01413    0.78192
    site 51:
         0.77680    0.10612    0.07164
         0.07465    0.86628    0.04998
        -0.07028    0.05128    1.13934
    site 52:
         0.93402   -0.00384    0.10789
        -0.05935    0.83699   -0.23021
         0.00954   -0.00724    0.98886
    site 53:
         0.86766    0.06000    0.01764
         0.10022    0.79578    0.06290
         0.02635    0.05216    1.09783
  Z* charge neutrality: 4.395e-4 e pre-enforcement
```

The principal values of the electronic permittivity ε∞ are 2.960, 3.024 and 3.056, with a mean of 3.013. Their square roots, 1.720, 1.739 and 1.748, are the refractive indices well below the gap and above the vibrations.

The log of the vibrations tells of the spins and the U.

With spin, this code has no perturbation theory for an electric field in r²SCAN, so that is in the hybrid HSE06, without a U, on the same structure and in the same spin order.

### Born charges

A Born charge Z*(αβ) is the dipole along α that appears for each Å that the atom moves along β, which is also the force along β in a field along α. The charges have to sum to zero over the cell. Our DFT code's raw ones missed that by 0.00044 e, which it took off itself. The printed tensors come to the following in e, for one atom of each site:

| Site | Atoms | Mean | Principal values of the symmetric part |
| --- | --- | --- | --- |
| B1 | 1 | 2.091 | 1.89 1.98 2.41 |
| B2 | 1 | 2.262 | 2.03 2.14 2.62 |
| Al1 | 1 | 2.604 | 2.23 2.59 2.99 |
| Al2 | 1 | 2.533 | 2.02 2.74 2.84 |
| Al3 | 1 | 2.515 | 2.06 2.63 2.86 |
| P1 | 1 | 2.393 | 2.30 2.34 2.55 |
| P2 | 1 | 2.945 | 2.81 2.94 3.08 |
| Cl1 | 1 | -1.025 | -1.47 -1.09 -0.51 |
| Cl2 | 1 | -0.666 | -1.60 -0.26 -0.13 |
| Cl3 | 1 | -0.726 | -1.75 -0.27 -0.16 |
| Cl4 | 1 | -0.647 | -1.66 -0.17 -0.11 |
| Cl5 | 1 | -0.908 | -1.62 -0.59 -0.52 |
| Cl6 | 1 | -0.905 | -1.51 -0.69 -0.52 |
| Cl7 | 1 | -0.943 | -1.65 -0.65 -0.53 |
| Cl8 | 1 | -0.917 | -1.64 -0.66 -0.45 |
| Cl9 | 1 | -0.935 | -1.63 -0.68 -0.50 |
| Cl10 | 1 | -0.920 | -1.63 -0.61 -0.52 |
| Cl11 | 1 | -0.898 | -1.51 -0.68 -0.50 |
| Cl12 | 1 | -0.895 | -1.43 -0.72 -0.54 |
| Cl13 | 1 | -0.741 | -1.42 -0.46 -0.35 |
| Cl14 | 1 | -0.747 | -1.41 -0.43 -0.40 |
| Cl15 | 1 | -0.879 | -1.73 -0.56 -0.34 |
| Cl16 | 1 | -0.817 | -1.63 -0.50 -0.32 |
| Cl17 | 1 | -0.405 | -1.17 -0.02 -0.02 |
| Cl18 | 1 | -0.389 | -1.18 -0.02 0.04 |
| Cl19 | 1 | -0.318 | -1.00 -0.01 0.06 |
| Cl20 | 1 | -0.363 | -1.12 0.00 0.04 |
| Cl21 | 1 | -0.872 | -1.36 -0.73 -0.53 |
| Cl22 | 1 | -0.977 | -1.66 -0.78 -0.50 |
| Cl23 | 1 | -0.995 | -1.33 -1.23 -0.43 |
| Cl24 | 1 | -0.813 | -1.19 -0.74 -0.51 |
| Cl25 | 1 | -0.940 | -1.61 -0.70 -0.51 |
| Cl26 | 1 | -0.875 | -1.37 -0.68 -0.58 |
| Cl27 | 1 | -0.938 | -1.53 -0.74 -0.55 |
| Cl28 | 1 | -0.869 | -1.44 -0.64 -0.53 |
| Cl29 | 1 | -0.684 | -0.94 -0.59 -0.52 |
| Cl30 | 1 | -0.983 | -1.47 -0.83 -0.65 |
| Cl31 | 1 | -0.891 | -1.13 -0.88 -0.66 |
| Cl32 | 1 | -0.934 | -1.36 -0.90 -0.54 |
| Cl33 | 1 | -0.797 | -1.59 -0.43 -0.38 |
| Cl34 | 1 | -0.916 | -1.86 -0.47 -0.42 |
| Cl35 | 1 | -0.744 | -1.49 -0.41 -0.33 |
| Cl36 | 1 | -0.759 | -1.41 -0.48 -0.39 |
| Co1 | 1 | 1.859 | 1.61 1.93 2.04 |
| Co2 | 1 | 1.859 | 1.49 1.82 2.27 |
| Cu1 | 1 | 0.949 | 0.74 0.99 1.12 |
| Cu2 | 1 | 0.801 | 0.16 1.02 1.22 |
| Cu3 | 1 | 0.854 | 0.59 0.94 1.02 |
| Cu4 | 1 | 0.934 | 0.64 0.96 1.20 |
| Cu5 | 1 | 0.893 | 0.67 0.98 1.03 |
| Cu6 | 1 | 0.769 | 0.58 0.79 0.94 |
| Cu7 | 1 | 0.927 | 0.72 0.91 1.15 |
| Cu8 | 1 | 0.920 | 0.77 0.90 1.08 |
| Cu9 | 1 | 0.920 | 0.74 0.91 1.11 |

The mean Born charges are +2.18 on B (nominally +3), +2.55 on Al (nominally +3), +2.67 on P (nominally +3), -0.81 on Cl (nominally -1), +1.86 on Co (nominally +3) and +0.89 on Cu (nominally +1). A Born charge differs from the ion's own charge because electrons shift along the bonds as their lengths change. The nominal charges are only those assumed for the formula, and needn't be the ions' own.

### The lattice's part

In a slow field the ions move too, along the modes that were calculated for the vibrations at Γ. A mode with the mass-weighted eigenvector e has the dipole p(α) = Σ Z*(αβ) e(β)/√m, summed over the atoms, and adds 4π(e²/4πε₀) p(α) p(β)/(V ω²) to the permittivity, where e²/4πε₀ = 14.400 eV Å.

For the mode that adds most, at 27 cm⁻¹ (A), |p|² is 0.00908 e²/amu, ω² is 0.00278 eV/Å²/amu and V is 1263.22 Å³. So it adds 4π × 14.400 × 0.00908/(1263.22 × 0.00278) = 0.468 to the trace, or 0.156 to the mean. All the real modes that carry a dipole follow.

| cm⁻¹ | Symmetry | Dipole p (e/√amu) | Δε xx | yy | zz | yz | xz | xy | Mean |
| --- | --- | --- | --- | --- | --- | --- | --- | --- | --- |
| 27.5 | A | 0.0697 -0.0626 0.0173 | 0.251 | 0.202 | 0.016 | -0.056 | 0.062 | -0.225 | 0.156 |
| 32.9 | A | -0.0160 -0.0464 -0.0199 | 0.009 | 0.078 | 0.014 | 0.033 | 0.011 | 0.027 | 0.034 |
| 34.0 | A | 0.0090 0.0246 0.0120 | 0.003 | 0.020 | 0.005 | 0.010 | 0.004 | 0.007 | 0.009 |
| 36.0 | A | 0.0167 -0.0055 -0.0231 | 0.008 | 0.001 | 0.016 | 0.004 | -0.012 | -0.003 | 0.008 |
| 37.3 | A | 0.0386 0.0307 -0.0047 | 0.042 | 0.026 | 0.001 | -0.004 | -0.005 | 0.033 | 0.023 |
| 39.3 | A | -0.0599 -0.0130 0.0189 | 0.091 | 0.004 | 0.009 | -0.006 | -0.029 | 0.020 | 0.035 |
| 41.5 | A | 0.0211 -0.0803 -0.0218 | 0.010 | 0.146 | 0.011 | 0.040 | -0.010 | -0.038 | 0.056 |
| 41.7 | A | 0.0109 0.0254 -0.0391 | 0.003 | 0.015 | 0.034 | -0.022 | -0.010 | 0.006 | 0.017 |
| 43.0 | A | 0.0048 -0.0986 -0.0440 | 0.000 | 0.205 | 0.041 | 0.091 | -0.004 | -0.010 | 0.082 |
| 43.9 | A | 0.0218 -0.0001 0.0302 | 0.010 | 0.000 | 0.018 | 0.000 | 0.013 | 0.000 | 0.009 |
| 46.2 | A | 0.0097 -0.0855 -0.0139 | 0.002 | 0.133 | 0.004 | 0.022 | -0.002 | -0.015 | 0.046 |
| 46.7 | A | 0.0254 0.0877 0.0282 | 0.012 | 0.138 | 0.014 | 0.044 | 0.013 | 0.040 | 0.054 |
| 47.6 | A | 0.0546 -0.0033 -0.0358 | 0.051 | 0.000 | 0.022 | 0.002 | -0.034 | -0.003 | 0.025 |
| 48.8 | A | -0.0902 -0.0226 -0.0500 | 0.133 | 0.008 | 0.041 | 0.018 | 0.074 | 0.033 | 0.061 |
| 49.3 | A | 0.0117 -0.0183 -0.0463 | 0.002 | 0.005 | 0.034 | 0.014 | -0.009 | -0.003 | 0.014 |
| 49.6 | A | -0.0642 0.0171 0.0322 | 0.065 | 0.005 | 0.016 | 0.009 | -0.033 | -0.017 | 0.029 |
| 51.1 | A | 0.0266 0.0212 0.0182 | 0.011 | 0.007 | 0.005 | 0.006 | 0.007 | 0.008 | 0.007 |
| 51.8 | A | -0.0537 -0.0137 0.0357 | 0.042 | 0.003 | 0.018 | -0.007 | -0.028 | 0.011 | 0.021 |
| 52.9 | A | -0.0497 -0.0057 -0.0103 | 0.034 | 0.000 | 0.001 | 0.001 | 0.007 | 0.004 | 0.012 |
| 54.6 | A | -0.0150 0.0518 0.0193 | 0.003 | 0.035 | 0.005 | 0.013 | -0.004 | -0.010 | 0.014 |
| 55.7 | A | 0.0650 -0.0544 -0.0095 | 0.053 | 0.037 | 0.001 | 0.007 | -0.008 | -0.044 | 0.031 |
| 56.6 | A | -0.0098 -0.0216 -0.0474 | 0.001 | 0.006 | 0.027 | 0.012 | 0.006 | 0.003 | 0.011 |
| 58.7 | A | 0.0153 -0.0439 -0.0242 | 0.003 | 0.022 | 0.007 | 0.012 | -0.004 | -0.008 | 0.010 |
| 58.8 | A | -0.0346 0.0147 0.0175 | 0.013 | 0.002 | 0.003 | 0.003 | -0.007 | -0.006 | 0.006 |
| 60.4 | A | 0.1452 0.0873 -0.0367 | 0.225 | 0.081 | 0.014 | -0.034 | -0.057 | 0.135 | 0.107 |
| 61.2 | A | 0.0171 -0.0410 0.0474 | 0.003 | 0.018 | 0.023 | -0.020 | 0.008 | -0.007 | 0.015 |
| 62.9 | A | -0.1355 -0.0104 0.0410 | 0.181 | 0.001 | 0.017 | -0.004 | -0.055 | 0.014 | 0.066 |
| 63.7 | A | -0.0479 0.0060 -0.0048 | 0.022 | 0.000 | 0.000 | 0.000 | 0.002 | -0.003 | 0.008 |
| 64.1 | A | 0.0535 0.0048 0.0160 | 0.027 | 0.000 | 0.002 | 0.001 | 0.008 | 0.002 | 0.010 |
| 64.7 | A | 0.0534 -0.0226 0.0089 | 0.027 | 0.005 | 0.001 | -0.002 | 0.004 | -0.011 | 0.011 |
| 66.2 | A | 0.0584 -0.0151 0.0510 | 0.030 | 0.002 | 0.023 | -0.007 | 0.026 | -0.008 | 0.018 |
| 68.2 | A | 0.0384 -0.0020 0.0271 | 0.012 | 0.000 | 0.006 | 0.000 | 0.009 | -0.001 | 0.006 |
| 69.5 | A | -0.0304 -0.0262 0.0213 | 0.007 | 0.006 | 0.004 | -0.005 | -0.005 | 0.006 | 0.006 |
| 70.4 | A | -0.0944 -0.1053 0.0309 | 0.070 | 0.087 | 0.007 | -0.026 | -0.023 | 0.078 | 0.055 |
| 71.5 | A | 0.0549 -0.0382 -0.0009 | 0.023 | 0.011 | 0.000 | 0.000 | 0.000 | -0.016 | 0.011 |
| 72.9 | A | 0.0672 0.0395 0.0093 | 0.033 | 0.011 | 0.001 | 0.003 | 0.005 | 0.019 | 0.015 |
| 74.2 | A | 0.0709 -0.0116 0.0045 | 0.036 | 0.001 | 0.000 | 0.000 | 0.002 | -0.006 | 0.012 |
| 74.8 | A | -0.0314 -0.0271 -0.0044 | 0.007 | 0.005 | 0.000 | 0.001 | 0.001 | 0.006 | 0.004 |
| 76.8 | A | -0.0366 -0.0018 0.0779 | 0.009 | 0.000 | 0.040 | -0.001 | -0.019 | 0.000 | 0.016 |
| 77.5 | A | -0.0454 -0.0173 0.0542 | 0.013 | 0.002 | 0.019 | -0.006 | -0.016 | 0.005 | 0.011 |
| 78.0 | A | 0.0757 -0.0408 0.0579 | 0.037 | 0.011 | 0.021 | -0.015 | 0.028 | -0.020 | 0.023 |
| 80.1 | A | -0.0290 0.0775 -0.1050 | 0.005 | 0.037 | 0.067 | -0.049 | 0.019 | -0.014 | 0.036 |
| 81.0 | A | -0.0890 -0.0078 -0.0342 | 0.047 | 0.000 | 0.007 | 0.002 | 0.018 | 0.004 | 0.018 |
| 81.7 | A | -0.0060 0.0367 -0.0113 | 0.000 | 0.008 | 0.001 | -0.002 | 0.000 | -0.001 | 0.003 |
| 83.3 | A | -0.0468 0.0104 0.0088 | 0.012 | 0.001 | 0.000 | 0.001 | -0.002 | -0.003 | 0.004 |
| 83.8 | A | -0.0212 -0.0106 0.0165 | 0.003 | 0.001 | 0.002 | -0.001 | -0.002 | 0.001 | 0.002 |
| 86.0 | A | -0.0532 0.0316 0.0224 | 0.015 | 0.005 | 0.003 | 0.004 | -0.006 | -0.009 | 0.008 |
| 87.2 | A | 0.0447 0.1051 -0.0016 | 0.010 | 0.057 | 0.000 | -0.001 | 0.000 | 0.024 | 0.022 |
| 88.0 | A | 0.0007 0.0261 0.0258 | 0.000 | 0.003 | 0.003 | 0.003 | 0.000 | 0.000 | 0.002 |
| 89.7 | A | -0.0123 -0.0028 0.0607 | 0.001 | 0.000 | 0.018 | -0.001 | -0.004 | 0.000 | 0.006 |
| 91.8 | A | -0.0118 0.0528 -0.0292 | 0.001 | 0.013 | 0.004 | -0.007 | 0.002 | -0.003 | 0.006 |
| 94.2 | A | 0.0100 -0.0457 -0.0478 | 0.000 | 0.009 | 0.010 | 0.010 | -0.002 | -0.002 | 0.007 |
| 96.9 | A | 0.0206 -0.0431 -0.0370 | 0.002 | 0.008 | 0.006 | 0.007 | -0.003 | -0.004 | 0.005 |
| 97.0 | A | -0.0346 0.0704 -0.0233 | 0.005 | 0.021 | 0.002 | -0.007 | 0.003 | -0.010 | 0.009 |
| 99.5 | A | -0.0659 0.0275 -0.0079 | 0.017 | 0.003 | 0.000 | -0.001 | 0.002 | -0.007 | 0.007 |
| 100.8 | A | 0.0007 0.0314 -0.0066 | 0.000 | 0.004 | 0.000 | -0.001 | 0.000 | 0.000 | 0.001 |
| 102.3 | A | 0.0305 -0.0618 -0.0233 | 0.003 | 0.014 | 0.002 | 0.005 | -0.003 | -0.007 | 0.007 |
| 103.4 | A | 0.0841 0.0117 -0.0149 | 0.026 | 0.000 | 0.001 | -0.001 | -0.005 | 0.004 | 0.009 |
| 105.2 | A | 0.1780 -0.0232 0.0056 | 0.111 | 0.002 | 0.000 | 0.000 | 0.004 | -0.015 | 0.038 |
| 106.0 | A | -0.0700 -0.0878 -0.0072 | 0.017 | 0.027 | 0.000 | 0.002 | 0.002 | 0.021 | 0.015 |
| 107.7 | A | 0.0027 0.0844 -0.0386 | 0.000 | 0.024 | 0.005 | -0.011 | 0.000 | 0.001 | 0.010 |
| 110.3 | A | 0.0059 -0.0579 -0.0509 | 0.000 | 0.011 | 0.008 | 0.009 | -0.001 | -0.001 | 0.006 |
| 112.9 | A | 0.0231 -0.0212 0.0274 | 0.002 | 0.001 | 0.002 | -0.002 | 0.002 | -0.001 | 0.002 |
| 115.6 | A | 0.0379 -0.0159 -0.0036 | 0.004 | 0.001 | 0.000 | 0.000 | 0.000 | -0.002 | 0.002 |
| 120.7 | A | 0.0331 -0.0643 0.0107 | 0.003 | 0.011 | 0.000 | -0.002 | 0.001 | -0.006 | 0.005 |
| 123.7 | A | -0.0020 -0.0025 -0.0070 | 0.000 | 0.000 | 0.000 | 0.000 | 0.000 | 0.000 | 0.000 |
| 125.8 | A | -0.1022 -0.0037 0.0448 | 0.026 | 0.000 | 0.005 | 0.000 | -0.011 | 0.001 | 0.010 |
| 130.4 | A | -0.0183 0.0223 0.0464 | 0.001 | 0.001 | 0.005 | 0.002 | -0.002 | -0.001 | 0.002 |
| 133.2 | A | 0.0199 0.0239 -0.0322 | 0.001 | 0.001 | 0.002 | -0.002 | -0.001 | 0.001 | 0.001 |
| 134.8 | A | 0.0748 -0.0720 0.0348 | 0.012 | 0.011 | 0.003 | -0.005 | 0.006 | -0.012 | 0.009 |
| 135.7 | A | 0.0163 -0.0665 0.0038 | 0.001 | 0.009 | 0.000 | -0.001 | 0.000 | -0.002 | 0.003 |
| 138.7 | A | -0.0773 -0.0001 0.0080 | 0.012 | 0.000 | 0.000 | 0.000 | -0.001 | 0.000 | 0.004 |
| 144.1 | A | -0.0498 0.0699 -0.0162 | 0.005 | 0.009 | 0.000 | -0.002 | 0.002 | -0.007 | 0.005 |
| 145.5 | A | 0.0100 0.0290 -0.0138 | 0.000 | 0.002 | 0.000 | -0.001 | 0.000 | 0.001 | 0.001 |
| 147.5 | A | -0.0359 0.0036 0.0049 | 0.002 | 0.000 | 0.000 | 0.000 | 0.000 | 0.000 | 0.001 |
| 155.1 | A | 0.0781 0.0638 0.0243 | 0.010 | 0.007 | 0.001 | 0.003 | 0.003 | 0.008 | 0.006 |
| 158.3 | A | -0.0360 -0.0299 -0.0726 | 0.002 | 0.001 | 0.008 | 0.003 | 0.004 | 0.002 | 0.004 |
| 159.5 | A | 0.0193 -0.0187 -0.1293 | 0.001 | 0.001 | 0.026 | 0.004 | -0.004 | -0.001 | 0.009 |
| 161.8 | A | -0.0121 0.1011 -0.0519 | 0.000 | 0.015 | 0.004 | -0.008 | 0.001 | -0.002 | 0.006 |
| 164.9 | A | 0.0116 -0.0849 0.0349 | 0.000 | 0.010 | 0.002 | -0.004 | 0.001 | -0.001 | 0.004 |
| 165.6 | A | -0.0752 0.0807 -0.0269 | 0.008 | 0.009 | 0.001 | -0.003 | 0.003 | -0.009 | 0.006 |
| 168.1 | A | 0.1198 -0.1662 0.0615 | 0.020 | 0.038 | 0.005 | -0.014 | 0.010 | -0.027 | 0.021 |
| 170.9 | A | -0.0409 0.0178 -0.0597 | 0.002 | 0.000 | 0.005 | -0.001 | 0.003 | -0.001 | 0.002 |
| 173.8 | A | 0.0175 -0.0436 0.0125 | 0.000 | 0.002 | 0.000 | -0.001 | 0.000 | -0.001 | 0.001 |
| 175.9 | A | -0.0532 0.0206 0.0014 | 0.004 | 0.001 | 0.000 | 0.000 | 0.000 | -0.001 | 0.001 |
| 176.6 | A | -0.0157 0.0634 -0.0707 | 0.000 | 0.005 | 0.006 | -0.006 | 0.001 | -0.001 | 0.004 |
| 180.2 | A | -0.1267 -0.0210 0.0284 | 0.019 | 0.001 | 0.001 | -0.001 | -0.004 | 0.003 | 0.007 |
| 184.4 | A | -0.1407 0.1073 -0.0239 | 0.023 | 0.013 | 0.001 | -0.003 | 0.004 | -0.017 | 0.012 |
| 187.6 | A | 0.1191 0.0238 -0.0489 | 0.016 | 0.001 | 0.003 | -0.001 | -0.006 | 0.003 | 0.006 |
| 192.4 | A | 0.0331 0.0313 -0.0522 | 0.001 | 0.001 | 0.003 | -0.002 | -0.002 | 0.001 | 0.002 |
| 194.3 | A | 0.1934 0.0397 -0.0349 | 0.039 | 0.002 | 0.001 | -0.001 | -0.007 | 0.008 | 0.014 |
| 203.3 | A | 0.0705 0.0322 0.0801 | 0.005 | 0.001 | 0.006 | 0.002 | 0.005 | 0.002 | 0.004 |
| 205.7 | A | -0.0950 -0.0283 -0.0696 | 0.008 | 0.001 | 0.004 | 0.002 | 0.006 | 0.002 | 0.005 |
| 208.3 | A | 0.1130 0.1155 -0.2184 | 0.011 | 0.012 | 0.043 | -0.023 | -0.022 | 0.012 | 0.022 |
| 208.7 | A | -0.1305 -0.0618 -0.1814 | 0.015 | 0.003 | 0.029 | 0.010 | 0.021 | 0.007 | 0.016 |
| 211.4 | A | -0.0411 0.0242 -0.1060 | 0.001 | 0.001 | 0.010 | -0.002 | 0.004 | -0.001 | 0.004 |
| 213.9 | A | 0.0937 0.0097 -0.1975 | 0.007 | 0.000 | 0.033 | -0.002 | -0.016 | 0.001 | 0.014 |
| 216.1 | A | 0.0404 -0.0001 -0.2288 | 0.001 | 0.000 | 0.044 | 0.000 | -0.008 | 0.000 | 0.015 |
| 218.8 | A | 0.0024 -0.1205 0.0978 | 0.000 | 0.012 | 0.008 | -0.010 | 0.000 | 0.000 | 0.007 |
| 221.4 | A | 0.0046 0.0805 -0.1682 | 0.000 | 0.005 | 0.022 | -0.011 | -0.001 | 0.000 | 0.009 |
| 230.3 | A | 0.1147 0.1423 0.0202 | 0.010 | 0.015 | 0.000 | 0.002 | 0.002 | 0.012 | 0.008 |
| 231.8 | A | -0.0064 0.1674 0.1643 | 0.000 | 0.020 | 0.020 | 0.020 | -0.001 | -0.001 | 0.013 |
| 235.7 | A | -0.0761 0.0010 0.0428 | 0.004 | 0.000 | 0.001 | 0.000 | -0.002 | 0.000 | 0.002 |
| 238.8 | A | -0.0495 -0.0111 0.0759 | 0.002 | 0.000 | 0.004 | -0.001 | -0.003 | 0.000 | 0.002 |
| 240.3 | A | 0.0341 0.0278 -0.1331 | 0.001 | 0.001 | 0.012 | -0.002 | -0.003 | 0.001 | 0.004 |
| 240.4 | A | 0.1292 0.0403 0.0180 | 0.011 | 0.001 | 0.000 | 0.000 | 0.002 | 0.004 | 0.004 |
| 242.1 | A | 0.0164 -0.0118 -0.1076 | 0.000 | 0.000 | 0.008 | 0.001 | -0.001 | 0.000 | 0.003 |
| 243.0 | A | -0.0309 -0.0758 0.0119 | 0.001 | 0.004 | 0.000 | -0.001 | 0.000 | 0.002 | 0.002 |
| 243.9 | A | -0.0207 0.0460 -0.0514 | 0.000 | 0.001 | 0.002 | -0.002 | 0.001 | -0.001 | 0.001 |
| 245.2 | A | -0.0007 -0.0705 0.0281 | 0.000 | 0.003 | 0.001 | -0.001 | 0.000 | 0.000 | 0.001 |
| 248.4 | A | -0.0849 -0.1014 0.1701 | 0.005 | 0.006 | 0.018 | -0.011 | -0.009 | 0.005 | 0.010 |
| 249.7 | A | -0.0303 0.0348 -0.3052 | 0.001 | 0.001 | 0.058 | -0.007 | 0.006 | -0.001 | 0.020 |
| 252.9 | A | -0.0768 0.2165 -0.1389 | 0.004 | 0.029 | 0.012 | -0.018 | 0.007 | -0.010 | 0.015 |
| 253.8 | A | -0.0296 -0.0232 -0.0011 | 0.001 | 0.000 | 0.000 | 0.000 | 0.000 | 0.000 | 0.000 |
| 265.0 | A | 0.0580 0.0663 -0.0871 | 0.002 | 0.002 | 0.004 | -0.003 | -0.003 | 0.002 | 0.003 |
| 266.1 | A | -0.0237 0.0581 0.0162 | 0.000 | 0.002 | 0.000 | 0.001 | 0.000 | -0.001 | 0.001 |
| 269.2 | A | 0.1512 0.0505 0.1364 | 0.012 | 0.001 | 0.010 | 0.004 | 0.011 | 0.004 | 0.008 |
| 270.8 | A | 0.0532 -0.0224 -0.0555 | 0.002 | 0.000 | 0.002 | 0.001 | -0.002 | -0.001 | 0.001 |
| 277.9 | A | -0.0705 -0.0208 -0.2537 | 0.003 | 0.000 | 0.032 | 0.003 | 0.009 | 0.001 | 0.012 |
| 279.7 | A | 0.0564 0.1128 0.0465 | 0.002 | 0.006 | 0.001 | 0.003 | 0.001 | 0.003 | 0.003 |
| 285.3 | A | 0.1703 -0.2404 0.1764 | 0.014 | 0.028 | 0.015 | -0.020 | 0.014 | -0.020 | 0.019 |
| 287.9 | A | -0.2917 -0.0141 0.0600 | 0.040 | 0.000 | 0.002 | 0.000 | -0.008 | 0.002 | 0.014 |
| 291.4 | A | 0.0372 -0.1038 0.1858 | 0.001 | 0.005 | 0.016 | -0.009 | 0.003 | -0.002 | 0.007 |
| 293.0 | A | -0.0277 -0.0639 -0.2915 | 0.000 | 0.002 | 0.039 | 0.008 | 0.004 | 0.001 | 0.014 |
| 295.2 | A | 0.1264 0.0170 0.0553 | 0.007 | 0.000 | 0.001 | 0.000 | 0.003 | 0.001 | 0.003 |
| 298.7 | A | -0.0150 0.0418 -0.0300 | 0.000 | 0.001 | 0.000 | -0.001 | 0.000 | 0.000 | 0.000 |
| 303.1 | A | 0.2452 -0.0125 -0.1479 | 0.025 | 0.000 | 0.009 | 0.001 | -0.015 | -0.001 | 0.012 |
| 304.3 | A | -0.1701 -0.0302 0.0696 | 0.012 | 0.000 | 0.002 | -0.001 | -0.005 | 0.002 | 0.005 |
| 317.0 | A | 0.1471 0.0583 0.1577 | 0.008 | 0.001 | 0.010 | 0.004 | 0.009 | 0.003 | 0.006 |
| 325.0 | A | -0.0676 0.3505 0.0879 | 0.002 | 0.045 | 0.003 | 0.011 | -0.002 | -0.009 | 0.017 |
| 334.9 | A | 0.0701 -0.1517 0.2541 | 0.002 | 0.008 | 0.022 | -0.013 | 0.006 | -0.004 | 0.011 |
| 335.8 | A | 0.0278 0.0846 -0.0293 | 0.000 | 0.002 | 0.000 | -0.001 | 0.000 | 0.001 | 0.001 |
| 337.7 | A | -0.0817 0.0708 -0.0226 | 0.002 | 0.002 | 0.000 | -0.001 | 0.001 | -0.002 | 0.001 |
| 340.2 | A | 0.0017 0.0085 0.0092 | 0.000 | 0.000 | 0.000 | 0.000 | 0.000 | 0.000 | 0.000 |
| 346.4 | A | -0.0724 0.1892 -0.3187 | 0.002 | 0.012 | 0.033 | -0.020 | 0.007 | -0.004 | 0.015 |
| 380.7 | A | 0.0062 0.0612 -0.1418 | 0.000 | 0.001 | 0.005 | -0.002 | 0.000 | 0.000 | 0.002 |
| 394.9 | A | 0.1216 -0.1162 -0.0560 | 0.004 | 0.003 | 0.001 | 0.002 | -0.002 | -0.004 | 0.003 |
| 435.8 | A | -0.0479 -0.0024 0.0358 | 0.000 | 0.000 | 0.000 | 0.000 | 0.000 | 0.000 | 0.000 |
| 443.0 | A | -0.5308 -0.4463 -0.0009 | 0.056 | 0.040 | 0.000 | 0.000 | 0.000 | 0.047 | 0.032 |
| 461.4 | A | -0.6604 0.3217 0.0255 | 0.080 | 0.019 | 0.000 | 0.002 | -0.003 | -0.039 | 0.033 |
| 462.5 | A | -0.4751 -0.3716 0.1505 | 0.041 | 0.025 | 0.004 | -0.010 | -0.013 | 0.032 | 0.023 |
| 467.2 | A | -0.0001 -0.2134 0.6150 | 0.000 | 0.008 | 0.068 | -0.023 | 0.000 | 0.000 | 0.025 |
| 474.4 | A | 0.1414 -0.5444 0.3068 | 0.003 | 0.051 | 0.016 | -0.029 | 0.008 | -0.013 | 0.024 |
| 479.1 | A | 0.0991 -0.0142 0.1671 | 0.002 | 0.000 | 0.005 | 0.000 | 0.003 | 0.000 | 0.002 |
| 480.8 | A | -0.1862 0.3332 0.1882 | 0.006 | 0.019 | 0.006 | 0.011 | -0.006 | -0.010 | 0.010 |
| 487.2 | A | -0.1301 0.2007 0.6092 | 0.003 | 0.007 | 0.061 | 0.020 | -0.013 | -0.004 | 0.023 |
| 491.0 | A | -0.0272 -0.4970 -0.0567 | 0.000 | 0.040 | 0.001 | 0.005 | 0.000 | 0.002 | 0.014 |
| 499.9 | A | -0.2718 0.0953 -0.0283 | 0.012 | 0.001 | 0.000 | 0.000 | 0.001 | -0.004 | 0.004 |
| 507.2 | A | -0.5129 0.0362 -0.2590 | 0.040 | 0.000 | 0.010 | -0.001 | 0.020 | -0.003 | 0.017 |
| 531.0 | A | -0.0590 -0.3831 0.2949 | 0.000 | 0.020 | 0.012 | -0.016 | -0.002 | 0.003 | 0.011 |
| 534.8 | A | -0.0295 0.1093 0.4977 | 0.000 | 0.002 | 0.034 | 0.007 | -0.002 | 0.000 | 0.012 |
| 558.5 | A | 0.4462 0.0936 -0.4573 | 0.025 | 0.001 | 0.026 | -0.005 | -0.025 | 0.005 | 0.017 |
| 634.1 | A | -0.0991 0.5307 0.0103 | 0.001 | 0.027 | 0.000 | 0.001 | 0.000 | -0.005 | 0.009 |
| 640.8 | A | 0.3493 0.0657 0.4781 | 0.012 | 0.000 | 0.022 | 0.003 | 0.016 | 0.002 | 0.011 |
| 644.3 | A | -0.0653 -0.2311 0.3721 | 0.000 | 0.005 | 0.013 | -0.008 | -0.002 | 0.001 | 0.006 |
| 646.3 | A | -0.7923 0.1015 -0.1098 | 0.059 | 0.001 | 0.001 | -0.001 | 0.008 | -0.008 | 0.020 |
| 706.7 | A | -0.4111 -0.5429 0.0169 | 0.013 | 0.023 | 0.000 | -0.001 | -0.001 | 0.017 | 0.012 |
| 768.4 | A | -0.0773 -0.6411 -0.1210 | 0.000 | 0.027 | 0.001 | 0.005 | 0.001 | 0.003 | 0.009 |
| 821.3 | A | 0.4344 -0.4002 -0.2784 | 0.011 | 0.009 | 0.004 | 0.006 | -0.007 | -0.010 | 0.008 |

With ε∞, the static permittivity is:

```
 5.714  -0.064  -0.069
-0.064   5.293  -0.122
-0.069  -0.122   4.625
```

Its principal values are 4.60, 5.31 and 5.73, with a mean of 5.21, of which the lattice gives 42%. It is the value at fixed cell shape, harmonic and at 0 K.

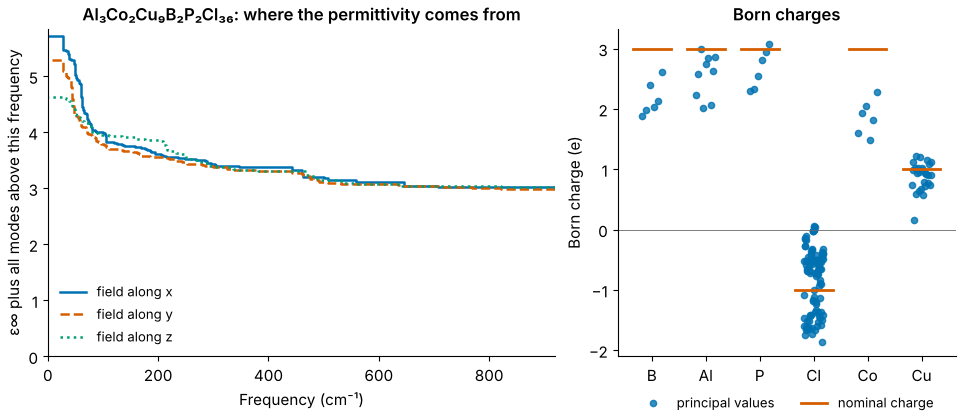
Left: the diagonal entries of the permittivity of polymorph F2 of Al3Co2Cu9B2P2Cl36, as ε∞ plus what each real polar mode adds, summed from the highest mode down, so that they reach the static values at zero frequency. Right: the three principal values of the Born charge of each site, by element.

### Longitudinal modes

A long longitudinal wave of polarisation carries its own field, which stiffens it. For a wave along the unit vector q, the dynamical matrix gains 4π(e²/4πε₀) (q·p)(q·p)′/(V q·ε∞·q) between any two polar modes. The table has the polar modes' frequencies in cm⁻¹, in order, without that field and for waves along each axis. A row needn't be one mode throughout, since the field mixes them.

| No field | q along x | q along y | q along z |
| --- | --- | --- | --- |
| 27.5 | 28.0 | 27.9 | 27.5 |
| 32.9 | 32.9 | 33.1 | 32.9 |
| 34.0 | 34.0 | 34.1 | 34.0 |
| 36.0 | 36.0 | 36.0 | 36.0 |
| 37.3 | 37.5 | 37.4 | 37.4 |
| 39.3 | 39.6 | 39.3 | 39.3 |
| 41.5 | 41.5 | 41.6 | 41.5 |
| 41.7 | 41.7 | 41.9 | 41.8 |
| 43.0 | 43.0 | 43.8 | 43.2 |
| 43.9 | 44.0 | 43.9 | 44.0 |
| 46.2 | 46.2 | 46.4 | 46.2 |
| 46.7 | 46.7 | 47.6 | 46.7 |
| 47.6 | 47.7 | 48.0 | 47.7 |
| 48.8 | 49.2 | 48.9 | 49.0 |
| 49.3 | 49.3 | 49.3 | 49.4 |
| 49.6 | 50.0 | 49.7 | 49.8 |
| 51.1 | 51.2 | 51.2 | 51.2 |
| 51.8 | 52.0 | 51.9 | 52.0 |
| 52.9 | 53.1 | 52.9 | 52.9 |
| 54.6 | 54.6 | 54.8 | 54.6 |
| 55.7 | 55.9 | 55.9 | 55.7 |
| 56.6 | 56.6 | 56.7 | 56.8 |
| 58.7 | 58.7 | 58.8 | 58.8 |
| 58.8 | 58.8 | 58.9 | 58.8 |
| 60.4 | 61.1 | 60.9 | 60.5 |
| 61.2 | 61.3 | 61.6 | 61.3 |
| 62.9 | 63.5 | 62.9 | 63.0 |
| 63.7 | 63.9 | 63.7 | 63.7 |
| 64.1 | 64.4 | 64.1 | 64.1 |
| 64.7 | 65.3 | 64.8 | 64.7 |
| 66.2 | 66.7 | 66.2 | 66.4 |
| 68.2 | 68.3 | 68.2 | 68.2 |
| 69.5 | 69.5 | 69.5 | 69.5 |
| 70.4 | 70.9 | 71.1 | 70.5 |
| 71.5 | 71.8 | 71.7 | 71.5 |
| 72.9 | 73.2 | 73.0 | 72.9 |
| 74.2 | 74.6 | 74.2 | 74.2 |
| 74.8 | 75.1 | 74.9 | 74.8 |
| 76.8 | 76.9 | 76.8 | 77.0 |
| 77.5 | 77.6 | 77.5 | 77.6 |
| 78.0 | 78.6 | 78.1 | 78.3 |
| 80.1 | 80.1 | 80.5 | 80.7 |
| 81.0 | 81.7 | 81.0 | 81.3 |
| 81.7 | 81.8 | 81.8 | 81.8 |
| 83.3 | 83.5 | 83.3 | 83.3 |
| 83.8 | 83.8 | 83.8 | 83.8 |
| 86.0 | 86.2 | 86.0 | 86.0 |
| 87.2 | 87.4 | 87.8 | 87.2 |
| 88.0 | 88.0 | 88.1 | 88.0 |
| 89.7 | 89.7 | 89.7 | 89.9 |
| 91.8 | 91.8 | 91.9 | 91.8 |
| 94.2 | 94.2 | 94.3 | 94.3 |
| 96.9 | 96.9 | 96.9 | 96.9 |
| 97.0 | 97.1 | 97.4 | 97.1 |
| 99.5 | 99.7 | 99.5 | 99.5 |
| 100.8 | 100.8 | 100.8 | 100.8 |
| 102.3 | 102.4 | 102.5 | 102.4 |
| 103.4 | 103.6 | 103.4 | 103.4 |
| 105.2 | 105.9 | 105.2 | 105.2 |
| 106.0 | 107.6 | 106.4 | 106.0 |
| 107.7 | 107.7 | 108.2 | 107.8 |
| 110.3 | 110.3 | 110.5 | 110.4 |
| 112.9 | 112.9 | 112.9 | 112.9 |
| 115.6 | 115.6 | 115.6 | 115.6 |
| 120.7 | 120.8 | 120.9 | 120.7 |
| 123.7 | 123.7 | 123.7 | 123.7 |
| 125.8 | 126.3 | 125.8 | 125.8 |
| 130.4 | 130.4 | 130.4 | 130.5 |
| 133.2 | 133.2 | 133.2 | 133.3 |
| 134.8 | 135.0 | 134.9 | 134.8 |
| 135.7 | 135.7 | 135.9 | 135.7 |
| 138.7 | 138.9 | 138.7 | 138.7 |
| 144.1 | 144.2 | 144.3 | 144.1 |
| 145.5 | 145.5 | 145.6 | 145.5 |
| 147.5 | 147.6 | 147.5 | 147.5 |
| 155.1 | 155.3 | 155.2 | 155.1 |
| 158.3 | 158.3 | 158.3 | 158.4 |
| 159.5 | 159.6 | 159.6 | 160.0 |
| 161.8 | 161.8 | 162.1 | 161.9 |
| 164.9 | 164.9 | 165.0 | 164.9 |
| 165.6 | 165.7 | 165.8 | 165.6 |
| 168.1 | 168.5 | 169.1 | 168.2 |
| 170.9 | 171.0 | 170.9 | 171.0 |
| 173.8 | 173.8 | 173.9 | 173.8 |
| 175.9 | 176.0 | 176.0 | 175.9 |
| 176.6 | 176.6 | 176.7 | 176.7 |
| 180.2 | 180.6 | 180.2 | 180.2 |
| 184.4 | 184.9 | 184.8 | 184.4 |
| 187.6 | 188.0 | 187.6 | 187.6 |
| 192.4 | 192.5 | 192.5 | 192.5 |
| 194.3 | 195.4 | 194.3 | 194.3 |
| 203.3 | 203.5 | 203.4 | 203.4 |
| 205.7 | 205.9 | 205.7 | 205.8 |
| 208.3 | 208.4 | 208.5 | 208.5 |
| 208.7 | 209.5 | 208.9 | 209.7 |
| 211.4 | 211.5 | 211.5 | 211.7 |
| 213.9 | 214.2 | 213.9 | 214.5 |
| 216.1 | 216.1 | 216.1 | 217.4 |
| 218.8 | 218.8 | 219.2 | 219.2 |
| 221.4 | 221.4 | 221.6 | 222.4 |
| 230.3 | 230.7 | 230.7 | 230.3 |
| 231.8 | 231.8 | 232.7 | 232.4 |
| 235.7 | 235.8 | 235.7 | 235.7 |
| 238.8 | 238.8 | 238.8 | 238.9 |
| 240.3 | 240.3 | 240.3 | 240.4 |
| 240.4 | 240.8 | 240.4 | 240.6 |
| 242.1 | 242.1 | 242.1 | 242.3 |
| 243.0 | 243.1 | 243.2 | 243.0 |
| 243.9 | 243.9 | 244.0 | 244.0 |
| 245.2 | 245.2 | 245.4 | 245.3 |
| 248.4 | 248.6 | 248.6 | 248.6 |
| 249.7 | 249.7 | 249.7 | 251.7 |
| 252.9 | 253.0 | 253.8 | 253.8 |
| 253.8 | 253.9 | 254.1 | 254.0 |
| 265.0 | 265.0 | 265.0 | 265.1 |
| 266.1 | 266.1 | 266.2 | 266.1 |
| 269.2 | 269.6 | 269.3 | 269.6 |
| 270.8 | 270.9 | 270.8 | 270.9 |
| 277.9 | 278.0 | 277.9 | 279.1 |
| 279.7 | 279.8 | 279.9 | 279.8 |
| 285.3 | 285.7 | 286.5 | 285.9 |
| 287.9 | 289.6 | 287.9 | 288.0 |
| 291.4 | 291.4 | 291.6 | 291.7 |
| 293.0 | 293.0 | 293.1 | 294.9 |
| 295.2 | 295.5 | 295.2 | 295.8 |
| 298.7 | 298.7 | 298.7 | 298.7 |
| 303.1 | 303.8 | 303.1 | 303.6 |
| 304.3 | 305.7 | 304.3 | 304.5 |
| 317.0 | 317.5 | 317.1 | 317.6 |
| 325.0 | 325.1 | 327.1 | 325.1 |
| 334.9 | 335.0 | 335.2 | 335.7 |
| 335.8 | 335.8 | 336.0 | 336.1 |
| 337.7 | 337.8 | 337.8 | 337.7 |
| 340.2 | 340.2 | 340.2 | 340.2 |
| 346.4 | 346.5 | 347.2 | 348.6 |
| 380.7 | 380.7 | 380.8 | 381.1 |
| 394.9 | 395.1 | 395.1 | 394.9 |
| 435.8 | 435.8 | 435.8 | 435.8 |
| 443.0 | 445.5 | 445.0 | 443.0 |
| 461.4 | 462.1 | 461.7 | 461.4 |
| 462.5 | 467.2 | 464.1 | 462.6 |
| 467.2 | 469.9 | 467.7 | 470.2 |
| 474.4 | 475.0 | 477.3 | 475.6 |
| 479.1 | 479.2 | 479.1 | 479.3 |
| 480.8 | 481.6 | 482.7 | 481.2 |
| 487.2 | 487.5 | 487.6 | 490.9 |
| 491.0 | 491.0 | 496.4 | 493.2 |
| 499.9 | 500.7 | 500.3 | 500.0 |
| 507.2 | 511.7 | 507.3 | 508.4 |
| 531.0 | 531.0 | 533.1 | 531.6 |
| 534.8 | 534.8 | 535.2 | 538.8 |
| 558.5 | 561.1 | 558.6 | 561.9 |
| 634.1 | 634.1 | 636.9 | 634.1 |
| 640.8 | 641.4 | 640.9 | 642.3 |
| 644.3 | 644.3 | 645.0 | 646.0 |
| 646.3 | 654.0 | 646.5 | 647.6 |
| 706.7 | 708.7 | 709.6 | 706.7 |
| 768.4 | 768.5 | 772.3 | 768.6 |
| 821.3 | 823.0 | 822.8 | 822.0 |

The Lyddane–Sachs–Teller relation checks the bookkeeping: the product of the squared frequencies with the field, over that without it, has to equal ε(0)/ε∞ along q. Along x the product is 1.891, and 5.714/3.021 = 1.891. Along y the product is 1.771, and 5.293/2.988 = 1.771. Along z the product is 1.527, and 4.625/3.030 = 1.527.

Over all directions the highest polar vibration reaches 825 cm⁻¹, against 821 without the field.

### Error bars

The response was calculated again on the same structure on a mesh of 3×3×3, to see how much rests on the k-points. That run printed:

```
  ε∞ (high-frequency dielectric tensor):
        3.024551    -0.009952    -0.009270
       -0.009952     2.991983    -0.042064
       -0.009269    -0.042062     3.033270
  Born effective charges Z* (e; rows j = field, columns β = displacement):
    site 0:
         2.39789    0.16893    0.18377
        -0.28828    1.92372   -0.03921
        -0.20861   -0.03634    1.95022
    site 1:
         2.03379   -0.00315   -0.19870
         0.09508    2.34546   -0.32837
         0.12070   -0.14361    2.40818
    site 2:
         2.79568    0.10887   -0.39394
         0.16017    2.67519    0.16738
        -0.04802   -0.45693    2.34236
    site 3:
         2.79384   -0.13063   -0.06331
        -0.05754    2.60534   -0.33830
        -0.10332   -0.27274    2.19919
    site 4:
         2.68284   -0.01177   -0.06254
         0.21662    2.73547   -0.02434
         0.04883   -0.39136    2.12719
    site 5:
         2.35553   -0.11172   -0.01623
        -0.01222    2.51110    0.06059
        -0.03816    0.04684    2.31324
    site 6:
         2.85855    0.01173    0.08670
         0.06858    3.00303   -0.15483
         0.00179   -0.03604    2.97198
    site 7:
        -1.14333   -0.19475    0.32565
        -0.16216   -0.71089   -0.23946
         0.23566   -0.18206   -1.21924
    site 8:
        -0.27429    0.11870   -0.30961
         0.09105   -0.22921    0.06645
        -0.36480    0.22533   -1.49336
    site 9:
        -1.32692    0.54194    0.39351
         0.51983   -0.42823   -0.13303
         0.51213   -0.18358   -0.42306
    site 10:
        -0.68551   -0.69451   -0.04873
        -0.70976   -1.12791   -0.09145
        -0.12668   -0.19129   -0.12802
    site 11:
        -0.59205    0.25530    0.00573
         0.29623   -1.51684    0.02835
        -0.07785    0.27148   -0.61458
    site 12:
        -0.65141    0.06736    0.08953
         0.07656   -0.65791    0.24964
        -0.05913    0.34447   -1.40591
    site 13:
        -1.42496   -0.01166    0.51964
        -0.07478   -0.61020   -0.08457
         0.35930   -0.00439   -0.79463
    site 14:
        -1.24301   -0.53954   -0.02040
        -0.58309   -0.84558   -0.07318
        -0.01158    0.05929   -0.66195
    site 15:
        -0.66919    0.43619   -0.06942
         0.32047   -1.45046    0.04121
        -0.13501    0.18479   -0.68565
    site 16:
        -0.66825    0.27608   -0.29213
         0.29317   -1.07632    0.53301
        -0.20562    0.33835   -1.01372
    site 17:
        -1.29750   -0.11217    0.40854
        -0.18668   -0.59256    0.00634
         0.33544   -0.04681   -0.80361
    site 18:
        -1.29032   -0.32575   -0.03130
        -0.29266   -0.72173   -0.10097
         0.04693   -0.07143   -0.67230
    site 19:
        -0.47259    0.24111    0.06287
         0.21824   -1.34130   -0.08969
         0.10658   -0.14973   -0.40860
    site 20:
        -0.60625    0.19072   -0.40965
         0.21140   -0.65114    0.39509
        -0.26879    0.32806   -0.98430
    site 21:
        -1.16502    0.27593    0.61111
         0.28492   -0.66923   -0.17027
         0.62338   -0.20353   -0.80276
    site 22:
        -1.46063   -0.51865   -0.25054
        -0.25290   -0.52339   -0.13346
        -0.03571   -0.14758   -0.46595
    site 23:
        -0.09557    0.28524    0.01044
         0.27367   -1.09389   -0.07400
         0.03331   -0.07691   -0.02466
    site 24:
        -0.10834    0.07927   -0.30601
         0.10347   -0.09250    0.41015
        -0.28590    0.31124   -0.96351
    site 25:
        -0.61179    0.05811    0.47042
         0.02014   -0.00565   -0.05198
         0.53917   -0.07164   -0.33578
    site 26:
        -0.67337   -0.45588   -0.30289
        -0.49945   -0.30295   -0.18720
        -0.29177   -0.17120   -0.11125
    site 27:
        -0.64626    0.31306   -0.05617
         0.22560   -1.25704   -0.01931
        -0.06545    0.03941   -0.71332
    site 28:
        -0.87810   -0.16229   -0.41938
        -0.17538   -0.70722   -0.03208
        -0.53525   -0.02156   -1.34578
    site 29:
        -1.30847    0.02784   -0.09172
         0.03790   -0.44746   -0.17261
        -0.00452   -0.07885   -1.22725
    site 30:
        -0.87402   -0.27636   -0.07858
        -0.26341   -0.73205   -0.21226
        -0.16039   -0.13238   -0.83419
    site 31:
        -0.62506    0.34459   -0.04794
         0.30099   -1.44557    0.07987
        -0.11698    0.29379   -0.75020
    site 32:
        -0.62898    0.06044   -0.16743
         0.04614   -0.76959    0.23448
        -0.18353    0.23062   -1.22530
    site 33:
        -1.20956   -0.36898   -0.09007
        -0.40811   -1.00285   -0.21265
        -0.03967   -0.07400   -0.60162
    site 34:
        -1.31695   -0.06439    0.33109
        -0.15870   -0.61035   -0.03870
         0.23699    0.00114   -0.67887
    site 35:
        -0.66064    0.13016   -0.16550
         0.15888   -0.77560    0.17921
        -0.05999    0.01587   -0.61576
    site 36:
        -0.71008    0.15098   -0.03975
         0.20806   -1.29773    0.32104
         0.00104    0.19375   -0.94183
    site 37:
        -0.88034   -0.07310    0.03702
         0.01550   -0.67699   -0.05704
        -0.00639   -0.10430   -1.11621
    site 38:
        -0.99852   -0.06127   -0.21080
        -0.06632   -0.59402    0.09669
        -0.23721    0.16853   -1.20882
    site 39:
        -0.43218    0.19119    0.03763
         0.29631   -1.53234   -0.10611
        -0.03991    0.01258   -0.42828
    site 40:
        -0.46184    0.00939    0.03085
         0.07851   -0.74549    0.65001
        -0.09840    0.52887   -1.54057
    site 41:
        -1.05858    0.10670    0.53327
        -0.02175   -0.37042    0.09414
         0.56014   -0.05492   -0.80223
    site 42:
        -0.95057   -0.37254   -0.22999
        -0.43206   -0.80024   -0.16607
        -0.32801   -0.20787   -0.52759
    site 43:
         1.79441   -0.25350    0.04939
        -0.09511    1.91204    0.23612
         0.12709   -0.04662    1.87077
    site 44:
         1.81269   -0.04139   -0.11089
        -0.03562    1.49991    0.00692
         0.07730    0.16843    2.26360
    site 45:
         0.99751   -0.02002    0.01043
        -0.02733    1.05837   -0.10907
         0.03043   -0.15334    0.79092
    site 46:
         1.00316    0.28289   -0.05475
         0.25042    0.30036    0.21961
         0.10442    0.26259    1.09857
    site 47:
         1.01542    0.04505    0.05128
         0.03200    0.86645   -0.15409
         0.00942   -0.14169    0.67898
    site 48:
         1.16173    0.03377    0.07894
        -0.02707    0.84067   -0.20862
         0.13850   -0.11845    0.79800
    site 49:
         1.02526   -0.00298    0.00115
         0.00117    0.90461   -0.10742
        -0.01890   -0.16469    0.74956
    site 50:
         0.79399   -0.16674    0.01198
        -0.18567    0.73175   -0.04863
        -0.05833    0.01396    0.78187
    site 51:
         0.77675    0.10606    0.07171
         0.07442    0.86628    0.05005
        -0.07026    0.05121    1.13933
    site 52:
         0.93401   -0.00393    0.10803
        -0.05951    0.83733   -0.23021
         0.00941   -0.00711    0.98892
    site 53:
         0.86739    0.06003    0.01767
         0.10006    0.79579    0.06286
         0.02620    0.05235    1.09781
  Z* charge neutrality: 4.438e-4 e pre-enforcement
```

Its mean ε∞ is 3.0166, and its Born charges differ from the first run's by at most 0.003 e.

The mean of ε∞ is 3.01 ± 0.01. Worked out again, it changes by 0.003 with the field's response from the other k-mesh.

The mean static permittivity is 5.21 ± 0.02. Worked out again, it changes by 0.014 with every frequency raised by 0.09%, as the tests moved the first frozen mode, with its noise added in quadrature; by 0.004 with the field's response from the other k-mesh. In quadrature those give 0.015.

The error bars are numerical, and rounded up. They leave out the functional's own error, which is usually the larger, and all effects of temperature.

```
Our DFT code, HSE06 with spin, ε∞ and the Born charges: 54 atoms (P1 at rest), 2×2×2 k-points, 500 eV, 8.4 min on one NVIDIA GB200 GPU
Our DFT code, HSE06 with spin, ε∞ and the Born charges on the finer mesh: 54 atoms (P1 at rest), 3×3×3 k-points, 500 eV, 36.1 min on one NVIDIA GB200 GPU
```

### Limits

The static value is harmonic, at 0 K and fixed cell shape, and leaves out any conduction by ions or electrons.

## Infrared spectrum and reflectivity: polymorph F2 of Al3Co2Cu9B2P2Cl36

The state of this polymorph that was run is F2-1.

### The lines

A vibration absorbs infrared light if it moves charge. Its dipole p is the sum over the atoms of the Born charge times the mass-weighted eigenvector over the root of the mass. The modes are from r²SCAN+rVV10 with a Hubbard U of 4.46 eV on Co and the Born charges from HSE06, both in our DFT code. A line's strength, averaged over directions, is 974.88 |p|² in km/mol of cells, with p in e/√amu. For the strongest, at 646 cm⁻¹ (A), that is 974.88 × 0.65002 = 633.7 km/mol, and the cell holds one formula unit.

The log of the vibrations tells of the spins and the U.

| cm⁻¹ | µm | Symmetry | Strength (km/mol per formula unit) | Share of all (%) | Share along x, y, z (%) | Kinetic energy and motion |
| --- | --- | --- | --- | --- | --- | --- |
| 27.5 | 363.9 | A | 8.85 | 0.1 | 54 43 3 | Cu 72%, Cl 25% |
| 32.9 | 304.1 | A | 2.74 | 0.0 | 9 77 14 | Cu 70%, Cl 25% |
| 34.0 | 294.2 | A | 0.810 | 0.0 | 10 73 17 | Cu 54%, Cl 39% |
| 36.0 | 277.8 | A | 0.820 | 0.0 | 33 4 63 | Cl 70%, Cu 22% |
| 37.3 | 267.7 | A | 2.39 | 0.0 | 61 38 1 | Cl 65%, Cu 25% |
| 39.3 | 254.4 | A | 4.01 | 0.0 | 87 4 9 | Cl 56%, Cu 33% |
| 41.5 | 241.0 | A | 7.19 | 0.1 | 6 88 6 | Cu 51%, Cl 39% |
| 41.7 | 240.1 | A | 2.24 | 0.0 | 5 28 67 | Cl 52%, Cu 40% |
| 43.0 | 232.6 | A | 11.4 | 0.1 | 0 83 17 | Cl 56%, Cu 33% |
| 43.9 | 227.5 | A | 1.35 | 0.0 | 34 0 66 | Cl 64%, Cu 26% |
| 46.2 | 216.5 | A | 7.40 | 0.1 | 1 96 3 | Cl 56%, Cu 32% |
| 46.7 | 214.2 | A | 8.91 | 0.1 | 7 84 9 | Cl 55%, Cu 36% |
| 47.6 | 210.2 | A | 4.16 | 0.0 | 70 0 30 | Cl 49%, Cu 36% |
| 48.8 | 204.7 | A | 10.9 | 0.1 | 73 5 22 | Cl 52%, Cu 38% |
| 49.3 | 203.0 | A | 2.55 | 0.0 | 5 13 82 | Cu 50%, Cl 45% |
| 49.6 | 201.6 | A | 5.32 | 0.1 | 76 5 19 | Cl 48%, Cu 44% |
| 51.1 | 195.6 | A | 1.45 | 0.0 | 48 30 22 | Cu 46%, Cl 44% |
| 51.8 | 192.9 | A | 4.23 | 0.0 | 66 4 29 | Cl 61%, Cu 31% |
| 52.9 | 188.9 | A | 2.55 | 0.0 | 95 1 4 | Cl 60%, Cu 31% |
| 54.6 | 183.3 | A | 3.20 | 0.0 | 7 82 11 | Cl 54%, Cu 40% |
| 55.7 | 179.6 | A | 7.10 | 0.1 | 58 41 1 | Cl 68%, Cu 27% |
| 56.6 | 176.6 | A | 2.74 | 0.0 | 3 17 80 | Cl 46%, Cu 45% |
| 58.7 | 170.2 | A | 2.68 | 0.0 | 8 70 21 | Cl 59%, Cu 37% |
| 58.8 | 170.2 | A | 1.68 | 0.0 | 70 13 18 | Cl 54%, Cu 41% |
| 60.4 | 165.6 | A | 29.3 | 0.3 | 70 25 4 | Cl 55%, Cu 36% |
| 61.2 | 163.5 | A | 4.12 | 0.0 | 7 40 53 | Cl 50%, Cu 40% |
| 62.9 | 159.0 | A | 19.6 | 0.2 | 91 1 8 | Cl 62%, Cu 33% |
| 63.7 | 156.9 | A | 2.29 | 0.0 | 97 2 1 | Cl 55%, Cu 34% |
| 64.1 | 156.0 | A | 3.06 | 0.0 | 91 1 8 | Cl 73%, Cu 21% |
| 64.7 | 154.5 | A | 3.36 | 0.0 | 83 15 2 | Cl 65%, Cu 29% |
| 66.2 | 151.1 | A | 6.08 | 0.1 | 55 4 42 | Cl 55%, Cu 34% |
| 68.2 | 146.7 | A | 2.16 | 0.0 | 67 0 33 | Cl 57%, Cu 31% |
| 69.5 | 144.0 | A | 2.01 | 0.0 | 45 33 22 | Cl 65%, Cu 29% |
| 70.4 | 142.0 | A | 20.4 | 0.2 | 43 53 5 | Cl 69%, Cu 21% |
| 71.5 | 139.9 | A | 4.36 | 0.0 | 67 33 0 | Cl 63%, Cu 27% |
| 72.9 | 137.2 | A | 6.02 | 0.1 | 73 25 1 | Cl 52%, Cu 42% |
| 74.2 | 134.7 | A | 5.06 | 0.1 | 97 3 0 | Cl 69%, Cu 24% |
| 74.8 | 133.6 | A | 1.70 | 0.0 | 57 42 1 | Cl 58%, Cu 30% |
| 76.8 | 130.1 | A | 7.22 | 0.1 | 18 0 82 | Cl 57%, Cu 32% |
| 77.5 | 129.1 | A | 5.17 | 0.1 | 39 6 55 | Cl 63%, Cu 24% |
| 78.0 | 128.2 | A | 10.5 | 0.1 | 53 15 31 | Cl 69%, Cu 21% |
| 80.1 | 124.9 | A | 17.4 | 0.2 | 5 34 62 | Cl 65%, Cu 27% |
| 81.0 | 123.5 | A | 8.92 | 0.1 | 87 1 13 | Cl 77%, Cu 18% |
| 81.7 | 122.3 | A | 1.48 | 0.0 | 2 89 8 | Cl 71%, Cu 21% |
| 83.3 | 120.1 | A | 2.31 | 0.0 | 92 5 3 | Cl 77% |
| 83.8 | 119.4 | A | 0.815 | 0.0 | 54 13 33 | Cl 76%, Cu 16% |
| 86.0 | 116.3 | A | 4.22 | 0.0 | 65 23 12 | Cl 80% |
| 87.2 | 114.7 | A | 12.7 | 0.1 | 15 85 0 | Cl 49%, Cu 41% |
| 88.0 | 113.7 | A | 1.31 | 0.0 | 0 50 49 | Cl 79% |
| 89.7 | 111.5 | A | 3.75 | 0.0 | 4 0 96 | Cl 68%, Cu 22% |
| 91.8 | 109.0 | A | 3.68 | 0.0 | 4 74 23 | Cl 76%, Cu 15% |
| 94.2 | 106.1 | A | 4.36 | 0.0 | 2 47 51 | Cl 68%, Cu 25% |
| 96.9 | 103.3 | A | 3.56 | 0.0 | 12 51 37 | Cl 71%, Cu 18% |
| 97.0 | 103.1 | A | 6.54 | 0.1 | 18 74 8 | Cl 76% |
| 99.5 | 100.5 | A | 5.04 | 0.1 | 84 15 1 | Cl 75%, Cu 18% |
| 100.8 | 99.2 | A | 1.01 | 0.0 | 0 96 4 | Cl 85% |
| 102.3 | 97.7 | A | 5.15 | 0.1 | 18 72 10 | Cl 62%, Cu 26% |
| 103.4 | 96.7 | A | 7.24 | 0.1 | 95 2 3 | Cl 85% |
| 105.2 | 95.1 | A | 31.4 | 0.3 | 98 2 0 | Cl 74%, Cu 18% |
| 106.0 | 94.3 | A | 12.3 | 0.1 | 39 61 0 | Cl 69%, Co 16% |
| 107.7 | 92.9 | A | 8.40 | 0.1 | 0 83 17 | Cl 62%, Cu 22% |
| 110.3 | 90.7 | A | 5.83 | 0.1 | 1 56 43 | Cl 75% |
| 112.9 | 88.6 | A | 1.69 | 0.0 | 31 26 43 | Cl 83% |
| 115.6 | 86.5 | A | 1.66 | 0.0 | 84 15 1 | Cl 65%, Cu 24% |
| 120.7 | 82.8 | A | 5.21 | 0.1 | 21 77 2 | Cl 74%, Cu 21% |
| 123.7 | 80.8 | A | 0.0580 | 0.0 | 7 11 83 | Cl 87% |
| 125.8 | 79.5 | A | 12.2 | 0.1 | 84 0 16 | Cl 82% |
| 130.4 | 76.7 | A | 2.91 | 0.0 | 11 17 72 | Cl 69% |
| 133.2 | 75.1 | A | 1.95 | 0.0 | 20 29 52 | Cl 76%, Cu 19% |
| 134.8 | 74.2 | A | 11.7 | 0.1 | 47 43 10 | Cl 70%, Cu 24% |
| 135.7 | 73.7 | A | 4.58 | 0.0 | 6 94 0 | Cl 49%, Cu 39% |
| 138.7 | 72.1 | A | 5.88 | 0.1 | 99 0 1 | Cl 80% |
| 144.1 | 69.4 | A | 7.44 | 0.1 | 33 64 3 | Cl 88% |
| 145.5 | 68.7 | A | 1.10 | 0.0 | 9 74 17 | Cl 78%, Cu 19% |
| 147.5 | 67.8 | A | 1.29 | 0.0 | 97 1 2 | Cl 79%, Cu 18% |
| 155.1 | 64.5 | A | 10.5 | 0.1 | 57 38 5 | Cl 76%, Al 16% |
| 158.3 | 63.2 | A | 7.27 | 0.1 | 17 12 71 | Cl 78%, Cu 15% |
| 159.5 | 62.7 | A | 17.0 | 0.2 | 2 2 96 | Cl 78% |
| 161.8 | 61.8 | A | 12.7 | 0.1 | 1 78 21 | Cl 76%, Al 15% |
| 164.9 | 60.6 | A | 8.34 | 0.1 | 2 84 14 | Cl 76% |
| 165.6 | 60.4 | A | 12.6 | 0.1 | 44 51 6 | Cl 77%, Al 17% |
| 168.1 | 59.5 | A | 44.6 | 0.5 | 31 60 8 | Cl 82% |
| 170.9 | 58.5 | A | 5.42 | 0.1 | 30 6 64 | Cl 72% |
| 173.8 | 57.5 | A | 2.31 | 0.0 | 13 80 7 | Cl 99% |
| 175.9 | 56.8 | A | 3.18 | 0.0 | 87 13 0 | Cl 95% |
| 176.6 | 56.6 | A | 9.04 | 0.1 | 3 43 54 | Cl 80% |
| 180.2 | 55.5 | A | 16.9 | 0.2 | 93 3 5 | Cl 77%, Cu 21% |
| 184.4 | 54.2 | A | 31.1 | 0.3 | 62 36 2 | Cl 82%, Cu 17% |
| 187.6 | 53.3 | A | 16.7 | 0.2 | 83 3 14 | Cl 78%, Cu 19% |
| 192.4 | 52.0 | A | 4.68 | 0.0 | 23 20 57 | Cl 84% |
| 194.3 | 51.5 | A | 39.2 | 0.4 | 93 4 3 | Cl 88% |
| 203.3 | 49.2 | A | 12.1 | 0.1 | 40 8 52 | Cl 85% |
| 205.7 | 48.6 | A | 14.3 | 0.1 | 62 5 33 | Cl 87% |
| 208.3 | 48.0 | A | 72.0 | 0.7 | 17 18 65 | Cl 86% |
| 208.7 | 47.9 | A | 52.4 | 0.5 | 32 7 61 | Cl 86% |
| 211.4 | 47.3 | A | 13.2 | 0.1 | 13 4 83 | Cl 87% |
| 213.9 | 46.8 | A | 46.7 | 0.5 | 18 0 81 | Cl 83% |
| 216.1 | 46.3 | A | 52.6 | 0.5 | 3 0 97 | Cl 85% |
| 218.8 | 45.7 | A | 23.5 | 0.2 | 0 60 40 | Cl 85% |
| 221.4 | 45.2 | A | 33.9 | 0.4 | 0 19 81 | Cl 88% |
| 230.3 | 43.4 | A | 33.0 | 0.3 | 39 60 1 | Cl 87% |
| 231.8 | 43.1 | A | 53.7 | 0.6 | 0 51 49 | Cl 87% |
| 235.7 | 42.4 | A | 7.43 | 0.1 | 76 0 24 | Cl 84% |
| 238.8 | 41.9 | A | 8.13 | 0.1 | 29 1 69 | Cl 89% |
| 240.3 | 41.6 | A | 19.2 | 0.2 | 6 4 90 | Cl 88% |
| 240.4 | 41.6 | A | 18.2 | 0.2 | 90 9 2 | Cl 84% |
| 242.1 | 41.3 | A | 11.7 | 0.1 | 2 1 97 | Cl 84% |
| 243.0 | 41.1 | A | 6.67 | 0.1 | 14 84 2 | Cl 85% |
| 243.9 | 41.0 | A | 5.05 | 0.1 | 8 41 51 | Cl 87% |
| 245.2 | 40.8 | A | 5.62 | 0.1 | 0 86 14 | Cl 84% |
| 248.4 | 40.3 | A | 45.3 | 0.5 | 16 22 62 | Cl 85% |
| 249.7 | 40.0 | A | 92.9 | 1.0 | 1 1 98 | Cl 72%, Cu 25% |
| 252.9 | 39.5 | A | 70.3 | 0.7 | 8 65 27 | Cl 80% |
| 253.8 | 39.4 | A | 1.38 | 0.0 | 62 38 0 | Cl 83% |
| 265.0 | 37.7 | A | 14.9 | 0.2 | 22 29 49 | Cl 80%, Cu 18% |
| 266.1 | 37.6 | A | 4.09 | 0.0 | 13 80 6 | Cl 82% |
| 269.2 | 37.1 | A | 42.9 | 0.4 | 52 6 42 | Cl 80% |
| 270.8 | 36.9 | A | 6.25 | 0.1 | 44 8 48 | Cl 90% |
| 277.9 | 36.0 | A | 68.0 | 0.7 | 7 1 92 | Cl 81% |
| 279.7 | 35.8 | A | 17.6 | 0.2 | 18 70 12 | Cl 79% |
| 285.3 | 35.0 | A | 115 | 1.2 | 25 49 26 | Cl 76%, Cu 22% |
| 287.9 | 34.7 | A | 86.7 | 0.9 | 96 0 4 | Cl 67%, Co 31% |
| 291.4 | 34.3 | A | 45.5 | 0.5 | 3 23 74 | Cl 90% |
| 293.0 | 34.1 | A | 87.6 | 0.9 | 1 5 95 | Cl 85% |
| 295.2 | 33.9 | A | 18.8 | 0.2 | 83 1 16 | Cl 92% |
| 298.7 | 33.5 | A | 2.80 | 0.0 | 8 61 31 | Cl 91% |
| 303.1 | 33.0 | A | 80.1 | 0.8 | 73 0 27 | Cl 79% |
| 304.3 | 32.9 | A | 33.8 | 0.4 | 83 3 14 | Cl 73% |
| 317.0 | 31.5 | A | 48.7 | 0.5 | 43 7 50 | Cl 73%, Co 26% |
| 325.0 | 30.8 | A | 132 | 1.4 | 3 91 6 | Cl 58%, Co 41% |
| 334.9 | 29.9 | A | 90.2 | 0.9 | 5 25 70 | Cl 63%, Co 36% |
| 335.8 | 29.8 | A | 8.56 | 0.1 | 9 81 10 | Cl 97% |
| 337.7 | 29.6 | A | 11.9 | 0.1 | 55 41 4 | Cl 97% |
| 340.2 | 29.4 | A | 0.156 | 0.0 | 2 45 53 | Cl 99% |
| 346.4 | 28.9 | A | 139 | 1.4 | 4 25 71 | Cl 64%, B 34% |
| 380.7 | 26.3 | A | 23.3 | 0.2 | 0 16 84 | Cl 53%, Cu 46% |
| 394.9 | 25.3 | A | 30.6 | 0.3 | 47 43 10 | Cl 96% |
| 435.8 | 22.9 | A | 3.49 | 0.0 | 64 0 36 | Cl 100% |
| 443.0 | 22.6 | A | 469 | 4.9 | 59 41 0 | Al 64%, Cl 35% |
| 461.4 | 21.7 | A | 527 | 5.5 | 81 19 0 | Al 63%, Cl 36% |
| 462.5 | 21.6 | A | 377 | 3.9 | 58 36 6 | Al 63%, Cl 36% |
| 467.2 | 21.4 | A | 413 | 4.3 | 0 11 89 | Cl 51%, B 29%, Al 19% |
| 474.4 | 21.1 | A | 400 | 4.2 | 5 72 23 | Al 61%, Cl 36% |
| 479.1 | 20.9 | A | 37.0 | 0.4 | 26 1 74 | Al 51%, Cl 37% |
| 480.8 | 20.8 | A | 177 | 1.8 | 19 61 20 | Al 63%, Cl 34% |
| 487.2 | 20.5 | A | 418 | 4.4 | 4 9 87 | Cl 36%, P 35%, Al 29% |
| 491.0 | 20.4 | A | 245 | 2.5 | 0 98 1 | Al 54%, Cl 35% |
| 499.9 | 20.0 | A | 81.6 | 0.9 | 88 11 1 | Al 49%, Cl 34%, P 16% |
| 507.2 | 19.7 | A | 323 | 3.4 | 79 0 20 | P 59%, Cl 36% |
| 531.0 | 18.8 | A | 231 | 2.4 | 1 62 37 | P 54%, Cl 33% |
| 534.8 | 18.7 | A | 254 | 2.6 | 0 5 95 | Al 55%, Cl 35% |
| 558.5 | 17.9 | A | 407 | 4.2 | 48 2 50 | B 85%; stretches B–Cl |
| 634.1 | 15.8 | A | 284 | 3.0 | 3 97 0 | P 64%, Cl 35% |
| 640.8 | 15.6 | A | 346 | 3.6 | 34 1 64 | P 63%, Cl 35% |
| 644.3 | 15.5 | A | 191 | 2.0 | 2 27 71 | P 50%, Cl 30%, B 20% |
| 646.3 | 15.5 | A | 634 | 6.6 | 97 2 2 | B 65%, Cl 18%, P 16%; stretches B–Cl |
| 706.7 | 14.1 | A | 452 | 4.7 | 36 64 0 | B 85%; stretches B–Cl |
| 768.4 | 13.0 | A | 421 | 4.4 | 1 95 3 | B 86%; stretches B–Cl |
| 821.3 | 12.2 | A | 416 | 4.3 | 44 38 18 | B 86%; stretches B–Cl |

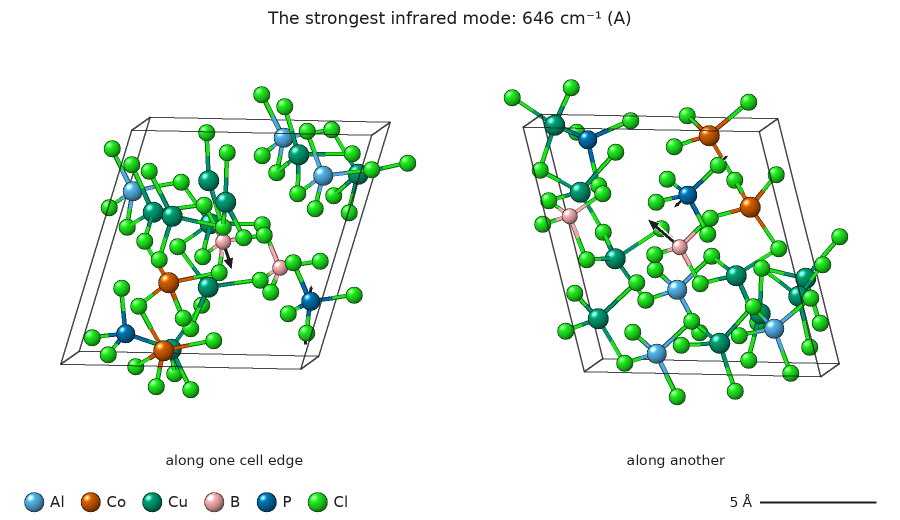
The strongest infrared mode of polymorph F2 of Al3Co2Cu9B2P2Cl36, at 646 cm⁻¹ (A). Its kinetic energy and motion: B 65%, Cl 18%, P 16%; stretches B–Cl. The arrows give the atoms' displacements, much enlarged and seen along two edges of the cell. Those under 15% of the largest are left out.

### The spectrum

A line's oscillator tensor is S(αβ) = 4π(e²/4πε₀) p(α) p(β)/V, with e²/4πε₀ = 14.400 eV Å and V = 1263.22 Å³, times 521.47² to put it in cm⁻². With ε∞, from the permittivity's run, in the last row:

| cm⁻¹ | S xx | yy | zz | yz | xz | xy |
| --- | --- | --- | --- | --- | --- | --- |
| 27.5 | 189 | 153 | 12 | -42 | 47 | -170 |
| 32.9 | 10 | 84 | 15 | 36 | 12 | 29 |
| 34.0 | 3 | 24 | 6 | 12 | 4 | 9 |
| 36.0 | 11 | 1 | 21 | 5 | -15 | -4 |
| 37.3 | 58 | 37 | 1 | -6 | -7 | 46 |
| 39.3 | 140 | 7 | 14 | -10 | -44 | 30 |
| 41.5 | 17 | 251 | 19 | 68 | -18 | -66 |
| 41.7 | 5 | 25 | 60 | -39 | -17 | 11 |
| 43.0 | 1 | 379 | 75 | 169 | -8 | -18 |
| 43.9 | 19 | 0 | 36 | 0 | 26 | 0 |
| 46.2 | 4 | 285 | 8 | 46 | -5 | -32 |
| 46.7 | 25 | 300 | 31 | 96 | 28 | 87 |
| 47.6 | 116 | 0 | 50 | 5 | -76 | -7 |
| 48.8 | 317 | 20 | 98 | 44 | 176 | 79 |
| 49.3 | 5 | 13 | 83 | 33 | -21 | -8 |
| 49.6 | 161 | 11 | 40 | 21 | -81 | -43 |
| 51.1 | 27 | 17 | 13 | 15 | 19 | 22 |
| 51.8 | 112 | 7 | 50 | -19 | -75 | 29 |
| 52.9 | 96 | 1 | 4 | 2 | 20 | 11 |
| 54.6 | 9 | 105 | 15 | 39 | -11 | -30 |
| 55.7 | 165 | 115 | 4 | 20 | -24 | -138 |
| 56.6 | 4 | 18 | 87 | 40 | 18 | 8 |
| 58.7 | 9 | 75 | 23 | 41 | -14 | -26 |
| 58.8 | 47 | 8 | 12 | 10 | -24 | -20 |
| 60.4 | 821 | 297 | 52 | -125 | -208 | 494 |
| 61.2 | 11 | 65 | 88 | -76 | 32 | -27 |
| 62.9 | 715 | 4 | 66 | -17 | -216 | 55 |
| 63.7 | 89 | 1 | 1 | -1 | 9 | -11 |
| 64.1 | 111 | 1 | 10 | 3 | 33 | 10 |
| 64.7 | 111 | 20 | 3 | -8 | 19 | -47 |
| 66.2 | 133 | 9 | 101 | -30 | 116 | -34 |
| 68.2 | 57 | 0 | 29 | -2 | 41 | -3 |
| 69.5 | 36 | 27 | 18 | -22 | -25 | 31 |
| 70.4 | 347 | 432 | 37 | -127 | -113 | 387 |
| 71.5 | 117 | 57 | 0 | 1 | -2 | -82 |
| 72.9 | 176 | 61 | 3 | 14 | 24 | 104 |
| 74.2 | 196 | 5 | 1 | -2 | 13 | -32 |
| 74.8 | 39 | 29 | 1 | 5 | 5 | 33 |
| 76.8 | 52 | 0 | 236 | -5 | -111 | 3 |
| 77.5 | 80 | 12 | 115 | -37 | -96 | 31 |
| 78.0 | 223 | 65 | 131 | -92 | 171 | -120 |
| 80.1 | 33 | 234 | 429 | -317 | 119 | -88 |
| 81.0 | 308 | 2 | 45 | 10 | 118 | 27 |
| 81.7 | 1 | 53 | 5 | -16 | 3 | -9 |
| 83.3 | 85 | 4 | 3 | 4 | -16 | -19 |
| 83.8 | 18 | 4 | 11 | -7 | -14 | 9 |
| 86.0 | 110 | 39 | 19 | 28 | -46 | -66 |
| 87.2 | 78 | 430 | 0 | -6 | -3 | 183 |
| 88.0 | 0 | 27 | 26 | 26 | 1 | 1 |
| 89.7 | 6 | 0 | 144 | -7 | -29 | 1 |
| 91.8 | 5 | 108 | 33 | -60 | 13 | -24 |
| 94.2 | 4 | 81 | 89 | 85 | -19 | -18 |
| 96.9 | 17 | 72 | 53 | 62 | -30 | -35 |
| 97.0 | 47 | 193 | 21 | -64 | 31 | -95 |
| 99.5 | 169 | 30 | 2 | -9 | 20 | -71 |
| 100.8 | 0 | 38 | 2 | -8 | 0 | 1 |
| 102.3 | 36 | 149 | 21 | 56 | -28 | -73 |
| 103.4 | 275 | 5 | 9 | -7 | -49 | 38 |
| 105.2 | 1234 | 21 | 1 | -5 | 39 | -161 |
| 106.0 | 191 | 300 | 2 | 25 | 20 | 240 |
| 107.7 | 0 | 277 | 58 | -127 | -4 | 9 |
| 110.3 | 1 | 130 | 101 | 115 | -12 | -13 |
| 112.9 | 21 | 17 | 29 | -23 | 25 | -19 |
| 115.6 | 56 | 10 | 0 | 2 | -5 | -23 |
| 120.7 | 43 | 161 | 4 | -27 | 14 | -83 |
| 123.7 | 0 | 0 | 2 | 1 | 1 | 0 |
| 125.8 | 407 | 1 | 78 | -6 | -178 | 15 |
| 130.4 | 13 | 19 | 84 | 40 | -33 | -16 |
| 133.2 | 15 | 22 | 40 | -30 | -25 | 19 |
| 134.8 | 218 | 202 | 47 | -98 | 101 | -210 |
| 135.7 | 10 | 172 | 1 | -10 | 2 | -42 |
| 138.7 | 233 | 0 | 2 | 0 | -24 | 0 |
| 144.1 | 97 | 190 | 10 | -44 | 31 | -136 |
| 145.5 | 4 | 33 | 7 | -16 | -5 | 11 |
| 147.5 | 50 | 1 | 1 | 1 | -7 | -5 |
| 155.1 | 237 | 159 | 23 | 60 | 74 | 194 |
| 158.3 | 51 | 35 | 205 | 85 | 102 | 42 |
| 159.5 | 15 | 14 | 652 | 94 | -97 | -14 |
| 161.8 | 6 | 398 | 105 | -205 | 25 | -48 |
| 164.9 | 5 | 280 | 47 | -115 | 16 | -38 |
| 165.6 | 220 | 254 | 28 | -85 | 79 | -236 |
| 168.1 | 559 | 1076 | 147 | -398 | 287 | -776 |
| 170.9 | 65 | 12 | 139 | -41 | 95 | -28 |
| 173.8 | 12 | 74 | 6 | -21 | 9 | -30 |
| 175.9 | 110 | 17 | 0 | 1 | -3 | -43 |
| 176.6 | 10 | 157 | 195 | -175 | 43 | -39 |
| 180.2 | 626 | 17 | 31 | -23 | -140 | 104 |
| 184.4 | 771 | 449 | 22 | -100 | 131 | -588 |
| 187.6 | 552 | 22 | 93 | -45 | -227 | 110 |
| 192.4 | 43 | 38 | 106 | -64 | -67 | 40 |
| 194.3 | 1457 | 61 | 48 | -54 | -263 | 299 |
| 203.3 | 194 | 40 | 250 | 100 | 220 | 88 |
| 205.7 | 352 | 31 | 189 | 77 | 258 | 105 |
| 208.3 | 498 | 519 | 1858 | -982 | -962 | 508 |
| 208.7 | 663 | 149 | 1281 | 437 | 922 | 314 |
| 211.4 | 66 | 23 | 438 | -100 | 170 | -39 |
| 213.9 | 342 | 4 | 1520 | -75 | -721 | 36 |
| 216.1 | 64 | 0 | 2038 | 0 | -360 | 0 |
| 218.8 | 0 | 566 | 373 | -459 | 9 | -11 |
| 221.4 | 1 | 252 | 1102 | -527 | -30 | 15 |
| 230.3 | 512 | 789 | 16 | 112 | 90 | 636 |
| 231.8 | 2 | 1091 | 1051 | 1071 | -41 | -41 |
| 235.7 | 225 | 0 | 71 | 2 | -127 | -3 |
| 238.8 | 96 | 5 | 225 | -33 | -146 | 21 |
| 240.3 | 45 | 30 | 690 | -144 | -177 | 37 |
| 240.4 | 650 | 63 | 13 | 28 | 91 | 203 |
| 242.1 | 10 | 5 | 451 | 50 | -69 | -8 |
| 243.0 | 37 | 224 | 6 | -35 | -14 | 91 |
| 243.9 | 17 | 82 | 103 | -92 | 41 | -37 |
| 245.2 | 0 | 194 | 31 | -77 | -1 | 2 |
| 248.4 | 281 | 401 | 1127 | -672 | -562 | 335 |
| 249.7 | 36 | 47 | 3628 | -414 | 360 | -41 |
| 252.9 | 230 | 1826 | 751 | -1171 | 416 | -648 |
| 253.8 | 34 | 21 | 0 | 1 | 1 | 27 |
| 265.0 | 131 | 171 | 295 | -225 | -197 | 150 |
| 266.1 | 22 | 132 | 10 | 37 | -15 | -54 |
| 269.2 | 890 | 99 | 725 | 268 | 803 | 297 |
| 270.8 | 110 | 20 | 120 | 48 | -115 | -46 |
| 277.9 | 194 | 17 | 2508 | 205 | 697 | 57 |
| 279.7 | 124 | 495 | 84 | 204 | 102 | 248 |
| 285.3 | 1129 | 2251 | 1212 | -1652 | 1170 | -1594 |
| 287.9 | 3315 | 8 | 140 | -33 | -682 | 160 |
| 291.4 | 54 | 420 | 1345 | -751 | 269 | -150 |
| 293.0 | 30 | 159 | 3311 | 726 | 315 | 69 |
| 295.2 | 623 | 11 | 119 | 36 | 272 | 83 |
| 298.7 | 9 | 68 | 35 | -49 | 18 | -24 |
| 303.1 | 2341 | 6 | 852 | 72 | -1413 | -120 |
| 304.3 | 1127 | 36 | 189 | -82 | -461 | 200 |
| 317.0 | 843 | 132 | 969 | 358 | 904 | 334 |
| 325.0 | 178 | 4785 | 301 | 1200 | -232 | -923 |
| 334.9 | 192 | 896 | 2516 | -1502 | 694 | -414 |
| 335.8 | 30 | 278 | 33 | -97 | -32 | 91 |
| 337.7 | 260 | 195 | 20 | -62 | 72 | -225 |
| 340.2 | 0 | 3 | 3 | 3 | 1 | 1 |
| 346.4 | 204 | 1394 | 3957 | -2348 | 899 | -534 |
| 380.7 | 1 | 146 | 783 | -338 | -34 | 15 |
| 394.9 | 576 | 526 | 122 | 253 | -265 | -550 |
| 435.8 | 89 | 0 | 50 | -3 | -67 | 4 |
| 443.0 | 10977 | 7759 | 0 | 15 | 18 | 9229 |
| 461.4 | 16990 | 4031 | 25 | 320 | -657 | -8276 |
| 462.5 | 8793 | 5380 | 882 | -2179 | -2785 | 6877 |
| 467.2 | 0 | 1774 | 14732 | -5113 | -2 | 1 |
| 474.4 | 779 | 11544 | 3667 | -6507 | 1690 | -2999 |
| 479.1 | 383 | 8 | 1088 | -92 | 645 | -55 |
| 480.8 | 1351 | 4324 | 1380 | 2443 | -1365 | -2417 |
| 487.2 | 660 | 1568 | 14457 | 4762 | -3088 | -1017 |
| 491.0 | 29 | 9622 | 125 | 1097 | 60 | 526 |
| 499.9 | 2877 | 354 | 31 | -105 | 300 | -1009 |
| 507.2 | 10245 | 51 | 2612 | -365 | 5173 | -723 |
| 531.0 | 136 | 5717 | 3388 | -4401 | -678 | 880 |
| 534.8 | 34 | 465 | 9651 | 2119 | -572 | -126 |
| 558.5 | 7755 | 341 | 8148 | -1668 | -7949 | 1627 |
| 634.1 | 382 | 10970 | 4 | 212 | -40 | -2048 |
| 640.8 | 4753 | 168 | 8904 | 1223 | 6505 | 893 |
| 644.3 | 166 | 2080 | 5393 | -3349 | -946 | 588 |
| 646.3 | 24450 | 401 | 469 | -434 | 3387 | -3133 |
| 706.7 | 6583 | 11483 | 11 | -357 | -270 | 8695 |
| 768.4 | 233 | 16011 | 570 | 3022 | 364 | 1931 |
| 821.3 | 7350 | 6238 | 3019 | 4340 | -4711 | -6771 |
| ε∞ | 3.021 | 2.988 | 3.030 | -0.042 | -0.010 | -0.010 |

Each line is a damped oscillator, which adds S/(ω₀² − ω² − iγω) to ε∞. A harmonic calculation gives no γ, so for drawing and tabulating the curves it is set to 3 cm⁻¹ plus 2% of ω₀, which is a setting and not a result. The peaks' heights rest on that, and their areas don't. With the complex index N = √ε, the reflectivity at normal incidence is |(N − 1)/(N + 1)|² and the absorption coefficient is 4πω Im N, with ω in cm⁻¹. Where a line is strong enough for its longitudinal frequency to lie well above it compared with the damping, the real part of the permittivity along its polarisation is negative over much of the range between the two, so light of that polarisation is strongly reflected there (a reststrahlen band), with a peak reflectivity that depends on the assumed damping. The permittivity has off-diagonal entries, which mix the polarisations, so these curves from its diagonal are approximate.

| cm⁻¹ | ε xx (real, imaginary) | ε yy (real, imaginary) | ε zz (real, imaginary) | Reflectivity along x, y, z (%) | Mean absorption (cm⁻¹) |
| --- | --- | --- | --- | --- | --- |
| 10 | 5.80, 0.04 | 5.38, 0.04 | 4.65, 0.01 | 17.1 15.8 13.4 | 0.801 |
| 20 | 6.22, 0.16 | 5.80, 0.16 | 4.76, 0.04 | 18.3 17.1 13.8 | 6.18 |
| 30 | 5.36, 0.82 | 5.48, 0.93 | 4.95, 0.17 | 16.1 16.5 14.4 | 51.7 |
| 40 | 5.92, 1.43 | 7.14, 2.35 | 5.38, 0.72 | 18.3 22.3 16.0 | 148 |
| 50 | 5.45, 3.29 | 2.76, 1.54 | 4.01, 1.47 | 20.5 9.5 12.9 | 311 |
| 60 | 6.37, 5.08 | 3.57, 2.02 | 4.30, 0.97 | 25.9 13.1 12.9 | 425 |
| 70 | 3.23, 2.77 | 3.90, 1.91 | 4.20, 0.62 | 15.2 13.6 12.1 | 392 |
| 80 | 2.60, 1.87 | 3.52, 1.20 | 3.36, 1.97 | 10.4 10.7 12.5 | 463 |
| 90 | 2.99, 0.54 | 3.13, 0.93 | 3.49, 0.65 | 7.5 8.8 9.6 | 221 |
| 100 | 4.27, 1.24 | 3.37, 0.81 | 3.57, 0.24 | 13.2 9.4 9.5 | 242 |
| 110 | 2.10, 0.83 | 2.74, 0.82 | 3.76, 0.33 | 4.9 7.1 10.3 | 281 |
| 120 | 3.21, 0.37 | 3.28, 0.38 | 3.92, 0.11 | 8.2 8.5 10.8 | 118 |
| 130 | 3.24, 0.41 | 3.61, 0.25 | 4.03, 0.24 | 8.4 9.7 11.3 | 131 |
| 140 | 3.27, 0.46 | 3.50, 0.30 | 4.11, 0.11 | 8.5 9.3 11.5 | 138 |
| 150 | 3.60, 0.26 | 3.72, 0.24 | 4.42, 0.17 | 9.7 10.1 12.7 | 107 |
| 160 | 3.82, 0.36 | 4.14, 0.72 | 4.19, 1.00 | 10.5 12.0 12.6 | 342 |
| 170 | 3.66, 0.72 | 2.84, 1.08 | 4.12, 0.44 | 10.3 8.2 11.7 | 434 |
| 180 | 4.07, 1.04 | 3.27, 0.39 | 4.32, 0.29 | 12.2 8.5 12.3 | 326 |
| 190 | 3.54, 1.07 | 3.30, 0.25 | 4.77, 0.35 | 10.5 8.5 13.9 | 343 |
| 200 | 3.21, 0.69 | 3.64, 0.21 | 5.58, 0.73 | 8.6 9.8 16.7 | 335 |
| 210 | 2.89, 1.07 | 3.58, 0.55 | 4.68, 3.10 | 8.3 9.8 18.6 | 1002 |
| 220 | 3.08, 0.30 | 3.69, 0.67 | 2.77, 2.06 | 7.6 10.4 11.6 | 778 |
| 230 | 3.47, 0.50 | 3.77, 1.12 | 3.62, 1.08 | 9.4 11.4 10.8 | 675 |
| 240 | 3.38, 0.65 | 3.48, 0.54 | 4.01, 1.41 | 9.2 9.4 12.7 | 671 |
| 250 | 3.39, 0.41 | 3.55, 1.00 | 2.97, 2.86 | 8.9 10.4 15.3 | 1186 |
| 260 | 3.66, 0.28 | 3.05, 0.41 | 2.80, 0.72 | 9.9 7.6 7.1 | 438 |
| 270 | 3.74, 0.67 | 3.38, 0.33 | 3.46, 0.95 | 10.6 8.8 10.0 | 585 |
| 280 | 4.14, 0.78 | 3.73, 0.70 | 3.23, 1.48 | 12.1 10.6 10.6 | 907 |
| 290 | 2.97, 1.61 | 2.97, 0.73 | 3.29, 1.92 | 10.3 7.8 12.1 | 1423 |
| 300 | 3.27, 1.17 | 3.20, 0.27 | 2.26, 0.95 | 9.8 8.1 5.8 | 882 |
| 310 | 2.51, 0.63 | 3.61, 0.26 | 2.66, 0.47 | 5.8 9.7 6.1 | 534 |
| 320 | 2.74, 0.40 | 4.09, 0.88 | 2.90, 0.53 | 6.3 12.1 7.2 | 659 |
| 330 | 2.99, 0.21 | 2.77, 1.00 | 3.34, 0.66 | 7.2 7.7 9.1 | 741 |
| 340 | 3.08, 0.20 | 2.86, 0.56 | 3.01, 0.89 | 7.6 7.0 8.3 | 680 |
| 350 | 3.19, 0.12 | 2.78, 0.40 | 2.22, 0.90 | 8.0 6.5 5.6 | 661 |
| 360 | 3.34, 0.08 | 3.05, 0.14 | 2.61, 0.23 | 8.6 7.4 5.6 | 198 |
| 370 | 3.48, 0.07 | 3.25, 0.10 | 2.93, 0.15 | 9.1 8.2 6.9 | 144 |
| 380 | 3.62, 0.09 | 3.41, 0.13 | 3.07, 0.28 | 9.7 8.8 7.6 | 219 |
| 390 | 3.79, 0.16 | 3.54, 0.16 | 3.11, 0.14 | 10.3 9.4 7.7 | 202 |
| 400 | 3.82, 0.18 | 3.58, 0.16 | 3.26, 0.11 | 10.5 9.5 8.2 | 199 |
| 410 | 4.06, 0.17 | 3.79, 0.14 | 3.42, 0.10 | 11.4 10.3 8.9 | 182 |
| 420 | 4.39, 0.27 | 4.05, 0.20 | 3.60, 0.12 | 12.6 11.3 9.6 | 254 |
| 430 | 4.94, 0.57 | 4.46, 0.41 | 3.82, 0.16 | 14.6 12.9 10.4 | 480 |
| 440 | 5.39, 2.06 | 4.80, 1.44 | 4.10, 0.25 | 17.8 15.1 11.5 | 1515 |
| 450 | 4.29, 1.92 | 4.00, 1.21 | 4.59, 0.48 | 14.7 12.3 13.4 | 1630 |
| 460 | 4.10, 4.54 | 4.55, 2.26 | 5.34, 1.53 | 22.3 16.1 16.8 | 3561 |
| 470 | 1.13, 1.98 | 3.65, 2.61 | 3.41, 3.03 | 11.3 15.3 16.4 | 4258 |
| 480 | 1.99, 1.06 | 2.23, 2.59 | 3.13, 2.35 | 5.5 13.6 13.4 | 3540 |
| 490 | 2.53, 0.79 | 1.74, 2.38 | 1.50, 2.45 | 6.3 12.6 13.4 | 3798 |
| 500 | 2.95, 1.36 | 1.32, 0.91 | 1.93, 0.91 | 9.4 3.7 4.7 | 2269 |
| 510 | 1.70, 1.58 | 1.94, 0.42 | 2.27, 0.76 | 7.9 3.2 5.3 | 2045 |
| 520 | 1.91, 0.49 | 2.42, 0.42 | 2.83, 0.63 | 3.2 5.1 7.1 | 1083 |
| 530 | 2.34, 0.29 | 2.41, 0.94 | 3.10, 1.54 | 4.5 6.3 10.4 | 1813 |
| 540 | 2.66, 0.27 | 2.03, 0.42 | 1.83, 1.23 | 5.9 3.5 6.0 | 1497 |
| 550 | 2.98, 0.51 | 2.29, 0.19 | 2.33, 0.77 | 7.5 4.3 5.5 | 1054 |
| 560 | 2.44, 1.02 | 2.45, 0.15 | 1.91, 1.16 | 6.7 4.9 5.8 | 1808 |
| 570 | 2.32, 0.35 | 2.57, 0.10 | 1.86, 0.40 | 4.5 5.4 2.8 | 691 |
| 580 | 2.58, 0.18 | 2.70, 0.08 | 2.16, 0.19 | 5.5 5.9 3.7 | 354 |
| 590 | 2.78, 0.14 | 2.81, 0.09 | 2.37, 0.13 | 6.3 6.4 4.5 | 273 |
| 600 | 2.96, 0.14 | 2.93, 0.10 | 2.53, 0.12 | 7.0 6.9 5.2 | 275 |
| 610 | 3.16, 0.19 | 3.09, 0.16 | 2.69, 0.13 | 7.9 7.6 5.9 | 352 |
| 620 | 3.43, 0.31 | 3.30, 0.32 | 2.89, 0.21 | 9.0 8.5 6.8 | 603 |
| 630 | 3.83, 0.69 | 3.36, 0.97 | 3.14, 0.47 | 10.9 9.7 8.0 | 1506 |
| 640 | 3.88, 2.00 | 2.43, 0.93 | 2.85, 1.33 | 13.8 6.3 9.0 | 3145 |
| 650 | 1.56, 2.19 | 2.35, 0.43 | 1.86, 0.78 | 11.7 4.8 4.0 | 3189 |
| 660 | 1.57, 0.71 | 2.55, 0.20 | 2.06, 0.27 | 2.9 5.4 3.4 | 1189 |
| 670 | 1.98, 0.32 | 2.73, 0.14 | 2.24, 0.13 | 3.1 6.1 4.0 | 560 |
| 680 | 2.26, 0.21 | 2.89, 0.16 | 2.36, 0.08 | 4.1 6.8 4.5 | 402 |
| 690 | 2.47, 0.22 | 3.08, 0.25 | 2.45, 0.05 | 5.0 7.6 4.8 | 457 |
| 700 | 2.62, 0.41 | 3.22, 0.64 | 2.51, 0.04 | 5.9 8.6 5.1 | 931 |
| 710 | 2.26, 0.53 | 2.50, 0.88 | 2.55, 0.03 | 4.6 6.4 5.3 | 1364 |
| 720 | 2.26, 0.20 | 2.45, 0.34 | 2.59, 0.03 | 4.1 5.1 5.5 | 557 |
| 730 | 2.38, 0.10 | 2.65, 0.19 | 2.63, 0.03 | 4.6 5.8 5.6 | 308 |
| 740 | 2.47, 0.07 | 2.83, 0.19 | 2.66, 0.02 | 5.0 6.5 5.8 | 261 |
| 750 | 2.54, 0.05 | 3.03, 0.28 | 2.69, 0.03 | 5.3 7.4 5.9 | 334 |
| 760 | 2.60, 0.05 | 3.19, 0.66 | 2.72, 0.04 | 5.5 8.5 6.0 | 680 |
| 770 | 2.64, 0.06 | 2.48, 1.14 | 2.72, 0.06 | 5.7 7.2 6.0 | 1253 |
| 780 | 2.69, 0.05 | 2.17, 0.48 | 2.73, 0.04 | 5.9 4.2 6.1 | 614 |
| 790 | 2.74, 0.06 | 2.36, 0.23 | 2.76, 0.03 | 6.1 4.6 6.2 | 336 |
| 800 | 2.81, 0.10 | 2.53, 0.17 | 2.80, 0.04 | 6.4 5.2 6.3 | 322 |
| 810 | 2.89, 0.21 | 2.65, 0.23 | 2.83, 0.09 | 6.8 5.8 6.5 | 545 |
| 820 | 2.74, 0.47 | 2.57, 0.43 | 2.78, 0.19 | 6.4 5.7 6.3 | 1143 |
| 830 | 2.47, 0.27 | 2.37, 0.25 | 2.67, 0.11 | 5.1 4.6 5.8 | 695 |
| 840 | 2.52, 0.11 | 2.44, 0.11 | 2.70, 0.05 | 5.2 4.8 5.9 | 293 |
| 850 | 2.59, 0.06 | 2.51, 0.06 | 2.73, 0.03 | 5.4 5.1 6.0 | 160 |
| 860 | 2.63, 0.04 | 2.56, 0.04 | 2.75, 0.02 | 5.6 5.3 6.1 | 105 |
| 870 | 2.66, 0.03 | 2.60, 0.03 | 2.77, 0.01 | 5.8 5.5 6.2 | 77.1 |
| 880 | 2.69, 0.02 | 2.63, 0.02 | 2.78, 0.01 | 5.9 5.6 6.3 | 60.5 |
| 890 | 2.71, 0.02 | 2.65, 0.02 | 2.79, 0.01 | 6.0 5.7 6.3 | 49.8 |
| 900 | 2.72, 0.01 | 2.67, 0.02 | 2.80, 0.01 | 6.0 5.8 6.4 | 42.2 |
| 910 | 2.74, 0.01 | 2.69, 0.01 | 2.81, 0.01 | 6.1 5.9 6.4 | 36.7 |
| 920 | 2.75, 0.01 | 2.70, 0.01 | 2.82, 0.01 | 6.1 5.9 6.4 | 32.5 |
| 930 | 2.76, 0.01 | 2.72, 0.01 | 2.83, 0.01 | 6.2 6.0 6.5 | 29.1 |
| 940 | 2.77, 0.01 | 2.73, 0.01 | 2.84, 0.00 | 6.2 6.1 6.5 | 26.4 |
| 950 | 2.78, 0.01 | 2.74, 0.01 | 2.84, 0.00 | 6.3 6.1 6.5 | 24.1 |

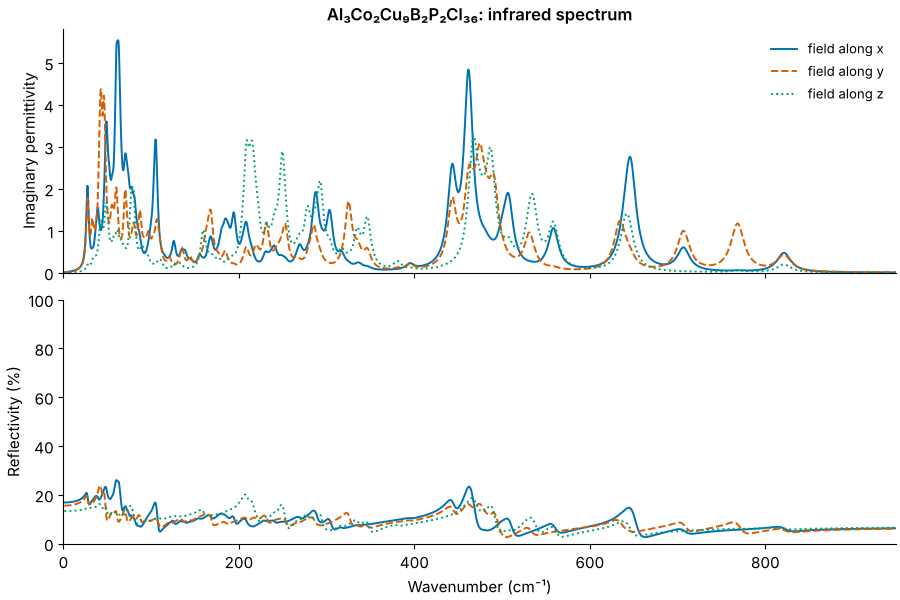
The imaginary permittivity (top) and the reflectivity at normal incidence (bottom) of polymorph F2 of Al3Co2Cu9B2P2Cl36, for light polarised along each Cartesian axis. Each line has an assumed width of 3 cm⁻¹ plus 2% of its frequency.

Without damping, the widest bands of negative permittivity are 463–470 cm⁻¹ along x; 491–496 cm⁻¹ along y; 487–493 cm⁻¹ along z.

### Error bars

The whole strength is 9598 ± 1 km/mol per formula unit. Worked out again, it changes by 0.1 with the field's response from the other k-mesh.

The error bars are numerical, and rounded up. They leave out the functional's own error, which is usually the larger, and all effects of temperature.

### Limits

Widths are assumed. Overtones, combinations, free carriers and the shifts that a powder's grains cause are left out.

## Raman spectrum: polymorph F2 of Al3Co2Cu9B2P2Cl36

The state of this polymorph that was run is F2-1.

### The Raman tensors

A vibration scatters light if it changes the polarisability. The modes are from r²SCAN+rVV10 with a Hubbard U of 4.46 eV on Co. Each allowed mode was frozen in, by 0.03 Å for the atom that moves most and in both senses, and ε∞ was calculated for both in HSE06, in our DFT code, on a mesh of 2×2×2 k-points. The slope of the polarisability is V/4π times that of ε∞, and was averaged over the symmetry. This took the place of third-order perturbation theory, which was used only without spin.

The log of the vibrations tells of the spins and the U.

Our DFT code returned these values of ε∞, as xx, yy, zz, yz, xz and xy, with the normal coordinate Q in Å √amu:

| cm⁻¹ | Symmetry | Q | At +Q | At −Q |
| --- | --- | --- | --- | --- |
| 27.5 | A | 0.3691 | 3.020969 2.988449 3.029123 -0.041461 -0.009672 -0.010181 | 3.021963 2.988172 3.030957 -0.041852 -0.009688 -0.010046 |
| 32.9 | A | 0.4500 | 3.022300 2.987340 3.030131 -0.041330 -0.008918 -0.009767 | 3.020655 2.989288 3.029955 -0.041979 -0.010421 -0.010457 |
| 34.0 | A | 0.7277 | 3.021959 2.988690 3.030266 -0.041342 -0.009590 -0.010446 | 3.021048 2.988013 3.029869 -0.041948 -0.009731 -0.009756 |
| 36.0 | A | 0.4821 | 3.021146 2.988896 3.029849 -0.041659 -0.009440 -0.010234 | 3.021846 2.987768 3.030281 -0.041647 -0.009904 -0.009951 |
| 37.3 | A | 0.5482 | 3.021665 2.987878 3.030709 -0.041638 -0.009756 -0.009854 | 3.021304 2.988742 3.029416 -0.041673 -0.009587 -0.010341 |
| 39.3 | A | 0.7405 | 3.021991 2.988547 3.028403 -0.040720 -0.008624 -0.010595 | 3.021006 2.988154 3.031848 -0.042620 -0.010799 -0.009642 |
| 41.5 | A | 0.6132 | 3.021018 2.987284 3.030005 -0.041704 -0.009208 -0.009919 | 3.022014 2.989390 3.030137 -0.041579 -0.010111 -0.010257 |
| 41.7 | A | 0.5960 | 3.022010 2.988215 3.029655 -0.041836 -0.009580 -0.009640 | 3.020976 2.988444 3.030492 -0.041485 -0.009774 -0.010587 |
| 43.0 | A | 0.7151 | 3.021693 2.988404 3.030153 -0.042226 -0.008567 -0.009972 | 3.021326 2.988313 3.030066 -0.041112 -0.010785 -0.010286 |
| 43.9 | A | 0.4090 | 3.021427 2.988544 3.029214 -0.041726 -0.009012 -0.010017 | 3.021542 2.988085 3.030903 -0.041595 -0.010348 -0.010195 |
| 46.2 | A | 0.6962 | 3.022816 2.988803 3.030142 -0.042173 -0.009434 -0.009455 | 3.020169 2.987825 3.030007 -0.041118 -0.009887 -0.010749 |
| 46.7 | A | 0.8975 | 3.021042 2.987877 3.030631 -0.042008 -0.009669 -0.011037 | 3.022075 2.989003 3.029590 -0.041266 -0.009649 -0.009135 |
| 47.6 | A | 0.6363 | 3.020862 2.988250 3.030004 -0.041501 -0.009983 -0.010418 | 3.022145 2.988411 3.030171 -0.041798 -0.009360 -0.009768 |
| 48.8 | A | 0.6518 | 3.022512 2.988135 3.030109 -0.041049 -0.009446 -0.009754 | 3.020465 2.988565 3.030038 -0.042262 -0.009885 -0.010485 |
| 49.3 | A | 0.5770 | 3.021458 2.988119 3.030656 -0.041311 -0.009949 -0.009666 | 3.021523 2.988523 3.029508 -0.041981 -0.009417 -0.010539 |
| 49.6 | A | 0.6128 | 3.022429 2.987882 3.029954 -0.041212 -0.009545 -0.010028 | 3.020567 2.988771 3.030167 -0.042073 -0.009795 -0.010182 |
| 51.1 | A | 0.6267 | 3.021302 2.987856 3.029133 -0.041718 -0.009793 -0.009487 | 3.021661 2.988832 3.031049 -0.041606 -0.009556 -0.010737 |
| 51.8 | A | 0.5772 | 3.022410 2.988776 3.029289 -0.041529 -0.008537 -0.010396 | 3.020644 2.987945 3.030896 -0.041802 -0.010849 -0.009818 |
| 52.9 | A | 0.7132 | 3.021258 2.988861 3.030044 -0.042157 -0.008753 -0.010126 | 3.021820 2.987824 3.030103 -0.041137 -0.010601 -0.010061 |
| 54.6 | A | 0.6606 | 3.020218 2.989453 3.027929 -0.041522 -0.009134 -0.009642 | 3.022844 2.987217 3.032321 -0.041760 -0.010249 -0.010574 |
| 55.7 | A | 0.5008 | 3.021842 2.988359 3.030454 -0.041856 -0.010201 -0.010241 | 3.021221 2.988344 3.029785 -0.041481 -0.009170 -0.009972 |
| 56.6 | A | 0.5485 | 3.021862 2.986843 3.029562 -0.042987 -0.009710 -0.009897 | 3.021144 2.989848 3.030569 -0.040306 -0.009638 -0.010315 |
| 58.7 | A | 0.7329 | 3.022100 2.988231 3.029633 -0.042672 -0.009803 -0.009986 | 3.021029 2.988652 3.030640 -0.040661 -0.009579 -0.010265 |
| 58.8 | A | 0.6580 | 3.021119 2.988621 3.030300 -0.041171 -0.010245 -0.010202 | 3.021889 2.988094 3.029868 -0.042118 -0.009095 -0.010005 |
| 60.4 | A | 0.6325 | 3.021578 2.986078 3.031361 -0.042132 -0.011073 -0.010365 | 3.021486 2.990575 3.028840 -0.041162 -0.008296 -0.009814 |
| 61.2 | A | 0.7519 | 3.022152 2.988039 3.031079 -0.042450 -0.009035 -0.010141 | 3.020965 2.988716 3.029164 -0.040867 -0.010292 -0.010047 |
| 62.9 | A | 0.7017 | 3.021735 2.988687 3.029830 -0.041029 -0.008874 -0.009336 | 3.021442 2.988137 3.030416 -0.042316 -0.010427 -0.010884 |
| 63.7 | A | 0.6519 | 3.022071 2.988594 3.030993 -0.042134 -0.009913 -0.008845 | 3.021057 2.988137 3.029278 -0.041179 -0.009473 -0.011371 |
| 64.1 | A | 0.5912 | 3.022095 2.989692 3.031770 -0.042783 -0.009704 -0.011258 | 3.020949 2.987106 3.028521 -0.040590 -0.009657 -0.008993 |
| 64.7 | A | 0.6467 | 3.022015 2.987344 3.031671 -0.041726 -0.010159 -0.010084 | 3.021035 2.989412 3.028589 -0.041584 -0.009185 -0.010132 |
| 66.2 | A | 0.8059 | 3.020975 2.989062 3.029232 -0.042051 -0.010508 -0.010751 | 3.022137 2.987744 3.031009 -0.041256 -0.008868 -0.009486 |
| 68.2 | A | 0.7800 | 3.020687 2.987342 3.029858 -0.041325 -0.008474 -0.010791 | 3.022441 2.989497 3.030374 -0.041947 -0.010838 -0.009424 |
| 69.5 | A | 0.5964 | 3.022438 2.989462 3.031591 -0.042536 -0.009564 -0.010167 | 3.020649 2.987356 3.028672 -0.040768 -0.009768 -0.010050 |
| 70.4 | A | 0.5905 | 3.021706 2.988178 3.030296 -0.042297 -0.009471 -0.009347 | 3.021404 2.988650 3.029889 -0.040990 -0.009881 -0.010862 |
| 71.5 | A | 0.6012 | 3.021717 2.987865 3.030242 -0.041329 -0.010421 -0.010073 | 3.021315 2.988926 3.029979 -0.041985 -0.008886 -0.010178 |
| 72.9 | A | 0.7190 | 3.020578 2.990184 3.030750 -0.042156 -0.009688 -0.011064 | 3.022544 2.986630 3.029440 -0.041126 -0.009634 -0.009130 |
| 74.2 | A | 0.5417 | 3.020843 2.988230 3.029436 -0.042281 -0.009595 -0.010379 | 3.022221 2.988497 3.030753 -0.041026 -0.009757 -0.009808 |
| 74.8 | A | 0.7518 | 3.021281 2.986986 3.030692 -0.041275 -0.009823 -0.009333 | 3.021853 2.989842 3.029623 -0.042006 -0.009520 -0.010868 |
| 76.8 | A | 0.6716 | 3.022074 2.988698 3.029165 -0.041910 -0.008939 -0.010750 | 3.020994 2.988088 3.031040 -0.041353 -0.010414 -0.009456 |
| 77.5 | A | 0.7383 | 3.020522 2.987196 3.030266 -0.042112 -0.007816 -0.008826 | 3.022670 2.989600 3.029979 -0.041170 -0.011518 -0.011374 |
| 78.0 | A | 0.5516 | 3.021342 2.988383 3.031084 -0.042758 -0.009840 -0.010676 | 3.021656 2.988300 3.029081 -0.040582 -0.009473 -0.009526 |
| 80.1 | A | 0.6047 | 3.021548 2.989729 3.028668 -0.040518 -0.010395 -0.009824 | 3.021496 2.987048 3.031563 -0.042802 -0.008915 -0.010419 |
| 81.0 | A | 0.4623 | 3.021882 2.988401 3.030050 -0.041453 -0.009352 -0.009954 | 3.021157 2.988255 3.030112 -0.041845 -0.009976 -0.010254 |
| 81.7 | A | 0.6235 | 3.022019 2.988318 3.029583 -0.042237 -0.009833 -0.009692 | 3.021022 2.988445 3.030653 -0.041093 -0.009471 -0.010501 |
| 83.3 | A | 0.4863 | 3.021585 2.988674 3.029074 -0.041022 -0.009836 -0.010350 | 3.021416 2.988028 3.031044 -0.042292 -0.009546 -0.009888 |
| 83.8 | A | 0.6920 | 3.022763 2.988472 3.030416 -0.041446 -0.009410 -0.010276 | 3.020323 2.988345 3.029855 -0.041810 -0.009947 -0.009968 |
| 86.0 | A | 0.6815 | 3.020910 2.989729 3.029793 -0.042107 -0.008914 -0.010882 | 3.022213 2.987086 3.030445 -0.041171 -0.010456 -0.009310 |
| 87.2 | A | 0.4605 | 3.020941 2.988138 3.029641 -0.040676 -0.010014 -0.010361 | 3.022080 2.988540 3.030491 -0.042628 -0.009297 -0.009833 |
| 88.0 | A | 0.6654 | 3.020470 2.987458 3.031142 -0.041328 -0.009442 -0.010148 | 3.022697 2.989357 3.029095 -0.042007 -0.009920 -0.010036 |
| 89.7 | A | 0.5065 | 3.020500 2.988038 3.029772 -0.042128 -0.008775 -0.010051 | 3.022529 2.988706 3.030379 -0.041202 -0.010578 -0.010155 |
| 91.8 | A | 0.3831 | 3.022290 2.987907 3.029869 -0.040976 -0.009496 -0.010524 | 3.020669 2.988773 3.030221 -0.042339 -0.009849 -0.009693 |
| 94.2 | A | 0.5550 | 3.022791 2.987307 3.031491 -0.041257 -0.008713 -0.010141 | 3.020281 2.989425 3.028803 -0.042120 -0.010633 -0.010067 |
| 96.9 | A | 0.5658 | 3.022688 2.989315 3.029990 -0.041458 -0.008364 -0.010102 | 3.020392 2.987517 3.030244 -0.041867 -0.010916 -0.010129 |
| 97.0 | A | 0.6087 | 3.019606 2.987667 3.029121 -0.041690 -0.009981 -0.010715 | 3.023565 2.989198 3.031186 -0.041643 -0.009377 -0.009501 |
| 99.5 | A | 0.4505 | 3.022318 2.987774 3.030351 -0.040742 -0.009682 -0.010330 | 3.020769 2.988883 3.029809 -0.042582 -0.009625 -0.009866 |
| 100.8 | A | 0.5953 | 3.023299 2.987781 3.030104 -0.041823 -0.009574 -0.010328 | 3.019898 2.988976 3.030105 -0.041462 -0.009816 -0.009825 |
| 102.3 | A | 0.5779 | 3.022938 2.989133 3.030948 -0.042372 -0.009171 -0.009544 | 3.020198 2.987615 3.029315 -0.040914 -0.010163 -0.010667 |
| 103.4 | A | 0.5550 | 3.020806 2.987471 3.030200 -0.041914 -0.010180 -0.009669 | 3.022302 2.989319 3.030037 -0.041433 -0.009210 -0.010578 |
| 105.2 | A | 0.5205 | 3.019860 2.988855 3.030181 -0.042296 -0.010528 -0.010642 | 3.023268 2.987876 3.030019 -0.041048 -0.008767 -0.009559 |
| 106.0 | A | 0.4694 | 3.021666 2.988310 3.030593 -0.041774 -0.008458 -0.009141 | 3.021441 2.988435 3.029683 -0.041541 -0.010826 -0.011075 |
| 107.7 | A | 0.4406 | 3.022701 2.987858 3.030495 -0.041771 -0.009967 -0.010469 | 3.020377 2.988819 3.029654 -0.041546 -0.009351 -0.009730 |
| 110.3 | A | 0.5232 | 3.024947 2.987004 3.030024 -0.041627 -0.009012 -0.010384 | 3.018168 2.989850 3.030227 -0.041702 -0.010297 -0.009807 |
| 112.9 | A | 0.4110 | 3.022006 2.988123 3.029319 -0.041294 -0.010019 -0.009721 | 3.021056 2.988638 3.030843 -0.042029 -0.009351 -0.010529 |
| 115.6 | A | 0.5320 | 3.021598 2.989109 3.030325 -0.039657 -0.010198 -0.010201 | 3.021523 2.987689 3.030003 -0.043698 -0.009057 -0.010035 |
| 120.7 | A | 0.4526 | 3.021456 2.988940 3.029651 -0.040973 -0.009531 -0.011162 | 3.021621 2.987798 3.030545 -0.042361 -0.009774 -0.009099 |
| 123.7 | A | 0.5127 | 3.021111 2.989291 3.030837 -0.040599 -0.009491 -0.010846 | 3.021992 2.987546 3.029380 -0.042730 -0.009873 -0.009405 |
| 125.8 | A | 0.4831 | 3.021337 2.990375 3.030053 -0.041057 -0.008834 -0.010620 | 3.021812 2.986449 3.030179 -0.042265 -0.010524 -0.009651 |
| 130.4 | A | 0.3653 | 3.020676 2.988604 3.030168 -0.041596 -0.009345 -0.010431 | 3.022330 2.988082 3.029990 -0.041740 -0.010011 -0.009795 |
| 133.2 | A | 0.3530 | 3.021579 2.987859 3.029561 -0.041887 -0.009235 -0.010779 | 3.021398 2.988822 3.030594 -0.041455 -0.010096 -0.009441 |
| 134.8 | A | 0.3099 | 3.020765 2.990682 3.030151 -0.042742 -0.010184 -0.010530 | 3.022204 2.986025 3.029970 -0.040574 -0.009141 -0.009704 |
| 135.7 | A | 0.5001 | 3.021772 2.987094 3.030156 -0.041893 -0.008994 -0.011416 | 3.021318 2.989669 3.030060 -0.041390 -0.010337 -0.008783 |
| 138.7 | A | 0.4860 | 3.021020 2.987442 3.029867 -0.040957 -0.009624 -0.010486 | 3.022122 2.989362 3.030369 -0.042367 -0.009743 -0.009714 |
| 144.1 | A | 0.5349 | 3.020309 2.988736 3.030050 -0.040771 -0.010024 -0.008695 | 3.022943 2.988142 3.030204 -0.042515 -0.009307 -0.011476 |
| 145.5 | A | 0.3551 | 3.020993 2.987187 3.029830 -0.040743 -0.009286 -0.011043 | 3.021978 2.989460 3.030318 -0.042610 -0.010053 -0.009178 |
| 147.5 | A | 0.3219 | 3.021448 2.988192 3.030409 -0.041504 -0.009197 -0.009650 | 3.021509 2.988441 3.029705 -0.041826 -0.010145 -0.010565 |
| 155.1 | A | 0.5561 | 3.020720 2.988119 3.029930 -0.041813 -0.010679 -0.011146 | 3.022694 2.988802 3.030424 -0.041527 -0.008698 -0.009018 |
| 158.3 | A | 0.3711 | 3.021889 2.988600 3.030712 -0.041859 -0.009710 -0.009282 | 3.021134 2.988098 3.029459 -0.041492 -0.009638 -0.010932 |
| 159.5 | A | 0.4638 | 3.021764 2.990486 3.031199 -0.042422 -0.009748 -0.010623 | 3.021268 2.986296 3.029041 -0.040891 -0.009598 -0.009592 |
| 161.8 | A | 0.4806 | 3.021945 2.989486 3.029467 -0.041005 -0.010305 -0.010713 | 3.021278 2.987344 3.030860 -0.042338 -0.009057 -0.009544 |
| 164.9 | A | 0.5151 | 3.021179 2.987668 3.029221 -0.041056 -0.009823 -0.009221 | 3.022081 2.989183 3.031088 -0.042257 -0.009570 -0.010978 |
| 165.6 | A | 0.4821 | 3.022060 2.988303 3.029424 -0.040376 -0.009845 -0.009632 | 3.021274 2.988588 3.030875 -0.042952 -0.009551 -0.010531 |
| 168.1 | A | 0.4876 | 3.022292 2.987115 3.030143 -0.043069 -0.009308 -0.010108 | 3.020952 2.989864 3.030175 -0.040271 -0.010034 -0.010106 |
| 170.9 | A | 0.3945 | 3.023988 2.988597 3.029265 -0.040226 -0.009782 -0.009345 | 3.019111 2.988143 3.030935 -0.043093 -0.009579 -0.010836 |
| 173.8 | A | 0.3652 | 3.019070 2.987828 3.033060 -0.040047 -0.011016 -0.008259 | 3.024115 2.989061 3.027366 -0.043320 -0.008371 -0.011980 |
| 175.9 | A | 0.3638 | 3.020347 2.990228 3.031014 -0.044624 -0.010476 -0.008404 | 3.022798 2.986682 3.029404 -0.038744 -0.008918 -0.011854 |
| 176.6 | A | 0.5415 | 3.022291 2.988587 3.031699 -0.040944 -0.009106 -0.010907 | 3.021006 2.988347 3.028624 -0.042376 -0.010243 -0.009323 |
| 180.2 | A | 0.4453 | 3.019875 2.988699 3.030495 -0.042128 -0.008180 -0.011660 | 3.023329 2.988078 3.029767 -0.041203 -0.011188 -0.008543 |
| 184.4 | A | 0.4004 | 3.020975 2.990209 3.030433 -0.041859 -0.009426 -0.010476 | 3.022104 2.986533 3.029772 -0.041424 -0.009931 -0.009753 |
| 187.6 | A | 0.3900 | 3.019971 2.986707 3.030774 -0.041750 -0.009302 -0.009367 | 3.023100 2.990051 3.029485 -0.041553 -0.010061 -0.010879 |
| 192.4 | A | 0.4425 | 3.022863 2.987265 3.030181 -0.041942 -0.010029 -0.009367 | 3.020406 2.989743 3.030210 -0.041300 -0.009336 -0.010897 |
| 194.3 | A | 0.2916 | 3.020473 2.988762 3.029905 -0.042807 -0.009402 -0.010343 | 3.022505 2.987949 3.030246 -0.040547 -0.009947 -0.009905 |
| 203.3 | A | 0.3348 | 3.021305 2.989081 3.028664 -0.041524 -0.008005 -0.009707 | 3.021813 2.987731 3.031665 -0.041759 -0.011350 -0.010543 |
| 205.7 | A | 0.4934 | 3.021696 2.986788 3.031058 -0.039564 -0.006585 -0.008888 | 3.021618 2.990180 3.029311 -0.043711 -0.012766 -0.011341 |
| 208.3 | A | 0.2939 | 3.021494 2.988722 3.031297 -0.041025 -0.009768 -0.009627 | 3.021517 2.987909 3.028823 -0.042267 -0.009586 -0.010557 |
| 208.7 | A | 0.3420 | 3.023494 2.988328 3.030420 -0.041626 -0.008848 -0.009309 | 3.019585 2.988330 3.029755 -0.041675 -0.010514 -0.010879 |
| 211.4 | A | 0.3270 | 3.023026 2.989834 3.029994 -0.042326 -0.009140 -0.010518 | 3.020028 2.986849 3.030166 -0.040980 -0.010185 -0.009697 |
| 213.9 | A | 0.5470 | 3.020725 2.990444 3.034829 -0.042304 -0.009674 -0.009864 | 3.022561 2.986384 3.025516 -0.040964 -0.009717 -0.010309 |
| 216.1 | A | 0.2499 | 3.021575 2.987088 3.031141 -0.041603 -0.010551 -0.009879 | 3.021410 2.989552 3.029062 -0.041728 -0.008836 -0.010353 |
| 218.8 | A | 0.4024 | 3.019965 2.988435 3.030720 -0.039737 -0.010894 -0.009501 | 3.023105 2.988333 3.029562 -0.043592 -0.008468 -0.010710 |
| 221.4 | A | 0.3453 | 3.021989 2.988327 3.031950 -0.039504 -0.009508 -0.009921 | 3.021045 2.988386 3.028215 -0.043831 -0.009828 -0.010310 |
| 230.3 | A | 0.2653 | 3.019241 2.988367 3.031312 -0.041042 -0.011004 -0.009821 | 3.023810 2.988279 3.028886 -0.042252 -0.008405 -0.010364 |
| 231.8 | A | 0.4212 | 3.019486 2.992190 3.032270 -0.042219 -0.007932 -0.013046 | 3.024063 2.984806 3.028008 -0.041200 -0.011455 -0.007138 |
| 235.7 | A | 0.4020 | 3.020391 2.986273 3.029406 -0.041405 -0.009040 -0.010546 | 3.022777 2.990524 3.030895 -0.041901 -0.010319 -0.009632 |
| 238.8 | A | 0.5040 | 3.023175 2.989943 3.031459 -0.041562 -0.009807 -0.009871 | 3.020445 2.986999 3.029059 -0.041774 -0.009524 -0.010270 |
| 240.3 | A | 0.4573 | 3.021422 2.989437 3.027509 -0.042788 -0.010358 -0.008104 | 3.022020 2.987425 3.032952 -0.040545 -0.009027 -0.012010 |
| 240.4 | A | 0.3791 | 3.022645 2.987996 3.033459 -0.041404 -0.010588 -0.010659 | 3.020605 2.988887 3.027173 -0.041976 -0.008845 -0.009517 |
| 242.1 | A | 0.4561 | 3.023615 2.984531 3.032559 -0.044140 -0.013210 -0.008444 | 3.020091 2.992910 3.029046 -0.039414 -0.006525 -0.011743 |
| 243.0 | A | 0.4182 | 3.023742 2.986561 3.026205 -0.039482 -0.008752 -0.007613 | 3.019972 2.991003 3.034897 -0.044039 -0.010628 -0.012722 |
| 243.9 | A | 0.4936 | 3.019763 2.988145 3.033542 -0.039939 -0.012130 -0.008055 | 3.023942 2.989220 3.027477 -0.043586 -0.007311 -0.012242 |
| 245.2 | A | 0.3966 | 3.020360 2.985857 3.033141 -0.043608 -0.007933 -0.008947 | 3.023213 2.991603 3.027913 -0.039736 -0.011567 -0.011487 |
| 248.4 | A | 0.3450 | 3.021193 2.989054 3.031285 -0.039085 -0.009172 -0.010037 | 3.021901 2.987688 3.028984 -0.044276 -0.010243 -0.010189 |
| 249.7 | A | 0.2874 | 3.022555 2.987962 3.030577 -0.041751 -0.009901 -0.009067 | 3.020437 2.988812 3.029615 -0.041601 -0.009470 -0.011177 |
| 252.9 | A | 0.5001 | 3.024664 2.991340 3.030052 -0.041474 -0.009277 -0.009218 | 3.018746 2.985640 3.030713 -0.041863 -0.010000 -0.010995 |
| 253.8 | A | 0.4229 | 3.021617 2.988605 3.028536 -0.041342 -0.008929 -0.010609 | 3.021702 2.988247 3.032117 -0.042004 -0.010318 -0.009619 |
| 265.0 | A | 0.3285 | 3.020478 2.987412 3.031604 -0.040485 -0.010724 -0.009838 | 3.022598 2.989297 3.028718 -0.042861 -0.008577 -0.010425 |
| 266.1 | A | 0.3361 | 3.021519 2.989703 3.028453 -0.043421 -0.009963 -0.010919 | 3.021510 2.987061 3.031823 -0.039911 -0.009356 -0.009328 |
| 269.2 | A | 0.3539 | 3.021085 2.989726 3.031720 -0.040528 -0.010303 -0.009850 | 3.022052 2.986998 3.028645 -0.042787 -0.009028 -0.010376 |
| 270.8 | A | 0.3995 | 3.020160 2.989598 3.029793 -0.041701 -0.009701 -0.010280 | 3.022978 2.987231 3.030589 -0.041608 -0.009668 -0.009920 |
| 277.9 | A | 0.3659 | 3.021339 2.989060 3.029147 -0.042295 -0.010397 -0.011003 | 3.021825 2.987742 3.031211 -0.041002 -0.008961 -0.009233 |
| 279.7 | A | 0.4231 | 3.022807 2.988626 3.034674 -0.042739 -0.010194 -0.011430 | 3.020484 2.988394 3.025922 -0.040529 -0.009172 -0.008800 |
| 285.3 | A | 0.2650 | 3.021443 2.988913 3.030115 -0.041799 -0.009140 -0.009998 | 3.021544 2.987764 3.030121 -0.041555 -0.010243 -0.010231 |
| 287.9 | A | 0.3352 | 3.020558 2.988383 3.030625 -0.041777 -0.008349 -0.009757 | 3.022602 2.988388 3.029694 -0.041469 -0.010987 -0.010424 |
| 291.4 | A | 0.4251 | 3.024281 2.987255 3.031226 -0.041285 -0.010211 -0.010146 | 3.018959 2.989818 3.029128 -0.042157 -0.009118 -0.010047 |
| 293.0 | A | 0.3177 | 3.021127 2.987563 3.029329 -0.041011 -0.010225 -0.010755 | 3.022029 2.989229 3.031063 -0.042330 -0.009072 -0.009414 |
| 295.2 | A | 0.3760 | 3.021727 2.989089 3.030883 -0.042710 -0.009438 -0.010342 | 3.021594 2.987841 3.029472 -0.040638 -0.009925 -0.009933 |
| 298.7 | A | 0.2957 | 3.024323 2.990743 3.032026 -0.042737 -0.008860 -0.010021 | 3.018744 2.986059 3.028271 -0.040648 -0.010485 -0.010209 |
| 303.1 | A | 0.3806 | 3.025270 2.989832 3.033207 -0.042038 -0.010578 -0.008945 | 3.018042 2.987021 3.027261 -0.041200 -0.008845 -0.011285 |
| 304.3 | A | 0.4208 | 3.027240 2.992207 3.035031 -0.039381 -0.009413 -0.010023 | 3.016328 2.984864 3.025695 -0.043746 -0.009935 -0.010193 |
| 317.0 | A | 0.3703 | 3.021085 2.987554 3.029450 -0.041548 -0.011561 -0.010921 | 3.022333 2.989311 3.031083 -0.041710 -0.007796 -0.009336 |
| 325.0 | A | 0.2603 | 3.020799 2.988001 3.028685 -0.042424 -0.009795 -0.010689 | 3.022249 2.988837 3.031504 -0.040853 -0.009530 -0.009553 |
| 334.9 | A | 0.2864 | 3.020356 2.988056 3.030952 -0.041876 -0.009092 -0.009772 | 3.022760 2.988646 3.029471 -0.041497 -0.010269 -0.010471 |
| 335.8 | A | 0.4452 | 3.019705 2.986186 3.028173 -0.041525 -0.009641 -0.009623 | 3.023729 2.991056 3.032326 -0.041985 -0.009682 -0.010675 |
| 337.7 | A | 0.5103 | 3.017151 2.983042 3.026374 -0.041612 -0.009692 -0.009701 | 3.026550 2.994348 3.034278 -0.041943 -0.009648 -0.010579 |
| 340.2 | A | 0.3981 | 3.028435 2.995987 3.037614 -0.042347 -0.009820 -0.010575 | 3.015006 2.981104 3.022902 -0.041093 -0.009592 -0.009629 |
| 346.4 | A | 0.1703 | 3.022728 2.990349 3.031896 -0.041609 -0.009531 -0.009937 | 3.020291 2.986394 3.028186 -0.041655 -0.009821 -0.010239 |
| 380.7 | A | 0.3170 | 3.020786 2.986474 3.027531 -0.041957 -0.010398 -0.009681 | 3.022186 2.990201 3.032678 -0.041379 -0.008926 -0.010513 |
| 394.9 | A | 0.3574 | 3.017819 2.985415 3.027467 -0.041973 -0.009334 -0.009645 | 3.025661 2.991571 3.032896 -0.041295 -0.010104 -0.010721 |
| 435.8 | A | 0.3549 | 3.014164 2.978776 3.018889 -0.040210 -0.008333 -0.008941 | 3.030784 3.000861 3.045723 -0.043904 -0.012259 -0.012056 |
| 443.0 | A | 0.2008 | 3.021574 2.988255 3.030816 -0.041840 -0.010272 -0.010298 | 3.021450 2.988418 3.029327 -0.041490 -0.009085 -0.009888 |
| 461.4 | A | 0.2216 | 3.021389 2.988044 3.030252 -0.042003 -0.009863 -0.010148 | 3.021685 2.988621 3.029868 -0.041320 -0.009496 -0.010077 |
| 462.5 | A | 0.2240 | 3.020831 2.987662 3.029438 -0.041566 -0.009942 -0.010341 | 3.022241 2.989015 3.030720 -0.041773 -0.009414 -0.009848 |
| 467.2 | A | 0.1831 | 3.023126 2.989434 3.030425 -0.041218 -0.009950 -0.010130 | 3.019948 2.987298 3.029708 -0.042059 -0.009391 -0.010055 |
| 474.4 | A | 0.3004 | 3.020130 2.987801 3.030424 -0.041289 -0.009975 -0.010126 | 3.023056 2.989041 3.029875 -0.042082 -0.009390 -0.010106 |
| 479.1 | A | 0.3071 | 3.021307 2.988692 3.029477 -0.041586 -0.009960 -0.009337 | 3.022021 2.988289 3.030908 -0.041734 -0.009385 -0.010917 |
| 480.8 | A | 0.2583 | 3.021952 2.989253 3.030274 -0.041743 -0.009726 -0.010703 | 3.021154 2.987600 3.030014 -0.041646 -0.009637 -0.009536 |
| 487.2 | A | 0.2835 | 3.023613 2.989167 3.029380 -0.040471 -0.011382 -0.010656 | 3.019666 2.987735 3.031258 -0.042692 -0.008084 -0.009652 |
| 491.0 | A | 0.2222 | 3.022129 2.989224 3.029414 -0.041230 -0.010108 -0.011019 | 3.020935 2.987545 3.030803 -0.042068 -0.009290 -0.009215 |
| 499.9 | A | 0.2706 | 3.022357 2.988974 3.029240 -0.041311 -0.010333 -0.011663 | 3.020886 2.987926 3.031164 -0.041957 -0.009070 -0.008619 |
| 507.2 | A | 0.2169 | 3.023621 2.989149 3.033144 -0.041896 -0.009347 -0.012028 | 3.019736 2.987689 3.027336 -0.041357 -0.009886 -0.008194 |
| 531.0 | A | 0.2281 | 3.019852 2.982763 3.027945 -0.041478 -0.010349 -0.010189 | 3.023407 2.994319 3.032437 -0.041801 -0.008955 -0.009909 |
| 534.8 | A | 0.2120 | 3.022403 2.990241 3.030266 -0.041238 -0.009928 -0.009987 | 3.020637 2.986505 3.030002 -0.042116 -0.009410 -0.010223 |
| 558.5 | A | 0.1071 | 3.022018 2.988424 3.031276 -0.041920 -0.009266 -0.009758 | 3.021125 2.988255 3.028976 -0.041414 -0.010135 -0.010454 |
| 634.1 | A | 0.2089 | 3.021855 2.987574 3.031076 -0.042476 -0.009338 -0.009384 | 3.021345 2.989556 3.029345 -0.040863 -0.010006 -0.010966 |
| 640.8 | A | 0.2096 | 3.022457 2.988178 3.029139 -0.040638 -0.010385 -0.008912 | 3.020752 2.988731 3.031364 -0.042769 -0.008912 -0.011304 |
| 644.3 | A | 0.2203 | 3.022279 2.987846 3.031420 -0.041756 -0.011379 -0.009790 | 3.021200 2.989091 3.029228 -0.041639 -0.008060 -0.010409 |
| 646.3 | A | 0.1222 | 3.021484 2.987912 3.030957 -0.042073 -0.010063 -0.010221 | 3.021724 2.988805 3.029284 -0.041274 -0.009240 -0.010005 |
| 706.7 | A | 0.1070 | 3.021070 2.988335 3.029745 -0.041520 -0.009655 -0.010424 | 3.022021 2.988485 3.030432 -0.041780 -0.009690 -0.009700 |
| 768.4 | A | 0.1066 | 3.021233 2.988781 3.029862 -0.041657 -0.009748 -0.010104 | 3.021832 2.988077 3.030284 -0.041635 -0.009601 -0.010137 |
| 821.3 | A | 0.1064 | 3.021057 2.988488 3.030292 -0.041667 -0.009505 -0.010177 | 3.022034 2.988312 3.029905 -0.041647 -0.009910 -0.010072 |

So the Raman tensors, in Å²/√amu, are as follows, with one for each partner of a degenerate mode.

| cm⁻¹ | Symmetry | xx | yy | zz | yz | xz | xy |
| --- | --- | --- | --- | --- | --- | --- | --- |
| 27.5 | A | -0.135 | 0.038 | -0.250 | 0.053 | 0.002 | -0.018 |
| 32.9 | A | 0.184 | -0.218 | 0.020 | 0.072 | 0.168 | 0.077 |
| 34.0 | A | 0.063 | 0.047 | 0.027 | 0.042 | 0.010 | -0.048 |
| 36.0 | A | -0.073 | 0.118 | -0.045 | -0.001 | 0.048 | -0.029 |
| 37.3 | A | 0.033 | -0.079 | 0.119 | 0.003 | -0.015 | 0.045 |
| 39.3 | A | 0.067 | 0.027 | -0.234 | 0.129 | 0.148 | -0.065 |
| 41.5 | A | -0.082 | -0.173 | -0.011 | -0.010 | 0.074 | 0.028 |
| 41.7 | A | 0.087 | -0.019 | -0.071 | -0.030 | 0.016 | 0.080 |
| 43.0 | A | 0.026 | 0.006 | 0.006 | -0.078 | 0.156 | 0.022 |
| 43.9 | A | -0.014 | 0.056 | -0.208 | -0.016 | 0.164 | 0.022 |
| 46.2 | A | 0.191 | 0.071 | 0.010 | -0.076 | 0.033 | 0.093 |
| 46.7 | A | -0.058 | -0.063 | 0.058 | -0.042 | -0.001 | -0.107 |
| 47.6 | A | -0.101 | -0.013 | -0.013 | 0.023 | -0.049 | -0.051 |
| 48.8 | A | 0.158 | -0.033 | 0.005 | 0.094 | 0.034 | 0.056 |
| 49.3 | A | -0.006 | -0.035 | 0.100 | 0.058 | -0.046 | 0.076 |
| 49.6 | A | 0.153 | -0.073 | -0.017 | 0.071 | 0.021 | 0.013 |
| 51.1 | A | -0.029 | -0.078 | -0.154 | -0.009 | -0.019 | 0.100 |
| 51.8 | A | 0.154 | 0.072 | -0.140 | 0.024 | 0.201 | -0.050 |
| 52.9 | A | -0.040 | 0.073 | -0.004 | -0.072 | 0.130 | -0.005 |
| 54.6 | A | -0.200 | 0.170 | -0.334 | 0.018 | 0.085 | 0.071 |
| 55.7 | A | 0.062 | 0.002 | 0.067 | -0.038 | -0.103 | -0.027 |
| 56.6 | A | 0.066 | -0.275 | -0.092 | -0.246 | -0.007 | 0.038 |
| 58.7 | A | 0.073 | -0.029 | -0.069 | -0.138 | -0.015 | 0.019 |
| 58.8 | A | -0.059 | 0.040 | 0.033 | 0.072 | -0.088 | -0.015 |
| 60.4 | A | 0.007 | -0.357 | 0.200 | -0.077 | -0.221 | -0.044 |
| 61.2 | A | 0.079 | -0.045 | 0.128 | -0.106 | 0.084 | -0.006 |
| 62.9 | A | 0.021 | 0.039 | -0.042 | 0.092 | 0.111 | 0.111 |
| 63.7 | A | 0.078 | 0.035 | 0.132 | -0.074 | -0.034 | 0.195 |
| 64.1 | A | 0.097 | 0.220 | 0.276 | -0.186 | -0.004 | -0.193 |
| 64.7 | A | 0.076 | -0.161 | 0.240 | -0.011 | -0.076 | 0.004 |
| 66.2 | A | -0.072 | 0.082 | -0.111 | -0.050 | -0.102 | -0.079 |
| 68.2 | A | -0.113 | -0.139 | -0.033 | 0.040 | 0.153 | -0.088 |
| 69.5 | A | 0.151 | 0.177 | 0.246 | -0.149 | 0.017 | -0.010 |
| 70.4 | A | 0.026 | -0.040 | 0.035 | -0.111 | 0.035 | 0.129 |
| 71.5 | A | 0.034 | -0.089 | 0.022 | 0.055 | -0.128 | 0.009 |
| 72.9 | A | -0.137 | 0.248 | 0.092 | -0.072 | -0.004 | -0.135 |
| 74.2 | A | -0.128 | -0.025 | -0.122 | -0.116 | 0.015 | -0.053 |
| 74.8 | A | -0.038 | -0.191 | 0.071 | 0.049 | -0.020 | 0.103 |
| 76.8 | A | 0.081 | 0.046 | -0.140 | -0.042 | 0.110 | -0.097 |
| 77.5 | A | -0.146 | -0.164 | 0.020 | -0.064 | 0.252 | 0.173 |
| 78.0 | A | -0.029 | 0.008 | 0.183 | -0.198 | -0.033 | -0.105 |
| 80.1 | A | 0.004 | 0.223 | -0.241 | 0.190 | -0.123 | 0.049 |
| 81.0 | A | 0.079 | 0.016 | -0.007 | 0.043 | 0.068 | 0.033 |
| 81.7 | A | 0.080 | -0.010 | -0.086 | -0.092 | -0.029 | 0.065 |
| 83.3 | A | 0.017 | 0.067 | -0.204 | 0.131 | -0.030 | -0.048 |
| 83.8 | A | 0.177 | 0.009 | 0.041 | 0.026 | 0.039 | -0.022 |
| 86.0 | A | -0.096 | 0.195 | -0.048 | -0.069 | 0.114 | -0.116 |
| 87.2 | A | -0.124 | -0.044 | -0.093 | 0.213 | -0.078 | -0.058 |
| 88.0 | A | -0.168 | -0.143 | 0.155 | 0.051 | 0.036 | -0.008 |
| 89.7 | A | -0.201 | -0.066 | -0.060 | -0.092 | 0.179 | 0.010 |
| 91.8 | A | 0.213 | -0.114 | -0.046 | 0.179 | 0.046 | -0.109 |
| 94.2 | A | 0.227 | -0.192 | 0.243 | 0.078 | 0.174 | -0.007 |
| 96.9 | A | 0.204 | 0.160 | -0.023 | 0.036 | 0.227 | 0.002 |
| 97.0 | A | -0.327 | -0.126 | -0.171 | -0.004 | -0.050 | -0.100 |
| 99.5 | A | 0.173 | -0.124 | 0.060 | 0.205 | -0.006 | -0.052 |
| 100.8 | A | 0.287 | -0.101 | 0.000 | -0.030 | 0.021 | -0.043 |
| 102.3 | A | 0.238 | 0.132 | 0.142 | -0.127 | 0.086 | 0.098 |
| 103.4 | A | -0.135 | -0.167 | 0.015 | -0.043 | -0.088 | 0.082 |
| 105.2 | A | -0.329 | 0.095 | 0.016 | -0.120 | -0.170 | -0.105 |
| 106.0 | A | 0.024 | -0.013 | 0.097 | -0.025 | 0.253 | 0.207 |
| 107.7 | A | 0.265 | -0.110 | 0.096 | -0.026 | -0.070 | -0.084 |
| 110.3 | A | 0.651 | -0.273 | -0.020 | 0.007 | 0.123 | -0.055 |
| 112.9 | A | 0.116 | -0.063 | -0.186 | 0.090 | -0.082 | 0.099 |
| 115.6 | A | 0.007 | 0.134 | 0.030 | 0.382 | -0.108 | -0.016 |
| 120.7 | A | -0.018 | 0.127 | -0.099 | 0.154 | 0.027 | -0.229 |
| 123.7 | A | -0.086 | 0.171 | 0.143 | 0.209 | 0.037 | -0.141 |
| 125.8 | A | -0.049 | 0.408 | -0.013 | 0.126 | 0.176 | -0.101 |
| 130.4 | A | -0.228 | 0.072 | 0.024 | 0.020 | 0.092 | -0.088 |
| 133.2 | A | 0.026 | -0.137 | -0.147 | -0.061 | 0.123 | -0.190 |
| 134.8 | A | -0.233 | 0.755 | 0.029 | -0.352 | -0.169 | -0.134 |
| 135.7 | A | 0.046 | -0.259 | 0.010 | -0.051 | 0.135 | -0.265 |
| 138.7 | A | -0.114 | -0.199 | -0.052 | 0.146 | 0.012 | -0.080 |
| 144.1 | A | -0.248 | 0.056 | -0.014 | 0.164 | -0.067 | 0.261 |
| 145.5 | A | -0.139 | -0.322 | -0.069 | 0.264 | 0.109 | -0.264 |
| 147.5 | A | -0.010 | -0.039 | 0.110 | 0.050 | 0.148 | 0.143 |
| 155.1 | A | -0.178 | -0.062 | -0.045 | -0.026 | -0.179 | -0.192 |
| 158.3 | A | 0.102 | 0.068 | 0.170 | -0.050 | -0.010 | 0.223 |
| 159.5 | A | 0.054 | 0.454 | 0.234 | -0.166 | -0.016 | -0.112 |
| 161.8 | A | 0.070 | 0.224 | -0.146 | 0.139 | -0.130 | -0.122 |
| 164.9 | A | -0.088 | -0.148 | -0.182 | 0.117 | -0.025 | 0.171 |
| 165.6 | A | 0.082 | -0.030 | -0.151 | 0.269 | -0.031 | 0.094 |
| 168.1 | A | 0.138 | -0.283 | -0.003 | -0.288 | 0.075 | 0.000 |
| 170.9 | A | 0.621 | 0.058 | -0.213 | 0.365 | -0.026 | 0.190 |
| 173.8 | A | -0.694 | -0.170 | 0.784 | 0.450 | -0.364 | 0.512 |
| 175.9 | A | -0.339 | 0.490 | 0.222 | -0.812 | -0.215 | 0.477 |
| 176.6 | A | 0.119 | 0.022 | 0.285 | 0.133 | 0.106 | -0.147 |
| 180.2 | A | -0.390 | 0.070 | 0.082 | -0.104 | 0.340 | -0.352 |
| 184.4 | A | -0.142 | 0.461 | 0.083 | -0.055 | 0.063 | -0.091 |
| 187.6 | A | -0.403 | -0.431 | 0.166 | -0.025 | 0.098 | 0.195 |
| 192.4 | A | 0.279 | -0.281 | -0.003 | -0.073 | -0.079 | 0.174 |
| 194.3 | A | -0.350 | 0.140 | -0.059 | -0.390 | 0.094 | -0.075 |
| 203.3 | A | -0.076 | 0.203 | -0.451 | 0.035 | 0.502 | 0.126 |
| 205.7 | A | 0.008 | -0.346 | 0.178 | 0.422 | 0.630 | 0.250 |
| 208.3 | A | -0.004 | 0.139 | 0.423 | 0.212 | -0.031 | 0.159 |
| 208.7 | A | 0.574 | 0.000 | 0.098 | 0.007 | 0.245 | 0.231 |
| 211.4 | A | 0.461 | 0.459 | -0.026 | -0.207 | 0.161 | -0.126 |
| 213.9 | A | -0.169 | 0.373 | 0.856 | -0.123 | 0.004 | 0.041 |
| 216.1 | A | 0.033 | -0.495 | 0.418 | 0.025 | -0.345 | 0.095 |
| 218.8 | A | -0.392 | 0.013 | 0.145 | 0.482 | -0.303 | 0.151 |
| 221.4 | A | 0.137 | -0.009 | 0.544 | 0.630 | 0.047 | 0.057 |
| 230.3 | A | -0.866 | 0.017 | 0.460 | 0.229 | -0.492 | 0.103 |
| 231.8 | A | -0.546 | 0.881 | 0.509 | -0.122 | 0.420 | -0.705 |
| 235.7 | A | -0.298 | -0.532 | -0.186 | 0.062 | 0.160 | -0.114 |
| 238.8 | A | 0.272 | 0.294 | 0.239 | 0.021 | -0.028 | 0.040 |
| 240.3 | A | -0.066 | 0.221 | -0.598 | -0.246 | -0.146 | 0.429 |
| 240.4 | A | 0.270 | -0.118 | 0.833 | 0.076 | -0.231 | -0.151 |
| 242.1 | A | 0.388 | -0.923 | 0.387 | -0.521 | -0.737 | 0.363 |
| 243.0 | A | 0.453 | -0.534 | -1.045 | 0.548 | 0.225 | 0.614 |
| 243.9 | A | -0.426 | -0.109 | 0.618 | 0.371 | -0.491 | 0.426 |
| 245.2 | A | -0.362 | -0.728 | 0.663 | -0.491 | 0.461 | 0.322 |
| 248.4 | A | -0.103 | 0.199 | 0.335 | 0.756 | 0.156 | 0.022 |
| 249.7 | A | 0.370 | -0.149 | 0.168 | -0.026 | -0.075 | 0.369 |
| 252.9 | A | 0.595 | 0.573 | -0.066 | 0.039 | 0.073 | 0.179 |
| 253.8 | A | -0.010 | 0.043 | -0.426 | 0.079 | 0.165 | -0.118 |
| 265.0 | A | -0.324 | -0.288 | 0.442 | 0.364 | -0.328 | 0.090 |
| 266.1 | A | 0.001 | 0.395 | -0.504 | -0.525 | -0.091 | -0.238 |
| 269.2 | A | -0.137 | 0.387 | 0.437 | 0.321 | -0.181 | 0.075 |
| 270.8 | A | -0.355 | 0.298 | -0.100 | -0.012 | -0.004 | -0.045 |
| 277.9 | A | -0.067 | 0.181 | -0.284 | -0.178 | -0.197 | -0.243 |
| 279.7 | A | 0.276 | 0.028 | 1.040 | -0.263 | -0.122 | -0.312 |
| 285.3 | A | -0.019 | 0.218 | -0.001 | -0.046 | 0.209 | 0.044 |
| 287.9 | A | -0.306 | -0.001 | 0.140 | -0.046 | 0.395 | 0.100 |
| 291.4 | A | 0.629 | -0.303 | 0.248 | 0.103 | -0.129 | -0.012 |
| 293.0 | A | -0.143 | -0.264 | -0.274 | 0.209 | -0.182 | -0.212 |
| 295.2 | A | 0.018 | 0.167 | 0.189 | -0.277 | 0.065 | -0.055 |
| 298.7 | A | 0.948 | 0.796 | 0.638 | -0.355 | 0.276 | 0.032 |
| 303.1 | A | 0.955 | 0.371 | 0.785 | -0.111 | -0.229 | 0.309 |
| 304.3 | A | 1.303 | 0.877 | 1.115 | 0.521 | 0.062 | 0.020 |
| 317.0 | A | -0.169 | -0.238 | -0.222 | 0.022 | -0.511 | -0.215 |
| 325.0 | A | -0.280 | -0.161 | -0.544 | -0.303 | -0.051 | -0.219 |
| 334.9 | A | -0.422 | -0.104 | 0.260 | -0.067 | 0.206 | 0.123 |
| 335.8 | A | -0.454 | -0.550 | -0.469 | 0.052 | 0.005 | 0.119 |
| 337.7 | A | -0.926 | -1.114 | -0.779 | 0.033 | -0.004 | 0.087 |
| 340.2 | A | 1.695 | 1.879 | 1.857 | -0.158 | -0.029 | -0.119 |
| 346.4 | A | 0.719 | 1.167 | 1.095 | 0.014 | 0.086 | 0.089 |
| 380.7 | A | -0.222 | -0.591 | -0.816 | -0.092 | -0.233 | 0.132 |
| 394.9 | A | -1.103 | -0.866 | -0.763 | -0.095 | 0.108 | 0.151 |
| 435.8 | A | -2.354 | -3.128 | -3.801 | 0.523 | 0.556 | 0.441 |
| 443.0 | A | 0.031 | -0.041 | 0.373 | -0.088 | -0.297 | -0.103 |
| 461.4 | A | -0.067 | -0.131 | 0.087 | -0.155 | -0.083 | -0.016 |
| 462.5 | A | -0.316 | -0.304 | -0.288 | 0.046 | -0.118 | -0.111 |
| 467.2 | A | 0.872 | 0.586 | 0.197 | 0.231 | -0.153 | -0.021 |
| 474.4 | A | -0.490 | -0.208 | 0.092 | 0.133 | -0.098 | -0.003 |
| 479.1 | A | -0.117 | 0.066 | -0.234 | 0.024 | -0.094 | 0.259 |
| 480.8 | A | 0.155 | 0.322 | 0.051 | -0.019 | -0.017 | -0.227 |
| 487.2 | A | 0.700 | 0.254 | -0.333 | 0.394 | -0.585 | -0.178 |
| 491.0 | A | 0.270 | 0.380 | -0.314 | 0.190 | -0.185 | -0.408 |
| 499.9 | A | 0.273 | 0.195 | -0.357 | 0.120 | -0.235 | -0.565 |
| 507.2 | A | 0.900 | 0.338 | 1.346 | -0.125 | 0.125 | -0.888 |
| 531.0 | A | -0.783 | -2.547 | -0.990 | 0.071 | -0.307 | -0.062 |
| 534.8 | A | 0.419 | 0.886 | 0.063 | 0.208 | -0.123 | 0.056 |
| 558.5 | A | 0.419 | 0.079 | 1.079 | -0.237 | 0.408 | 0.326 |
| 634.1 | A | 0.123 | -0.477 | 0.416 | -0.388 | 0.161 | 0.381 |
| 640.8 | A | 0.409 | -0.133 | -0.533 | 0.511 | -0.353 | 0.573 |
| 644.3 | A | 0.246 | -0.284 | 0.500 | -0.027 | -0.757 | 0.141 |
| 646.3 | A | -0.099 | -0.367 | 0.688 | -0.329 | -0.338 | -0.089 |
| 706.7 | A | -0.447 | -0.070 | -0.323 | 0.122 | 0.016 | -0.340 |
| 768.4 | A | -0.282 | 0.332 | -0.199 | -0.010 | -0.069 | 0.016 |
| 821.3 | A | -0.461 | 0.083 | 0.183 | -0.009 | 0.191 | -0.050 |

### The lines of a powder

A powder sees only a tensor's mean a and its anisotropy γ, summed in squares over any partners. The activity, here for each primitive cell, is 45a² + 7γ², and the depolarisation ratio is 3γ²/(45a² + 4γ²), which is 0.75 unless the mode keeps the whole symmetry. For the strongest line, at 436 cm⁻¹ (A), a² = 9.5737 and γ² = 3.9048 Å⁴/amu, so 45a² + 7γ² = 458.15. A line's area is the activity times (ν₀ − ν)⁴ (n + 1)/ν, where ν₀ is the laser's 18,797 cm⁻¹ and n is the mode's occupation, here 0.141 at 300 K. These modes include polar ones. Light that is sent straight back makes a wave along its own path, whose field mixes those modes and moves some of their scattering to other frequencies. So the waves were found for 300 directions, and each one's scattering was shared among the modes that it is made of, with a weight of 1/(1 + (Δ/15 cm⁻¹)⁴) for its distance Δ from each. That usually lowers a polar line's activity, and mixing can raise it. The depolarisation ratios are those of the plain tensors. For this line the activity that is seen becomes 458.32. As the share of the light that is sent straight back, this line's is 63.0 × 10⁻⁹ per cm and steradian.

| cm⁻¹ | Symmetry | a² | γ² | Activity (Å⁴/amu) | Activity seen | Depolarisation | Area (strongest = 100) | Kinetic energy and motion |
| --- | --- | --- | --- | --- | --- | --- | --- | --- |
| 27.5 | A | 0.0134 | 0.0724 | 1.11 | 1.20 | 0.24 | 32.2 | Cu 72%, Cl 25% |
| 32.9 | A | 0 | 0.240 | 1.68 | 1.63 | 0.75 | 30.9 | Cu 70%, Cl 25% |
| 34.0 | A | 0.0021 | 0.0133 | 0.187 | 0.191 | 0.27 | 3.4 | Cu 54%, Cl 39% |
| 36.0 | A | 0 | 0.0414 | 0.290 | 0.307 | 0.75 | 4.9 | Cl 70%, Cu 22% |
| 37.3 | A | 0.0006 | 0.0362 | 0.280 | 0.243 | 0.64 | 3.6 | Cl 65%, Cu 25% |
| 39.3 | A | 0.0022 | 0.208 | 1.55 | 1.49 | 0.67 | 20.0 | Cl 56%, Cu 33% |
| 41.5 | A | 0.0078 | 0.0388 | 0.623 | 0.607 | 0.23 | 7.4 | Cu 51%, Cl 39% |
| 41.7 | A | 0 | 0.0420 | 0.294 | 0.335 | 0.75 | 4.0 | Cl 52%, Cu 40% |
| 43.0 | A | 0.0002 | 0.0931 | 0.659 | 0.706 | 0.74 | 8.0 | Cl 56%, Cu 33% |
| 43.9 | A | 0.0030 | 0.139 | 1.11 | 1.05 | 0.60 | 11.4 | Cl 64%, Cu 26% |
| 46.2 | A | 0.0082 | 0.0723 | 0.875 | 0.680 | 0.33 | 6.7 | Cl 56%, Cu 32% |
| 46.7 | A | 0.0004 | 0.0533 | 0.393 | 0.588 | 0.69 | 5.7 | Cl 55%, Cu 36% |
| 47.6 | A | 0.0018 | 0.0247 | 0.254 | 0.272 | 0.41 | 2.5 | Cl 49%, Cu 36% |
| 48.8 | A | 0.0019 | 0.0698 | 0.573 | 0.535 | 0.58 | 4.8 | Cl 52%, Cu 38% |
| 49.3 | A | 0.0004 | 0.0492 | 0.362 | 0.387 | 0.69 | 3.4 | Cu 50%, Cl 45% |
| 49.6 | A | 0.0004 | 0.0582 | 0.427 | 0.388 | 0.69 | 3.3 | Cl 48%, Cu 44% |
| 51.1 | A | 0.0076 | 0.0433 | 0.643 | 0.657 | 0.25 | 5.3 | Cu 46%, Cl 44% |
| 51.8 | A | 0.0008 | 0.200 | 1.44 | 1.27 | 0.72 | 10.0 | Cl 61%, Cu 31% |
| 52.9 | A | 0.0001 | 0.0764 | 0.539 | 0.550 | 0.74 | 4.2 | Cl 60%, Cu 31% |
| 54.6 | A | 0.0147 | 0.242 | 2.36 | 2.12 | 0.45 | 15.3 | Cl 54%, Cu 40% |
| 55.7 | A | 0.0019 | 0.0425 | 0.384 | 0.455 | 0.50 | 3.2 | Cl 68%, Cu 27% |
| 56.6 | A | 0.0101 | 0.273 | 2.37 | 2.34 | 0.53 | 15.7 | Cl 46%, Cu 45% |
| 58.7 | A | 0.0001 | 0.0751 | 0.529 | 0.488 | 0.74 | 3.1 | Cl 59%, Cu 37% |
| 58.8 | A | 0 | 0.0487 | 0.342 | 0.412 | 0.75 | 2.6 | Cl 54%, Cu 41% |
| 60.4 | A | 0.0025 | 0.410 | 2.98 | 2.19 | 0.70 | 13.0 | Cl 55%, Cu 36% |
| 61.2 | A | 0.0029 | 0.0788 | 0.683 | 1.01 | 0.53 | 5.9 | Cl 50%, Cu 40% |
| 62.9 | A | 0 | 0.105 | 0.736 | 1.12 | 0.75 | 6.2 | Cl 62%, Cu 33% |
| 63.7 | A | 0.0067 | 0.141 | 1.29 | 1.57 | 0.49 | 8.5 | Cl 55%, Cu 34% |
| 64.1 | A | 0.0391 | 0.241 | 3.45 | 2.56 | 0.27 | 13.6 | Cl 73%, Cu 21% |
| 64.7 | A | 0.0027 | 0.139 | 1.09 | 1.45 | 0.62 | 7.6 | Cl 65%, Cu 29% |
| 66.2 | A | 0.0011 | 0.0888 | 0.673 | 0.842 | 0.66 | 4.2 | Cl 55%, Cu 34% |
| 68.2 | A | 0.0090 | 0.107 | 1.16 | 1.09 | 0.38 | 5.2 | Cl 57%, Cu 31% |
| 69.5 | A | 0.0366 | 0.0750 | 2.17 | 2.11 | 0.12 | 9.7 | Cl 65%, Cu 29% |
| 70.4 | A | 0 | 0.0956 | 0.671 | 0.720 | 0.75 | 3.2 | Cl 69%, Cu 21% |
| 71.5 | A | 0.0001 | 0.0724 | 0.512 | 0.632 | 0.74 | 2.7 | Cl 63%, Cu 27% |
| 72.9 | A | 0.0046 | 0.183 | 1.49 | 1.27 | 0.59 | 5.3 | Cl 52%, Cu 42% |
| 74.2 | A | 0.0084 | 0.0599 | 0.797 | 0.749 | 0.29 | 3.0 | Cl 69%, Cu 24% |
| 74.8 | A | 0.0028 | 0.0921 | 0.769 | 0.810 | 0.56 | 3.2 | Cl 58%, Cu 30% |
| 76.8 | A | 0 | 0.112 | 0.786 | 0.948 | 0.75 | 3.6 | Cl 57%, Cu 32% |
| 77.5 | A | 0.0094 | 0.324 | 2.69 | 2.46 | 0.57 | 9.2 | Cl 63%, Cu 24% |
| 78.0 | A | 0.0029 | 0.193 | 1.48 | 1.27 | 0.64 | 4.7 | Cl 69%, Cu 21% |
| 80.1 | A | 0 | 0.322 | 2.26 | 2.00 | 0.75 | 7.0 | Cl 65%, Cu 27% |
| 81.0 | A | 0.0009 | 0.0283 | 0.237 | 0.680 | 0.56 | 2.3 | Cl 77%, Cu 18% |
| 81.7 | A | 0 | 0.0617 | 0.433 | 0.507 | 0.75 | 1.7 | Cl 71%, Cu 21% |
| 83.3 | A | 0.0016 | 0.123 | 0.935 | 0.999 | 0.66 | 3.3 | Cl 77% |
| 83.8 | A | 0.0057 | 0.0321 | 0.483 | 0.541 | 0.25 | 1.8 | Cl 76%, Cu 16% |
| 86.0 | A | 0.0003 | 0.166 | 1.18 | 1.18 | 0.74 | 3.6 | Cl 80% |
| 87.2 | A | 0.0076 | 0.169 | 1.53 | 1.38 | 0.50 | 4.2 | Cl 49%, Cu 41% |
| 88.0 | A | 0.0027 | 0.109 | 0.885 | 0.958 | 0.58 | 2.8 | Cl 79% |
| 89.7 | A | 0.0119 | 0.141 | 1.52 | 1.53 | 0.38 | 4.4 | Cl 68%, Cu 22% |
| 91.8 | A | 0.0003 | 0.227 | 1.60 | 1.67 | 0.74 | 4.6 | Cl 76%, Cu 15% |
| 94.2 | A | 0.0086 | 0.292 | 2.43 | 2.25 | 0.56 | 5.9 | Cl 68%, Cu 25% |
| 96.9 | A | 0.0129 | 0.201 | 1.99 | 1.87 | 0.44 | 4.7 | Cl 71%, Cu 18% |
| 97.0 | A | 0.0432 | 0.0710 | 2.44 | 2.69 | 0.10 | 6.7 | Cl 76% |
| 99.5 | A | 0.0013 | 0.202 | 1.47 | 1.35 | 0.70 | 3.2 | Cl 75%, Cu 18% |
| 100.8 | A | 0.0039 | 0.131 | 1.09 | 1.09 | 0.56 | 2.5 | Cl 85% |
| 102.3 | A | 0.0292 | 0.110 | 2.08 | 2.24 | 0.19 | 5.1 | Cl 62%, Cu 26% |
| 103.4 | A | 0.0092 | 0.0774 | 0.957 | 0.952 | 0.32 | 2.1 | Cl 85% |
| 105.2 | A | 0.0053 | 0.315 | 2.45 | 2.66 | 0.63 | 5.7 | Cl 74%, Cu 18% |
| 106.0 | A | 0.0013 | 0.333 | 2.39 | 2.23 | 0.72 | 4.7 | Cl 69%, Co 16% |
| 107.7 | A | 0.0070 | 0.144 | 1.32 | 1.63 | 0.48 | 3.3 | Cl 62%, Cu 22% |
| 110.3 | A | 0.0143 | 0.740 | 5.82 | 5.64 | 0.62 | 11.1 | Cl 75% |
| 112.9 | A | 0.0020 | 0.143 | 1.09 | 1.07 | 0.65 | 2.0 | Cl 83% |
| 115.6 | A | 0.0033 | 0.487 | 3.55 | 3.55 | 0.70 | 6.4 | Cl 65%, Cu 24% |
| 120.7 | A | 0 | 0.270 | 1.89 | 1.91 | 0.75 | 3.2 | Cl 74%, Cu 21% |
| 123.7 | A | 0.0058 | 0.255 | 2.04 | 2.04 | 0.60 | 3.3 | Cl 87% |
| 125.8 | A | 0.0133 | 0.365 | 3.15 | 3.17 | 0.53 | 5.0 | Cl 82% |
| 130.4 | A | 0.0019 | 0.127 | 0.975 | 0.986 | 0.64 | 1.4 | Cl 69% |
| 133.2 | A | 0.0074 | 0.193 | 1.69 | 1.73 | 0.52 | 2.4 | Cl 76%, Cu 19% |
| 134.8 | A | 0.0338 | 1.30 | 10.6 | 10.6 | 0.58 | 14.7 | Cl 70%, Cu 24% |
| 135.7 | A | 0.0046 | 0.356 | 2.70 | 2.49 | 0.65 | 3.4 | Cl 49%, Cu 39% |
| 138.7 | A | 0.0148 | 0.0996 | 1.36 | 1.49 | 0.28 | 2.0 | Cl 80% |
| 144.1 | A | 0.0047 | 0.375 | 2.84 | 2.85 | 0.66 | 3.5 | Cl 88% |
| 145.5 | A | 0.0312 | 0.505 | 4.94 | 4.95 | 0.44 | 6.0 | Cl 78%, Cu 19% |
| 147.5 | A | 0.0004 | 0.153 | 1.09 | 1.11 | 0.73 | 1.3 | Cl 79%, Cu 18% |
| 155.1 | A | 0.0090 | 0.225 | 1.98 | 1.99 | 0.52 | 2.2 | Cl 76%, Al 16% |
| 158.3 | A | 0.0128 | 0.166 | 1.74 | 1.69 | 0.40 | 1.8 | Cl 78%, Cu 15% |
| 159.5 | A | 0.0611 | 0.241 | 4.44 | 4.31 | 0.19 | 4.5 | Cl 78% |
| 161.8 | A | 0.0024 | 0.258 | 1.91 | 1.99 | 0.68 | 2.0 | Cl 76%, Al 15% |
| 164.9 | A | 0.0194 | 0.138 | 1.84 | 1.97 | 0.29 | 1.9 | Cl 76% |
| 165.6 | A | 0.0011 | 0.286 | 2.05 | 1.85 | 0.72 | 1.8 | Cl 77%, Al 17% |
| 168.1 | A | 0.0025 | 0.404 | 2.94 | 3.37 | 0.70 | 3.2 | Cl 82% |
| 170.9 | A | 0.0242 | 1.05 | 8.46 | 8.53 | 0.60 | 7.9 | Cl 72% |
| 173.8 | A | 0.0007 | 3.48 | 24.4 | 24.3 | 0.75 | 21.8 | Cl 99% |
| 175.9 | A | 0.0155 | 3.34 | 24.1 | 23.9 | 0.71 | 21.0 | Cl 95% |
| 176.6 | A | 0.0203 | 0.204 | 2.34 | 2.23 | 0.35 | 2.0 | Cl 80% |
| 180.2 | A | 0.0063 | 0.967 | 7.05 | 6.98 | 0.70 | 5.9 | Cl 77%, Cu 21% |
| 184.4 | A | 0.0180 | 0.325 | 3.08 | 3.13 | 0.46 | 2.5 | Cl 82%, Cu 17% |
| 187.6 | A | 0.0496 | 0.485 | 5.63 | 5.80 | 0.35 | 4.6 | Cl 78%, Cu 19% |
| 192.4 | A | 0 | 0.361 | 2.53 | 2.57 | 0.75 | 1.9 | Cl 84% |
| 194.3 | A | 0.0080 | 0.681 | 5.13 | 5.00 | 0.66 | 3.7 | Cl 88% |
| 203.3 | A | 0.0117 | 1.13 | 8.43 | 8.80 | 0.67 | 6.1 | Cl 85% |
| 205.7 | A | 0.0028 | 2.13 | 15.0 | 15.0 | 0.74 | 10.2 | Cl 87% |
| 208.3 | A | 0.0346 | 0.356 | 4.05 | 4.04 | 0.36 | 2.7 | Cl 86% |
| 208.7 | A | 0.0502 | 0.623 | 6.62 | 5.42 | 0.39 | 3.6 | Cl 86% |
| 211.4 | A | 0.0887 | 0.490 | 7.42 | 7.47 | 0.25 | 4.9 | Cl 87% |
| 213.9 | A | 0.125 | 0.838 | 11.5 | 12.2 | 0.28 | 7.7 | Cl 83% |
| 216.1 | A | 0.0002 | 1.02 | 7.13 | 6.96 | 0.75 | 4.4 | Cl 85% |
| 218.8 | A | 0.0061 | 1.27 | 9.20 | 9.68 | 0.71 | 5.9 | Cl 85% |
| 221.4 | A | 0.0503 | 1.45 | 12.4 | 11.8 | 0.54 | 7.1 | Cl 88% |
| 230.3 | A | 0.0168 | 2.28 | 16.7 | 17.7 | 0.69 | 10.0 | Cl 87% |
| 231.8 | A | 0.0790 | 3.71 | 29.5 | 26.7 | 0.60 | 14.9 | Cl 87% |
| 235.7 | A | 0.115 | 0.220 | 6.71 | 6.96 | 0.11 | 3.8 | Cl 84% |
| 238.8 | A | 0.0720 | 0.0107 | 3.32 | 3.28 | 0.01 | 1.8 | Cl 89% |
| 240.3 | A | 0.0218 | 1.32 | 10.2 | 10.6 | 0.63 | 5.6 | Cl 88% |
| 240.4 | A | 0.108 | 0.933 | 11.4 | 11.3 | 0.33 | 6.0 | Cl 84% |
| 242.1 | A | 0.0024 | 4.56 | 32.0 | 31.7 | 0.75 | 16.5 | Cl 84% |
| 243.0 | A | 0.141 | 3.92 | 33.8 | 33.8 | 0.53 | 17.6 | Cl 85% |
| 243.9 | A | 0.0008 | 2.54 | 17.8 | 18.8 | 0.75 | 9.7 | Cl 87% |
| 245.2 | A | 0.0203 | 3.23 | 23.5 | 23.1 | 0.70 | 11.8 | Cl 84% |
| 248.4 | A | 0.0206 | 1.94 | 14.5 | 13.5 | 0.67 | 6.8 | Cl 85% |
| 249.7 | A | 0.0169 | 0.633 | 5.19 | 7.18 | 0.58 | 3.6 | Cl 72%, Cu 25% |
| 252.9 | A | 0.135 | 0.540 | 9.84 | 9.86 | 0.20 | 4.8 | Cl 80% |
| 253.8 | A | 0.0172 | 0.339 | 3.14 | 3.50 | 0.48 | 1.7 | Cl 83% |
| 265.0 | A | 0.0033 | 1.31 | 9.28 | 9.23 | 0.73 | 4.2 | Cl 80%, Cu 18% |
| 266.1 | A | 0.0013 | 1.63 | 11.5 | 11.4 | 0.74 | 5.1 | Cl 82% |
| 269.2 | A | 0.0524 | 0.727 | 7.45 | 7.62 | 0.41 | 3.4 | Cl 80% |
| 270.8 | A | 0.0027 | 0.331 | 2.44 | 2.22 | 0.69 | 1.0 | Cl 90% |
| 277.9 | A | 0.0032 | 0.551 | 4.00 | 4.47 | 0.70 | 1.9 | Cl 81% |
| 279.7 | A | 0.200 | 1.38 | 18.7 | 18.0 | 0.28 | 7.5 | Cl 79% |
| 285.3 | A | 0.0043 | 0.196 | 1.57 | 2.42 | 0.60 | 1.0 | Cl 76%, Cu 22% |
| 287.9 | A | 0.0031 | 0.661 | 4.77 | 4.59 | 0.71 | 1.8 | Cl 67%, Co 31% |
| 291.4 | A | 0.0366 | 0.742 | 6.84 | 6.28 | 0.48 | 2.5 | Cl 90% |
| 293.0 | A | 0.0515 | 0.381 | 4.98 | 5.64 | 0.30 | 2.2 | Cl 85% |
| 295.2 | A | 0.0155 | 0.278 | 2.64 | 3.65 | 0.46 | 1.4 | Cl 92% |
| 298.7 | A | 0.631 | 0.683 | 33.2 | 32.7 | 0.07 | 12.3 | Cl 91% |
| 303.1 | A | 0.495 | 0.750 | 27.5 | 43.1 | 0.09 | 15.9 | Cl 79% |
| 304.3 | A | 1.21 | 0.965 | 61.1 | 44.8 | 0.05 | 16.5 | Cl 73% |
| 317.0 | A | 0.0440 | 0.927 | 8.47 | 8.49 | 0.49 | 2.9 | Cl 73%, Co 26% |
| 325.0 | A | 0.108 | 0.543 | 8.66 | 8.51 | 0.23 | 2.8 | Cl 58%, Co 41% |
| 334.9 | A | 0.0078 | 0.535 | 4.10 | 5.41 | 0.64 | 1.7 | Cl 63%, Co 36% |
| 335.8 | A | 0.241 | 0.0584 | 11.3 | 11.2 | 0.02 | 3.6 | Cl 97% |
| 337.7 | A | 0.882 | 0.110 | 40.5 | 42.3 | 0.01 | 13.3 | Cl 97% |
| 340.2 | A | 3.28 | 0.151 | 149 | 148 | 0.00 | 46.2 | Cl 99% |
| 346.4 | A | 0.988 | 0.220 | 46.0 | 43.1 | 0.01 | 13.0 | Cl 64%, B 34% |
| 380.7 | A | 0.295 | 0.511 | 16.8 | 16.7 | 0.10 | 4.4 | Cl 53%, Cu 46% |
| 394.9 | A | 0.829 | 0.222 | 38.9 | 38.8 | 0.02 | 9.7 | Cl 96% |
| 435.8 | A | 9.57 | 3.90 | 458 | 458 | 0.03 | 100.0 | Cl 100% |
| 443.0 | A | 0.0146 | 0.466 | 3.92 | 3.64 | 0.55 | 0.8 | Al 64%, Cl 35% |
| 461.4 | A | 0.0014 | 0.131 | 0.981 | 2.74 | 0.67 | 0.6 | Al 63%, Cl 36% |
| 462.5 | A | 0.0916 | 0.0859 | 4.72 | 5.65 | 0.06 | 1.1 | Al 63%, Cl 36% |
| 467.2 | A | 0.304 | 0.576 | 17.7 | 13.4 | 0.11 | 2.7 | Cl 51%, B 29%, Al 19% |
| 474.4 | A | 0.0407 | 0.335 | 4.18 | 4.41 | 0.32 | 0.9 | Al 61%, Cl 36% |
| 479.1 | A | 0.0090 | 0.298 | 2.49 | 2.83 | 0.56 | 0.5 | Al 51%, Cl 37% |
| 480.8 | A | 0.0309 | 0.213 | 2.88 | 3.51 | 0.28 | 0.7 | Al 63%, Cl 34% |
| 487.2 | A | 0.0428 | 2.39 | 18.7 | 17.9 | 0.62 | 3.4 | Cl 36%, P 35%, Al 29% |
| 491.0 | A | 0.0125 | 1.13 | 8.46 | 10.7 | 0.67 | 2.0 | Al 54%, Cl 35% |
| 499.9 | A | 0.0014 | 1.52 | 10.7 | 11.1 | 0.74 | 2.0 | Al 49%, Cl 34%, P 16% |
| 507.2 | A | 0.742 | 3.22 | 56.0 | 51.8 | 0.21 | 9.2 | P 59%, Cl 36% |
| 531.0 | A | 2.07 | 3.10 | 115 | 110 | 0.09 | 18.3 | P 54%, Cl 33% |
| 534.8 | A | 0.208 | 0.696 | 14.2 | 15.9 | 0.17 | 2.6 | Al 55%, Cl 35% |
| 558.5 | A | 0.276 | 1.76 | 24.8 | 24.9 | 0.27 | 3.9 | B 85%; stretches B–Cl |
| 634.1 | A | 0.0004 | 1.58 | 11.1 | 11.5 | 0.75 | 1.5 | P 64%, Cl 35% |
| 640.8 | A | 0.0074 | 2.81 | 20.0 | 16.2 | 0.73 | 2.1 | P 63%, Cl 35% |
| 644.3 | A | 0.0237 | 2.26 | 16.9 | 18.2 | 0.67 | 2.4 | P 50%, Cl 30%, B 20% |
| 646.3 | A | 0.0055 | 1.59 | 11.4 | 12.7 | 0.72 | 1.6 | B 65%, Cl 18%, P 16%; stretches B–Cl |
| 706.7 | A | 0.0783 | 0.502 | 7.04 | 7.07 | 0.27 | 0.8 | B 85%; stretches B–Cl |
| 768.4 | A | 0.0025 | 0.349 | 2.55 | 2.73 | 0.69 | 0.3 | B 86%; stretches B–Cl |
| 821.3 | A | 0.0042 | 0.478 | 3.53 | 3.63 | 0.68 | 0.3 | B 86%; stretches B–Cl |

The Raman tensors are static ones, which hold for a laser well below the crystal's electronic transitions. On its k-mesh, r²SCAN+rVV10+U gives 0.89 eV for both the gap and the smallest direct gap. The HSE06 run for the field gives a gap of 2.34 eV on its own mesh. The laser's 2.33 eV lies within the range of these gaps, so the light may be absorbed, and the scattering may be resonant or nearly so.

These gaps are only a guide to where absorption starts, since semilocal functionals tend to make gaps too small, a k-mesh can miss the band edges, and excitons are left out. The modes' frequencies and symmetries don't depend on the laser, but the strengths are those of scattering far from resonance, and a spectrum measured with this laser may have different ones.

A band gap doesn't give the energies of any transitions within the d shell of Co, which can lie below it. One near the laser's energy could change the lines' strengths.

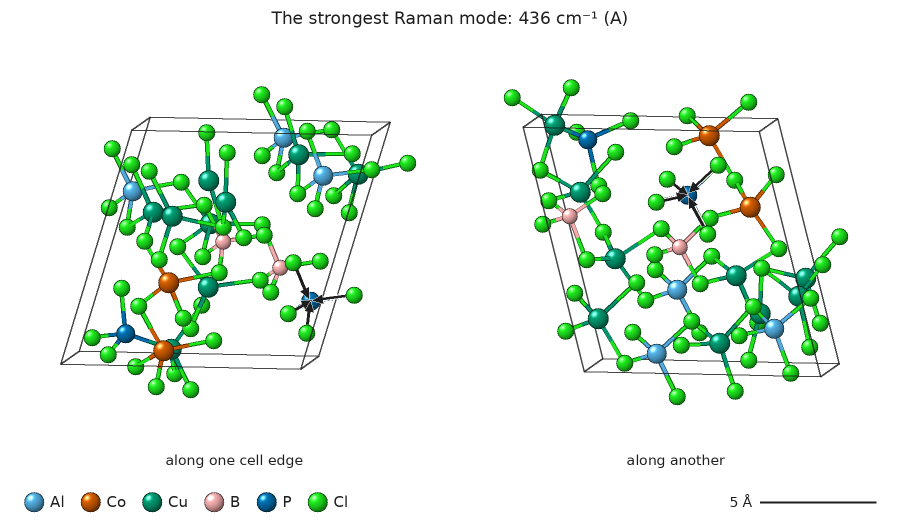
The strongest Raman mode of polymorph F2 of Al3Co2Cu9B2P2Cl36, at 436 cm⁻¹ (A). Its kinetic energy and motion: Cl 100%. The arrows give the atoms' displacements, much enlarged and seen along two edges of the cell. Those under 15% of the largest are left out.

With each line a Lorentzian of 6 cm⁻¹, an assumed width, the spectrum's peaks are as follows, in % of the tallest.

| cm⁻¹ | Height |
| --- | --- |
| 28 | 46.0 |
| 33 | 54.5 |
| 42 | 55.8 |
| 56 | 60.2 |
| 64 | 63.2 |
| 78 | 38.4 |
| 87 | 25.9 |
| 97 | 26.9 |
| 105 | 26.2 |
| 109 | 24.2 |
| 125 | 14.2 |
| 135 | 24.7 |
| 145 | 14.5 |
| 160 | 13.4 |
| 175 | 46.7 |
| 194 | 11.0 |
| 206 | 22.6 |
| 214 | 21.9 |
| 218 | 20.0 |
| 232 | 32.4 |
| 243 | 62.2 |
| 266 | 14.1 |
| 280 | 12.5 |
| 304 | 36.3 |
| 317 | 7.1 |
| 326 | 7.6 |
| 340 | 59.0 |
| 381 | 5.8 |
| 395 | 10.9 |
| 436 | 100.0 |
| 463 | 4.1 |
| 467 | 4.6 |
| 474 | 2.8 |
| 481 | 3.0 |
| 488 | 5.3 |
| 507 | 10.2 |
| 531 | 19.6 |
| 558 | 4.3 |
| 634 | 2.3 |
| 644 | 4.6 |
| 707 | 0.9 |
| 768 | 0.3 |
| 821 | 0.4 |

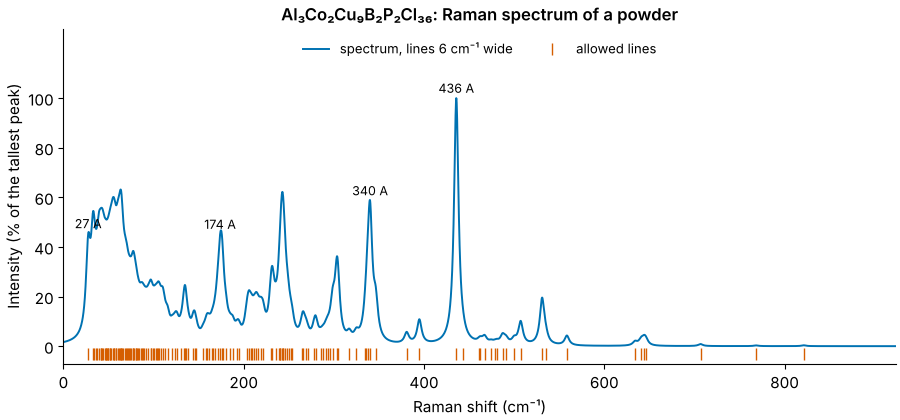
The Stokes Raman spectrum of a powder of polymorph F2 of Al3Co2Cu9B2P2Cl36, for a laser at 532 nm and 300 K, with resonance left out, with an assumed width of 6 cm⁻¹. The ticks mark every real line that symmetry allows.

### Error bars

Strong modes were repeated from a mesh of 3×3×3, which returned:

| cm⁻¹ | Symmetry | Q | At +Q | At −Q |
| --- | --- | --- | --- | --- |
| 435.8 | A | 0.3549 | 3.017080 2.981908 3.021517 -0.040388 -0.007858 -0.008631 | 3.034208 3.005659 3.050212 -0.044782 -0.012010 -0.012225 |
| 173.8 | A | 0.3652 | 3.022156 2.991420 3.036393 -0.040403 -0.010645 -0.008068 | 3.027229 2.992882 3.030542 -0.043784 -0.007934 -0.011867 |

For the mode at 436 cm⁻¹ (A), the tensor above, which is averaged over the symmetry, has a summed square of 31.32 Å⁴/amu. Times (8πQ/V)², with V = 1263.22 Å³, that is 0.001562 for the change in ε∞. The repeat gives 0.00178, which differs by 14%, rounded up. For the mode at 174 cm⁻¹ (A), the tensor above, which is averaged over the symmetry, has a summed square of 2.321 Å⁴/amu. Times (8πQ/V)², with V = 1263.22 Å³, that is 0.0001225 for the change in ε∞. The repeat gives 0.0001285, which differs by 5%, rounded up. So the strengths aren't converged with the k-points, and may be off by more than this. The order of the strongest lines isn't certain.

The error bars are numerical, and rounded up. They leave out the functional's own error, which is usually the larger, and all effects of temperature.

```
Our DFT code, HSE06 with spin, ε∞ of a frozen mode: 54 atoms (P1 at rest), 2×2×2 k-points, 500 eV, 8.2 min (median of 68 runs) on one NVIDIA GB200 GPU
Our DFT code, HSE06 with spin, ε∞ of a frozen mode, from a finer mesh: 54 atoms (P1 at rest), 3×3×3 k-points, 500 eV, 36.3 min (median of 4 runs) on one NVIDIA GB200 GPU
```

### Limits

The polarisability is the static one. Widths are assumed, and overtones and longitudinal lines are left out.

Further known sources of error: the mesh of k-points or wave vectors.

